# Simulated properties of Nb2V6SnO21, polymorph S2389 (part 1 of 4)

The nominal charges in Nb2V6SnO21 are Nb +5, V +5, Sn +2 and O -2. A structure search gave the polymorphs and their orderings their names. “The learned potential” is the interatomic potential of that search. PET-MAD and PET-OMat are open learned potentials, and are named wherever they're used. Our DFT code, like VASP, is a plane-wave DFT code. These logs supplement a report on the compound, whose other calculations supply the inputs that aren't derived here.

S2389, an ordered state, as relaxed in r²SCAN+rVV10 with no U, in fractional coordinates:
P1; a 9.354, b 9.659, c 10.504, α 87.0, β 67.6, γ 68.3
Nb 0.492 0.668 0.164
Nb 0.520 0.999 0.497
Nb 0.109 0.140 0.813
Nb 0.881 0.198 0.522
V 0.390 0.050 0.228
V 0.883 0.544 0.852
V 0.614 0.285 0.098
V 0.116 0.798 0.484
V 0.392 0.382 0.565
V 0.896 0.859 0.178
V 0.614 0.619 0.439
V 0.489 0.336 0.838
V 0.997 0.835 0.833
V 0.382 0.718 0.888
V 0.611 0.953 0.782
V 0.116 0.469 0.148
Sn 0.001 0.167 0.165
Sn 0.004 0.501 0.500
O 0.497 0.875 0.143
O 0.005 0.955 0.201
O 0.504 0.461 0.189
O 0.002 0.377 0.129
O 0.200 0.119 0.222
O 0.692 0.599 0.993
O 0.806 0.216 0.103
O 0.310 0.741 0.345
O 0.349 0.707 0.065
O 0.864 0.900 0.035
O 0.648 0.629 0.270
O 0.151 0.430 0.295
O 0.499 0.833 0.830
O 0.006 0.990 0.498
O 0.509 0.206 0.474
O 0.007 0.295 0.546
O 0.508 0.794 0.524
O 0.002 0.709 0.459
O 0.212 0.451 0.542
O 0.703 0.919 0.320
O 0.797 0.544 0.457
O 0.314 0.076 0.664
O 0.361 0.038 0.396
O 0.843 0.241 0.363
O 0.656 0.965 0.603
O 0.138 0.762 0.632
O 0.503 0.166 0.163
O 0.990 0.351 0.837
O 0.488 0.544 0.811
O 0.995 0.634 0.870
O 0.498 0.125 0.860
O 0.992 0.037 0.792
O 0.198 0.788 0.868
O 0.680 0.260 0.666
O 0.793 0.886 0.803
O 0.300 0.415 0.011
O 0.348 0.368 0.734
O 0.853 0.582 0.703
O 0.639 0.302 0.934
O 0.155 0.091 0.966
O 0.499 0.504 0.507
O 0.004 0.665 0.164
Nb has 4 or 6 O at 1.81–2.07 Å, not counting any longer bonds; V has 4 or 6 O at 1.65–2.01 Å, not counting any longer bonds; Sn has 6 O at 2.01–2.05 Å.
By those neighbours, the Nb polyhedra share corners with one another and form isolated groups; the V polyhedra share corners with one another and form sheets; no two Sn share an anion. All the bonds between cations and anions together form a three-dimensional network.

A calculation below may use another cell or other axes, or relax the structure again.

## Magnetism of Nb2V6SnO21, polymorph S2389

The report has this polymorph's magnetic study, which fixed its Hubbard U as follows.

Our DFT code, linear response in r²SCAN+U, polymorph S2389, in a first state, with U in = V 4.0 eV, cell repeated 1×1×1
Crystal: 60 atoms, lattice volume = 810.864 Å³
V (atom 42 and its equivalents): n₀ = 3.1147, χ₀ = -0.5108 eV⁻¹, χ = -0.1338 eV⁻¹, U = 5.516 eV
V (atom 43 and its equivalents): n₀ = 3.1114, χ₀ = -0.5131 eV⁻¹, χ = -0.1339 eV⁻¹, U = 5.520 eV
V (atom 44 and its equivalents): n₀ = 3.1167, χ₀ = -0.5180 eV⁻¹, χ = -0.1337 eV⁻¹, U = 5.546 eV
V (atom 45 and its equivalents): n₀ = 3.1192, χ₀ = -0.5112 eV⁻¹, χ = -0.1338 eV⁻¹, U = 5.515 eV
V (atom 46 and its equivalents): n₀ = 3.1166, χ₀ = -0.5172 eV⁻¹, χ = -0.1336 eV⁻¹, U = 5.550 eV
V (atom 47 and its equivalents): n₀ = 3.1199, χ₀ = -0.5166 eV⁻¹, χ = -0.1338 eV⁻¹, U = 5.537 eV
V (atom 48 and its equivalents): n₀ = 3.1131, χ₀ = -0.5114 eV⁻¹, χ = -0.1338 eV⁻¹, U = 5.518 eV
V (atom 49 and its equivalents): n₀ = 3.1059, χ₀ = -0.2189 eV⁻¹, χ = -0.1085 eV⁻¹, U = 4.627 eV
(the other sites' lines are left out, though they count in each element's mean)

Our DFT code, linear response in r²SCAN+U, polymorph S2389, in the lowest state of that study, with U in = V 5.39 eV, cell repeated 1×1×1
Crystal: 60 atoms, lattice volume = 810.864 Å³
V (atom 42 and its equivalents): n₀ = 3.0754, χ₀ = -0.5053 eV⁻¹, χ = -0.1335 eV⁻¹, U = 5.509 eV
V (atom 43 and its equivalents): n₀ = 3.0716, χ₀ = -0.5101 eV⁻¹, χ = -0.1336 eV⁻¹, U = 5.525 eV
V (atom 44 and its equivalents): n₀ = 3.0770, χ₀ = -0.5149 eV⁻¹, χ = -0.1334 eV⁻¹, U = 5.551 eV
V (atom 45 and its equivalents): n₀ = 3.0794, χ₀ = -0.5039 eV⁻¹, χ = -0.1335 eV⁻¹, U = 5.507 eV
V (atom 46 and its equivalents): n₀ = 3.0770, χ₀ = -0.5100 eV⁻¹, χ = -0.1333 eV⁻¹, U = 5.542 eV
V (atom 47 and its equivalents): n₀ = 3.0798, χ₀ = -0.5091 eV⁻¹, χ = -0.1334 eV⁻¹, U = 5.529 eV
V (atom 48 and its equivalents): n₀ = 3.0738, χ₀ = -0.5059 eV⁻¹, χ = -0.1335 eV⁻¹, U = 5.511 eV
V (atom 49 and its equivalents): n₀ = 3.0614, χ₀ = -0.1905 eV⁻¹, χ = -0.1035 eV⁻¹, U = 4.392 eV
(the other sites' lines are left out, though they count in each element's mean)

U by element, polymorph S2389. The U used comes from the state before the last search, as the mean over that element's sites, and the last column is how far it moves when recalculated in that search's lowest state
element  U used (eV)  from             change (eV)
V        5.39         linear response  -0.05

## The Hubbard U of Nb2V6SnO21, polymorph S2389

Semilocal functionals spread the electrons of a partly filled d or f shell too far, because each electron partly repels itself. DFT+U adds a penalty on fractional occupations of that shell, and its strength U has to come from somewhere. Here it is calculated in two ways, in VASP 6.6.1 with r²SCAN.

The structure is polymorph S2389. These are its lattice vectors in Å, and its atoms with their fractional coordinates:

```
   9.3539    0.0062   -0.0024
   3.5617    8.9786    0.0104
   4.0121   -1.0025    9.6551
1 O 0.4969 0.8747 0.1427
2 O 0.0047 0.9554 0.2014
3 O 0.5038 0.4611 0.1890
4 O 0.0018 0.3767 0.1294
5 O 0.1996 0.1193 0.2216
6 O 0.6922 0.5993 0.9931
7 O 0.8057 0.2159 0.1028
8 O 0.3098 0.7411 0.3453
9 O 0.3485 0.7069 0.0649
10 O 0.8644 0.8995 0.0349
11 O 0.6479 0.6288 0.2699
12 O 0.1512 0.4295 0.2951
13 O 0.4989 0.8330 0.8305
14 O 0.0061 0.9902 0.4981
15 O 0.5092 0.2058 0.4738
16 O 0.0066 0.2954 0.5458
17 O 0.5084 0.7945 0.5236
18 O 0.0015 0.7091 0.4589
19 O 0.2123 0.4512 0.5417
20 O 0.7032 0.9194 0.3204
21 O 0.7973 0.5439 0.4569
22 O 0.3137 0.0760 0.6638
23 O 0.3614 0.0376 0.3956
24 O 0.8432 0.2412 0.3633
25 O 0.6556 0.9645 0.6029
26 O 0.1378 0.7621 0.6324
27 O 0.5034 0.1661 0.1629
28 O 0.9902 0.3506 0.8372
29 O 0.4877 0.5444 0.8114
30 O 0.9953 0.6344 0.8702
31 O 0.4983 0.1255 0.8604
32 O 0.9918 0.0369 0.7920
33 O 0.1983 0.7878 0.8676
34 O 0.6800 0.2596 0.6662
35 O 0.7932 0.8859 0.8030
36 O 0.3002 0.4149 0.0107
37 O 0.3478 0.3684 0.7339
38 O 0.8527 0.5821 0.7030
39 O 0.6387 0.3015 0.9336
40 O 0.1553 0.0914 0.9665
41 O 0.4994 0.5039 0.5066
42 O 0.0044 0.6651 0.1641
43 V 0.3896 0.0503 0.2281
44 V 0.8825 0.5441 0.8516
45 V 0.6143 0.2846 0.0982
46 V 0.1160 0.7981 0.4845
47 V 0.3918 0.3824 0.5649
48 V 0.8962 0.8587 0.1784
49 V 0.6136 0.6185 0.4391
50 V 0.4888 0.3362 0.8381
51 V 0.9974 0.8351 0.8331
52 V 0.3819 0.7175 0.8877
53 V 0.6113 0.9530 0.7818
54 V 0.1163 0.4693 0.1478
55 Nb 0.4917 0.6677 0.1641
56 Nb 0.5204 0.9992 0.4970
57 Nb 0.1091 0.1405 0.8126
58 Nb 0.8808 0.1982 0.5224
59 Sn 0.0008 0.1669 0.1652
60 Sn 0.0040 0.5015 0.5000
```

### The U that matches a hybrid functional

A hybrid functional removes part of the same self-interaction error as a U does, with no parameter for each element. So one way to fix U is to ask at which value r²SCAN+U leaves the same moment on the open shell as HSE06 does. That moment measures how far the shell's electrons are shared with its neighbours. All these runs have the cell of 60 atoms, a 2×2×1 k-mesh and a cutoff of 500 eV, so that they can be compared directly. The U has Dudarev's form, in which it stands for U − J. Every run starts from the orbitals at U = 4 eV, directly or through its neighbours in U, and is restarted if it doesn't settle, sometimes from free atoms. The inputs shown are excerpts, and the cycles shown are the last start's last. HSE06 has PRECFOCK = Fast. In the tables of moments, ion 43 is V, ion 44 is V, ion 45 is V, ion 46 is V, ion 47 is V, ion 48 is V, ion 49 is V, ion 50 is V, ion 51 is V, ion 52 is V, ion 53 is V, ion 54 is V.

#### r²SCAN+U at U = 0 eV

```
DAV:  20    -0.752252703453E+03   -0.20041E-03   -0.97717E-04  5320   0.126E-01    0.903E-02
DAV:  21    -0.752252749957E+03   -0.46504E-04   -0.52827E-04  4344   0.913E-02
   1 F= -.75225275E+03 E0= -.75225275E+03  d E =-.194442E-12  mag=     4.0000

 magnetization (x)
# of ion       s       p       d       f       tot
   43        0.000   0.000   0.017  -0.000   0.018
   44        0.000   0.001   0.062  -0.000   0.064
   45        0.000   0.001   0.081  -0.000   0.082
   46        0.000   0.001   0.085  -0.000   0.086
   47        0.000   0.001   0.076  -0.000   0.077
   48        0.001   0.001   0.100  -0.000   0.102
   49        0.000   0.000   0.016  -0.000   0.017
   50        0.005   0.008   1.432   0.000   1.446
   51        0.005   0.008   1.461   0.000   1.475
   52        0.001   0.002   0.169  -0.000   0.171
   53        0.001   0.003   0.173  -0.000   0.176
   54        0.000   0.002   0.074  -0.000   0.076
```

| Spin | Highest filled level (eV) | Lowest empty level (eV) |
| --- | --- | --- |
| 1 | 3.6546 | 4.2304 |
| 2 | 1.4316 | 4.2836 |

The gap is 4.2304 − (3.6546) = 0.5758 eV.

#### r²SCAN+U at U = 2 eV

```
DAV:  11    -0.731793485045E+03   -0.26105E-03   -0.17979E-03  8152   0.236E-01    0.206E-01
DAV:  12    -0.731793476498E+03    0.85473E-05   -0.40988E-04  4880   0.177E-01
   1 F= -.73179348E+03 E0= -.73179348E+03  d E =-.879741E-63  mag=     4.0000

 magnetization (x)
# of ion       s       p       d       f       tot
   43        0.000   0.000   0.009  -0.000   0.009
   44        0.000   0.001   0.042  -0.000   0.043
   45        0.000   0.001   0.062  -0.000   0.064
   46        0.000   0.001   0.063  -0.000   0.064
   47        0.000   0.001   0.059  -0.000   0.060
   48        0.000   0.001   0.073  -0.000   0.074
   49        0.000   0.000   0.009  -0.000   0.009
   50        0.006   0.009   1.571   0.000   1.586
   51        0.006   0.009   1.583   0.000   1.598
   52        0.000   0.002   0.130  -0.000   0.133
   53        0.001   0.002   0.135  -0.000   0.138
   54        0.000   0.001   0.057  -0.000   0.058
```

| Spin | Highest filled level (eV) | Lowest empty level (eV) |
| --- | --- | --- |
| 1 | 3.2996 | 4.3921 |
| 2 | 1.4894 | 4.3910 |

The gap is 4.3910 − (3.2996) = 1.0914 eV.

#### r²SCAN+U at U = 4 eV

```
ENCUT = 500
LASPH = True
LMAXMIX = 6
EDIFF = 5.9999999999999995e-05
ISMEAR = 0
SIGMA = 0.03
ISPIN = 2
LDAU = True
LDAUTYPE = 2
LDAUL = -1 2 -1 -1
LDAUU = 0 4 0 0
LDAUJ = 0 0 0 0
METAGGA = R2SCAN
ISTART = 1
ICHARG = 0
```

```
DAV:   4    -0.711923308986E+03   -0.10870E-04   -0.65746E-05  3872   0.532E-02    0.302E-02
DAV:   5    -0.711923320283E+03   -0.11298E-04   -0.37278E-05  3872   0.491E-02
   1 F= -.71192332E+03 E0= -.71192332E+03  d E =-.687585E-16  mag=     4.0000

 magnetization (x)
# of ion       s       p       d       f       tot
   43        0.000   0.000   0.005  -0.000   0.005
   44        0.000   0.001   0.031  -0.000   0.032
   45        0.000   0.001   0.045  -0.000   0.046
   46        0.000   0.001   0.048  -0.000   0.049
   47        0.000   0.001   0.043  -0.000   0.044
   48        0.000   0.001   0.055  -0.000   0.056
   49        0.000   0.000   0.005  -0.000   0.005
   50        0.006   0.009   1.662   0.000   1.677
   51        0.006   0.009   1.665   0.000   1.681
   52        0.000   0.002   0.098  -0.000   0.100
   53        0.000   0.002   0.102  -0.000   0.104
   54        0.000   0.001   0.043  -0.000   0.044
```

| Spin | Highest filled level (eV) | Lowest empty level (eV) |
| --- | --- | --- |
| 1 | 2.8255 | 4.5023 |
| 2 | 1.5549 | 4.5060 |

The gap is 4.5023 − (2.8255) = 1.6768 eV.

#### r²SCAN+U at U = 6 eV

```
DAV:  17    -0.692579827435E+03    0.27528E-03   -0.10210E-03  7680   0.308E-01    0.352E-01
DAV:  18    -0.692579776087E+03    0.51348E-04   -0.19799E-04  4504   0.111E-01
   1 F= -.69257978E+03 E0= -.69257978E+03  d E =-.386668E-17  mag=     4.0000

 magnetization (x)
# of ion       s       p       d       f       tot
   43        0.000   0.000   0.003  -0.000   0.003
   44        0.000   0.001   0.025  -0.000   0.026
   45        0.000   0.001   0.034  -0.000   0.035
   46        0.000   0.000   0.039  -0.000   0.040
   47        0.000   0.001   0.033  -0.000   0.033
   48        0.000   0.001   0.044  -0.000   0.045
   49        0.000   0.000   0.003  -0.000   0.003
   50        0.006   0.009   1.716   0.000   1.732
   51        0.006   0.009   1.717   0.000   1.733
   52        0.000   0.002   0.076  -0.000   0.078
   53        0.000   0.002   0.079  -0.000   0.081
   54        0.000   0.001   0.033  -0.000   0.034
```

| Spin | Highest filled level (eV) | Lowest empty level (eV) |
| --- | --- | --- |
| 1 | 2.3333 | 4.6235 |
| 2 | 1.6190 | 4.6280 |

The gap is 4.6235 − (2.3333) = 2.2902 eV.

#### r²SCAN+U at U = 8 eV

```
DAV:  17    -0.673724392928E+03    0.11056E-03   -0.51405E-04  6304   0.227E-01    0.304E-01
DAV:  18    -0.673724397907E+03   -0.49795E-05   -0.22601E-04  4440   0.127E-01
   1 F= -.67372440E+03 E0= -.67372440E+03  d E =-.424152E-14  mag=     4.0000

 magnetization (x)
# of ion       s       p       d       f       tot
   43        0.000  -0.000   0.002  -0.000   0.002
   44        0.000   0.000   0.021  -0.000   0.021
   45        0.000   0.000   0.027  -0.000   0.027
   46        0.000   0.000   0.034  -0.000   0.035
   47        0.000   0.000   0.026  -0.000   0.026
   48        0.000   0.000   0.037  -0.000   0.038
   49        0.000  -0.000   0.002  -0.000   0.002
   50        0.006   0.010   1.751   0.000   1.767
   51        0.006   0.010   1.751   0.000   1.767
   52        0.000   0.001   0.062  -0.000   0.064
   53        0.000   0.001   0.065  -0.000   0.067
   54        0.000   0.001   0.026  -0.000   0.027
```

| Spin | Highest filled level (eV) | Lowest empty level (eV) |
| --- | --- | --- |
| 1 | 1.9819 | 4.7458 |
| 2 | 1.6769 | 4.7497 |

The gap is 4.7458 − (1.9819) = 2.7639 eV.

#### r²SCAN+U at U = 10 eV

```
DAV:  13    -0.655343210259E+03    0.83743E-04   -0.89819E-04  6864   0.241E-01    0.373E-01
DAV:  14    -0.655343201157E+03    0.91015E-05   -0.27978E-04  5032   0.152E-01
   1 F= -.65534320E+03 E0= -.65534320E+03  d E =-.783837E-16  mag=     4.0000

 magnetization (x)
# of ion       s       p       d       f       tot
   43       -0.000  -0.000   0.001  -0.000   0.001
   44        0.000   0.000   0.019  -0.000   0.019
   45        0.000   0.000   0.022  -0.000   0.022
   46        0.000   0.000   0.032  -0.000   0.033
   47        0.000   0.000   0.022  -0.000   0.022
   48        0.000   0.000   0.034  -0.000   0.035
   49       -0.000  -0.000   0.001  -0.000   0.001
   50        0.006   0.010   1.775   0.000   1.792
   51        0.006   0.010   1.775   0.000   1.791
   52        0.000   0.001   0.055  -0.000   0.056
   53        0.000   0.001   0.057  -0.000   0.059
   54       -0.000   0.001   0.021  -0.000   0.022
```

| Spin | Highest filled level (eV) | Lowest empty level (eV) |
| --- | --- | --- |
| 1 | 1.8589 | 4.8624 |
| 2 | 1.7351 | 4.8664 |

The gap is 4.8624 − (1.8589) = 3.0035 eV.

#### HSE06

```
ENCUT = 500
LASPH = True
LMAXMIX = 6
EDIFF = 0.00023999999999999998
ISMEAR = 0
SIGMA = 0.03
ISPIN = 2
GGA = PE
LHFCALC = True
HFSCREEN = 0.20787
PRECFOCK = Fast
ISTART = 1
ICHARG = 0
```

```
DAV:  13    -0.654357579738E+03   -0.24967E-03   -0.54769E-04  4440   0.178E-01    0.393E-01
DAV:  14    -0.654357789228E+03   -0.20949E-03   -0.44798E-04  4040   0.173E-01
   1 F= -.65435779E+03 E0= -.65435779E+03  d E =-.280015E-43  mag=     4.0000

 magnetization (x)
# of ion       s       p       d       f       tot
   43        0.000   0.000   0.005   0.000   0.005
   44        0.000   0.001   0.035  -0.000   0.036
   45        0.000   0.001   0.056  -0.000   0.057
   46        0.000   0.001   0.053   0.000   0.054
   47        0.000   0.001   0.052  -0.000   0.053
   48        0.000   0.001   0.061   0.000   0.062
   49        0.000   0.000   0.005   0.000   0.005
   50        0.005   0.008   1.595   0.000   1.608
   51        0.005   0.008   1.603   0.000   1.616
   52        0.000   0.002   0.110   0.000   0.113
   53        0.000   0.002   0.114   0.000   0.117
   54        0.000   0.001   0.048  -0.000   0.050
```

| Spin | Highest filled level (eV) | Lowest empty level (eV) |
| --- | --- | --- |
| 1 | 2.8095 | 4.6159 |
| 2 | 0.7560 | 4.6064 |

The gap is 4.6064 − (2.8095) = 1.7969 eV.

#### Matching

The gap matches HSE06's at U = 4 + 2 × (1.7969 − 1.6768) / (2.2902 − 1.6768) = 4.39 eV. Between those runs, 0.1 eV of gap is worth 0.33 eV of U.

The gap reaches half of HSE06's at U = 0 + 2 × (0.8984 − 0.5758) / (1.0914 − 0.5758) = 1.25 eV. No shell that gets a U is given a lower one, so that the crystal stays clearly an insulator, as it is in HSE06.

V's mean moment changes by under 0.02 μB over the scan, but the spin moves between its atoms, so they are matched one by one, on straight lines between the runs. Their root-mean-square difference from HSE06's moments is least at U = 2.6 eV, where it's 0.006 μB, against 0.078 at worst.

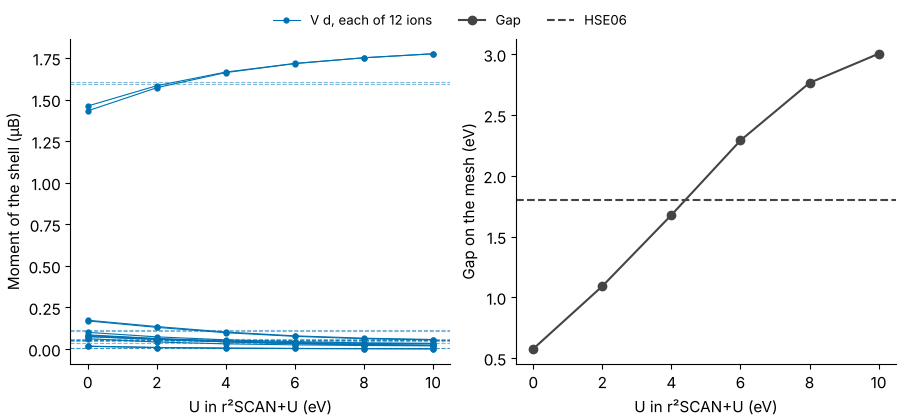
The open shell's moment (left) and the gap (right) in r²SCAN+U against U. The dashed lines are HSE06's values on the same cell and k-mesh.

### Linear response

The exact energy is straight between whole numbers of electrons, and a semilocal functional's is curved. DFT+U assumes that the same should hold for one shell. Linear response measures that curvature. The levels of one atom's shell are lowered by a small amount α, and the shell's electrons N are counted. With the density held the answer is χ₀ = dN/dα, which comes from the orbitals mixing anew, and in a metal also from their refilling. Once the density is self-consistent it is χ, which the electrons' repulsion has made smaller. Then U = 1/χ − 1/χ₀. In VASP the shift is LDAUTYPE = 3, whose LDAUU and LDAUJ lower the two spins' levels. It can't be joined with a U, so the state that answers is plain r²SCAN's. A meta-GGA's potential depends on the kinetic-energy density too, so that is held along with the density. The occupation matrices are held with them, which is why the bare count is read from the table of charges. Only the shifted atom's own answer is inverted, and not the matrix over all sites.

#### V (atom 51), in a cell of 60 atoms

The cell is the primitive one, which puts the shifted atom's nearest image 9.35 Å away, and the k-mesh is 2×2×2. The shifted atom is made a species of its own, so these outputs number the ions anew, with it as ion 1. Of the other V, ion 50 lies 5.3 Å from it, ion 51 lies 3.33 Å from it, ion 52 lies 4.65 Å from it, ion 53 lies 3.39 Å from it, ion 54 lies 4.7 Å from it, ion 55 lies 3.38 Å from it, ion 56 lies 5.34 Å from it, ion 57 lies 5.31 Å from it, ion 58 lies 3.61 Å from it, ion 59 lies 3.61 Å from it, ion 60 lies 4.83 Å from it.

The main lines of the ground state's input and its cycles, both from its last start if it needed several, the shell's occupation matrix for each spin, and the charges and moments:

```
ENCUT = 500
LASPH = True
LMAXMIX = 6
EDIFF = 1.2e-06
ISMEAR = 0
SIGMA = 0.03
ISPIN = 2
METAGGA = R2SCAN
LDAU = True
LDAUTYPE = 3
LDAUL = 2 -1 -1 -1 2
LDAUU = 0 0 0 0 0
LDAUJ = 0 0 0 0 0
ISTART = 0
ICHARG = 2
```

```
       N       E                     dE             d eps       ncg     rms          rms(c)
DAV:   1     0.124005008165E+05    0.12401E+05   -0.19895E+05 16114   0.483E+03
DAV:   2     0.320739686381E+04   -0.91931E+04   -0.84870E+04 17011   0.161E+03
DAV:   3     0.951386950987E+02   -0.31123E+04   -0.28962E+04 18818   0.819E+02
DAV:   4    -0.831850526726E+03   -0.92699E+03   -0.86021E+03 18839   0.524E+02
DAV:   5    -0.106530797173E+04   -0.23346E+03   -0.22684E+03 18686   0.317E+02
DAV:   6    -0.113371222431E+04   -0.68404E+02   -0.67163E+02 19264   0.184E+02    0.146E+02
DAV:   7    -0.775429264078E+03    0.35828E+03   -0.30026E+02 18256   0.152E+02    0.908E+01
DAV:   8    -0.772473328900E+03    0.29559E+01   -0.52091E+02 18792   0.153E+02    0.680E+01
DAV:   9    -0.753911767752E+03    0.18562E+02   -0.97146E+01 17296   0.109E+02    0.546E+01
DAV:  10    -0.756706410632E+03   -0.27946E+01   -0.40747E+01 19264   0.386E+01    0.578E+01
DAV:  11    -0.755424681589E+03    0.12817E+01   -0.71662E+00 19256   0.188E+01    0.658E+01
DAV:  12    -0.753341824252E+03    0.20829E+01   -0.11454E+01 17944   0.352E+01    0.257E+01
DAV:  13    -0.752530981678E+03    0.81084E+00   -0.37640E+00 19120   0.146E+01    0.188E+01
DAV:  14    -0.752418009103E+03    0.11297E+00   -0.11495E+00 19264   0.649E+00    0.194E+01
DAV:  15    -0.752297233864E+03    0.12078E+00   -0.96868E-01 19264   0.511E+00    0.162E+01
DAV:  16    -0.752277431250E+03    0.19803E-01   -0.78218E-01 19184   0.569E+00    0.140E+01
DAV:  17    -0.752295841638E+03   -0.18410E-01   -0.34688E-01 19184   0.408E+00    0.859E+00
DAV:  18    -0.752273568294E+03    0.22273E-01   -0.11678E-01 19024   0.257E+00    0.636E+00
DAV:  19    -0.752255996103E+03    0.17572E-01   -0.46747E-02 19264   0.135E+00    0.514E+00
DAV:  20    -0.752240707683E+03    0.15288E-01   -0.31478E-02 19208   0.870E-01    0.345E+00
DAV:  21    -0.752234558366E+03    0.61493E-02   -0.28319E-02 19248   0.795E-01    0.218E+00
DAV:  22    -0.752233043928E+03    0.15144E-02   -0.17790E-02 19152   0.649E-01    0.986E-01
DAV:  23    -0.752233128216E+03   -0.84287E-04   -0.12131E-02 19240   0.605E-01    0.618E-01
DAV:  24    -0.752234191638E+03   -0.10634E-02   -0.18436E-02 18952   0.570E-01    0.221E-01
DAV:  25    -0.752234906445E+03   -0.71481E-03   -0.59382E-03 19232   0.541E-01    0.513E-01
DAV:  26    -0.752234836020E+03    0.70425E-04   -0.13497E-03 18880   0.239E-01    0.170E-01
DAV:  27    -0.752235065305E+03   -0.22928E-03   -0.13636E-03 19048   0.130E-01    0.205E-01
DAV:  28    -0.752235160888E+03   -0.95584E-04   -0.54003E-04 18128   0.104E-01    0.220E-01
DAV:  29    -0.752235253799E+03   -0.92910E-04   -0.48852E-04 17016   0.588E-02    0.177E-01
DAV:  30    -0.752235345050E+03   -0.91251E-04   -0.66327E-04 17568   0.614E-02    0.123E-01
DAV:  31    -0.752235423069E+03   -0.78019E-04   -0.51606E-04 17128   0.526E-02    0.126E-01
DAV:  32    -0.752235531630E+03   -0.10856E-03   -0.10085E-03 17560   0.740E-02    0.123E-01
DAV:  33    -0.752235596703E+03   -0.65073E-04   -0.73473E-04 17472   0.661E-02    0.106E-01
DAV:  34    -0.752235617214E+03   -0.20512E-04   -0.45889E-04 17864   0.590E-02    0.647E-02
DAV:  35    -0.752235649967E+03   -0.32753E-04   -0.92925E-04 17744   0.699E-02    0.762E-02
DAV:  36    -0.752235679825E+03   -0.29858E-04   -0.30977E-04 16440   0.530E-02    0.282E-02
DAV:  37    -0.752235696248E+03   -0.16423E-04   -0.10128E-04 14360   0.340E-02    0.161E-02
DAV:  38    -0.752235699015E+03   -0.27670E-05   -0.45086E-05 10184   0.219E-02    0.145E-02
DAV:  39    -0.752235711333E+03   -0.12318E-04   -0.25749E-04 12776   0.358E-02    0.144E-02
DAV:  40    -0.752235722232E+03   -0.10898E-04   -0.10823E-04 13040   0.247E-02    0.108E-02
DAV:  41    -0.752235728732E+03   -0.65001E-05   -0.52764E-05 12152   0.188E-02    0.777E-03
DAV:  42    -0.752235730467E+03   -0.17358E-05   -0.10612E-04 11032   0.219E-02    0.790E-03
DAV:  43    -0.752235734047E+03   -0.35795E-05   -0.68705E-05 13256   0.201E-02    0.673E-03
DAV:  44    -0.752235736974E+03   -0.29268E-05   -0.15427E-05  9672   0.156E-02    0.476E-03
DAV:  45    -0.752235737737E+03   -0.76313E-06   -0.77840E-06  8112   0.103E-02
   1 F= -.75223574E+03 E0= -.75223574E+03  d E =-.300122E-18  mag=     4.0001
```

```
spin component  1
  0.1433 -0.0495  0.0055 -0.0513 -0.0211
 -0.0495  0.6499 -0.1763 -0.0027 -0.1569
  0.0055 -0.1763  0.2427  0.1093  0.0246
 -0.0513 -0.0027  0.1093  0.6531 -0.1335
 -0.0211 -0.1569  0.0246 -0.1335  0.2496
spin component  2
  0.0927 -0.0060 -0.0039 -0.0088 -0.0447
 -0.0060  0.0555  0.0308 -0.0007  0.0133
 -0.0039  0.0308  0.1292 -0.0144 -0.0040
 -0.0088 -0.0007 -0.0144  0.0513  0.0205
 -0.0447  0.0133 -0.0040  0.0205  0.1258
```

```
 total charge
# of ion       s       p       d       f       tot
    1        2.067   6.065   2.370   0.028  10.530
   50        2.132   6.187   2.424   0.066  10.809
   51        2.131   6.185   2.428   0.065  10.809
   52        2.130   6.183   2.429   0.064  10.805
   53        2.132   6.186   2.438   0.065  10.822
   54        2.130   6.184   2.427   0.065  10.805
   55        2.130   6.182   2.436   0.064  10.813
   56        2.131   6.187   2.422   0.065  10.805
   57        2.069   6.069   2.364   0.029  10.531
   58        2.125   6.176   2.431   0.062  10.794
   59        2.126   6.177   2.432   0.062  10.796
   60        2.130   6.185   2.425   0.064  10.803

 magnetization (x)
# of ion       s       p       d       f       tot
    1        0.005   0.008   1.475   0.000   1.489
   50        0.000   0.000   0.012   0.000   0.012
   51        0.000   0.001   0.064  -0.000   0.066
   52        0.000   0.001   0.079  -0.000   0.080
   53        0.000   0.001   0.079   0.000   0.080
   54        0.000   0.001   0.073  -0.000   0.075
   55        0.001   0.001   0.094   0.000   0.096
   56        0.000   0.000   0.011   0.000   0.012
   57        0.005   0.008   1.441   0.000   1.455
   58        0.001   0.002   0.164  -0.000   0.167
   59        0.001   0.003   0.168  -0.000   0.171
   60        0.000   0.002   0.076  -0.000   0.078
```

The two traces add to 1.9386 + 0.4545 = 2.3931 d electrons. The table of charges is a slightly different projection, and has 2.370. A run with the density held has this input, and a self-consistent one ICHARG = 1 in place of 11:

```
ENCUT = 500
LASPH = True
LMAXMIX = 6
EDIFF = 1.2e-06
ISMEAR = 0
SIGMA = 0.03
ISPIN = 2
METAGGA = R2SCAN
LDAU = True
LDAUTYPE = 3
LDAUL = 2 -1 -1 -1 2
LDAUU = 0.1 0.0 0.0 0.0 0.0
LDAUJ = 0.1 0.0 0.0 0.0 0.0
ISTART = 1
ICHARG = 11
```

With the density held, and LDAUU = 0 and LDAUJ = 0, which should give back the ground state:

```
DAV:   5    -0.752235738625E+03   -0.44514E-07   -0.44685E-07  7120   0.672E-03
DAV:   6    -0.752235738664E+03   -0.38926E-07   -0.38577E-07  7040   0.649E-03
   1 F= -.75223574E+03 E0= -.75223574E+03  d E =-.859406E-16  mag=     4.0001

 total charge
# of ion       s       p       d       f       tot
    1        2.067   6.065   2.370   0.028  10.530
   50        2.132   6.187   2.424   0.066  10.809
   51        2.131   6.185   2.428   0.065  10.809
   52        2.130   6.183   2.429   0.064  10.805
   53        2.132   6.186   2.438   0.065  10.822
   54        2.130   6.184   2.427   0.065  10.805
   55        2.130   6.182   2.436   0.064  10.813
   56        2.131   6.187   2.422   0.065  10.805
   57        2.069   6.069   2.364   0.029  10.531
   58        2.125   6.176   2.431   0.062  10.794
   59        2.126   6.177   2.432   0.062  10.796
   60        2.130   6.185   2.425   0.064  10.803

 magnetization (x)
# of ion       s       p       d       f       tot
    1        0.005   0.008   1.475   0.000   1.489
   50        0.000   0.000   0.012   0.000   0.012
   51        0.000   0.001   0.064  -0.000   0.066
   52        0.000   0.001   0.079  -0.000   0.080
   53        0.000   0.001   0.079   0.000   0.080
   54        0.000   0.001   0.073  -0.000   0.075
   55        0.001   0.001   0.094   0.000   0.096
   56        0.000   0.000   0.011   0.000   0.012
   57        0.005   0.008   1.441   0.000   1.455
   58        0.001   0.002   0.164  -0.000   0.167
   59        0.001   0.003   0.168  -0.000   0.171
   60        0.000   0.002   0.076  -0.000   0.078
```

With the density held, and LDAUU = 0.1 and LDAUJ = 0.1:

```
DAV:   5    -0.752476893103E+03   -0.12201E-05   -0.12195E-05  7744   0.192E-02
DAV:   6    -0.752476893759E+03   -0.65589E-06   -0.65555E-06  7728   0.135E-02
   1 F= -.75247689E+03 E0= -.75247689E+03  d E =-.739708E-11  mag=     4.0001

 total charge
# of ion       s       p       d       f       tot
    1        2.067   6.065   2.406   0.028  10.566
   50        2.132   6.187   2.424   0.066  10.808
   51        2.131   6.185   2.426   0.065  10.806
   52        2.130   6.183   2.428   0.064  10.805
   53        2.132   6.186   2.435   0.065  10.819
   54        2.130   6.184   2.426   0.065  10.805
   55        2.130   6.182   2.433   0.064  10.810
   56        2.131   6.187   2.421   0.065  10.805
   57        2.069   6.069   2.362   0.029  10.529
   58        2.125   6.176   2.428   0.062  10.791
   59        2.126   6.177   2.429   0.062  10.793
   60        2.130   6.185   2.424   0.064  10.803

 magnetization (x)
# of ion       s       p       d       f       tot
    1        0.005   0.008   1.496   0.000   1.511
   50        0.000   0.000   0.012   0.000   0.012
   51        0.000   0.001   0.062  -0.000   0.064
   52        0.000   0.001   0.078  -0.000   0.079
   53        0.000   0.001   0.077   0.000   0.078
   54        0.000   0.001   0.073  -0.000   0.074
   55        0.001   0.001   0.091   0.000   0.093
   56        0.000   0.000   0.011   0.000   0.011
   57        0.005   0.008   1.439   0.000   1.453
   58        0.001   0.002   0.162  -0.000   0.165
   59        0.001   0.003   0.166  -0.000   0.169
   60        0.000   0.002   0.076  -0.000   0.077
```

With the density held, and LDAUU = -0.1 and LDAUJ = -0.1:

```
DAV:   5    -0.751998318975E+03   -0.12175E-05   -0.12168E-05  7744   0.195E-02
DAV:   6    -0.751998319634E+03   -0.65859E-06   -0.65821E-06  7736   0.131E-02
   1 F= -.75199832E+03 E0= -.75199832E+03  d E =-.699305E-19  mag=     4.0001

 total charge
# of ion       s       p       d       f       tot
    1        2.067   6.065   2.332   0.028  10.492
   50        2.132   6.187   2.424   0.066  10.809
   51        2.131   6.185   2.431   0.065  10.812
   52        2.130   6.183   2.429   0.064  10.806
   53        2.132   6.186   2.441   0.065  10.825
   54        2.130   6.184   2.427   0.065  10.805
   55        2.130   6.183   2.439   0.064  10.816
   56        2.131   6.187   2.422   0.065  10.806
   57        2.069   6.069   2.365   0.029  10.532
   58        2.125   6.176   2.434   0.062  10.797
   59        2.126   6.177   2.435   0.062  10.799
   60        2.130   6.185   2.425   0.064  10.804

 magnetization (x)
# of ion       s       p       d       f       tot
    1        0.005   0.008   1.452   0.000   1.467
   50        0.000   0.000   0.013   0.000   0.013
   51        0.000   0.001   0.067  -0.000   0.068
   52        0.000   0.001   0.079  -0.000   0.081
   53        0.000   0.001   0.082   0.000   0.083
   54        0.000   0.001   0.074  -0.000   0.075
   55        0.001   0.001   0.097   0.000   0.099
   56        0.000   0.000   0.012   0.000   0.012
   57        0.005   0.008   1.442   0.000   1.456
   58        0.001   0.002   0.167  -0.000   0.169
   59        0.001   0.003   0.171  -0.000   0.174
   60        0.000   0.002   0.076  -0.000   0.078
```

Self-consistent, with LDAUU = 0.1 and LDAUJ = 0.1:

```
DAV:   9    -0.752475449367E+03    0.75641E-07   -0.63161E-07  7624   0.919E-03    0.106E-03
DAV:  10    -0.752475449181E+03    0.18585E-06   -0.49319E-07  7544   0.833E-03
   1 F= -.75247545E+03 E0= -.75247545E+03  d E =-.146230E-15  mag=     4.0000

spin component  1
  0.1443 -0.0503  0.0057 -0.0517 -0.0208
 -0.0503  0.6512 -0.1766 -0.0027 -0.1577
  0.0057 -0.1766  0.2436  0.1100  0.0248
 -0.0517 -0.0027  0.1100  0.6555 -0.1338
 -0.0208 -0.1577  0.0248 -0.1338  0.2507
spin component  2
  0.0930 -0.0060 -0.0039 -0.0088 -0.0448
 -0.0060  0.0557  0.0309 -0.0007  0.0134
 -0.0039  0.0309  0.1296 -0.0144 -0.0040
 -0.0088 -0.0007 -0.0144  0.0515  0.0206
 -0.0448  0.0134 -0.0040  0.0206  0.1262
```

The traces are 1.9453 + 0.4560 = 2.4013.

Self-consistent, with LDAUU = -0.1 and LDAUJ = -0.1:

```
DAV:   9    -0.751996858783E+03   -0.23314E-06   -0.71916E-07  7656   0.918E-03    0.196E-03
DAV:  10    -0.751996859206E+03   -0.42393E-06   -0.94242E-07  7760   0.856E-03
   1 F= -.75199686E+03 E0= -.75199686E+03  d E =-.330859E-12  mag=     4.0000

spin component  1
  0.1426 -0.0507  0.0058 -0.0515 -0.0206
 -0.0507  0.6472 -0.1760 -0.0027 -0.1573
  0.0058 -0.1760  0.2423  0.1094  0.0249
 -0.0515 -0.0027  0.1094  0.6505 -0.1327
 -0.0206 -0.1573  0.0249 -0.1327  0.2490
spin component  2
  0.0923 -0.0060 -0.0039 -0.0087 -0.0446
 -0.0060  0.0554  0.0307 -0.0007  0.0133
 -0.0039  0.0307  0.1288 -0.0143 -0.0040
 -0.0087 -0.0007 -0.0143  0.0512  0.0204
 -0.0446  0.0133 -0.0040  0.0204  0.1254
```

The traces are 1.9316 + 0.4531 = 2.3847.

With the density held, and LDAUU = 0.05 and LDAUJ = 0.05:

```
DAV:   5    -0.752355856634E+03   -0.42620E-06   -0.42665E-06  7720   0.151E-02
DAV:   6    -0.752355856883E+03   -0.24865E-06   -0.24845E-06  7624   0.106E-02
   1 F= -.75235586E+03 E0= -.75235586E+03  d E =-.241267E-20  mag=     4.0001

 total charge
# of ion       s       p       d       f       tot
    1        2.067   6.065   2.388   0.028  10.548
   50        2.132   6.187   2.424   0.066  10.809
   51        2.131   6.185   2.427   0.065  10.807
   52        2.130   6.183   2.428   0.064  10.805
   53        2.132   6.186   2.437   0.065  10.820
   54        2.130   6.184   2.426   0.065  10.805
   55        2.130   6.182   2.435   0.064  10.812
   56        2.131   6.187   2.421   0.065  10.805
   57        2.069   6.069   2.363   0.029  10.530
   58        2.125   6.176   2.429   0.062  10.793
   59        2.126   6.177   2.430   0.062  10.795
   60        2.130   6.185   2.424   0.064  10.803

 magnetization (x)
# of ion       s       p       d       f       tot
    1        0.005   0.008   1.486   0.000   1.500
   50        0.000   0.000   0.012   0.000   0.012
   51        0.000   0.001   0.063  -0.000   0.065
   52        0.000   0.001   0.078  -0.000   0.080
   53        0.000   0.001   0.078   0.000   0.079
   54        0.000   0.001   0.073  -0.000   0.074
   55        0.001   0.001   0.092   0.000   0.094
   56        0.000   0.000   0.011   0.000   0.011
   57        0.005   0.008   1.440   0.000   1.454
   58        0.001   0.002   0.163  -0.000   0.166
   59        0.001   0.003   0.167  -0.000   0.170
   60        0.000   0.002   0.076  -0.000   0.077
```

With the density held, and LDAUU = -0.05 and LDAUJ = -0.05:

```
DAV:   5    -0.752116552611E+03   -0.41290E-06   -0.41256E-06  7672   0.150E-02
DAV:   6    -0.752116552855E+03   -0.24440E-06   -0.24488E-06  7624   0.106E-02
   1 F= -.75211655E+03 E0= -.75211655E+03  d E =-.764325E-12  mag=     4.0001

 total charge
# of ion       s       p       d       f       tot
    1        2.067   6.065   2.351   0.028  10.511
   50        2.132   6.187   2.424   0.066  10.809
   51        2.131   6.185   2.429   0.065  10.810
   52        2.130   6.183   2.429   0.064  10.806
   53        2.132   6.186   2.440   0.065  10.823
   54        2.130   6.184   2.427   0.065  10.805
   55        2.130   6.183   2.438   0.064  10.815
   56        2.131   6.187   2.422   0.065  10.806
   57        2.069   6.069   2.364   0.029  10.531
   58        2.125   6.176   2.432   0.062  10.796
   59        2.126   6.177   2.433   0.062  10.798
   60        2.130   6.185   2.425   0.064  10.804

 magnetization (x)
# of ion       s       p       d       f       tot
    1        0.005   0.008   1.464   0.000   1.478
   50        0.000   0.000   0.012   0.000   0.013
   51        0.000   0.001   0.066  -0.000   0.067
   52        0.000   0.001   0.079  -0.000   0.080
   53        0.000   0.001   0.080   0.000   0.082
   54        0.000   0.001   0.073  -0.000   0.075
   55        0.001   0.001   0.095   0.000   0.097
   56        0.000   0.000   0.012   0.000   0.012
   57        0.005   0.008   1.442   0.000   1.455
   58        0.001   0.002   0.165  -0.000   0.168
   59        0.001   0.003   0.169  -0.000   0.173
   60        0.000   0.002   0.076  -0.000   0.078
```

Self-consistent, with LDAUU = 0.05 and LDAUJ = 0.05:

```
DAV:   9    -0.752355490709E+03   -0.59335E-07   -0.38079E-07  7544   0.734E-03    0.888E-04
DAV:  10    -0.752355490615E+03    0.93714E-07   -0.32593E-07  7416   0.629E-03
   1 F= -.75235549E+03 E0= -.75235549E+03  d E =-.127417E-14  mag=     4.0000

spin component  1
  0.1439 -0.0504  0.0057 -0.0517 -0.0208
 -0.0504  0.6503 -0.1764 -0.0027 -0.1576
  0.0057 -0.1764  0.2433  0.1098  0.0248
 -0.0517 -0.0027  0.1098  0.6542 -0.1335
 -0.0208 -0.1576  0.0248 -0.1335  0.2503
spin component  2
  0.0928 -0.0060 -0.0039 -0.0088 -0.0448
 -0.0060  0.0556  0.0309 -0.0007  0.0133
 -0.0039  0.0309  0.1294 -0.0144 -0.0040
 -0.0088 -0.0007 -0.0144  0.0514  0.0205
 -0.0448  0.0133 -0.0040  0.0205  0.1260
```

The traces are 1.9420 + 0.4552 = 2.3972.

Self-consistent, with LDAUU = -0.05 and LDAUJ = -0.05:

```
DAV:   9    -0.752116195259E+03   -0.48378E-07   -0.40595E-07  7544   0.732E-03    0.144E-03
DAV:  10    -0.752116195517E+03   -0.25779E-06   -0.60744E-07  7456   0.678E-03
   1 F= -.75211620E+03 E0= -.75211620E+03  d E =-.666673E-13  mag=     4.0000

spin component  1
  0.1430 -0.0507  0.0058 -0.0516 -0.0206
 -0.0507  0.6482 -0.1761 -0.0027 -0.1574
  0.0058 -0.1761  0.2426  0.1096  0.0249
 -0.0516 -0.0027  0.1096  0.6517 -0.1330
 -0.0206 -0.1574  0.0249 -0.1330  0.2495
spin component  2
  0.0925 -0.0060 -0.0039 -0.0087 -0.0446
 -0.0060  0.0555  0.0308 -0.0007  0.0133
 -0.0039  0.0308  0.1290 -0.0144 -0.0040
 -0.0087 -0.0007 -0.0144  0.0513  0.0205
 -0.0446  0.0133 -0.0040  0.0205  0.1256
```

The traces are 1.9350 + 0.4539 = 2.3889.

With the density held, and LDAUU = 0.1 and LDAUJ = -0.1:

```
DAV:   5    -0.752385986952E+03   -0.12206E-05   -0.12202E-05  7744   0.194E-02
DAV:   6    -0.752385987610E+03   -0.65857E-06   -0.65816E-06  7736   0.134E-02
   1 F= -.75238599E+03 E0= -.75238599E+03  d E =-.185820E-11  mag=     4.0001

 total charge
# of ion       s       p       d       f       tot
    1        2.067   6.065   2.391   0.028  10.551
   50        2.132   6.187   2.424   0.066  10.808
   51        2.131   6.185   2.426   0.065  10.807
   52        2.130   6.183   2.428   0.064  10.805
   53        2.132   6.186   2.436   0.065  10.819
   54        2.130   6.184   2.426   0.065  10.805
   55        2.130   6.183   2.433   0.064  10.810
   56        2.131   6.187   2.421   0.065  10.805
   57        2.069   6.069   2.362   0.029  10.529
   58        2.125   6.176   2.428   0.062  10.792
   59        2.126   6.177   2.429   0.062  10.794
   60        2.130   6.185   2.424   0.064  10.803

 magnetization (x)
# of ion       s       p       d       f       tot
    1        0.005   0.008   1.511   0.000   1.525
   50        0.000   0.000   0.012   0.000   0.012
   51        0.000   0.001   0.062  -0.000   0.063
   52        0.000   0.001   0.078  -0.000   0.079
   53        0.000   0.001   0.076   0.000   0.078
   54        0.000   0.001   0.073  -0.000   0.074
   55        0.001   0.001   0.091   0.000   0.093
   56        0.000   0.000   0.011   0.000   0.011
   57        0.005   0.008   1.439   0.000   1.453
   58        0.001   0.002   0.161  -0.000   0.164
   59        0.001   0.003   0.165  -0.000   0.168
   60        0.000   0.002   0.076  -0.000   0.077
```

With the density held, and LDAUU = -0.1 and LDAUJ = 0.1:

```
DAV:   5    -0.752089225126E+03   -0.12170E-05   -0.12160E-05  7744   0.193E-02
DAV:   6    -0.752089225782E+03   -0.65583E-06   -0.65560E-06  7728   0.132E-02
   1 F= -.75208923E+03 E0= -.75208923E+03  d E =-.105256E-19  mag=     4.0001

 total charge
# of ion       s       p       d       f       tot
    1        2.067   6.065   2.347   0.028  10.507
   50        2.132   6.187   2.424   0.066  10.809
   51        2.131   6.185   2.431   0.065  10.811
   52        2.130   6.183   2.429   0.064  10.806
   53        2.132   6.186   2.441   0.065  10.824
   54        2.130   6.184   2.427   0.065  10.805
   55        2.130   6.182   2.439   0.064  10.816
   56        2.131   6.187   2.422   0.065  10.806
   57        2.069   6.069   2.365   0.029  10.532
   58        2.125   6.176   2.433   0.062  10.797
   59        2.126   6.177   2.434   0.062  10.799
   60        2.130   6.185   2.425   0.064  10.804

 magnetization (x)
# of ion       s       p       d       f       tot
    1        0.005   0.008   1.438   0.000   1.452
   50        0.000   0.000   0.013   0.000   0.013
   51        0.000   0.001   0.067  -0.000   0.069
   52        0.000   0.001   0.079  -0.000   0.081
   53        0.000   0.001   0.082   0.000   0.083
   54        0.000   0.001   0.074  -0.000   0.075
   55        0.001   0.001   0.097   0.000   0.099
   56        0.000   0.000   0.012   0.000   0.012
   57        0.005   0.008   1.442   0.000   1.456
   58        0.001   0.002   0.167  -0.000   0.170
   59        0.001   0.003   0.171  -0.000   0.174
   60        0.000   0.002   0.076  -0.000   0.078
```

Self-consistent, with LDAUU = 0.1 and LDAUJ = -0.1:

```
DAV:   9    -0.752385828308E+03    0.12991E-06   -0.10935E-06  7952   0.105E-02    0.163E-03
DAV:  10    -0.752385828336E+03   -0.27583E-07   -0.64426E-07  7736   0.866E-03
   1 F= -.75238583E+03 E0= -.75238583E+03  d E =-.988283E-11  mag=     4.0000

spin component  1
  0.1463 -0.0500  0.0056 -0.0519 -0.0208
 -0.0500  0.6545 -0.1771 -0.0027 -0.1580
  0.0056 -0.1771  0.2449  0.1106  0.0248
 -0.0519 -0.0027  0.1106  0.6597 -0.1348
 -0.0208 -0.1580  0.0248 -0.1348  0.2524
spin component  2
  0.0893 -0.0060 -0.0037 -0.0087 -0.0439
 -0.0060  0.0536  0.0302 -0.0008  0.0130
 -0.0037  0.0302  0.1256 -0.0141 -0.0040
 -0.0087 -0.0008 -0.0141  0.0495  0.0201
 -0.0439  0.0130 -0.0040  0.0201  0.1225
```

The traces are 1.9578 + 0.4405 = 2.3983.

Self-consistent, with LDAUU = -0.1 and LDAUJ = 0.1:

```
DAV:   9    -0.752089090035E+03   -0.58246E-06   -0.19058E-06  8384   0.104E-02    0.362E-03
DAV:  10    -0.752089090209E+03   -0.17381E-06   -0.91961E-07  7736   0.874E-03
   1 F= -.75208909E+03 E0= -.75208909E+03  d E =-.319991E-21  mag=     4.0000

spin component  1
  0.1407 -0.0510  0.0059 -0.0513 -0.0206
 -0.0510  0.6436 -0.1753 -0.0027 -0.1568
  0.0059 -0.1753  0.2410  0.1087  0.0249
 -0.0513 -0.0027  0.1087  0.6458 -0.1316
 -0.0206 -0.1568  0.0249 -0.1316  0.2473
spin component  2
  0.0962 -0.0059 -0.0040 -0.0088 -0.0456
 -0.0059  0.0576  0.0315 -0.0006  0.0137
 -0.0040  0.0315  0.1330 -0.0146 -0.0041
 -0.0088 -0.0006 -0.0146  0.0533  0.0209
 -0.0456  0.0137 -0.0041  0.0209  0.1292
```

The traces are 1.9184 + 0.4693 = 2.3877.

For shifts of ±0.1 eV, χ₀ = (2.406 − 2.332) / 0.2 = 0.37000 and χ = (2.4013 − 2.3847) / 0.2 = 0.08300 electrons per eV. So U = 1/χ − 1/χ₀ = 12.05 − 2.70 = 9.35 eV, which the rounding of the printed numbers leaves uncertain by 0.09.

The energy falls by Nα + χα²/2, so the last cycles' energies give the same quantities by another road: χ₀ = (2 × (-752.2357387) − (-752.4768938) − (-751.9983196)) / 0.1² = 0.37361, and χ = (2 × (-752.2357377) − (-752.4754492) − (-751.9968592)) / 0.1² = 0.08329. From these U = 9.33 eV.

For shifts of ±0.05 eV, χ₀ = (2.388 − 2.351) / 0.1 = 0.37000 and χ = (2.3972 − 2.3889) / 0.1 = 0.08300 electrons per eV. So U = 1/χ − 1/χ₀ = 12.05 − 2.70 = 9.35 eV, which the rounding of the printed numbers leaves uncertain by 0.19.

The energy falls by Nα + χα²/2, so the last cycles' energies give the same quantities by another road: χ₀ = (2 × (-752.2357387) − (-752.3558569) − (-752.1165529)) / 0.05² = 0.37296, and χ = (2 × (-752.2357377) − (-752.3554906) − (-752.1161955)) / 0.05² = 0.08426. From these U = 9.19 eV.

For Hund's J the two spins are counted apart. With the density held they are half the sum and half the difference of the charge and the moment.

| Run | Lowering of ↑ (eV) | Of ↓ (eV) | ↑ electrons | ↓ electrons |
| --- | --- | --- | --- | --- |
| bare | 0.1 | 0.1 | 1.9510 | 0.4550 |
| bare | -0.1 | -0.1 | 1.8920 | 0.4400 |
| bare | 0.1 | -0.1 | 1.9510 | 0.4400 |
| bare | -0.1 | 0.1 | 1.8925 | 0.4545 |
| screened | 0.1 | 0.1 | 1.9453 | 0.4560 |
| screened | -0.1 | -0.1 | 1.9316 | 0.4531 |
| screened | 0.1 | -0.1 | 1.9578 | 0.4405 |
| screened | -0.1 | 0.1 | 1.9184 | 0.4693 |

Half the sum of the two kinds of shift's slopes is the answer to ↑ alone, and half their difference that to ↓ alone. With a row for each spin that answers and a column for each that is shifted, χ₀ = [[0.2938, 0.0013], [0.0013, 0.0738]] and χ = [[0.1327, -0.0642], [-0.0647, 0.0793]]. Then f = χ⁻¹ − χ₀⁻¹ = [[9.06, 10.16], [10.24, 7.31]] eV, and J = (f↑↓ + f↓↑ − f↑↑ − f↓↓) / 4 = 1.01 eV. With no numerical error f↑↓ and f↓↑ would be equal. That formula weighs the two spins equally. Under opposite shifts they really change by a = 0.1970 and b = -0.1440 per eV, and with those weights J = −((f↑↑ − f↓↑)a + (f↑↓ − f↓↓)b) / (2(a − b)) = 0.94 eV. The latter is the one quoted, and moving the printed numbers at random by their rounding moves it by 0.044 eV.

#### V (atom 49), in a cell of 60 atoms

The cell is the primitive one, which puts the shifted atom's nearest image 9.35 Å away, and the k-mesh is 2×2×2. The shifted atom is made a species of its own, so these outputs number the ions anew, with it as ion 1. Of the other V, ion 50 lies 4.78 Å from it, ion 51 lies 5.67 Å from it, ion 52 lies 4.94 Å from it, ion 53 lies 4.16 Å from it, ion 54 lies 3.51 Å from it, ion 55 lies 4.27 Å from it, ion 56 lies 4.87 Å from it, ion 57 lies 5.34 Å from it, ion 58 lies 4.35 Å from it, ion 59 lies 4.95 Å from it, ion 60 lies 4.25 Å from it.

The main lines of the ground state's input and its cycles, both from its last start if it needed several, the shell's occupation matrix for each spin, and the charges and moments:

```
ENCUT = 500
LASPH = True
LMAXMIX = 6
EDIFF = 1.2e-06
ISMEAR = 0
SIGMA = 0.03
ISPIN = 2
METAGGA = R2SCAN
LDAU = True
LDAUTYPE = 3
LDAUL = 2 -1 -1 -1 2
LDAUU = 0 0 0 0 0
LDAUJ = 0 0 0 0 0
ISTART = 0
ICHARG = 2
```

```
       N       E                     dE             d eps       ncg     rms          rms(c)
DAV:   1     0.124005026141E+05    0.12401E+05   -0.19895E+05 16114   0.483E+03
DAV:   2     0.321074295511E+04   -0.91898E+04   -0.84704E+04 16959   0.161E+03
DAV:   3     0.991991106157E+02   -0.31115E+04   -0.28953E+04 18765   0.818E+02
DAV:   4    -0.830381217409E+03   -0.92958E+03   -0.86227E+03 18905   0.523E+02
DAV:   5    -0.106425767286E+04   -0.23388E+03   -0.22730E+03 18650   0.317E+02
DAV:   6    -0.113355127925E+04   -0.69294E+02   -0.68008E+02 19264   0.184E+02    0.147E+02
DAV:   7    -0.775446612603E+03    0.35810E+03   -0.30359E+02 18336   0.153E+02    0.908E+01
DAV:   8    -0.772010645618E+03    0.34360E+01   -0.51773E+02 18784   0.152E+02    0.678E+01
DAV:   9    -0.753906044868E+03    0.18105E+02   -0.96090E+01 17304   0.109E+02    0.545E+01
DAV:  10    -0.756638260612E+03   -0.27322E+01   -0.40420E+01 19264   0.383E+01    0.578E+01
DAV:  11    -0.755286019209E+03    0.13522E+01   -0.71167E+00 19256   0.187E+01    0.659E+01
DAV:  12    -0.753290758111E+03    0.19953E+01   -0.11582E+01 18000   0.358E+01    0.267E+01
DAV:  13    -0.752520052413E+03    0.77071E+00   -0.37039E+00 19152   0.144E+01    0.192E+01
DAV:  14    -0.752412601147E+03    0.10745E+00   -0.11086E+00 19264   0.639E+00    0.199E+01
DAV:  15    -0.752300763313E+03    0.11184E+00   -0.94449E-01 19256   0.492E+00    0.167E+01
DAV:  16    -0.752276307744E+03    0.24456E-01   -0.73516E-01 19104   0.554E+00    0.148E+01
DAV:  17    -0.752301861901E+03   -0.25554E-01   -0.36213E-01 19264   0.401E+00    0.879E+00
DAV:  18    -0.752274285305E+03    0.27577E-01   -0.11982E-01 19104   0.262E+00    0.678E+00
DAV:  19    -0.752251802607E+03    0.22483E-01   -0.56091E-02 19240   0.140E+00    0.519E+00
DAV:  20    -0.752237464578E+03    0.14338E-01   -0.39359E-02 19216   0.954E-01    0.324E+00
DAV:  21    -0.752231371383E+03    0.60932E-02   -0.42523E-02 19200   0.899E-01    0.159E+00
DAV:  22    -0.752232594210E+03   -0.12228E-02   -0.38527E-02 19192   0.906E-01    0.665E-01
DAV:  23    -0.752233629066E+03   -0.10349E-02   -0.10847E-02 19088   0.824E-01    0.531E-01
DAV:  24    -0.752234313265E+03   -0.68420E-03   -0.52677E-03 19104   0.356E-01    0.362E-01
DAV:  25    -0.752234655040E+03   -0.34178E-03   -0.25525E-03 18672   0.319E-01    0.294E-01
DAV:  26    -0.752234785755E+03   -0.13072E-03   -0.99484E-04 18056   0.129E-01    0.149E-01
DAV:  27    -0.752234920301E+03   -0.13455E-03   -0.88677E-04 19064   0.115E-01    0.146E-01
DAV:  28    -0.752235019026E+03   -0.98726E-04   -0.38429E-04 16888   0.705E-02    0.153E-01
DAV:  29    -0.752235081043E+03   -0.62016E-04   -0.32580E-04 15576   0.504E-02    0.128E-01
DAV:  30    -0.752235294710E+03   -0.21367E-03   -0.33204E-03 18048   0.121E-01    0.142E-01
DAV:  31    -0.752235413234E+03   -0.11852E-03   -0.54774E-04 16912   0.601E-02    0.127E-01
DAV:  32    -0.752235403961E+03    0.92734E-05   -0.28066E-04 17400   0.552E-02    0.127E-01
DAV:  33    -0.752235450734E+03   -0.46773E-04   -0.33797E-04 17536   0.513E-02    0.609E-02
DAV:  34    -0.752235490977E+03   -0.40243E-04   -0.24279E-04 16304   0.493E-02    0.631E-02
DAV:  35    -0.752235543951E+03   -0.52974E-04   -0.34120E-04 15496   0.413E-02    0.512E-02
DAV:  36    -0.752235596674E+03   -0.52723E-04   -0.77160E-04 17056   0.576E-02    0.491E-02
DAV:  37    -0.752235635655E+03   -0.38982E-04   -0.22703E-04 16040   0.399E-02    0.270E-02
DAV:  38    -0.752235664286E+03   -0.28631E-04   -0.41737E-04 16672   0.445E-02    0.300E-02
DAV:  39    -0.752235689342E+03   -0.25056E-04   -0.19419E-04 14296   0.323E-02    0.267E-02
DAV:  40    -0.752235701555E+03   -0.12212E-04   -0.43368E-04 15312   0.402E-02    0.245E-02
DAV:  41    -0.752235707483E+03   -0.59276E-05   -0.60427E-04 16344   0.498E-02    0.245E-02
DAV:  42    -0.752235733941E+03   -0.26458E-04   -0.12678E-04 14264   0.384E-02    0.121E-02
DAV:  43    -0.752235735046E+03   -0.11049E-05   -0.43893E-05  9632   0.202E-02    0.120E-02
DAV:  44    -0.752235731874E+03    0.31713E-05   -0.14961E-04 11448   0.267E-02    0.114E-02
DAV:  45    -0.752235738730E+03   -0.68553E-05   -0.31028E-05 10584   0.209E-02    0.502E-03
DAV:  46    -0.752235739008E+03   -0.27801E-06   -0.80652E-06  9768   0.108E-02
   1 F= -.75223574E+03 E0= -.75223574E+03  d E =-.783523E-14  mag=     4.0002
```

```
spin component  1
  0.2370 -0.0004  0.0092 -0.0182 -0.0188
 -0.0004  0.2442 -0.0200 -0.0035 -0.0318
  0.0092 -0.0200  0.2718  0.0283 -0.0065
 -0.0182 -0.0035  0.0283  0.2259  0.0064
 -0.0188 -0.0318 -0.0065  0.0064  0.2543
spin component  2
  0.2356 -0.0007  0.0090 -0.0186 -0.0185
 -0.0007  0.2408 -0.0203 -0.0052 -0.0332
  0.0090 -0.0203  0.2707  0.0291 -0.0072
 -0.0186 -0.0052  0.0291  0.2222  0.0063
 -0.0185 -0.0332 -0.0072  0.0063  0.2524
```

```
 total charge
# of ion       s       p       d       f       tot
    1        2.131   6.187   2.422   0.065  10.805
   50        2.132   6.187   2.424   0.066  10.809
   51        2.131   6.185   2.428   0.065  10.809
   52        2.130   6.183   2.428   0.064  10.805
   53        2.132   6.186   2.438   0.065  10.822
   54        2.130   6.184   2.427   0.065  10.805
   55        2.130   6.182   2.436   0.064  10.813
   56        2.069   6.069   2.364   0.029  10.531
   57        2.067   6.065   2.370   0.028  10.530
   58        2.125   6.176   2.431   0.062  10.794
   59        2.126   6.177   2.432   0.062  10.796
   60        2.130   6.185   2.425   0.064  10.803

 magnetization (x)
# of ion       s       p       d       f       tot
    1        0.000   0.000   0.011   0.000   0.012
   50        0.000   0.000   0.012   0.000   0.012
   51        0.000   0.001   0.064  -0.000   0.066
   52        0.000   0.001   0.079  -0.000   0.080
   53        0.000   0.001   0.079   0.000   0.080
   54        0.000   0.001   0.073  -0.000   0.075
   55        0.001   0.001   0.094   0.000   0.096
   56        0.005   0.008   1.441   0.000   1.455
   57        0.005   0.008   1.475   0.000   1.489
   58        0.001   0.002   0.164  -0.000   0.167
   59        0.001   0.003   0.168  -0.000   0.171
   60        0.000   0.002   0.076  -0.000   0.078
```

The two traces add to 1.2332 + 1.2217 = 2.4549 d electrons. The table of charges is a slightly different projection, and has 2.422. A run with the density held has this input, and a self-consistent one ICHARG = 1 in place of 11:

```
ENCUT = 500
LASPH = True
LMAXMIX = 6
EDIFF = 1.2e-06
ISMEAR = 0
SIGMA = 0.03
ISPIN = 2
METAGGA = R2SCAN
LDAU = True
LDAUTYPE = 3
LDAUL = 2 -1 -1 -1 2
LDAUU = 0.1 0.0 0.0 0.0 0.0
LDAUJ = 0.1 0.0 0.0 0.0 0.0
ISTART = 1
ICHARG = 11
```

With the density held, and LDAUU = 0 and LDAUJ = 0, which should give back the ground state:

```
DAV:   5    -0.752235739088E+03   -0.24724E-07   -0.24668E-07  7008   0.580E-03
DAV:   6    -0.752235739110E+03   -0.21479E-07   -0.21538E-07  6920   0.495E-03
   1 F= -.75223574E+03 E0= -.75223574E+03  d E =-.272684E-11  mag=     4.0002

 total charge
# of ion       s       p       d       f       tot
    1        2.131   6.187   2.422   0.065  10.805
   50        2.132   6.187   2.424   0.066  10.809
   51        2.131   6.185   2.428   0.065  10.809
   52        2.130   6.183   2.428   0.064  10.805
   53        2.132   6.186   2.438   0.065  10.822
   54        2.130   6.184   2.427   0.065  10.805
   55        2.130   6.182   2.436   0.064  10.813
   56        2.069   6.069   2.364   0.029  10.531
   57        2.067   6.065   2.370   0.028  10.530
   58        2.125   6.176   2.431   0.062  10.794
   59        2.126   6.177   2.432   0.062  10.796
   60        2.130   6.185   2.425   0.064  10.803

 magnetization (x)
# of ion       s       p       d       f       tot
    1        0.000   0.000   0.011   0.000   0.012
   50        0.000   0.000   0.012   0.000   0.012
   51        0.000   0.001   0.064  -0.000   0.066
   52        0.000   0.001   0.079  -0.000   0.080
   53        0.000   0.001   0.079   0.000   0.080
   54        0.000   0.001   0.073  -0.000   0.075
   55        0.001   0.001   0.094   0.000   0.096
   56        0.005   0.008   1.441   0.000   1.455
   57        0.005   0.008   1.475   0.000   1.489
   58        0.001   0.002   0.164  -0.000   0.167
   59        0.001   0.003   0.168  -0.000   0.171
   60        0.000   0.002   0.076  -0.000   0.078
```

With the density held, and LDAUU = 0.1 and LDAUJ = 0.1:

```
DAV:   5    -0.752483195148E+03   -0.43695E-06   -0.43666E-06  7776   0.215E-02
DAV:   6    -0.752483195400E+03   -0.25176E-06   -0.25124E-06  7696   0.143E-02
   1 F= -.75248320E+03 E0= -.75248320E+03  d E =-.625005E-11  mag=     4.0002

 total charge
# of ion       s       p       d       f       tot
    1        2.131   6.186   2.460   0.065  10.843
   50        2.132   6.187   2.424   0.066  10.809
   51        2.131   6.185   2.428   0.065  10.809
   52        2.130   6.183   2.428   0.064  10.805
   53        2.132   6.186   2.438   0.065  10.822
   54        2.130   6.184   2.427   0.065  10.805
   55        2.130   6.182   2.436   0.064  10.813
   56        2.069   6.069   2.363   0.029  10.530
   57        2.067   6.065   2.369   0.028  10.529
   58        2.125   6.176   2.431   0.062  10.794
   59        2.126   6.177   2.432   0.062  10.796
   60        2.130   6.185   2.425   0.064  10.803

 magnetization (x)
# of ion       s       p       d       f       tot
    1        0.000   0.000   0.012   0.000   0.012
   50        0.000   0.000   0.012   0.000   0.012
   51        0.000   0.001   0.064  -0.000   0.066
   52        0.000   0.001   0.079  -0.000   0.080
   53        0.000   0.001   0.079   0.000   0.080
   54        0.000   0.001   0.074  -0.000   0.075
   55        0.001   0.001   0.094   0.000   0.096
   56        0.005   0.008   1.440   0.000   1.454
   57        0.005   0.008   1.475   0.000   1.489
   58        0.001   0.002   0.164  -0.000   0.167
   59        0.001   0.003   0.168  -0.000   0.171
   60        0.000   0.002   0.076  -0.000   0.078
```

With the density held, and LDAUU = -0.1 and LDAUJ = -0.1:

```
DAV:   5    -0.751992169324E+03   -0.44047E-06   -0.44015E-06  7784   0.215E-02
DAV:   6    -0.751992169574E+03   -0.24948E-06   -0.24937E-06  7664   0.143E-02
   1 F= -.75199217E+03 E0= -.75199217E+03  d E =-.915499E-12  mag=     4.0002

 total charge
# of ion       s       p       d       f       tot
    1        2.131   6.188   2.384   0.066  10.768
   50        2.132   6.187   2.424   0.066  10.809
   51        2.131   6.185   2.428   0.065  10.809
   52        2.130   6.183   2.429   0.064  10.805
   53        2.132   6.186   2.438   0.065  10.822
   54        2.130   6.184   2.427   0.065  10.805
   55        2.130   6.183   2.436   0.064  10.813
   56        2.069   6.069   2.364   0.029  10.531
   57        2.067   6.065   2.370   0.028  10.530
   58        2.125   6.176   2.431   0.062  10.794
   59        2.126   6.177   2.432   0.062  10.796
   60        2.130   6.185   2.425   0.064  10.803

 magnetization (x)
# of ion       s       p       d       f       tot
    1        0.000   0.000   0.011   0.000   0.011
   50        0.000   0.000   0.012   0.000   0.012
   51        0.000   0.001   0.064  -0.000   0.066
   52        0.000   0.001   0.079  -0.000   0.080
   53        0.000   0.001   0.079   0.000   0.080
   54        0.000   0.001   0.073  -0.000   0.074
   55        0.001   0.001   0.094   0.000   0.096
   56        0.005   0.008   1.441   0.000   1.455
   57        0.005   0.008   1.476   0.000   1.490
   58        0.001   0.002   0.164  -0.000   0.167
   59        0.001   0.003   0.168  -0.000   0.171
   60        0.000   0.002   0.076  -0.000   0.078
```

Self-consistent, with LDAUU = 0.1 and LDAUJ = 0.1:

```
DAV:   9    -0.752481687159E+03    0.10278E-05   -0.99725E-06 12272   0.167E-02    0.123E-02
DAV:  10    -0.752481687944E+03   -0.78512E-06   -0.22527E-06  8608   0.127E-02
   1 F= -.75248169E+03 E0= -.75248169E+03  d E =-.166589E-23  mag=     4.0000

spin component  1
  0.2379 -0.0004  0.0091 -0.0183 -0.0189
 -0.0004  0.2451 -0.0201 -0.0035 -0.0318
  0.0091 -0.0201  0.2728  0.0284 -0.0065
 -0.0183 -0.0035  0.0284  0.2268  0.0064
 -0.0189 -0.0318 -0.0065  0.0064  0.2553
spin component  2
  0.2365 -0.0007  0.0090 -0.0186 -0.0185
 -0.0007  0.2417 -0.0203 -0.0052 -0.0332
  0.0090 -0.0203  0.2716  0.0291 -0.0072
 -0.0186 -0.0052  0.0291  0.2231  0.0063
 -0.0185 -0.0332 -0.0072  0.0063  0.2533
```

The traces are 1.2379 + 1.2262 = 2.4641.

Self-consistent, with LDAUU = -0.1 and LDAUJ = -0.1:

```
DAV:   9    -0.751990700543E+03    0.20389E-06   -0.12969E-05 13248   0.186E-02    0.144E-02
DAV:  10    -0.751990700368E+03    0.17416E-06   -0.31897E-06  9704   0.131E-02
   1 F= -.75199070E+03 E0= -.75199070E+03  d E =-.826999E-25  mag=     4.0000

spin component  1
  0.2361 -0.0005  0.0092 -0.0182 -0.0188
 -0.0005  0.2433 -0.0200 -0.0035 -0.0318
  0.0092 -0.0200  0.2709  0.0283 -0.0065
 -0.0182 -0.0035  0.0283  0.2249  0.0064
 -0.0188 -0.0318 -0.0065  0.0064  0.2534
spin component  2
  0.2348 -0.0007  0.0090 -0.0186 -0.0185
 -0.0007  0.2400 -0.0202 -0.0052 -0.0331
  0.0090 -0.0202  0.2698  0.0290 -0.0072
 -0.0186 -0.0052  0.0290  0.2214  0.0063
 -0.0185 -0.0331 -0.0072  0.0063  0.2515
```

The traces are 1.2286 + 1.2175 = 2.4461.

With the density held, and LDAUU = 0.05 and LDAUJ = 0.05:

```
DAV:   5    -0.752358974698E+03   -0.29092E-06   -0.29064E-06  7592   0.188E-02
DAV:   6    -0.752358974882E+03   -0.18377E-06   -0.18364E-06  7512   0.121E-02
   1 F= -.75235897E+03 E0= -.75235897E+03  d E =-.413160E-11  mag=     4.0002

 total charge
# of ion       s       p       d       f       tot
    1        2.131   6.187   2.441   0.065  10.824
   50        2.132   6.187   2.424   0.066  10.809
   51        2.131   6.185   2.428   0.065  10.809
   52        2.130   6.183   2.428   0.064  10.805
   53        2.132   6.186   2.438   0.065  10.822
   54        2.130   6.184   2.427   0.065  10.805
   55        2.130   6.182   2.436   0.064  10.813
   56        2.069   6.069   2.363   0.029  10.530
   57        2.067   6.065   2.369   0.028  10.529
   58        2.125   6.176   2.431   0.062  10.794
   59        2.126   6.177   2.432   0.062  10.796
   60        2.130   6.185   2.425   0.064  10.803

 magnetization (x)
# of ion       s       p       d       f       tot
    1        0.000   0.000   0.012   0.000   0.012
   50        0.000   0.000   0.012   0.000   0.012
   51        0.000   0.001   0.064  -0.000   0.066
   52        0.000   0.001   0.079  -0.000   0.080
   53        0.000   0.001   0.079   0.000   0.080
   54        0.000   0.001   0.073  -0.000   0.075
   55        0.001   0.001   0.094   0.000   0.096
   56        0.005   0.008   1.441   0.000   1.454
   57        0.005   0.008   1.475   0.000   1.489
   58        0.001   0.002   0.164  -0.000   0.167
   59        0.001   0.003   0.168  -0.000   0.171
   60        0.000   0.002   0.076  -0.000   0.078
```

With the density held, and LDAUU = -0.05 and LDAUJ = -0.05:

```
DAV:   5    -0.752113471341E+03   -0.29752E-06   -0.29708E-06  7568   0.189E-02
DAV:   6    -0.752113471530E+03   -0.18941E-06   -0.18908E-06  7560   0.122E-02
   1 F= -.75211347E+03 E0= -.75211347E+03  d E =-.164365E-11  mag=     4.0002

 total charge
# of ion       s       p       d       f       tot
    1        2.131   6.187   2.403   0.065  10.787
   50        2.132   6.187   2.424   0.066  10.809
   51        2.131   6.185   2.428   0.065  10.809
   52        2.130   6.183   2.429   0.064  10.805
   53        2.132   6.186   2.438   0.065  10.822
   54        2.130   6.184   2.427   0.065  10.805
   55        2.130   6.183   2.436   0.064  10.813
   56        2.069   6.069   2.364   0.029  10.531
   57        2.067   6.065   2.370   0.028  10.530
   58        2.125   6.176   2.431   0.062  10.794
   59        2.126   6.177   2.432   0.062  10.796
   60        2.130   6.185   2.425   0.064  10.803

 magnetization (x)
# of ion       s       p       d       f       tot
    1        0.000   0.000   0.011   0.000   0.011
   50        0.000   0.000   0.012   0.000   0.012
   51        0.000   0.001   0.064  -0.000   0.066
   52        0.000   0.001   0.079  -0.000   0.080
   53        0.000   0.001   0.079   0.000   0.080
   54        0.000   0.001   0.073  -0.000   0.074
   55        0.001   0.001   0.094   0.000   0.096
   56        0.005   0.008   1.441   0.000   1.455
   57        0.005   0.008   1.475   0.000   1.490
   58        0.001   0.002   0.164  -0.000   0.167
   59        0.001   0.003   0.168  -0.000   0.171
   60        0.000   0.002   0.076  -0.000   0.078
```

Self-consistent, with LDAUU = 0.05 and LDAUJ = 0.05:

```
DAV:   9    -0.752358599946E+03   -0.68852E-07   -0.43065E-07  7264   0.887E-03    0.131E-02
DAV:  10    -0.752358599878E+03    0.68299E-07   -0.56140E-07  7176   0.117E-02
   1 F= -.75235860E+03 E0= -.75235860E+03  d E =-.126974E-23  mag=     4.0000

spin component  1
  0.2374 -0.0004  0.0092 -0.0182 -0.0189
 -0.0004  0.2447 -0.0200 -0.0035 -0.0318
  0.0092 -0.0200  0.2723  0.0284 -0.0065
 -0.0182 -0.0035  0.0284  0.2263  0.0064
 -0.0189 -0.0318 -0.0065  0.0064  0.2548
spin component  2
  0.2360 -0.0007  0.0090 -0.0186 -0.0185
 -0.0007  0.2412 -0.0203 -0.0052 -0.0332
  0.0090 -0.0203  0.2712  0.0291 -0.0072
 -0.0186 -0.0052  0.0291  0.2226  0.0063
 -0.0185 -0.0332 -0.0072  0.0063  0.2528
```

The traces are 1.2355 + 1.2238 = 2.4593.

Self-consistent, with LDAUU = -0.05 and LDAUJ = -0.05:

```
DAV:   9    -0.752113106983E+03   -0.65931E-06   -0.54077E-07  7264   0.127E-02    0.995E-03
DAV:  10    -0.752113107147E+03   -0.16374E-06   -0.79940E-07  7600   0.931E-03
   1 F= -.75211311E+03 E0= -.75211311E+03  d E =-.251945E-24  mag=     4.0000

spin component  1
  0.2365 -0.0005  0.0092 -0.0182 -0.0188
 -0.0005  0.2438 -0.0200 -0.0035 -0.0318
  0.0092 -0.0200  0.2714  0.0283 -0.0065
 -0.0182 -0.0035  0.0283  0.2254  0.0064
 -0.0188 -0.0318 -0.0065  0.0064  0.2538
spin component  2
  0.2352 -0.0007  0.0090 -0.0186 -0.0185
 -0.0007  0.2404 -0.0203 -0.0052 -0.0332
  0.0090 -0.0203  0.2703  0.0290 -0.0072
 -0.0186 -0.0052  0.0290  0.2218  0.0063
 -0.0185 -0.0332 -0.0072  0.0063  0.2519
```

The traces are 1.2309 + 1.2196 = 2.4505.

With the density held, and LDAUU = 0.1 and LDAUJ = -0.1:

```
DAV:   5    -0.752238824641E+03   -0.44279E-06   -0.44249E-06  7784   0.217E-02
DAV:   6    -0.752238824894E+03   -0.25300E-06   -0.25298E-06  7696   0.142E-02
   1 F= -.75223882E+03 E0= -.75223882E+03  d E =-.873877E-12  mag=     4.0002

 total charge
# of ion       s       p       d       f       tot
    1        2.131   6.187   2.423   0.065  10.806
   50        2.132   6.187   2.424   0.066  10.809
   51        2.131   6.185   2.428   0.065  10.809
   52        2.130   6.183   2.428   0.064  10.805
   53        2.132   6.186   2.438   0.065  10.822
   54        2.130   6.184   2.427   0.065  10.805
   55        2.130   6.182   2.436   0.064  10.813
   56        2.069   6.069   2.363   0.029  10.530
   57        2.067   6.065   2.369   0.028  10.529
   58        2.125   6.176   2.431   0.062  10.794
   59        2.126   6.177   2.432   0.062  10.796
   60        2.130   6.185   2.425   0.064  10.803

 magnetization (x)
# of ion       s       p       d       f       tot
    1        0.000  -0.000   0.050  -0.000   0.049
   50        0.000   0.000   0.012   0.000   0.012
   51        0.000   0.001   0.064  -0.000   0.066
   52        0.000   0.001   0.079  -0.000   0.080
   53        0.000   0.001   0.079   0.000   0.080
   54        0.000   0.001   0.073  -0.000   0.074
   55        0.001   0.001   0.094   0.000   0.096
   56        0.005   0.008   1.440   0.000   1.454
   57        0.005   0.008   1.475   0.000   1.489
   58        0.001   0.002   0.164  -0.000   0.167
   59        0.001   0.003   0.168  -0.000   0.171
   60        0.000   0.002   0.076  -0.000   0.078
```

With the density held, and LDAUU = -0.1 and LDAUJ = 0.1:

```
DAV:   5    -0.752236539832E+03   -0.43464E-06   -0.43432E-06  7776   0.212E-02
DAV:   6    -0.752236540080E+03   -0.24824E-06   -0.24763E-06  7664   0.144E-02
   1 F= -.75223654E+03 E0= -.75223654E+03  d E =-.653112E-11  mag=     4.0002

 total charge
# of ion       s       p       d       f       tot
    1        2.131   6.187   2.421   0.065  10.805
   50        2.132   6.187   2.424   0.066  10.809
   51        2.131   6.185   2.428   0.065  10.809
   52        2.130   6.183   2.429   0.064  10.805
   53        2.132   6.186   2.438   0.065  10.822
   54        2.130   6.184   2.426   0.065  10.805
   55        2.130   6.182   2.436   0.064  10.813
   56        2.069   6.069   2.364   0.029  10.531
   57        2.067   6.065   2.370   0.028  10.530
   58        2.125   6.176   2.431   0.062  10.794
   59        2.126   6.177   2.432   0.062  10.796
   60        2.130   6.185   2.425   0.064  10.803

 magnetization (x)
# of ion       s       p       d       f       tot
    1        0.000   0.001  -0.027   0.000  -0.026
   50        0.000   0.000   0.012   0.000   0.012
   51        0.000   0.001   0.064  -0.000   0.066
   52        0.000   0.001   0.079  -0.000   0.080
   53        0.000   0.001   0.079   0.000   0.080
   54        0.000   0.001   0.073  -0.000   0.075
   55        0.001   0.001   0.094   0.000   0.096
   56        0.005   0.008   1.441   0.000   1.455
   57        0.005   0.008   1.476   0.000   1.490
   58        0.001   0.002   0.164  -0.000   0.167
   59        0.001   0.003   0.168  -0.000   0.171
   60        0.000   0.002   0.076  -0.000   0.078
```

Self-consistent, with LDAUU = 0.1 and LDAUJ = -0.1:

```
DAV:   9    -0.752240208486E+03   -0.11891E-06   -0.10631E-06  8144   0.948E-03    0.207E-03
DAV:  10    -0.752240208576E+03   -0.90557E-07   -0.74826E-07  7752   0.798E-03
   1 F= -.75224021E+03 E0= -.75224021E+03  d E =-.637870E-22  mag=     4.0000

spin component  1
  0.2429  0.0001  0.0091 -0.0176 -0.0186
  0.0001  0.2510 -0.0200 -0.0035 -0.0310
  0.0091 -0.0200  0.2779  0.0281 -0.0060
 -0.0176 -0.0035  0.0281  0.2334  0.0062
 -0.0186 -0.0310 -0.0060  0.0062  0.2614
spin component  2
  0.2297 -0.0012  0.0091 -0.0192 -0.0188
 -0.0012  0.2342 -0.0202 -0.0051 -0.0338
  0.0091 -0.0202  0.2646  0.0292 -0.0076
 -0.0192 -0.0051  0.0292  0.2150  0.0065
 -0.0188 -0.0338 -0.0076  0.0065  0.2453
```

The traces are 1.2666 + 1.1888 = 2.4554.

Self-consistent, with LDAUU = -0.1 and LDAUJ = 0.1:

```
DAV:   9    -0.752237924184E+03   -0.81243E-07   -0.12636E-06  8184   0.958E-03    0.247E-03
DAV:  10    -0.752237924242E+03   -0.58048E-07   -0.12829E-06  7880   0.786E-03
   1 F= -.75223792E+03 E0= -.75223792E+03  d E =-.807027E-26  mag=     4.0000

spin component  1
  0.2311 -0.0010  0.0093 -0.0188 -0.0191
 -0.0010  0.2375 -0.0200 -0.0035 -0.0325
  0.0093 -0.0200  0.2657  0.0285 -0.0069
 -0.0188 -0.0035  0.0285  0.2184  0.0067
 -0.0191 -0.0325 -0.0069  0.0067  0.2473
spin component  2
  0.2416 -0.0002  0.0089 -0.0180 -0.0182
 -0.0002  0.2475 -0.0203 -0.0053 -0.0325
  0.0089 -0.0203  0.2769  0.0289 -0.0068
 -0.0180 -0.0053  0.0289  0.2296  0.0061
 -0.0182 -0.0325 -0.0068  0.0061  0.2595
```

The traces are 1.2000 + 1.2551 = 2.4551.

For shifts of ±0.1 eV, χ₀ = (2.460 − 2.384) / 0.2 = 0.38000 and χ = (2.4641 − 2.4461) / 0.2 = 0.09000 electrons per eV. So U = 1/χ − 1/χ₀ = 11.11 − 2.63 = 8.48 eV, which the rounding of the printed numbers leaves uncertain by 0.08.

The energy falls by Nα + χα²/2, so the last cycles' energies give the same quantities by another road: χ₀ = (2 × (-752.2357391) − (-752.4831954) − (-751.9921696)) / 0.1² = 0.38868, and χ = (2 × (-752.2357390) − (-752.4816879) − (-751.9907004)) / 0.1² = 0.09103. From these U = 8.41 eV.

For shifts of ±0.05 eV, χ₀ = (2.441 − 2.403) / 0.1 = 0.38000 and χ = (2.4593 − 2.4505) / 0.1 = 0.08800 electrons per eV. So U = 1/χ − 1/χ₀ = 11.36 − 2.63 = 8.73 eV, which the rounding of the printed numbers leaves uncertain by 0.17.

The energy falls by Nα + χα²/2, so the last cycles' energies give the same quantities by another road: χ₀ = (2 × (-752.2357391) − (-752.3589749) − (-752.1134715)) / 0.05² = 0.38728, and χ = (2 × (-752.2357390) − (-752.3585999) − (-752.1131071)) / 0.05² = 0.09160. From these U = 8.33 eV.

For Hund's J the two spins are counted apart. With the density held they are half the sum and half the difference of the charge and the moment.

| Run | Lowering of ↑ (eV) | Of ↓ (eV) | ↑ electrons | ↓ electrons |
| --- | --- | --- | --- | --- |
| bare | 0.1 | 0.1 | 1.2360 | 1.2240 |
| bare | -0.1 | -0.1 | 1.1975 | 1.1865 |
| bare | 0.1 | -0.1 | 1.2365 | 1.1865 |
| bare | -0.1 | 0.1 | 1.1970 | 1.2240 |
| screened | 0.1 | 0.1 | 1.2379 | 1.2262 |
| screened | -0.1 | -0.1 | 1.2286 | 1.2175 |
| screened | 0.1 | -0.1 | 1.2666 | 1.1888 |
| screened | -0.1 | 0.1 | 1.2000 | 1.2551 |

Half the sum of the two kinds of shift's slopes is the answer to ↑ alone, and half their difference that to ↓ alone. With a row for each spin that answers and a column for each that is shifted, χ₀ = [[0.1950, -0.0025], [0.0000, 0.1875]] and χ = [[0.1898, -0.1432], [-0.1440, 0.1875]]. Then f = χ⁻¹ − χ₀⁻¹ = [[7.41, 9.51], [9.63, 7.36]] eV, and J = (f↑↓ + f↓↑ − f↑↑ − f↓↓) / 4 = 1.09 eV. With no numerical error f↑↓ and f↓↑ would be equal. That formula weighs the two spins equally. Under opposite shifts they really change by a = 0.3330 and b = -0.3315 per eV, and with those weights J = −((f↑↑ − f↓↑)a + (f↑↓ − f↓↓)b) / (2(a − b)) = 1.09 eV. The latter is the one quoted, and moving the printed numbers at random by their rounding moves it by 0.014 eV.

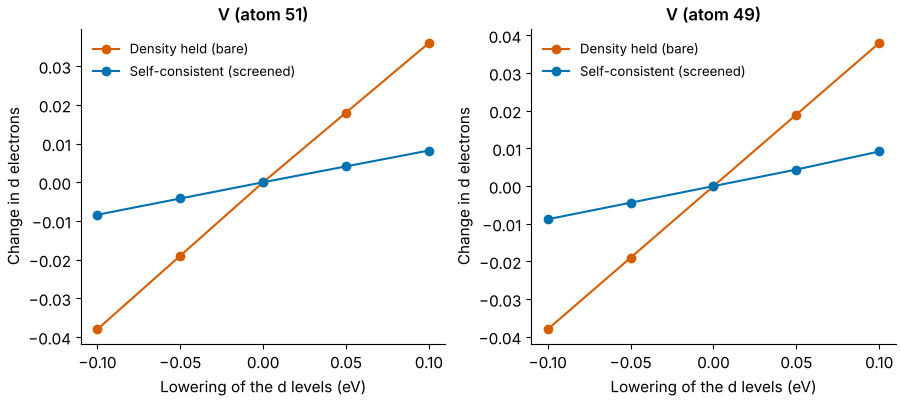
The electrons that one atom's shell gains as its levels are lowered, in the cell of 60 atoms. U is the inverse slope of the screened line less that of the bare one.

#### Results of the linear response

V (atom 51) has U = 9.35 eV in the cell of 60 atoms, from the counts. Its errors are 0.09 eV from the printed digits, 0.02 eV from the difference between counts and energies, 0.14 eV from halving the shift (by the energies), or 0.17 eV in quadrature. Its J is 0.94 ± 0.08 eV, with 0.04 from the printed digits, 0.06 from the weighting of the spins.

V (atom 49) has U = 8.48 eV in the cell of 60 atoms, from the counts. Its errors are 0.08 eV from the printed digits, 0.07 eV from the difference between counts and energies, 0.08 eV from halving the shift (by the energies), or 0.13 eV in quadrature. Its J is 1.09 ± 0.01 eV, with 0.01 from the printed digits, 0.00 from the weighting of the spins.

### The U that is adopted

All of this crystal's polymorphs share one U for each element, so that their results can be compared. It was fixed on polymorph S2389, and is rounded to 0.1 eV. V takes the U that matches HSE06's moment, since a d shell's sharing of electrons with its neighbours sets bond lengths and magnetic couplings.

| Element | U (eV) | Fixed by |
| --- | --- | --- |
| V | 2.6 | HSE06's moment |

```
```

### Limits

The open shells' moments start parallel. That need not be the lowest spin order, so gaps in another order or on another k-mesh will differ. There is no spin–orbit coupling, and the atoms are held where r²SCAN+rVV10 put them. The runs leave out rVV10. A U belongs to the projectors on which it acts, here those of VASP's V_sv_GW, and doesn't carry over to another code or another PAW file. Only the atoms named were shifted. Any other kind of site may answer differently, which the errors leave out. A matched U is a fit to HSE06, and the linear response's is a curvature of r²SCAN's energy, so the two need not agree, and neither's error covers their difference. The response is from one cell only, whose size is untested, for V (atom 51), V (atom 49). V's mean moment changes by under 0.02 μB over the scan, but the spin moves between its atoms, so they are matched one by one, on straight lines between the runs. Their root-mean-square difference from HSE06's moments is least at U = 2.6 eV, where it's 0.006 μB, against 0.078 at worst.

## Charges and bonding of Nb2V6SnO21 in polymorph S2389

It is one ordered structure, in space group P1.

Bader's analysis divides space at the surfaces across which the electron density has no gradient, so that each nucleus has a basin. The basins were found in the density of all electrons, rebuilt from the projector-augmented waves, with the weights of Yu and Trinkle in critic2. The smooth valence density was then added up in them, since a grid can't resolve the cusps at the nuclei.

The cell has 60 atoms, and these vectors in Å, which fix the axes x, y and z and all fractional coordinates: a₁ = (9.3539, 0.0062, -0.0024); a₂ = (3.5617, 8.9786, 0.0104); a₃ = (4.0121, -1.0025, 9.6551). The density is that of r²SCAN+rVV10 in VASP at 600 eV, on a 2×2×2 mesh of k-points, and is tabulated on a grid of 144×144×160 points. A Hubbard U − J of 2.6 eV on the d shell of V is added, as calculated in VASP for this composition, chosen within the range tried to match HSE06's moment, and the structure is kept as it was relaxed, without a U and with the relaxation's own spins. The spins are in the lowest collinear order that was found for a cell of 60 atoms, with all parallel.

```
       N       E                     dE             d eps       ncg     rms          rms(c)
DAV:   1     0.141479109136E+05    0.14148E+05   -0.21258E+05 15508   0.537E+03
DAV:   2     0.412011102170E+04   -0.10028E+05   -0.92192E+04 16888   0.179E+03
DAV:   3     0.443515167925E+03   -0.36766E+04   -0.34335E+04 18692   0.950E+02
DAV:   4    -0.710079311802E+03   -0.11536E+04   -0.10707E+04 18816   0.606E+02
DAV:   5    -0.100790473628E+04   -0.29783E+03   -0.28916E+03 18824   0.395E+02
DAV:   6    -0.108930577458E+04   -0.81401E+02   -0.79781E+02 19088   0.227E+02    0.145E+02
DAV:   7    -0.735912284121E+03    0.35339E+03   -0.33852E+02 18408   0.167E+02    0.930E+01
DAV:   8    -0.728084294027E+03    0.78280E+01   -0.58288E+02 18712   0.167E+02    0.670E+01
DAV:   9    -0.711333598035E+03    0.16751E+02   -0.11793E+02 17792   0.122E+02    0.581E+01
DAV:  10    -0.714682787516E+03   -0.33492E+01   -0.39066E+01 19200   0.430E+01    0.653E+01
DAV:  11    -0.711122216091E+03    0.35606E+01   -0.97429E+00 19160   0.281E+01    0.841E+01
DAV:  12    -0.710773635407E+03    0.34858E+00   -0.21649E+01 18176   0.478E+01    0.330E+01
DAV:  13    -0.711640126171E+03   -0.86649E+00   -0.47804E+00 19136   0.156E+01    0.490E+01
DAV:  14    -0.711833630020E+03   -0.19350E+00   -0.11850E+00 19168   0.863E+00    0.493E+01
DAV:  15    -0.711755406240E+03    0.78224E-01   -0.44590E-01 19168   0.486E+00    0.479E+01
DAV:  16    -0.711337461874E+03    0.41794E+00   -0.17133E+00 18920   0.869E+00    0.287E+01
DAV:  17    -0.711339948713E+03   -0.24868E-02   -0.53925E-01 19160   0.521E+00    0.207E+01
DAV:  18    -0.711369266063E+03   -0.29317E-01   -0.17862E-01 18832   0.399E+00    0.149E+01
DAV:  19    -0.711398407069E+03   -0.29141E-01   -0.16381E-01 19136   0.235E+00    0.765E+00
DAV:  20    -0.711393525392E+03    0.48817E-02   -0.10202E-01 19112   0.241E+00    0.348E+00
DAV:  21    -0.711404226709E+03   -0.10701E-01   -0.62556E-02 19192   0.181E+00    0.192E+00
DAV:  22    -0.711410353946E+03   -0.61272E-02   -0.23094E-02 19200   0.111E+00    0.618E-01
DAV:  23    -0.711413164691E+03   -0.28107E-02   -0.15052E-02 19056   0.727E-01    0.789E-01
DAV:  24    -0.711415469108E+03   -0.23044E-02   -0.77351E-03 17968   0.612E-01    0.755E-01
DAV:  25    -0.711417182773E+03   -0.17137E-02   -0.48453E-03 18216   0.342E-01    0.428E-01
DAV:  26    -0.711418606188E+03   -0.14234E-02   -0.30068E-03 16824   0.246E-01    0.379E-01
DAV:  27    -0.711418697718E+03   -0.91531E-04   -0.11897E-03 14904   0.182E-01    0.418E-01
DAV:  28    -0.711418631209E+03    0.66509E-04   -0.44029E-04 10848   0.983E-02    0.535E-01
DAV:  29    -0.711418713914E+03   -0.82705E-04   -0.23992E-04  8632   0.945E-02    0.445E-01
DAV:  30    -0.711416973508E+03    0.17404E-02   -0.16213E-03 17192   0.314E-01    0.999E-01
DAV:  31    -0.711416700048E+03    0.27346E-03   -0.80445E-04 16800   0.160E-01    0.129E+00
DAV:  32    -0.711413826985E+03    0.28731E-02   -0.28626E-03 16304   0.243E-01    0.198E+00
DAV:  33    -0.711400109618E+03    0.13717E-01   -0.46373E-02 18120   0.938E-01    0.473E+00
DAV:  34    -0.711400865733E+03   -0.75611E-03   -0.83001E-03 17864   0.380E-01    0.517E+00
DAV:  35    -0.711399761702E+03    0.11040E-02   -0.40020E-03 16264   0.245E-01    0.518E+00
DAV:  36    -0.711394967879E+03    0.47938E-02   -0.13173E-02 18048   0.488E-01    0.467E+00
DAV:  37    -0.711396537920E+03   -0.15700E-02   -0.36207E-03 17304   0.270E-01    0.406E+00
DAV:  38    -0.711395004545E+03    0.15334E-02   -0.31921E-03 15688   0.243E-01    0.395E+00
DAV:  39    -0.711393718160E+03    0.12864E-02   -0.49191E-03 18320   0.376E-01    0.335E+00
DAV:  40    -0.711394175223E+03   -0.45706E-03   -0.25332E-03 16872   0.237E-01    0.284E+00
DAV:  41    -0.711394410078E+03   -0.23485E-03   -0.16349E-03 15392   0.192E-01    0.250E+00
DAV:  42    -0.711393897789E+03    0.51229E-03   -0.23795E-03 15920   0.200E-01    0.239E+00
DAV:  43    -0.711393625111E+03    0.27268E-03   -0.17546E-03 14256   0.141E-01    0.237E+00
DAV:  44    -0.711393751415E+03   -0.12630E-03   -0.52742E-04 11424   0.109E-01    0.238E+00
DAV:  45    -0.711393785990E+03   -0.34575E-04   -0.29800E-04  8592   0.445E-02    0.238E+00
DAV:  46    -0.711394177208E+03   -0.39122E-03   -0.14699E-04  8720   0.709E-02    0.229E+00
DAV:  47    -0.711394902604E+03   -0.72540E-03   -0.40774E-04 10200   0.105E-01    0.193E+00
DAV:  48    -0.711395050761E+03   -0.14816E-03   -0.95969E-04 17392   0.209E-01    0.141E+00
DAV:  49    -0.711395076465E+03   -0.25704E-04   -0.69198E-04 13760   0.132E-01    0.111E+00
DAV:  50    -0.711395020281E+03    0.56184E-04   -0.50475E-04 13616   0.128E-01    0.858E-01
DAV:  51    -0.711395006749E+03    0.13532E-04   -0.54959E-04 13672   0.112E-01    0.595E-01
DAV:  52    -0.711394965742E+03    0.41007E-04   -0.42105E-04 14056   0.110E-01    0.652E-01
DAV:  53    -0.711394926012E+03    0.39730E-04   -0.21261E-04 11208   0.850E-02    0.614E-01
DAV:  54    -0.711394902143E+03    0.23869E-04   -0.76493E-05  8760   0.542E-02    0.603E-01
DAV:  55    -0.711394950360E+03   -0.48217E-04   -0.29444E-05  7984   0.481E-02    0.627E-01
DAV:  56    -0.711394827826E+03    0.12253E-03   -0.13482E-04  8792   0.862E-02    0.465E-01
DAV:  57    -0.711394898130E+03   -0.70304E-04   -0.47641E-05  8608   0.502E-02    0.460E-01
DAV:  58    -0.711394470714E+03    0.42742E-03   -0.62023E-04 12256   0.129E-01    0.410E-01
DAV:  59    -0.711394372696E+03    0.98018E-04   -0.29938E-04 10984   0.705E-02    0.383E-01
DAV:  60    -0.711394359651E+03    0.13045E-04   -0.10367E-04 10096   0.466E-02
   1 F= -.71139436E+03 E0= -.71139436E+03  d E =-.637361E-18  mag=     4.0000
```

This is critic2's table, with the atoms in order of atomic number. Volumes are in bohr³, each of 0.14818 Å³. The last column has the valence electrons in each basin, and the columns cp, ncp and mult, which label the sites, aren't used. Nor are Pop and Lap, the sums of the whole density and its Laplacian, which the cusps spoil.

```
* Integrated atomic properties
# Integrable properties 1 to 4
# Id   cp   ncp   Name  Z   mult     Volume            Pop             Lap          electrons
  1    1    1      O    8   --   1.07371669E+02  9.03842530E+00  9.89506209E+00  7.04193466E+00
  2    2    2      O    8   --   1.07102949E+02  9.02502796E+00  2.21571584E+00  7.04627941E+00
  3    3    3      O    8   --   1.08470348E+02  9.04007441E+00 -1.81187274E+00  7.05830607E+00
  4    4    4      O    8   --   1.08227235E+02  9.04903491E+00  4.25293125E+00  7.05718113E+00
  5    5    5      O    8   --   1.06197437E+02  9.06686699E+00 -1.02897103E+00  7.07323005E+00
  6    6    6      O    8   --   1.05110854E+02  9.07663662E+00 -8.67305692E-01  7.07645441E+00
  7    7    7      O    8   --   1.06235460E+02  9.08004015E+00 -9.76226954E-01  7.08210632E+00
  8    8    8      O    8   --   1.05035341E+02  9.07458606E+00 -3.32926246E-02  7.09524754E+00
  9    9    9      O    8   --   1.03568535E+02  9.05486141E+00  6.11272021E+00  7.06737405E+00
  10   10   10     O    8   --   1.01886334E+02  8.92271783E+00  4.90668327E-02  6.95518188E+00
  11   11   11     O    8   --   1.04402376E+02  8.99935514E+00  5.40747537E-01  7.02080857E+00
  12   12   12     O    8   --   1.05281174E+02  9.07890319E+00  3.04143606E-01  7.05621174E+00
  13   13   13     O    8   --   1.07888721E+02  9.12796794E+00  5.65343974E-01  7.07480667E+00
  14   14   14     O    8   --   1.07432372E+02  9.06311768E+00 -3.69929619E-01  7.09167309E+00
  15   15   15     O    8   --   1.06212224E+02  9.06336072E+00 -3.98852851E-01  7.06394700E+00
  16   16   16     O    8   --   1.09500498E+02  9.13539134E+00  1.94969168E+00  7.16114348E+00
  17   17   17     O    8   --   1.07663449E+02  9.02258812E+00  2.08166826E+00  7.04092528E+00
  18   18   18     O    8   --   1.07045283E+02  9.03715899E+00  3.59657670E+00  7.05031838E+00
  19   19   19     O    8   --   1.06383959E+02  9.05113121E+00 -9.11509574E-01  7.06268504E+00
  20   20   20     O    8   --   1.05314669E+02  9.06663521E+00  4.96899868E-01  7.09572740E+00
  21   21   21     O    8   --   1.06638146E+02  9.10398450E+00 -2.66025276E+00  7.07577254E+00
  22   22   22     O    8   --   1.03971015E+02  9.16650932E+00 -3.21256478E+00  7.13581348E+00
  23   23   23     O    8   --   1.03253537E+02  8.99400115E+00 -6.08127520E-01  7.01873658E+00
  24   24   24     O    8   --   1.05383651E+02  9.13156786E+00 -1.66891794E+00  7.13942548E+00
  25   25   25     O    8   --   1.02858104E+02  9.05954410E+00  2.28937757E+00  7.07610673E+00
  26   26   26     O    8   --   1.02816070E+02  8.96939077E+00 -7.14754439E-01  6.96102775E+00
  27   27   27     O    8   --   1.10138752E+02  9.05165547E+00 -1.34909231E-01  7.05166005E+00
  28   28   28     O    8   --   1.07515046E+02  9.08162247E+00  3.58827771E-02  7.10034111E+00
  29   29   29     O    8   --   1.08189268E+02  8.95915850E+00 -1.30567264E-01  6.97505199E+00
  30   30   30     O    8   --   1.05138611E+02  8.95169135E+00  1.12752718E-01  6.97737307E+00
  31   31   31     O    8   --   1.06757445E+02  8.97966917E+00  2.94841705E+00  6.98591520E+00
  32   32   32     O    8   --   1.07252986E+02  9.08976573E+00 -6.52662714E+00  7.10078695E+00
  33   33   33     O    8   --   1.05982027E+02  9.01398786E+00 -2.21786835E+00  7.03871546E+00
  34   34   34     O    8   --   1.03400164E+02  9.08982833E+00 -2.76156763E-01  7.11796395E+00
  35   35   35     O    8   --   1.04788467E+02  8.98894648E+00  8.64588071E-01  7.02236346E+00
  36   36   36     O    8   --   1.04810546E+02  9.04159986E+00 -1.04335252E-01  7.02889119E+00
  37   37   37     O    8   --   1.02974593E+02  8.98124646E+00 -5.66672072E-01  6.98331292E+00
  38   38   38     O    8   --   1.04993107E+02  9.02071239E+00 -1.36215451E+00  7.03633132E+00
  39   39   39     O    8   --   1.02291756E+02  8.93841225E+00 -1.52099623E+00  6.96825970E+00
  40   40   40     O    8   --   1.04308953E+02  9.10899252E+00 -6.87743217E+00  7.12000404E+00
  41   41   41     O    8   --   1.07101585E+02  9.03991555E+00 -4.94432409E-01  7.04666920E+00
  42   42   42     O    8   --   1.08406461E+02  9.03821424E+00  1.41652938E+00  7.05249624E+00
  43   43   43     V    23  --   5.15187862E+01  2.00110256E+01 -1.99682862E-01  1.06539069E+01
  44   44   44     V    23  --   5.14321240E+01  2.00877742E+01  1.04304477E+00  1.06588459E+01
  45   45   45     V    23  --   5.20820755E+01  2.03919206E+01  7.80306184E-01  1.06612273E+01
  46   46   46     V    23  --   5.14865445E+01  2.01578418E+01  4.57354509E-01  1.06614818E+01
  47   47   47     V    23  --   5.13715120E+01  2.00912006E+01  1.62783723E-02  1.06584581E+01
  48   48   48     V    23  --   5.17964512E+01  1.99144729E+01  1.50553202E+00  1.06628324E+01
  49   49   49     V    23  --   5.11480607E+01  2.01888652E+01  1.35759330E+00  1.06521197E+01
  50   50   50     V    23  --   5.06174135E+01  2.02243276E+01  1.93966475E+00  1.08775450E+01
  51   51   51     V    23  --   5.08527198E+01  2.09024546E+01  5.16618519E+00  1.08803732E+01
  52   52   52     V    23  --   5.26217791E+01  2.12145084E+01 -1.77264454E+00  1.06796178E+01
  53   53   53     V    23  --   5.24823783E+01  2.18257280E+01 -4.44532254E+00  1.06810115E+01
  54   54   54     V    23  --   5.16554237E+01  1.97850999E+01 -1.57385331E-01  1.06652064E+01
  55   55   55     Nb   41  --   6.15580902E+01  4.08768562E+01 -1.43461109E+01  1.00722726E+01
  56   56   56     Nb   41  --   6.12203849E+01  3.67368858E+01 -1.70129745E+00  1.00722499E+01
  57   57   57     Nb   41  --   7.67771648E+01  3.97562623E+01  1.14181901E+01  1.02522462E+01
  58   58   58     Nb   41  --   7.67852338E+01  3.66454408E+01  2.02866038E+00  1.02589074E+01
  59   59   59     Sn   50  --   6.56519831E+01  4.58413705E+01 -5.45701807E+00  1.13353107E+01
  60   60   60     Sn   50  --   6.56188803E+01  4.61271032E+01 -1.88673332E+00  1.13318276E+01
------------------------------------------------------------------------------------------------
  Sum                            5.47197818E+03  8.70653436E+02  1.07263087E-11  4.88000001E+02
```

critic2 took 15.1 s, reading the grids included, with 16 threads (Intel(R) Xeon(R) Processor @ 2.80GHz).

The basins hold 488.000 of the cell's 488 valence electrons, and fill 810.86 of its 810.86 Å³. An atom's charge is the valence count that the calculation gives it, less the electrons N in its basin. Its radius is that of a sphere of the basin's volume.

The moments are sums of VASP's spin density in soft-edged spheres round the atoms, as large as can be without overlapping (radii V 0.75 Å). They miss the spin between the spheres, so they can lie below VASP's projected moments.

| Site | Atoms | Fractional position | Valence | N | Charge (e) | Volume (Å³) | Radius (Å) | Moment in a sphere (μB) |
| --- | --- | --- | --- | --- | --- | --- | --- | --- |
| Nb1 | 1 | 0.492 0.668 0.164 | 13 | 10.072 | +2.928 | 9.12 | 1.30 | +0.01 |
| Nb2 | 1 | 0.520 0.999 0.497 | 13 | 10.072 | +2.928 | 9.07 | 1.29 | +0.01 |
| Nb3 | 1 | 0.109 0.140 0.813 | 13 | 10.252 | +2.748 | 11.38 | 1.40 | +0.01 |
| Nb4 | 1 | 0.881 0.198 0.522 | 13 | 10.259 | +2.741 | 11.38 | 1.40 | +0.01 |
| V1 | 1 | 0.390 0.050 0.228 | 13 | 10.654 | +2.346 | 7.63 | 1.22 | 0.00 |
| V2 | 1 | 0.883 0.544 0.852 | 13 | 10.659 | +2.341 | 7.62 | 1.22 | +0.03 |
| V3 | 1 | 0.614 0.285 0.098 | 13 | 10.661 | +2.339 | 7.72 | 1.23 | +0.04 |
| V4 | 1 | 0.116 0.798 0.484 | 13 | 10.662 | +2.338 | 7.63 | 1.22 | +0.02 |
| V5 | 1 | 0.392 0.382 0.565 | 13 | 10.659 | +2.341 | 7.61 | 1.22 | +0.04 |
| V6 | 1 | 0.896 0.859 0.178 | 13 | 10.663 | +2.337 | 7.68 | 1.22 | +0.03 |
| V7 | 1 | 0.614 0.619 0.439 | 13 | 10.652 | +2.348 | 7.58 | 1.22 | 0.00 |
| V8 | 1 | 0.489 0.336 0.838 | 13 | 10.877 | +2.123 | 7.50 | 1.21 | +1.22 |
| V9 | 1 | 0.997 0.835 0.833 | 13 | 10.880 | +2.120 | 7.54 | 1.22 | +1.23 |
| V10 | 1 | 0.382 0.718 0.888 | 13 | 10.680 | +2.320 | 7.80 | 1.23 | +0.10 |
| V11 | 1 | 0.611 0.953 0.782 | 13 | 10.681 | +2.319 | 7.78 | 1.23 | +0.10 |
| V12 | 1 | 0.116 0.469 0.148 | 13 | 10.665 | +2.335 | 7.65 | 1.22 | +0.04 |
| Sn1 | 1 | 0.001 0.167 0.165 | 14 | 11.335 | +2.665 | 9.73 | 1.32 | 0.00 |
| Sn2 | 1 | 0.004 0.501 0.500 | 14 | 11.332 | +2.668 | 9.72 | 1.32 | 0.00 |
| O1 | 1 | 0.497 0.875 0.143 | 6 | 7.042 | -1.042 | 15.91 | 1.56 | 0.00 |
| O2 | 1 | 0.005 0.955 0.201 | 6 | 7.046 | -1.046 | 15.87 | 1.56 | 0.00 |
| O3 | 1 | 0.504 0.461 0.189 | 6 | 7.058 | -1.058 | 16.07 | 1.57 | 0.00 |
| O4 | 1 | 0.002 0.377 0.129 | 6 | 7.057 | -1.057 | 16.04 | 1.56 | 0.00 |
| O5 | 1 | 0.200 0.119 0.222 | 6 | 7.073 | -1.073 | 15.74 | 1.55 | 0.00 |
| O6 | 1 | 0.692 0.599 0.993 | 6 | 7.077 | -1.077 | 15.58 | 1.55 | 0.00 |
| O7 | 1 | 0.806 0.216 0.103 | 6 | 7.082 | -1.082 | 15.74 | 1.55 | 0.00 |
| O8 | 1 | 0.310 0.741 0.345 | 6 | 7.095 | -1.095 | 15.56 | 1.55 | 0.00 |
| O9 | 1 | 0.349 0.707 0.065 | 6 | 7.067 | -1.067 | 15.35 | 1.54 | 0.00 |
| O10 | 1 | 0.864 0.900 0.035 | 6 | 6.955 | -0.955 | 15.10 | 1.53 | -0.02 |
| O11 | 1 | 0.648 0.629 0.270 | 6 | 7.021 | -1.021 | 15.47 | 1.55 | 0.00 |
| O12 | 1 | 0.151 0.430 0.295 | 6 | 7.056 | -1.056 | 15.60 | 1.55 | 0.00 |
| O13 | 1 | 0.499 0.833 0.830 | 6 | 7.075 | -1.075 | 15.99 | 1.56 | 0.00 |
| O14 | 1 | 0.006 0.990 0.498 | 6 | 7.092 | -1.092 | 15.92 | 1.56 | 0.00 |
| O15 | 1 | 0.509 0.206 0.474 | 6 | 7.064 | -1.064 | 15.74 | 1.55 | 0.00 |
| O16 | 1 | 0.007 0.295 0.546 | 6 | 7.161 | -1.161 | 16.23 | 1.57 | 0.00 |
| O17 | 1 | 0.508 0.794 0.524 | 6 | 7.041 | -1.041 | 15.95 | 1.56 | 0.00 |
| O18 | 1 | 0.002 0.709 0.459 | 6 | 7.050 | -1.050 | 15.86 | 1.56 | 0.00 |
| O19 | 1 | 0.212 0.451 0.542 | 6 | 7.063 | -1.063 | 15.76 | 1.56 | 0.00 |
| O20 | 1 | 0.703 0.919 0.320 | 6 | 7.096 | -1.096 | 15.61 | 1.55 | 0.00 |
| O21 | 1 | 0.797 0.544 0.457 | 6 | 7.076 | -1.076 | 15.80 | 1.56 | 0.00 |
| O22 | 1 | 0.314 0.076 0.664 | 6 | 7.136 | -1.136 | 15.41 | 1.54 | 0.00 |
| O23 | 1 | 0.361 0.038 0.396 | 6 | 7.019 | -1.019 | 15.30 | 1.54 | 0.00 |
| O24 | 1 | 0.843 0.241 0.363 | 6 | 7.139 | -1.139 | 15.62 | 1.55 | 0.00 |
| O25 | 1 | 0.656 0.965 0.603 | 6 | 7.076 | -1.076 | 15.24 | 1.54 | 0.00 |
| O26 | 1 | 0.138 0.762 0.632 | 6 | 6.961 | -0.961 | 15.24 | 1.54 | -0.02 |
| O27 | 1 | 0.503 0.166 0.163 | 6 | 7.052 | -1.052 | 16.32 | 1.57 | 0.00 |
| O28 | 1 | 0.990 0.351 0.837 | 6 | 7.100 | -1.100 | 15.93 | 1.56 | 0.00 |
| O29 | 1 | 0.488 0.544 0.811 | 6 | 6.975 | -0.975 | 16.03 | 1.56 | -0.02 |
| O30 | 1 | 0.995 0.634 0.870 | 6 | 6.977 | -0.977 | 15.58 | 1.55 | -0.02 |
| O31 | 1 | 0.498 0.126 0.860 | 6 | 6.986 | -0.986 | 15.82 | 1.56 | -0.02 |
| O32 | 1 | 0.992 0.037 0.792 | 6 | 7.101 | -1.101 | 15.89 | 1.56 | -0.01 |
| O33 | 1 | 0.198 0.788 0.868 | 6 | 7.039 | -1.039 | 15.70 | 1.55 | -0.02 |
| O34 | 1 | 0.680 0.260 0.666 | 6 | 7.118 | -1.118 | 15.32 | 1.54 | -0.01 |
| O35 | 1 | 0.793 0.886 0.803 | 6 | 7.022 | -1.022 | 15.53 | 1.55 | -0.03 |
| O36 | 1 | 0.300 0.415 0.011 | 6 | 7.029 | -1.029 | 15.53 | 1.55 | -0.03 |
| O37 | 1 | 0.348 0.368 0.734 | 6 | 6.983 | -0.983 | 15.26 | 1.54 | -0.03 |
| O38 | 1 | 0.853 0.582 0.703 | 6 | 7.036 | -1.036 | 15.56 | 1.55 | 0.00 |
| O39 | 1 | 0.639 0.302 0.934 | 6 | 6.968 | -0.968 | 15.16 | 1.54 | -0.03 |
| O40 | 1 | 0.155 0.091 0.966 | 6 | 7.120 | -1.120 | 15.46 | 1.55 | 0.00 |
| O41 | 1 | 0.499 0.504 0.507 | 6 | 7.047 | -1.047 | 15.87 | 1.56 | 0.00 |
| O42 | 1 | 0.004 0.665 0.164 | 6 | 7.053 | -1.053 | 16.06 | 1.57 | 0.00 |

For an error bar the charges were found again in r²SCAN+U with lighter settings: 500 eV, a 1×1×1 mesh, a grid of 120×120×128 points and no rVV10.

```
* Integrated atomic properties
# Integrable properties 1 to 4
# Id   cp   ncp   Name  Z   mult     Volume            Pop             Lap          electrons
  1    1    1      O    8   --   1.07419870E+02  9.05849194E+00 -3.24288902E+01  7.04264919E+00
  2    2    2      O    8   --   1.07195874E+02  9.00576367E+00 -1.30378790E+01  7.04529636E+00
  3    3    3      O    8   --   1.08479838E+02  9.02516799E+00 -3.10531885E+01  7.05737725E+00
  4    4    4      O    8   --   1.08195739E+02  9.01606994E+00 -1.68317111E+01  7.05143189E+00
  5    5    5      O    8   --   1.06141635E+02  9.03103409E+00 -1.60178907E+00  7.06808415E+00
  6    6    6      O    8   --   1.04972409E+02  9.28820241E+00 -9.04882600E-01  7.07294500E+00
  7    7    7      O    8   --   1.06081079E+02  9.12002993E+00  8.03841308E+00  7.07413595E+00
  8    8    8      O    8   --   1.04914487E+02  9.15608580E+00  1.71718931E+00  7.09082186E+00
  9    9    9      O    8   --   1.03290906E+02  9.07593506E+00 -3.59412917E+01  7.05957161E+00
  10   10   10     O    8   --   1.01372760E+02  8.92219316E+00 -1.02854715E+00  6.94384915E+00
  11   11   11     O    8   --   1.04132929E+02  8.94373790E+00  4.49280887E+01  7.01511248E+00
  12   12   12     O    8   --   1.04908619E+02  9.02302151E+00 -2.54328803E+00  7.04899582E+00
  13   13   13     O    8   --   1.07647322E+02  9.13405684E+00 -5.34219634E-01  7.06488852E+00
  14   14   14     O    8   --   1.07344053E+02  9.06328646E+00 -2.67920658E-01  7.08782291E+00
  15   15   15     O    8   --   1.06225683E+02  9.03852460E+00 -3.92359060E+00  7.06288555E+00
  16   16   16     O    8   --   1.09563469E+02  9.13640827E+00  5.61971419E+00  7.15818970E+00
  17   17   17     O    8   --   1.07760014E+02  9.08090503E+00 -7.10532212E+00  7.04189668E+00
  18   18   18     O    8   --   1.07174349E+02  9.11892294E+00 -1.12720154E+01  7.04913879E+00
  19   19   19     O    8   --   1.06228776E+02  9.02937087E+00  3.07305976E+00  7.05465942E+00
  20   20   20     O    8   --   1.05199121E+02  9.06209117E+00  7.47053323E-01  7.09089627E+00
  21   21   21     O    8   --   1.06558836E+02  9.02797321E+00  2.32840383E+00  7.07069237E+00
  22   22   22     O    8   --   1.03755090E+02  9.18115182E+00  1.15242176E+01  7.13337241E+00
  23   23   23     O    8   --   1.02998805E+02  8.95423175E+00 -6.60999129E-01  7.01309045E+00
  24   24   24     O    8   --   1.05076802E+02  9.11657167E+00  3.52608293E+00  7.13413014E+00
  25   25   25     O    8   --   1.02568507E+02  9.05193760E+00 -2.74922937E+00  7.06840087E+00
  26   26   26     O    8   --   1.02406104E+02  8.91813007E+00 -8.03133320E-01  6.95071548E+00
  27   27   27     O    8   --   1.10079383E+02  9.08592695E+00  2.12550626E+00  7.04876631E+00
  28   28   28     O    8   --   1.07521975E+02  9.27439638E+00  1.44251512E+00  7.09661693E+00
  29   29   29     O    8   --   1.07859544E+02  8.92640789E+00 -1.20680254E+00  6.96172666E+00
  30   30   30     O    8   --   1.05209666E+02  8.93775494E+00 -5.11156679E+00  6.97437426E+00
  31   31   31     O    8   --   1.06437012E+02  9.15691565E+00 -1.57960431E+01  6.97242779E+00
  32   32   32     O    8   --   1.07344116E+02  9.03690553E+00  3.20497913E+01  7.10122231E+00
  33   33   33     O    8   --   1.06101120E+02  9.02148978E+00  4.65068000E-01  7.04012647E+00
  34   34   34     O    8   --   1.03185114E+02  9.13286363E+00  3.12180105E+00  7.11551617E+00
  35   35   35     O    8   --   1.04901615E+02  9.01466501E+00  7.90148450E-01  7.02394709E+00
  36   36   36     O    8   --   1.04670746E+02  9.01178572E+00  4.83585564E+00  7.02603507E+00
  37   37   37     O    8   --   1.02755085E+02  9.05213818E+00  2.49084810E+00  6.97991892E+00
  38   38   38     O    8   --   1.04841908E+02  9.11453578E+00 -6.77241330E+00  7.03284986E+00
  39   39   39     O    8   --   1.02103741E+02  8.92662707E+00  3.92763054E+00  6.96457686E+00
  40   40   40     O    8   --   1.04180097E+02  9.09324656E+00  2.00833325E+01  7.11758103E+00
  41   41   41     O    8   --   1.07050305E+02  9.02239058E+00  3.18140726E+00  7.04347540E+00
  42   42   42     O    8   --   1.08320442E+02  9.03958751E+00 -7.42366875E+00  7.04616985E+00
  43   43   43     V    23  --   5.19444766E+01  2.32914777E+01 -4.78398627E+00  1.06720033E+01
  44   44   44     V    23  --   5.17921945E+01  2.25689602E+01  1.04667716E+01  1.06754463E+01
  45   45   45     V    23  --   5.25172561E+01  1.97933643E+01  2.19758095E-01  1.06779677E+01
  46   46   46     V    23  --   5.18820019E+01  2.28324041E+01  7.32093007E+00  1.06821885E+01
  47   47   47     V    23  --   5.17912742E+01  2.12402952E+01 -4.90718330E-01  1.06753469E+01
  48   48   48     V    23  --   5.21896725E+01  2.01158221E+01 -1.79688035E+00  1.06839666E+01
  49   49   49     V    23  --   5.15645590E+01  2.11813629E+01 -3.22271435E+00  1.06699450E+01
  50   50   50     V    23  --   5.06212355E+01  2.05501025E+01 -7.04606381E+00  1.08710420E+01
  51   51   51     V    23  --   5.07776060E+01  1.99186498E+01 -2.99154266E+00  1.08716218E+01
  52   52   52     V    23  --   5.30748492E+01  2.00685823E+01  4.78641862E-02  1.06943008E+01
  53   53   53     V    23  --   5.29319220E+01  1.97956443E+01  5.93139153E-01  1.06960538E+01
  54   54   54     V    23  --   5.19968043E+01  2.14895567E+01  2.96796818E+00  1.06815135E+01
  55   55   55     Nb   41  --   6.16651248E+01  6.58494615E+01  5.87023290E+01  1.00740163E+01
  56   56   56     Nb   41  --   6.13320523E+01  3.65993955E+01  8.50046876E+00  1.00739450E+01
  57   57   57     Nb   41  --   7.69928486E+01  5.96190891E+01 -6.06164424E+01  1.02612490E+01
  58   58   58     Nb   41  --   7.70129203E+01  3.67755593E+01 -4.47024585E+00  1.02671789E+01
  59   59   59     Sn   50  --   6.58647651E+01  5.53093747E+01  3.42643318E+01  1.13396257E+01
  60   60   60     Sn   50  --   6.58516773E+01  4.60212145E+01  5.31729823E+00  1.13362058E+01
------------------------------------------------------------------------------------------------
  Sum                            5.47197818E+03  9.33447249E+02 -1.72661885E-11  4.87999998E+02
```

critic2 took 5.3 s, reading the grids included, with 16 threads (AMD EPYC).

Then they were found with those settings in the hybrid HSE06, with no U.

```
       N       E                     dE             d eps       ncg     rms          rms(c)
DAV:   1    -0.654517600405E+03   -0.65452E+03   -0.10174E+01  2096   0.204E+01    0.249E+01
DAV:   2    -0.654641830173E+03   -0.12423E+00   -0.96423E-01  2416   0.671E+00    0.199E+01
DAV:   3    -0.654626607337E+03    0.15223E-01   -0.12150E-01  2384   0.224E+00    0.139E+01
DAV:   4    -0.654620959087E+03    0.56482E-02   -0.34745E-02  2208   0.107E+00    0.959E+00
DAV:   5    -0.654620411581E+03    0.54751E-03   -0.11786E-02  1696   0.725E-01    0.656E+00
DAV:   6    -0.654620862096E+03   -0.45051E-03   -0.50751E-03  1200   0.537E-01    0.463E+00
DAV:   7    -0.654621403270E+03   -0.54117E-03   -0.29482E-03  1088   0.421E-01    0.323E+00
DAV:   8    -0.654621960161E+03   -0.55689E-03   -0.25179E-03  1024   0.461E-01    0.237E+00
DAV:   9    -0.654622398149E+03   -0.43799E-03   -0.19659E-03   992   0.408E-01    0.162E+00
DAV:  10    -0.654622841602E+03   -0.44345E-03   -0.24897E-03   960   0.401E-01    0.118E+00
DAV:  11    -0.654623125093E+03   -0.28349E-03   -0.13026E-03   848   0.364E-01    0.853E-01
DAV:  12    -0.654623338253E+03   -0.21316E-03   -0.11413E-03   848   0.338E-01    0.617E-01
DAV:  13    -0.654623541893E+03   -0.20364E-03   -0.13731E-03   896   0.320E-01    0.441E-01
DAV:  14    -0.654623800650E+03   -0.25876E-03   -0.18674E-03   960   0.304E-01
   1 F= -.65462380E+03 E0= -.65462380E+03  d E =-.112961E-10  mag=     4.0000
```

```
* Integrated atomic properties
# Integrable properties 1 to 4
# Id   cp   ncp   Name  Z   mult     Volume            Pop             Lap          electrons
  1    1    1      O    8   --   1.07481068E+02  9.06777035E+00 -3.52749320E+01  7.05183062E+00
  2    2    2      O    8   --   1.07114372E+02  9.00615688E+00 -1.33157090E+01  7.04561749E+00
  3    3    3      O    8   --   1.08629250E+02  9.03729195E+00 -3.01935459E+01  7.06925028E+00
  4    4    4      O    8   --   1.08130691E+02  9.01704891E+00 -1.68082395E+01  7.05239623E+00
  5    5    5      O    8   --   1.06026991E+02  9.03033792E+00 -1.40803274E+00  7.06746996E+00
  6    6    6      O    8   --   1.05121105E+02  9.30154439E+00 -8.73375995E-01  7.08623089E+00
  7    7    7      O    8   --   1.05962860E+02  9.12014543E+00  8.38391400E+00  7.07425224E+00
  8    8    8      O    8   --   1.05036316E+02  9.16909830E+00  2.27977154E+00  7.10383166E+00
  9    9    9      O    8   --   1.03479583E+02  9.09016719E+00 -3.13479259E+01  7.07368316E+00
  10   10   10     O    8   --   1.01192586E+02  8.91715149E+00 -9.68424863E-01  6.93887843E+00
  11   11   11     O    8   --   1.04155056E+02  8.95102642E+00  4.25039442E+01  7.02232804E+00
  12   12   12     O    8   --   1.04895762E+02  9.02478121E+00 -2.35436605E+00  7.05068075E+00
  13   13   13     O    8   --   1.07494821E+02  9.13593985E+00 -6.18124744E-01  7.06663877E+00
  14   14   14     O    8   --   1.07537655E+02  9.07647034E+00 -2.68539137E-01  7.10098241E+00
  15   15   15     O    8   --   1.06352506E+02  9.05092568E+00 -3.70717703E+00  7.07514616E+00
  16   16   16     O    8   --   1.09881938E+02  9.15445614E+00  6.03115331E+00  7.17631797E+00
  17   17   17     O    8   --   1.07811841E+02  9.09005548E+00 -7.55142558E+00  7.05096870E+00
  18   18   18     O    8   --   1.07112211E+02  9.11935159E+00 -1.11555155E+01  7.04968878E+00
  19   19   19     O    8   --   1.06114276E+02  9.02855309E+00  2.85266092E+00  7.05380960E+00
  20   20   20     O    8   --   1.05347708E+02  9.07597785E+00  6.10345121E-01  7.10463846E+00
  21   21   21     O    8   --   1.06460526E+02  9.02776046E+00  2.17935451E+00  7.07055100E+00
  22   22   22     O    8   --   1.04217731E+02  9.20803297E+00  1.01456387E+01  7.16011245E+00
  23   23   23     O    8   --   1.02993375E+02  8.96160652E+00 -5.66189510E-01  7.02033683E+00
  24   24   24     O    8   --   1.05444200E+02  9.13479887E+00  3.73012728E+00  7.15232621E+00
  25   25   25     O    8   --   1.02747237E+02  9.06651053E+00 -2.60171846E+00  7.08287716E+00
  26   26   26     O    8   --   1.02218256E+02  8.91287793E+00 -4.39240318E-01  6.94553568E+00
  27   27   27     O    8   --   1.10006899E+02  9.08771868E+00  1.98894555E+00  7.05053067E+00
  28   28   28     O    8   --   1.07748043E+02  9.28832314E+00  7.20877599E-01  7.11054532E+00
  29   29   29     O    8   --   1.07644890E+02  8.92040527E+00 -1.31019056E+00  6.95593814E+00
  30   30   30     O    8   --   1.05035857E+02  8.93373270E+00 -4.68369709E+00  6.97027029E+00
  31   31   31     O    8   --   1.06218425E+02  9.15122014E+00 -1.46463336E+01  6.96701631E+00
  32   32   32     O    8   --   1.07625115E+02  9.05429105E+00  3.30834718E+01  7.11851629E+00
  33   33   33     O    8   --   1.05957006E+02  9.01926325E+00  8.60970316E-01  7.03792847E+00
  34   34   34     O    8   --   1.03506325E+02  9.15025380E+00  3.11736126E+00  7.13296713E+00
  35   35   35     O    8   --   1.04750466E+02  9.01149992E+00  7.69928946E-01  7.02088187E+00
  36   36   36     O    8   --   1.04527616E+02  9.00991794E+00  4.80705772E+00  7.02411250E+00
  37   37   37     O    8   --   1.02636538E+02  9.04929942E+00  2.93737851E+00  6.97718325E+00
  38   38   38     O    8   --   1.04854442E+02  9.11551545E+00 -6.56354549E+00  7.03388691E+00
  39   39   39     O    8   --   1.01938345E+02  8.92283554E+00  3.64356803E+00  6.96083876E+00
  40   40   40     O    8   --   1.04592252E+02  9.11205149E+00  2.32946371E+01  7.13627325E+00
  41   41   41     O    8   --   1.06937927E+02  9.02416221E+00  3.10228009E+00  7.04514897E+00
  42   42   42     O    8   --   1.08268994E+02  9.04196747E+00 -7.86014319E+00  7.04839256E+00
  43   43   43     V    23  --   5.20960300E+01  2.32901725E+01 -4.80335433E+00  1.06704392E+01
  44   44   44     V    23  --   5.19493921E+01  2.25685655E+01  9.91371470E+00  1.06747781E+01
  45   45   45     V    23  --   5.26837877E+01  1.97930768E+01  1.78696868E-01  1.06776868E+01
  46   46   46     V    23  --   5.20378237E+01  2.28317001E+01  6.92038762E+00  1.06813579E+01
  47   47   47     V    23  --   5.19559522E+01  2.12396943E+01 -4.26730402E-01  1.06746677E+01
  48   48   48     V    23  --   5.23523437E+01  2.01154455E+01 -1.93622938E+00  1.06835996E+01
  49   49   49     V    23  --   5.17142966E+01  2.11797298E+01 -3.12485829E+00  1.06682071E+01
  50   50   50     V    23  --   5.10476041E+01  2.05655533E+01 -6.70746463E+00  1.08864025E+01
  51   51   51     V    23  --   5.11729662E+01  1.99340274E+01 -2.65499905E+00  1.08871609E+01
  52   52   52     V    23  --   5.32798004E+01  2.00691141E+01 -1.85510109E-02  1.06948964E+01
  53   53   53     V    23  --   5.31415121E+01  1.97962525E+01  6.06006108E-01  1.06967809E+01
  54   54   54     V    23  --   5.21892596E+01  2.14900071E+01  2.64162133E+00  1.06818813E+01
  55   55   55     Nb   41  --   6.11023068E+01  6.57846272E+01  5.90114935E+01  1.00108615E+01
  56   56   56     Nb   41  --   6.07656938E+01  3.65360783E+01  8.57974415E+00  1.00106455E+01
  57   57   57     Nb   41  --   7.59541088E+01  5.95544938E+01 -6.52195928E+01  1.01975488E+01
  58   58   58     Nb   41  --   7.59832637E+01  3.67121326E+01 -4.41353206E+00  1.02037690E+01
  59   59   59     Sn   50  --   6.56735343E+01  5.53026430E+01  3.35182797E+01  1.13330961E+01
  60   60   60     Sn   50  --   6.56694470E+01  4.60140005E+01  5.40837366E+00  1.13294080E+01
------------------------------------------------------------------------------------------------
  Sum                            5.47197818E+03  9.33445609E+02  2.08100204E-12  4.87999998E+02
```

The error bar is the root of the sum of the squares of the two changes in each element's mean. It covers the settings and the choice between these two functionals, and not the choice of how to divide space.

| Element | First run (e) | Lighter settings (e) | HSE06 (e) | ± |
| --- | --- | --- | --- | --- |
| Nb | +2.836 | +2.831 | +2.894 | 0.064 |
| V | +2.301 | +2.287 | +2.285 | 0.013 |
| Sn | +2.666 | +2.662 | +2.669 | 0.008 |
| O | -1.054 | -1.050 | -1.056 | 0.007 |

Hirshfeld's rule divides space otherwise. It shares the density at each point among the atoms in proportion to their free, neutral densities, and usually gives smaller charges. Here it was applied to the smooth valence density of the first run.

```
* Integrated atomic properties
# Integrable properties 1 to 4
# Id   cp   ncp   Name  Z   mult     Volume            Pop             Lap          electrons
  1    1    1      O    8   --   6.53529334E+01  8.30766098E+00 -2.00361923E+00  6.31254977E+00
  2    2    2      O    8   --   6.51777785E+01  8.26905951E+00 -1.98295007E+00  6.28944553E+00
  3    3    3      O    8   --   6.55768858E+01  8.29767926E+00 -2.03583032E+00  6.31700834E+00
  4    4    4      O    8   --   6.55456342E+01  8.28945049E+00 -1.98660636E+00  6.29670830E+00
  5    5    5      O    8   --   6.24701451E+01  8.28857006E+00 -2.05745918E+00  6.29413140E+00
  6    6    6      O    8   --   6.26227660E+01  8.31611779E+00 -2.12011304E+00  6.31701996E+00
  7    7    7      O    8   --   6.22184251E+01  8.29520080E+00 -2.07363822E+00  6.29650496E+00
  8    8    8      O    8   --   6.21794291E+01  8.30199058E+00 -2.14510498E+00  6.32371038E+00
  9    9    9      O    8   --   6.37089992E+01  8.30032879E+00 -2.06779795E+00  6.31361292E+00
  10   10   10     O    8   --   6.39596848E+01  8.22711244E+00 -1.85672027E+00  6.26242261E+00
  11   11   11     O    8   --   6.54116550E+01  8.28892098E+00 -1.93058517E+00  6.31194182E+00
  12   12   12     O    8   --   6.46444761E+01  8.31938990E+00 -1.99544852E+00  6.29587341E+00
  13   13   13     O    8   --   6.33095807E+01  8.35638952E+00 -2.01727085E+00  6.30632510E+00
  14   14   14     O    8   --   6.33913281E+01  8.29031630E+00 -2.11891487E+00  6.31950162E+00
  15   15   15     O    8   --   6.48905273E+01  8.31983886E+00 -2.04116078E+00  6.32151235E+00
  16   16   16     O    8   --   6.52964979E+01  8.31999421E+00 -2.20886449E+00  6.34153915E+00
  17   17   17     O    8   --   6.56465445E+01  8.29346435E+00 -1.99295453E+00  6.31319583E+00
  18   18   18     O    8   --   6.49672610E+01  8.27426441E+00 -1.99061652E+00  6.28632871E+00
  19   19   19     O    8   --   6.24918172E+01  8.27609627E+00 -2.04803186E+00  6.28677435E+00
  20   20   20     O    8   --   6.22780479E+01  8.29278238E+00 -2.15078103E+00  6.32275032E+00
  21   21   21     O    8   --   6.25162167E+01  8.32312073E+00 -2.06302078E+00  6.29403987E+00
  22   22   22     O    8   --   6.24329717E+01  8.38541266E+00 -2.27026101E+00  6.35295099E+00
  23   23   23     O    8   --   6.50924481E+01  8.28660525E+00 -1.92104107E+00  6.31287937E+00
  24   24   24     O    8   --   6.44254691E+01  8.32792528E+00 -2.18927702E+00  6.33145164E+00
  25   25   25     O    8   --   6.33996067E+01  8.30115236E+00 -2.07418519E+00  6.31848593E+00
  26   26   26     O    8   --   6.41701450E+01  8.26985610E+00 -1.86966093E+00  6.26431943E+00
  27   27   27     O    8   --   6.37136596E+01  8.28638721E+00 -2.01755977E+00  6.28950629E+00
  28   28   28     O    8   --   6.36278953E+01  8.30740352E+00 -2.12015669E+00  6.32679649E+00
  29   29   29     O    8   --   6.58907864E+01  8.26194137E+00 -1.84022086E+00  6.28055207E+00
  30   30   30     O    8   --   6.46626354E+01  8.24492814E+00 -1.87678530E+00  6.27346890E+00
  31   31   31     O    8   --   6.53029086E+01  8.27685262E+00 -1.84809860E+00  6.28581361E+00
  32   32   32     O    8   --   6.47930365E+01  8.32011757E+00 -2.13302306E+00  6.33053424E+00
  33   33   33     O    8   --   6.23724018E+01  8.27207216E+00 -1.94604034E+00  6.29963286E+00
  34   34   34     O    8   --   6.14505503E+01  8.30138479E+00 -2.20703937E+00  6.32895697E+00
  35   35   35     O    8   --   6.21003031E+01  8.25485172E+00 -1.91636042E+00  6.29115553E+00
  36   36   36     O    8   --   6.20940959E+01  8.29618872E+00 -1.99553373E+00  6.28633508E+00
  37   37   37     O    8   --   6.40843392E+01  8.27035266E+00 -1.88535305E+00  6.27517367E+00
  38   38   38     O    8   --   6.44844489E+01  8.26706881E+00 -1.98702334E+00  6.28194575E+00
  39   39   39     O    8   --   6.40658684E+01  8.23747026E+00 -1.85302104E+00  6.27009298E+00
  40   40   40     O    8   --   6.41633464E+01  8.31204724E+00 -2.18436157E+00  6.31866963E+00
  41   41   41     O    8   --   6.29843221E+01  8.27871181E+00 -2.00501012E+00  6.28859613E+00
  42   42   42     O    8   --   6.33616142E+01  8.27425804E+00 -2.00688154E+00  6.29164802E+00
  43   43   43     V    23  --   1.55068790E+02  2.17119805E+01  4.35724992E+00  1.23470535E+01
  44   44   44     V    23  --   1.53135917E+02  2.17809114E+01  4.36576064E+00  1.23439212E+01
  45   45   45     V    23  --   1.55318433E+02  2.20765611E+01  4.32055781E+00  1.23384179E+01
  46   46   46     V    23  --   1.53116760E+02  2.18501771E+01  4.34858949E+00  1.23456261E+01
  47   47   47     V    23  --   1.52273204E+02  2.17861246E+01  4.36449164E+00  1.23458455E+01
  48   48   48     V    23  --   1.53240978E+02  2.15996634E+01  4.34405652E+00  1.23402011E+01
  49   49   49     V    23  --   1.54028610E+02  2.18939299E+01  4.37080109E+00  1.23493558E+01
  50   50   50     V    23  --   1.35750557E+02  2.18714824E+01  4.77564217E+00  1.25184058E+01
  51   51   51     V    23  --   1.35094679E+02  2.25459777E+01  4.74929225E+00  1.25173996E+01
  52   52   52     V    23  --   1.54375168E+02  2.28995226E+01  4.29173742E+00  1.23576206E+01
  53   53   53     V    23  --   1.52870706E+02  2.35154643E+01  4.28696891E+00  1.23636716E+01
  54   54   54     V    23  --   1.53011230E+02  2.14815698E+01  4.36427382E+00  1.23531920E+01
  55   55   55     Nb   41  --   1.56936012E+02  4.28246055E+01  5.74882360E+00  1.20243392E+01
  56   56   56     Nb   41  --   1.55884160E+02  3.86970329E+01  5.76584162E+00  1.20367327E+01
  57   57   57     Nb   41  --   1.78483691E+02  4.15546675E+01  5.11248290E+00  1.20556260E+01
  58   58   58     Nb   41  --   1.78333962E+02  3.84530004E+01  5.10078629E+00  1.20708275E+01
  59   59   59     Sn   50  --   1.56316574E+02  4.77763639E+01  5.18816497E+00  1.32907819E+01
  60   60   60     Sn   50  --   1.56409266E+02  4.80536637E+01  5.17886197E+00  1.32791207E+01
------------------------------------------------------------------------------------------------
  Sum                            5.47197818E+03  8.70653436E+02 -1.62239111E-10  4.88000001E+02
```

critic2 took 26.4 s, reading the grids included, with 16 threads (Intel(R) Xeon(R) Processor @ 2.80GHz).

| Element | Valence | Mean N | Hirshfeld charge (e) | Bader charge (e) |
| --- | --- | --- | --- | --- |
| Nb | 13 | 12.047 | +0.953 | +2.836 |
| V | 13 | 12.377 | +0.623 | +2.301 |
| Sn | 14 | 13.285 | +0.715 | +2.666 |
| O | 6 | 6.303 | -0.303 | -1.054 |

The nominal charges are oxidation states that were assumed with the composition, and not calculated, so they need not be this structure's. Against them the mean Bader charges are Nb +2.84 for +5 (57%), V +2.30 for +5 (46%), Sn +2.67 for +2 (133%) and O -1.05 for -2 (53%).

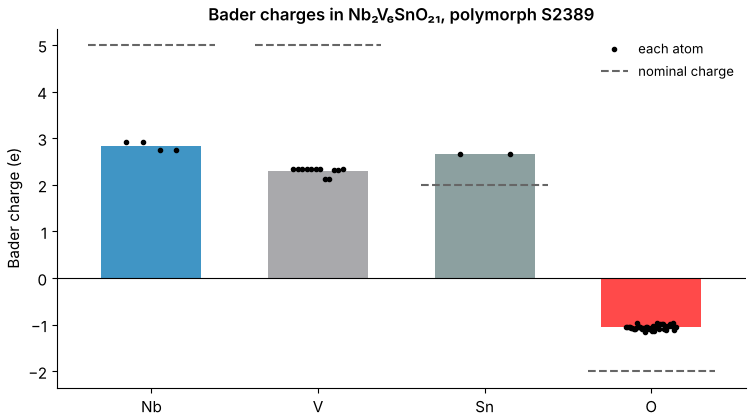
The Bader charge of each atom (dots) and each element's mean (bars), with the assumed nominal charges (dashed).

Neighbours are pairs with no third atom in the sphere that they span, and within 1.2 times either atom's nearest distance, with each distance scaled by the two covalent radii. A contact with under a fifth of the density of the densest one between the same elements is left out, as is one whose line dips twice. Along each pair's straight line the density of all electrons was interpolated, and its least value found. That lies close to the bond critical point of an unbent bond. It is low where closed shells touch, and higher where electrons are shared. Its place divides the distance into two radii.

| Pair | Distance (Å) | In the cell | Least density (e/Å³) | First radius (Å) | Second radius (Å) |
| --- | --- | --- | --- | --- | --- |
| V4–O26 | 1.646 | 1 | 1.621 | 0.84 | 0.81 |
| V6–O10 | 1.646 | 1 | 1.620 | 0.84 | 0.81 |
| V10–O29 | 1.653 | 1 | 1.583 | 0.84 | 0.81 |
| V11–O31 | 1.659 | 1 | 1.555 | 0.85 | 0.81 |
| V3–O39 | 1.662 | 1 | 1.548 | 0.85 | 0.81 |
| V2–O30 | 1.664 | 1 | 1.548 | 0.85 | 0.82 |
| V5–O19 | 1.671 | 1 | 1.449 | 0.85 | 0.82 |
| V5–O37 | 1.672 | 1 | 1.510 | 0.85 | 0.82 |
| V1–O5 | 1.679 | 1 | 1.423 | 0.86 | 0.82 |
| V11–O35 | 1.680 | 1 | 1.438 | 0.86 | 0.82 |
| V1–O23 | 1.681 | 1 | 1.465 | 0.86 | 0.82 |
| V7–O21 | 1.681 | 1 | 1.415 | 0.86 | 0.82 |
| V3–O7 | 1.683 | 1 | 1.408 | 0.86 | 0.82 |
| V12–O36 | 1.683 | 1 | 1.426 | 0.86 | 0.82 |
| V7–O11 | 1.685 | 1 | 1.447 | 0.86 | 0.83 |
| V2–O38 | 1.687 | 1 | 1.432 | 0.86 | 0.83 |
| V10–O33 | 1.689 | 1 | 1.403 | 0.86 | 0.83 |
| V6–O2 | 1.694 | 1 | 1.404 | 0.86 | 0.83 |
| V12–O4 | 1.694 | 1 | 1.401 | 0.86 | 0.83 |
| V12–O12 | 1.697 | 1 | 1.392 | 0.87 | 0.83 |
| V4–O18 | 1.698 | 1 | 1.389 | 0.87 | 0.83 |
| V7–O17 | 1.704 | 1 | 1.364 | 0.87 | 0.83 |
| V1–O1 | 1.705 | 1 | 1.360 | 0.87 | 0.84 |
| V3–O3 | 1.733 | 1 | 1.252 | 0.88 | 0.85 |
| V5–O15 | 1.738 | 1 | 1.237 | 0.89 | 0.85 |
| V2–O6 | 1.739 | 1 | 1.214 | 0.89 | 0.85 |
| V4–O14 | 1.740 | 1 | 1.199 | 0.89 | 0.85 |
| V2–O28 | 1.747 | 1 | 1.173 | 0.89 | 0.86 |
| V4–O8 | 1.747 | 1 | 1.187 | 0.89 | 0.86 |
| V6–O42 | 1.749 | 1 | 1.160 | 0.89 | 0.86 |
| V7–O41 | 1.755 | 1 | 1.140 | 0.90 | 0.86 |
| V6–O20 | 1.756 | 1 | 1.158 | 0.90 | 0.86 |
| V5–O41 | 1.758 | 1 | 1.128 | 0.90 | 0.86 |
| V1–O27 | 1.759 | 1 | 1.129 | 0.90 | 0.86 |
| V3–O27 | 1.763 | 1 | 1.115 | 0.90 | 0.86 |
| V10–O13 | 1.770 | 1 | 1.094 | 0.90 | 0.87 |
| V10–O9 | 1.770 | 1 | 1.125 | 0.90 | 0.87 |
| V11–O25 | 1.770 | 1 | 1.125 | 0.90 | 0.87 |
| V12–O42 | 1.770 | 1 | 1.089 | 0.90 | 0.87 |
| V11–O13 | 1.772 | 1 | 1.086 | 0.90 | 0.87 |
| V8–O36 | 1.921 | 1 | 0.679 | 0.94 | 0.98 |
| V8–O34 | 1.925 | 1 | 0.682 | 0.94 | 0.98 |
| V9–O33 | 1.934 | 1 | 0.638 | 0.95 | 0.99 |
| V9–O35 | 1.934 | 1 | 0.635 | 0.95 | 0.99 |
| V8–O39 | 1.944 | 1 | 0.642 | 0.95 | 0.99 |
| V8–O37 | 1.949 | 1 | 0.637 | 0.96 | 0.99 |
| V9–O32 | 1.960 | 1 | 0.627 | 0.96 | 1.00 |
| V9–O30 | 1.963 | 1 | 0.616 | 0.96 | 1.00 |
| V9–O10 | 1.996 | 1 | 0.556 | 0.98 | 1.02 |
| V9–O26 | 2.006 | 1 | 0.541 | 0.98 | 1.02 |
| V8–O31 | 2.009 | 1 | 0.523 | 0.98 | 1.02 |
| V8–O29 | 2.012 | 1 | 0.517 | 0.99 | 1.03 |
| Nb3–O32 | 1.807 | 1 | 1.371 | 0.96 | 0.85 |
| Nb4–O34 | 1.807 | 1 | 1.328 | 0.96 | 0.85 |
| Nb3–O40 | 1.823 | 1 | 1.296 | 0.97 | 0.86 |
| Nb4–O24 | 1.832 | 1 | 1.262 | 0.97 | 0.86 |
| Nb4–O16 | 1.841 | 1 | 1.235 | 0.98 | 0.87 |
| Nb3–O22 | 1.853 | 1 | 1.173 | 0.98 | 0.87 |
| Nb4–O14 | 1.887 | 1 | 1.053 | 1.00 | 0.89 |
| Nb3–O28 | 1.895 | 1 | 1.033 | 1.00 | 0.89 |
| Nb1–O9 | 1.916 | 1 | 1.011 | 1.02 | 0.90 |
| Nb2–O25 | 1.916 | 1 | 1.011 | 1.02 | 0.90 |
| Nb2–O20 | 1.927 | 1 | 0.958 | 1.02 | 0.91 |
| Nb1–O8 | 1.950 | 1 | 0.908 | 1.03 | 0.92 |
| Nb1–O6 | 1.954 | 1 | 0.899 | 1.04 | 0.92 |
| Nb2–O22 | 1.963 | 1 | 0.887 | 1.04 | 0.92 |
| Nb1–O3 | 1.966 | 1 | 0.889 | 1.02 | 0.94 |
| Nb2–O15 | 1.966 | 1 | 0.889 | 1.04 | 0.92 |
| Nb1–O1 | 2.017 | 1 | 0.778 | 1.05 | 0.97 |
| Nb2–O17 | 2.021 | 1 | 0.771 | 1.05 | 0.97 |
| Nb2–O23 | 2.060 | 1 | 0.697 | 1.07 | 0.99 |
| Nb1–O11 | 2.074 | 1 | 0.676 | 1.08 | 1.00 |
| Sn1–O24 | 2.013 | 1 | 0.737 | 1.03 | 0.99 |
| Sn1–O40 | 2.014 | 1 | 0.734 | 1.03 | 0.99 |
| Sn2–O16 | 2.016 | 1 | 0.732 | 1.03 | 0.99 |
| Sn2–O18 | 2.022 | 1 | 0.720 | 1.03 | 0.99 |
| Sn2–O19 | 2.039 | 1 | 0.677 | 1.04 | 1.00 |
| Sn2–O21 | 2.042 | 1 | 0.672 | 1.04 | 1.00 |
| Sn1–O4 | 2.044 | 1 | 0.682 | 1.04 | 1.00 |
| Sn1–O2 | 2.048 | 1 | 0.677 | 1.04 | 1.00 |
| Sn2–O12 | 2.049 | 1 | 0.675 | 1.04 | 1.00 |
| Sn1–O5 | 2.050 | 1 | 0.659 | 1.05 | 1.00 |
| Sn2–O38 | 2.053 | 1 | 0.666 | 1.05 | 1.01 |
| Sn1–O7 | 2.055 | 1 | 0.654 | 1.05 | 1.01 |

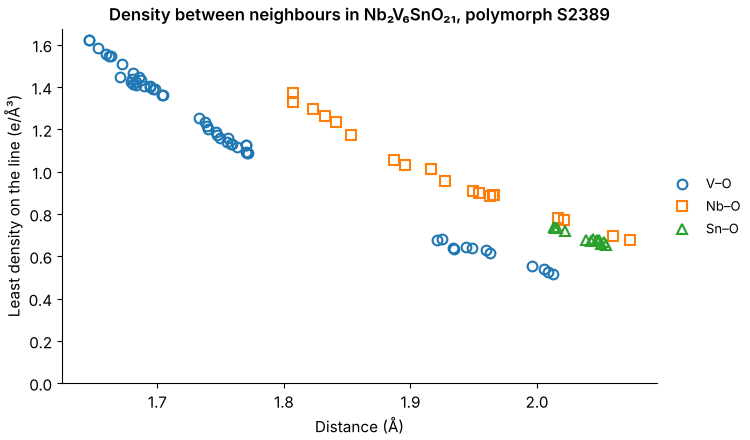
The least electron density on the straight line between each pair of neighbours, against their distance.

This is the density in e/Å³ along the densest contact of each pair of elements, against the share of the way from the first atom to the second.

| Share | V–O, 1.65 Å | Nb–O, 1.81 Å | Sn–O, 2.01 Å |
| --- | --- | --- | --- |
| 0.15 | 23.6 | 64.3 | 33.7 |
| 0.20 | 13 | 16.5 | 22.1 |
| 0.25 | 9.8 | 7.47 | 12.4 |
| 0.30 | 6.59 | 5.04 | 5.96 |
| 0.35 | 4.15 | 3.49 | 2.82 |
| 0.40 | 2.66 | 2.39 | 1.45 |
| 0.45 | 1.91 | 1.72 | 0.906 |
| 0.50 | 1.63 | 1.42 | 0.742 |
| 0.55 | 1.69 | 1.39 | 0.783 |
| 0.60 | 2.02 | 1.63 | 0.983 |
| 0.65 | 2.59 | 2.11 | 1.37 |
| 0.70 | 3.45 | 2.88 | 2.01 |
| 0.75 | 4.62 | 4 | 2.99 |
| 0.80 | 6.02 | 5.45 | 4.4 |
| 0.85 | 8.15 | 7.32 | 6.17 |

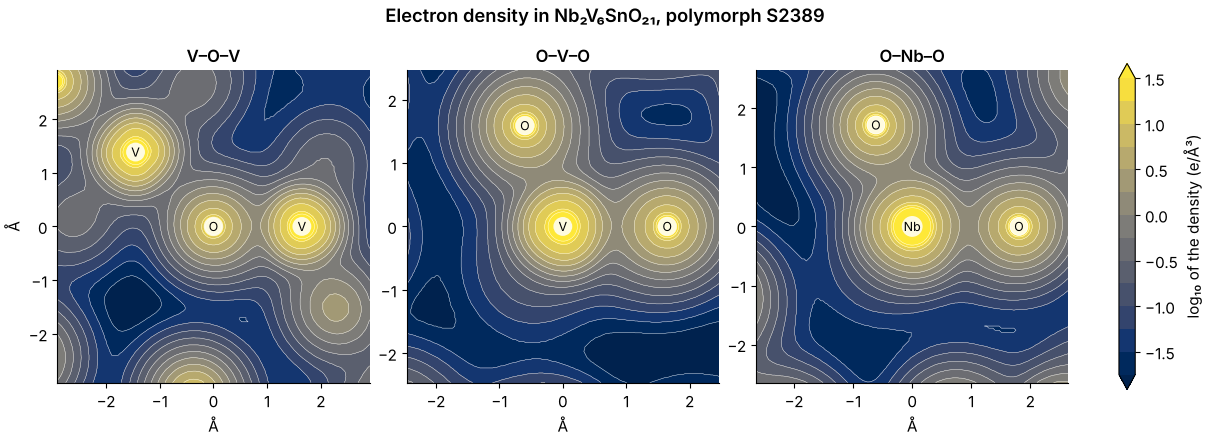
The density of all electrons in planes through V–O–V, O–V–O and O–Nb–O, with contours a quarter of a decade apart. Atoms within 0.35 Å of a plane are labelled.

The electron localisation function, ELF, is near 1 where electrons pair, 0.5 in a uniform gas, and near 0 between closed shells. It was found from the smooth valence orbitals, as the mean of the two spins', on a grid of 56×60×64 points, so it is only qualitative near a nucleus, and means nothing inside the cores. These are its values along the same lines.

| Share | V–O | Nb–O | Sn–O |
| --- | --- | --- | --- |
| 0.25 | 0.73 | 0.79 | 0.04 |
| 0.30 | 0.71 | 0.78 | 0.10 |
| 0.35 | 0.60 | 0.71 | 0.18 |
| 0.40 | 0.45 | 0.57 | 0.23 |
| 0.45 | 0.33 | 0.41 | 0.25 |
| 0.50 | 0.33 | 0.34 | 0.28 |
| 0.55 | 0.45 | 0.42 | 0.42 |
| 0.60 | 0.64 | 0.60 | 0.63 |
| 0.65 | 0.77 | 0.75 | 0.78 |
| 0.70 | 0.80 | 0.81 | 0.82 |
| 0.75 | 0.74 | 0.78 | 0.81 |

| Pair | Mean ELF where the density is least |
| --- | --- |
| V–O | 0.27 |
| Nb–O | 0.28 |
| Sn–O | 0.28 |

Its maxima above 0.6 that lie over 0.45 Å from every nucleus mark bonding pairs, lone pairs, or the closed outer shell of an anion or a cation. One this close to a heavy atom can lie inside its core. In a void with almost no density the function is unreliable. Those over 0.5 Å beyond the nearest atom's covalent radius aren't listed. This is the highest beside each site.

| Nearest site | ELF | Fractional position | Distance (Å) | Next nearest | Its distance (Å) |
| --- | --- | --- | --- | --- | --- |
| Nb4 | 0.90 | 0.839 0.167 0.516 | 0.60 | O34 | 1.70 |
| Nb3 | 0.90 | 0.089 0.167 0.766 | 0.60 | O28 | 1.72 |
| O24 | 0.87 | 0.786 0.283 0.359 | 0.56 | Nb4 | 2.21 |
| O12 | 0.87 | 0.214 0.383 0.297 | 0.60 | V12 | 2.09 |
| O18 | 0.87 | 0.964 0.733 0.422 | 0.60 | V4 | 2.06 |
| O40 | 0.87 | 0.214 0.050 0.969 | 0.56 | Nb3 | 2.21 |
| Nb1 | 0.87 | 0.518 0.650 0.203 | 0.54 | O11 | 1.57 |
| Nb2 | 0.87 | 0.482 0.017 0.469 | 0.52 | O23 | 1.54 |
| O2 | 0.87 | 0.018 0.933 0.250 | 0.58 | V6 | 1.92 |
| O38 | 0.86 | 0.786 0.617 0.703 | 0.59 | V2 | 2.06 |
| O16 | 0.86 | 0.054 0.267 0.578 | 0.63 | Nb4 | 2.22 |
| O4 | 0.86 | 0.964 0.400 0.094 | 0.59 | V12 | 2.04 |
| O37 | 0.86 | 0.286 0.367 0.781 | 0.61 | V8 | 2.12 |
| O23 | 0.86 | 0.286 0.067 0.438 | 0.63 | V1 | 2.02 |
| O39 | 0.86 | 0.714 0.283 0.891 | 0.64 | V3 | 2.02 |
| O11 | 0.86 | 0.714 0.617 0.219 | 0.62 | V7 | 2.14 |
| O29 | 0.86 | 0.500 0.483 0.797 | 0.57 | V8 | 1.49 |
| O32 | 0.86 | 0.929 0.067 0.781 | 0.61 | V9 | 2.19 |
| O31 | 0.86 | 0.500 0.183 0.875 | 0.59 | V8 | 1.48 |
| O35 | 0.86 | 0.839 0.883 0.828 | 0.58 | V9 | 1.40 |
| O30 | 0.86 | 0.036 0.617 0.906 | 0.61 | V2 | 2.07 |
| O26 | 0.86 | 0.196 0.717 0.641 | 0.60 | V4 | 2.06 |
| O33 | 0.86 | 0.161 0.767 0.844 | 0.59 | V9 | 1.47 |
| O34 | 0.86 | 0.625 0.283 0.719 | 0.58 | V8 | 1.35 |
| O25 | 0.86 | 0.732 0.933 0.578 | 0.61 | V11 | 1.98 |
| O7 | 0.86 | 0.839 0.183 0.047 | 0.59 | V3 | 1.83 |
| O10 | 0.86 | 0.804 0.950 0.031 | 0.61 | V6 | 2.06 |
| O9 | 0.86 | 0.286 0.717 0.109 | 0.57 | Nb1 | 2.10 |
| O3 | 0.86 | 0.482 0.450 0.250 | 0.61 | V3 | 1.98 |
| O15 | 0.86 | 0.518 0.233 0.422 | 0.58 | V5 | 1.83 |
| O5 | 0.86 | 0.161 0.150 0.281 | 0.62 | V1 | 1.86 |
| O21 | 0.86 | 0.821 0.500 0.406 | 0.61 | V7 | 1.76 |
| O36 | 0.86 | 0.339 0.383 0.953 | 0.60 | V8 | 1.39 |
| O17 | 0.85 | 0.464 0.783 0.578 | 0.60 | V7 | 1.91 |
| O1 | 0.85 | 0.536 0.867 0.078 | 0.63 | V1 | 2.09 |
| O19 | 0.85 | 0.196 0.483 0.594 | 0.58 | V5 | 1.64 |
| O13 | 0.85 | 0.571 0.800 0.797 | 0.60 | V11 | 1.64 |
| O8 | 0.85 | 0.321 0.767 0.391 | 0.61 | V4 | 1.71 |
| O20 | 0.85 | 0.679 0.900 0.281 | 0.61 | V6 | 1.80 |
| O6 | 0.85 | 0.625 0.600 0.000 | 0.60 | Nb1 | 1.68 |
| O22 | 0.84 | 0.375 0.083 0.656 | 0.58 | Nb2 | 1.70 |
| O14 | 0.84 | 0.982 0.017 0.453 | 0.60 | Nb4 | 1.70 |
| O28 | 0.84 | 0.054 0.333 0.844 | 0.58 | Nb3 | 1.75 |
| O41 | 0.84 | 0.536 0.450 0.531 | 0.61 | V5 | 1.62 |
| O27 | 0.84 | 0.464 0.217 0.141 | 0.59 | V3 | 1.66 |
| O42 | 0.84 | 0.018 0.633 0.109 | 0.61 | V12 | 1.63 |
| V1 | 0.83 | 0.357 0.100 0.250 | 0.48 | O5 | 1.56 |
| V12 | 0.83 | 0.143 0.500 0.156 | 0.48 | O12 | 1.59 |
| V7 | 0.83 | 0.643 0.567 0.422 | 0.48 | O21 | 1.56 |
| V3 | 0.83 | 0.643 0.233 0.078 | 0.48 | O7 | 1.59 |
| V6 | 0.83 | 0.911 0.850 0.219 | 0.49 | O2 | 1.54 |
| V4 | 0.83 | 0.143 0.833 0.484 | 0.49 | O14 | 1.55 |
| V2 | 0.83 | 0.893 0.533 0.891 | 0.45 | O30 | 1.56 |
| V5 | 0.83 | 0.411 0.383 0.516 | 0.48 | O15 | 1.61 |
| V11 | 0.83 | 0.643 0.900 0.766 | 0.49 | O35 | 1.56 |
| V10 | 0.83 | 0.357 0.767 0.906 | 0.46 | O13 | 1.60 |
| V8 | 0.82 | 0.536 0.283 0.812 | 0.53 | O34 | 1.57 |
| V9 | 0.82 | 0.036 0.867 0.828 | 0.54 | O32 | 1.60 |

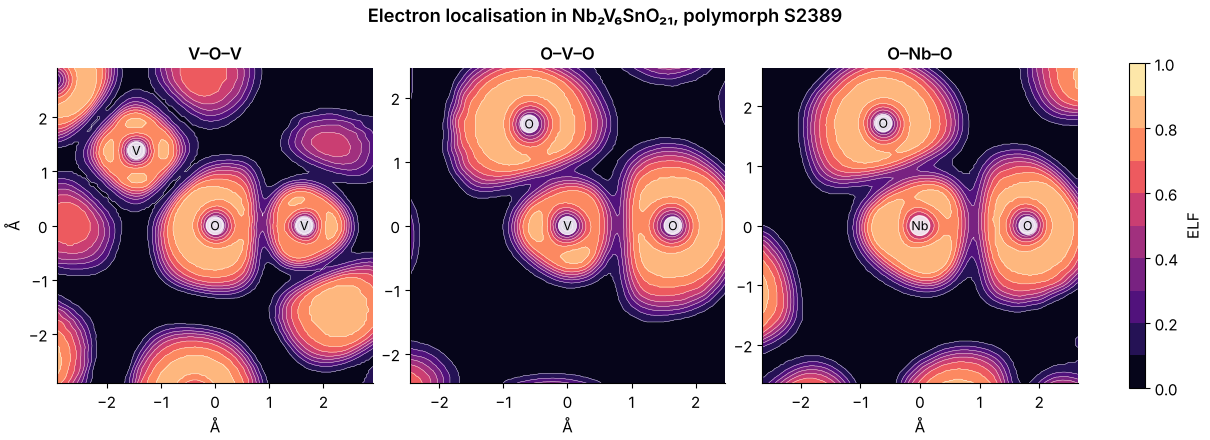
The electron localisation function of the valence electrons in planes through V–O–V, O–V–O and O–Nb–O. Atoms within 0.35 Å of a plane are labelled, and values inside their cores mean nothing. Any specks or ragged edges where the density is low are numerical noise.

VASP averages an electron's electrostatic energy in the smooth density over a small sphere round each nucleus. Between atoms of one element, a lower energy tends to bind the core electrons more tightly. It isn't a core level, which also feels exchange and correlation, and the true shape of the atom's own shells inside its sphere. So calculated core levels can split by more or less. These are VASP's values in eV, with the atoms in order of atomic number.

```
 average (electrostatic) potential at core
       1-121.0309       2-120.9075       3-121.0305       4-120.7346       5-121.0155
       6-120.9624       7-120.9848       8-121.0414       9-120.9224      10-120.9713
      11-120.9386      12-120.7640      13-120.8206      14-121.2739      15-121.0046
      16-120.6483      17-121.0233      18-120.9563      19-121.0504      20-121.1015
      21-121.0479      22-120.8393      23-120.9926      24-120.6478      25-120.9478
      26-120.9481      27-121.2844      28-121.1379      29-120.4716      30-120.7373
      31-120.4348      32-120.4202      33-120.3901      34-120.4186      35-120.4077
      36-120.6640      37-120.7985      38-120.8378      39-120.8477      40-120.6470
      41-121.3101      42-121.1970      43-105.5919      44-105.3865      45-105.4933
      46-105.4945      47-105.5116      48-105.4973      49-105.6010      50-102.8770
      51-102.9125      52-105.0630      53-105.0542      54-105.3039      55-113.4353
      56-113.3875      57-112.2803      58-112.2183      59 -82.7191      60 -82.7810
```

| Site | Energy at the core (eV) | Below the element's mean (eV) | Madelung potential of the Bader charges (V) | Of the nominal charges (V) |
| --- | --- | --- | --- | --- |
| Nb1 | -113.435 | +0.60 | -29.03 | -50.12 |
| Nb2 | -113.388 | +0.56 | -29.09 | -50.43 |
| Nb3 | -112.280 | -0.55 | -27.51 | -50.13 |
| Nb4 | -112.218 | -0.61 | -27.43 | -52.79 |
| V1 | -105.592 | +0.61 | -26.37 | -54.71 |
| V2 | -105.386 | +0.40 | -26.63 | -53.81 |
| V3 | -105.493 | +0.51 | -26.42 | -53.30 |
| V4 | -105.495 | +0.51 | -26.43 | -54.70 |
| V5 | -105.512 | +0.53 | -26.48 | -53.52 |
| V6 | -105.497 | +0.52 | -26.36 | -54.31 |
| V7 | -105.601 | +0.62 | -26.42 | -54.75 |
| V8 | -102.877 | -2.11 | -24.28 | -48.51 |
| V9 | -102.912 | -2.07 | -24.16 | -48.64 |
| V10 | -105.063 | +0.08 | -26.40 | -50.50 |
| V11 | -105.054 | +0.07 | -26.38 | -50.56 |
| V12 | -105.304 | +0.32 | -26.57 | -56.58 |
| Sn1 | -82.719 | -0.03 | -26.43 | -35.85 |
| Sn2 | -82.781 | +0.03 | -26.40 | -35.73 |
| O1 | -121.031 | +0.16 | +14.63 | +29.78 |
| O2 | -120.907 | +0.04 | +14.26 | +20.75 |
| O3 | -121.031 | +0.16 | +14.89 | +28.83 |
| O4 | -120.735 | -0.14 | +14.21 | +19.48 |
| O5 | -121.016 | +0.14 | +15.03 | +20.47 |
| O6 | -120.962 | +0.09 | +15.10 | +30.66 |
| O7 | -120.985 | +0.11 | +15.02 | +22.24 |
| O8 | -121.041 | +0.17 | +15.63 | +29.34 |
| O9 | -120.922 | +0.05 | +14.90 | +30.35 |
| O10 | -120.971 | +0.10 | +12.74 | +31.20 |
| O11 | -120.939 | +0.07 | +14.15 | +27.68 |
| O12 | -120.764 | -0.11 | +14.32 | +18.94 |
| O13 | -120.821 | -0.05 | +14.77 | +33.56 |
| O14 | -121.274 | +0.40 | +15.62 | +29.48 |
| O15 | -121.005 | +0.13 | +14.96 | +28.58 |
| O16 | -120.648 | -0.22 | +15.72 | +18.16 |
| O17 | -121.023 | +0.15 | +14.59 | +29.55 |
| O18 | -120.956 | +0.08 | +14.41 | +20.74 |
| O19 | -121.050 | +0.18 | +14.85 | +22.05 |
| O20 | -121.102 | +0.23 | +15.78 | +29.47 |
| O21 | -121.048 | +0.18 | +15.11 | +20.62 |
| O22 | -120.839 | -0.03 | +15.99 | +29.04 |
| O23 | -120.993 | +0.12 | +14.28 | +27.67 |
| O24 | -120.648 | -0.22 | +15.52 | +17.44 |
| O25 | -120.948 | +0.08 | +15.09 | +30.24 |
| O26 | -120.948 | +0.08 | +12.81 | +31.00 |
| O27 | -121.284 | +0.41 | +14.90 | +31.98 |
| O28 | -121.138 | +0.27 | +15.62 | +29.17 |
| O29 | -120.472 | -0.40 | +12.63 | +32.36 |
| O30 | -120.737 | -0.13 | +12.74 | +31.56 |
| O31 | -120.435 | -0.44 | +12.77 | +32.21 |
| O32 | -120.420 | -0.45 | +14.23 | +30.07 |
| O33 | -120.390 | -0.48 | +13.57 | +33.17 |
| O34 | -120.419 | -0.45 | +14.74 | +30.68 |
| O35 | -120.408 | -0.46 | +13.35 | +33.20 |
| O36 | -120.664 | -0.21 | +13.63 | +32.05 |
| O37 | -120.799 | -0.07 | +13.00 | +31.99 |
| O38 | -120.838 | -0.03 | +14.11 | +22.24 |
| O39 | -120.848 | -0.02 | +12.90 | +32.25 |
| O40 | -120.647 | -0.22 | +15.21 | +20.50 |
| O41 | -121.310 | +0.44 | +14.85 | +31.87 |
| O42 | -121.197 | +0.33 | +14.70 | +30.77 |

The Madelung potentials are Ewald sums over point charges at the other nuclei. A higher one binds electrons more tightly, but it leaves out the atom's own charge and the shapes of its neighbours, so it need not follow small shifts. Their energy, E = ½ Σ qV, is -15.20 eV per atom with the Bader charges and -55.47 with the nominal ones.

Further known sources of error: the electrons' incomplete convergence.

## Elastic constants of Nb2V6SnO21, polymorph S2389

The elastic tensor says how hard the crystal is to deform in each way, and so whether it is mechanically stable, how stiff a polycrystal or a film of it would be, and how fast sound travels in it. It is found here by straining the cell a little, relaxing the atoms and reading the stress.

### The set-up

The calculations are in VASP, with the projector augmented-wave method, plane waves up to 600 eV and r²SCAN+rVV10 with a Hubbard U of 2.6 eV on V's d shell (fitted to HSE06's moment). The cell has 60 atoms, and its k-mesh is 3×2×2, centred on Γ. There is no spin–orbit coupling. Every distorted cell keeps that mesh and the same Fourier grids, of which the finer is 144×144×160, so that the errors of the grids cancel between cells. VASP calculates one fixed geometry at a time, which is called a point, and a quasi-Newton optimiser outside it moves the atoms between points, with a first guess at the curvatures that it corrects as it goes. The U comes from a separate calculation on this compound, and is held fixed as the cell is strained. No error bar here covers its uncertainty. The spins are in the lowest collinear order that was found for this structure. The cell's moment is 4.00 μB, and the moments within the atoms' spheres are 0.00, 0.03, 0.03, 0.03, 0.03, 0.04, 0.00, 1.26, 1.27, 0.06, 0.07, 0.03 μB on V.

The U and these settings move the minimum a little, so the cell was relaxed again, from where an earlier relaxation had ended, and then the atoms alone. The points' volumes were 810.86, 825.71, 825.71, 826.80, 819.97, 819.86, 821.19, 820.55, 820.25, 820.35, 820.45, 820.22, 820.25, 820.25, 820.25, 820.25, 820.25, 820.25, 820.25, 820.25, 820.25, 820.25, 820.25, 820.25, 820.25, 820.25, 820.25, 820.25, 820.25, 820.25, 820.25, 820.25, 820.25 and 820.25 Å³. The second is a deliberate change, which tests the stress against the energy. A soft crystal's stress depends strongly on where its atoms sit, so the limit on forces is 3 meV/Å, or 6 after eight points. A relaxation that never meets its limits ends by calculating its best geometry again. VASP's input for the last of these points was:

```
ENCUT = 600
PREC = Normal
LASPH = True
GGA_COMPAT = False
LMAXMIX = 6
LREAL = False
ISIF = 2
ALGO = Normal
EDIFF = 3e-06
NELM = 100
NELMIN = 14
NBANDS = 300
ISMEAR = 0
SIGMA = 0.03
NGXF = 144
NGYF = 144
NGZF = 160
NGX = 60
NGY = 60
NGZ = 72
AMIX = 0.2
AMIX_MAG = 0.6
BMIX_MAG = 0.3
AMIN = 0.03
ISPIN = 2
MAGMOM = 0.0 0.0 0.0 0.0 0.0 0.0 0.0 0.0 0.0 0.0 0.0 0.0 0.0 0.0 0.0 0.0 0.0 0.0 0.0 0.0 0.0 0.0 0.0 0.0 0.0 0.0 0.0 0.0 0.0 0.0 0.0 0.0 0.0 0.0 0.0 0.0 0.0 0.0 0.0 0.0 0.0 0.0 0.0 0.0 0.0 0.0 0.0 0.0 0.0 1.447 1.484 0.169 0.173 0.0 0.0 0.0 0.0 0.0 0.0 0.0
LDAU = True
LDAUTYPE = 2
LDAUL = -1 2 -1 -1
LDAUU = 0.0 2.6 0.0 0.0
LDAUJ = 0 0 0 0
METAGGA = R2SCAN
LUSE_VDW = True
IVDW_NL = 2
BPARAM = 11.95
CPARAM = 0.0093
```

The run was last resumed at point 31, which starts the electrons afresh. There they settled in these cycles, whose columns are the step, the energy in eV, its change, the change of the band energy, the number of evaluations, and the residuals of the orbitals and of the density:

```
DAV:   1     0.138110477560E+05    0.13811E+05   -0.21514E+05 15440   0.536E+03
DAV:   2     0.391276808873E+04   -0.98983E+04   -0.91699E+04 17720   0.183E+03
DAV:   3     0.343271960911E+03   -0.35695E+04   -0.33375E+04 18880   0.968E+02
DAV:   4    -0.761410644715E+03   -0.11047E+04   -0.10323E+04 18740   0.594E+02
DAV:   5    -0.103512536747E+04   -0.27371E+03   -0.26673E+03 19020   0.381E+02
DAV:   6    -0.110104868821E+04   -0.65923E+02   -0.64969E+02 19160   0.206E+02    0.151E+02
DAV:   7    -0.735571944459E+03    0.36548E+03   -0.30479E+02 18290   0.156E+02    0.940E+01
DAV:   8    -0.729741627096E+03    0.58303E+01   -0.57414E+02 18930   0.165E+02    0.671E+01
DAV:   9    -0.714872775505E+03    0.14869E+02   -0.12502E+02 18860   0.109E+02    0.622E+01
DAV:  10    -0.715015887620E+03   -0.14311E+00   -0.19725E+01 19200   0.331E+01    0.707E+01
DAV:  11    -0.711571766460E+03    0.34441E+01   -0.79595E+00 18800   0.257E+01    0.684E+01
DAV:  12    -0.713036376232E+03   -0.14646E+01   -0.15903E+01 18420   0.215E+01    0.518E+01
DAV:  13    -0.713391478900E+03   -0.35510E+00   -0.35807E+00 19190   0.158E+01    0.435E+01
DAV:  14    -0.712462867909E+03    0.92861E+00   -0.11764E+00 19190   0.909E+00    0.331E+01
DAV:  15    -0.711786698475E+03    0.67617E+00   -0.13796E+00 18600   0.710E+00    0.213E+01
DAV:  16    -0.711786725177E+03   -0.26702E-04   -0.36753E-01 18490   0.462E+00    0.173E+01
DAV:  17    -0.711795357395E+03   -0.86322E-02   -0.12571E-01 18990   0.207E+00    0.159E+01
DAV:  18    -0.711686410122E+03    0.10895E+00   -0.21313E-01 18310   0.228E+00    0.117E+01
DAV:  19    -0.711675123891E+03    0.11286E-01   -0.10167E-01 19040   0.198E+00    0.876E+00
DAV:  20    -0.711707517892E+03   -0.32394E-01   -0.58509E-01 18120   0.359E+00    0.126E+01
DAV:  21    -0.711621809136E+03    0.85709E-01   -0.46126E-01 18930   0.507E+00    0.522E+00
DAV:  22    -0.711729479007E+03   -0.10767E+00   -0.85092E-01 18420   0.354E+00    0.125E+01
DAV:  23    -0.711668492935E+03    0.60986E-01   -0.12930E-01 17430   0.359E+00    0.832E+00
DAV:  24    -0.711657540628E+03    0.10952E-01   -0.60474E-02 18770   0.129E+00    0.712E+00
DAV:  25    -0.711661873539E+03   -0.43329E-02   -0.10050E-02 19080   0.759E-01    0.683E+00
DAV:  26    -0.711663647858E+03   -0.17743E-02   -0.24368E-03 19150   0.356E-01    0.679E+00
DAV:  27    -0.711638692390E+03    0.24955E-01   -0.67618E-02 17880   0.123E+00    0.224E+00
DAV:  28    -0.711639017956E+03   -0.32557E-03   -0.26463E-02 18880   0.794E-01    0.433E-01
DAV:  29    -0.711639281050E+03   -0.26309E-03   -0.10790E-02 18810   0.573E-01    0.580E-01
DAV:  30    -0.711639515052E+03   -0.23400E-03   -0.29262E-03 16910   0.410E-01    0.434E-01
DAV:  31    -0.711639654217E+03   -0.13917E-03   -0.83692E-04 17670   0.148E-01    0.355E-01
DAV:  32    -0.711639749673E+03   -0.95456E-04   -0.56701E-04 16360   0.164E-01    0.215E-01
DAV:  33    -0.711640185169E+03   -0.43550E-03   -0.11357E-03 17840   0.169E-01    0.280E-01
DAV:  34    -0.711640187010E+03   -0.18408E-05   -0.39386E-04 18120   0.128E-01    0.162E-01
DAV:  35    -0.711640307198E+03   -0.12019E-03   -0.48982E-04 17430   0.869E-02    0.170E-01
DAV:  36    -0.711640447772E+03   -0.14057E-03   -0.30053E-04 16660   0.960E-02    0.180E-01
DAV:  37    -0.711640715529E+03   -0.26776E-03   -0.58466E-04 16440   0.101E-01    0.311E-01
DAV:  38    -0.711641151847E+03   -0.43632E-03   -0.14423E-03 17720   0.153E-01    0.573E-01
DAV:  39    -0.711641536106E+03   -0.38426E-03   -0.24449E-03 17340   0.198E-01    0.465E-01
DAV:  40    -0.711641980506E+03   -0.44440E-03   -0.42183E-03 17510   0.229E-01    0.335E-01
DAV:  41    -0.711642239072E+03   -0.25857E-03   -0.34337E-03 17480   0.206E-01    0.104E-01
DAV:  42    -0.711642411488E+03   -0.17242E-03   -0.12872E-03 17720   0.140E-01    0.714E-02
DAV:  43    -0.711642655601E+03   -0.24411E-03   -0.34210E-03 16660   0.208E-01    0.568E-02
DAV:  44    -0.711642832194E+03   -0.17659E-03   -0.12613E-03 16410   0.112E-01    0.522E-02
DAV:  45    -0.711642956609E+03   -0.12441E-03   -0.10102E-03 14970   0.888E-02    0.478E-02
DAV:  46    -0.711643125625E+03   -0.16902E-03   -0.28290E-03 17190   0.170E-01    0.531E-02
DAV:  47    -0.711643255702E+03   -0.13008E-03   -0.10889E-03 15790   0.106E-01    0.423E-02
DAV:  48    -0.711643307952E+03   -0.52250E-04   -0.38033E-04 14420   0.693E-02    0.349E-02
DAV:  49    -0.711643374673E+03   -0.66721E-04   -0.52196E-04 14290   0.758E-02    0.785E-02
DAV:  50    -0.711643429256E+03   -0.54583E-04   -0.35721E-04 15330   0.593E-02    0.123E-01
DAV:  51    -0.711643471372E+03   -0.42116E-04   -0.35130E-04 13580   0.587E-02    0.911E-02
DAV:  52    -0.711643527910E+03   -0.56538E-04   -0.70819E-04 16070   0.858E-02    0.362E-02
DAV:  53    -0.711643569593E+03   -0.41682E-04   -0.28495E-04 14290   0.563E-02    0.332E-02
DAV:  54    -0.711643599520E+03   -0.29928E-04   -0.19796E-04 13220   0.429E-02    0.585E-02
DAV:  55    -0.711643639230E+03   -0.39710E-04   -0.35164E-04 14050   0.594E-02    0.783E-02
DAV:  56    -0.711643681630E+03   -0.42400E-04   -0.48107E-04 15960   0.738E-02    0.108E-01
DAV:  57    -0.711643713331E+03   -0.31701E-04   -0.33949E-04 15370   0.634E-02    0.323E-02
DAV:  58    -0.711643739429E+03   -0.26098E-04   -0.80507E-04 16120   0.905E-02    0.311E-02
DAV:  59    -0.711643777296E+03   -0.37867E-04   -0.31995E-04 14480   0.563E-02    0.379E-02
DAV:  60    -0.711643784802E+03   -0.75059E-05   -0.83997E-04 15300   0.930E-02    0.200E-02
DAV:  61    -0.711643818984E+03   -0.34182E-04   -0.25295E-04 13940   0.630E-02    0.135E-02
DAV:  62    -0.711643830562E+03   -0.11578E-04   -0.19708E-04 11500   0.520E-02    0.980E-03
DAV:  63    -0.711643839826E+03   -0.92640E-05   -0.10193E-04 12380   0.317E-02    0.101E-02
DAV:  64    -0.711643843712E+03   -0.38858E-05   -0.30233E-05  9640   0.258E-02    0.101E-02
DAV:  65    -0.711643845154E+03   -0.14422E-05   -0.22468E-05  8150   0.206E-02
```

For each point the next listing has VASP's last cycle, its energy in eV and its stress, and then the largest force. The stress is in kbar, in the order xx, yy, zz, xy, yz, zx, and is positive in compression. Below, stresses are multiplied by −0.1, to be in GPa and positive in tension, and are put in the order xx, yy, zz, yz, xz, xy.

```
point 1
DAV:  66    -0.711507430089E+03   -0.17741E-05   -0.90941E-06  8008   0.130E-02
   1 F= -.71150743E+03 E0= -.71150743E+03  d E =-.148394E-62  mag=     4.0000
  in kB      10.45319     9.71169     9.09761    -0.28495     0.26330     0.37415
  largest force 663.9 meV/Å
point 2
DAV:  38    -0.711519801612E+03   -0.15173E-05   -0.11151E-05  7776   0.187E-02
   1 F= -.71151980E+03 E0= -.71151980E+03  d E =-.891018E-11  mag=     4.0000
  in kB      -3.50842    -4.37718    -2.88501    -0.80492    -0.52034     0.39266
  largest force 524.2 meV/Å
point 3
DAV:  54    -0.711519470953E+03   -0.28883E-05   -0.10063E-05  8940   0.129E-02
   1 F= -.71151947E+03 E0= -.71151947E+03  d E =-.339042E-28  mag=     4.0000
  in kB      -3.49271    -4.36982    -2.88710    -0.81149    -0.51496     0.36036
  largest force 524.6 meV/Å
point 4
DAV:  32    -0.710735784772E+03    0.15558E-05   -0.29415E-06  7960   0.985E-03
   1 F= -.71073578E+03 E0= -.71073578E+03  d E =-.501467E-27  mag=     4.0000
  in kB     -12.78435    -4.25850    -0.00577    -0.37883     2.18769    -5.47403
  largest force 3143.2 meV/Å
point 5
DAV:  41    -0.711603406136E+03   -0.18661E-05   -0.87987E-06  8470   0.159E-02
   1 F= -.71160341E+03 E0= -.71160341E+03  d E =-.144027E-20  mag=     4.0000
  in kB      -8.80571   -10.70043   -11.49605    -0.37707     1.26059     0.53613
  largest force 406.9 meV/Å
point 6
DAV:  36    -0.711600952023E+03   -0.11969E-05   -0.92408E-06  7580   0.142E-02
   1 F= -.71160095E+03 E0= -.71160095E+03  d E =-.144518E-41  mag=     4.0000
  in kB      -9.19899    -8.38660    -9.16845     0.76155    -0.42804     0.84633
  largest force 258.8 meV/Å
point 7
DAV:  33    -0.711624353563E+03   -0.19525E-05   -0.23230E-05  9130   0.189E-02
   1 F= -.71162435E+03 E0= -.71162435E+03  d E =-.185117E-33  mag=     4.0000
  in kB      -7.07561    -5.71025    -4.97733     0.19387    -0.60664     0.21864
  largest force 207.0 meV/Å
point 8
DAV:  24    -0.711632476194E+03   -0.13653E-05   -0.83933E-06  7670   0.174E-02
   1 F= -.71163248E+03 E0= -.71163248E+03  d E =-.161972E-25  mag=     4.0000
  in kB      -7.17677    -8.37119    -8.38587    -0.50326     0.55374    -0.44892
  largest force 151.7 meV/Å
point 9
DAV:  17    -0.711636670001E+03   -0.29857E-05   -0.18997E-05  8800   0.260E-02
   1 F= -.71163667E+03 E0= -.71163667E+03  d E =-.169223E-28  mag=     4.0000
  in kB      -8.01242    -8.02916    -8.45828     0.08022     0.22488     0.02488
  largest force 100.9 meV/Å
point 10
DAV:  16    -0.711635039646E+03   -0.29892E-05   -0.27317E-05 10490   0.297E-02
   1 F= -.71163504E+03 E0= -.71163504E+03  d E =-.665170E-34  mag=     4.0000
  in kB      -7.78043    -7.14637    -6.99319     0.30837    -0.44038     0.32847
  largest force 137.7 meV/Å
point 11
DAV:  14    -0.711642724680E+03   -0.24700E-05   -0.28605E-05 10390   0.350E-02
   1 F= -.71164272E+03 E0= -.71164272E+03  d E =-.646520E-30  mag=     4.0000
  in kB      -7.53506    -7.59832    -7.36494    -0.02451    -0.01643    -0.01690
  largest force 49.6 meV/Å
point 12
DAV:  14    -0.711641407170E+03    0.74077E-07   -0.26337E-05 11760   0.314E-02
   1 F= -.71164141E+03 E0= -.71164141E+03  d E =-.677201E-29  mag=     4.0000
  in kB      -7.79776    -7.85375    -7.99495    -0.08896    -0.00554    -0.01543
  largest force 44.4 meV/Å
point 13
DAV:  12    -0.711643655052E+03    0.85707E-06   -0.19075E-05  9670   0.389E-02
   1 F= -.71164366E+03 E0= -.71164366E+03  d E =-.726899E-29  mag=     4.0000
  in kB      -7.77167    -7.80323    -7.88112     0.05368     0.02992     0.00033
  largest force 18.8 meV/Å
point 14
DAV:   5    -0.711643656712E+03   -0.32088E-06   -0.24733E-06  7680   0.175E-02
   1 F= -.71164366E+03 E0= -.71164366E+03  d E =-.778908E-29  mag=     4.0000
  in kB      -7.78665    -7.81787    -7.88518     0.05046     0.02871    -0.00198
  largest force 19.7 meV/Å
point 15
DAV:  12    -0.711641237874E+03   -0.23291E-05   -0.20275E-05  8900   0.335E-02
   1 F= -.71164124E+03 E0= -.71164124E+03  d E =-.317274E-25  mag=     4.0000
  in kB      -7.92296    -7.46391    -7.36536     0.19081    -0.08204    -0.07398
  largest force 121.6 meV/Å
point 16
DAV:  12    -0.711643653394E+03   -0.10507E-05   -0.11473E-05  8280   0.279E-02
   1 F= -.71164365E+03 E0= -.71164365E+03  d E =-.118416E-28  mag=     4.0000
  in kB      -7.53184    -7.75147    -7.91941     0.04442    -0.04094     0.08914
  largest force 49.5 meV/Å
point 17
DAV:  10    -0.711643038516E+03   -0.11832E-05   -0.17867E-05  9660   0.368E-02
   1 F= -.71164304E+03 E0= -.71164304E+03  d E =-.800273E-29  mag=     4.0000
  in kB      -7.44218    -7.51668    -7.85751     0.09995    -0.03055     0.05545
  largest force 64.2 meV/Å
point 18
DAV:  14    -0.711643865108E+03   -0.15814E-06   -0.18960E-06  7660   0.155E-02
   1 F= -.71164387E+03 E0= -.71164387E+03  d E =-.249284E-28  mag=     4.0000
  in kB      -7.74564    -7.69490    -7.75498     0.08716    -0.02107     0.01556
  largest force 22.4 meV/Å
point 19
DAV:  14    -0.711643932924E+03   -0.12283E-06   -0.10323E-06  6760   0.129E-02
   1 F= -.71164393E+03 E0= -.71164393E+03  d E =-.126076E-28  mag=     4.0000
  in kB      -7.74550    -7.76671    -7.81969     0.10206    -0.04105     0.03469
  largest force 12.3 meV/Å
point 20
DAV:  14    -0.711643915908E+03   -0.11810E-06   -0.11194E-06  6610   0.129E-02
   1 F= -.71164392E+03 E0= -.71164392E+03  d E =-.215621E-28  mag=     4.0000
  in kB      -7.65017    -7.65579    -7.80858     0.10568    -0.05154     0.05723
  largest force 9.2 meV/Å
point 21
DAV:  14    -0.711643726754E+03   -0.27902E-06   -0.21415E-06  7590   0.152E-02
   1 F= -.71164373E+03 E0= -.71164373E+03  d E =-.165849E-28  mag=     4.0000
  in kB      -7.64857    -7.77781    -8.00288     0.03977    -0.00883     0.06804
  largest force 32.4 meV/Å
point 22
DAV:  14    -0.711643964198E+03   -0.16463E-06   -0.13085E-06  7250   0.145E-02
   1 F= -.71164396E+03 E0= -.71164396E+03  d E =-.247097E-28  mag=     4.0000
  in kB      -7.74059    -7.72356    -7.81822     0.08311    -0.00360     0.00889
  largest force 15.4 meV/Å
point 23
DAV:  14    -0.711643871308E+03   -0.16025E-06   -0.11251E-06  6710   0.133E-02
   1 F= -.71164387E+03 E0= -.71164387E+03  d E =-.139180E-28  mag=     4.0000
  in kB      -7.76323    -7.78655    -7.88523     0.03919     0.00163     0.02874
  largest force 19.5 meV/Å
point 24
DAV:  14    -0.711643933874E+03   -0.11601E-06   -0.11785E-06  6550   0.132E-02
   1 F= -.71164393E+03 E0= -.71164393E+03  d E =-.319240E-28  mag=     4.0000
  in kB      -7.67977    -7.71124    -7.89216     0.06548    -0.00225     0.03156
  largest force 10.3 meV/Å
point 25
DAV:  14    -0.711643910566E+03   -0.13931E-06   -0.12809E-06  7470   0.129E-02
   1 F= -.71164391E+03 E0= -.71164391E+03  d E =-.442002E-28  mag=     4.0000
  in kB      -7.73002    -7.69157    -7.85977     0.09828    -0.05157     0.04758
  largest force 11.7 meV/Å
point 26
DAV:  14    -0.711643939374E+03   -0.12054E-06   -0.11941E-06  6780   0.135E-02
   1 F= -.71164394E+03 E0= -.71164394E+03  d E =-.315663E-28  mag=     4.0000
  in kB      -7.74236    -7.73665    -7.90818     0.06361     0.02029     0.01325
  largest force 12.6 meV/Å
point 27
DAV:  14    -0.711643849599E+03   -0.11509E-06   -0.14846E-06  7550   0.141E-02
   1 F= -.71164385E+03 E0= -.71164385E+03  d E =-.412139E-28  mag=     4.0000
  in kB      -7.64277    -7.68328    -7.83290     0.07374    -0.03066     0.05212
  largest force 15.1 meV/Å
point 28
DAV:  14    -0.711643872038E+03   -0.18343E-06   -0.16554E-06  7600   0.151E-02
   1 F= -.71164387E+03 E0= -.71164387E+03  d E =-.369090E-28  mag=     4.0000
  in kB      -7.72685    -7.74741    -7.89096     0.07924    -0.03117     0.05786
  largest force 12.1 meV/Å
point 29
DAV:  14    -0.711643820037E+03   -0.33288E-06   -0.30029E-06  7610   0.163E-02
   1 F= -.71164382E+03 E0= -.71164382E+03  d E =-.733625E-28  mag=     4.0000
  in kB      -7.67134    -7.62798    -7.74908     0.10612    -0.04494     0.02610
  largest force 14.1 meV/Å
point 30
DAV:  14    -0.711643830302E+03   -0.38805E-06   -0.29752E-06  7650   0.156E-02
   1 F= -.71164383E+03 E0= -.71164383E+03  d E =-.761103E-28  mag=     4.0000
  in kB      -7.77342    -7.85335    -8.08426     0.01133     0.08104    -0.01279
  largest force 16.0 meV/Å
point 31
DAV:  65    -0.711643845154E+03   -0.14422E-05   -0.22468E-05  8150   0.206E-02
   1 F= -.71164385E+03 E0= -.71164385E+03  d E =-.232216E-50  mag=     4.0000
  in kB      -7.67814    -7.67999    -7.83488     0.13362    -0.03096     0.06056
  largest force 10.3 meV/Å
point 32
DAV:  14    -0.711643799698E+03   -0.18205E-05   -0.81494E-06  8440   0.183E-02
   1 F= -.71164380E+03 E0= -.71164380E+03  d E =-.251069E-44  mag=     4.0000
  in kB      -7.66376    -7.73603    -7.88402     0.06298     0.03637     0.05629
  largest force 10.5 meV/Å
point 33
DAV:  14    -0.711643915693E+03   -0.89977E-06   -0.38994E-06  7660   0.163E-02
   1 F= -.71164392E+03 E0= -.71164392E+03  d E =-.920298E-40  mag=     4.0000
  in kB      -7.67276    -7.71759    -7.90409     0.08590     0.03016     0.02860
  largest force 8.7 meV/Å
point 34
DAV:  14    -0.711643921628E+03   -0.12103E-05   -0.10445E-05  7060   0.168E-02
   1 F= -.71164392E+03 E0= -.71164392E+03  d E =-.426961E-36  mag=     4.0000
  in kB      -7.67939    -7.72139    -7.91308     0.08027     0.02908     0.02459
  largest force 8.6 meV/Å
```

The last point's cell, and its atoms' positions in Å and forces in eV/Å, follow. The atoms are in the order 42 O, 12 V, 4 Nb and 2 Sn.

```
  volume of cell :      820.25
      direct lattice vectors                 reciprocal lattice vectors
     9.395590800 -0.009562300 -0.001906400     0.106380132 -0.042174828 -0.048534216
     3.574279700  9.007353900  0.007185600     0.000115232  0.110965639  0.011320788
     4.025934500 -0.992420500  9.686663300     0.000020851 -0.000090615  0.103216773

 POSITION                                       TOTAL-FORCE (eV/Angst)
 -----------------------------------------------------------------------------------
      8.36678      7.72550      1.37663         0.000407     -0.001684      0.001136
      4.26668      8.41605      1.95667         0.000162      0.000228     -0.001497
      7.15612      3.96334      1.85146        -0.000591      0.000430     -0.000355
      1.87788      3.26518      1.26165         0.000964      0.000565      0.000767
      3.18966      0.84457      2.13326        -0.000909     -0.000882     -0.000193
     12.64077      4.39740      9.62671         0.000385      0.001201     -0.000223
      8.75404      1.83479      1.03535         0.001487     -0.000852      0.000114
      6.94583      6.33734      3.33166         0.000004     -0.000640      0.001283
      6.07604      6.27616      0.63360        -0.000180      0.004296     -0.001615
     11.45658      8.08083      0.36860        -0.003528     -0.001720     -0.007620
      9.41718      5.39902      2.62287         0.000135     -0.001190     -0.001646
      4.12415      3.57304      2.87051         0.000727      0.000305      0.001068
     11.01428      6.66816      8.05164        -0.001821      0.001573     -0.000437
      5.60527      8.41628      4.83204         0.004006     -0.001288     -0.000130
      7.41578      1.37572      4.56773        -0.001281      0.000348     -0.000233
      3.30782      2.12495      5.29506        -0.000039      0.002028      0.000572
      9.72125      6.63902      5.07859        -0.000882      0.002849     -0.001263
      4.40388      5.92134      4.44960        -0.000879      0.002934     -0.000556
      5.78541      3.51851      5.21373        -0.001703      0.001574      0.000973
     11.18860      7.95374      3.12340        -0.000249     -0.000223     -0.001438
     11.28323      4.45582      4.43371        -0.000478      0.000559     -0.000168
      5.89381      0.02530      6.42220        -0.001464     -0.000421      0.001017
      5.12163     -0.07060      3.82236        -0.000016      0.000077      0.001739
     10.27159      1.79917      3.52094        -0.002255     -0.000337      0.000553
     12.01582      8.09486      5.84344        -0.000149     -0.000512      0.001514
      6.58564      6.21445      6.10916         0.001231     -0.000070      0.007489
      5.97309      1.33089      1.58103        -0.001446     -0.001441     -0.001211
     13.92235      2.31669      8.10823        -0.001856     -0.001057      0.000202
      9.79509      4.11765      7.82754         0.000699      0.001919     -0.000963
     15.12613      4.82345      8.45346         0.001759      0.001097     -0.000824
      8.57852      0.24310      8.36437        -0.000710     -0.002993      0.000384
     12.65533     -0.44211      7.65910        -0.002231     -0.006797      0.000863
      8.19977      6.24790      8.43626        -0.004474      0.000277     -0.002925
      9.99682      1.64666      6.43242         0.003318     -0.003734     -0.001837
     13.83344      7.17519      7.76522         0.005053     -0.000333      0.001680
      4.34588      3.73751      0.12774        -0.002224      0.003224      0.001422
      7.50405      2.56783      7.08898        -0.001634     -0.000825     -0.003684
     12.94011      4.53249      6.80783         0.000429      0.002596      0.000639
     10.86632      1.79250      9.05948         0.003703     -0.001753      0.003425
      5.66087     -0.11688      9.36412         0.000336     -0.000822     -0.000720
      8.53907      4.02982      4.91179         0.003383      0.000108      0.000440
      3.07467      5.83691      1.60204        -0.001279      0.002335      0.001627
      4.75295      0.21641      2.19840        -0.001431      0.000868     -0.001176
     13.66755      4.04426      8.25832        -0.003434     -0.002096     -0.002273
      7.18764      2.46405      0.96520         0.000029     -0.000315     -0.001446
      5.89941      6.70147      4.69097        -0.000596      0.000455     -0.003714
      7.31707      2.87576      5.45815        -0.002088      0.003035      0.002431
     12.20346      7.55803      1.74120         0.004549      0.000726      0.005448
      9.74826      5.13486      4.26419        -0.000984      0.000189      0.000187
      9.16896      2.18760      8.11124        -0.000811     -0.000360      0.000181
     15.71389      6.69256      8.07196         0.001567     -0.000770      0.002440
      9.73515      5.57421      8.60952         0.003034     -0.003277     -0.000139
     12.28965      7.80369      7.57181        -0.000312      0.001867     -0.000400
      3.35660      4.08942      1.43984         0.001203     -0.002312     -0.001368
      7.67812      5.84021      1.59526        -0.000395     -0.001876      0.001306
      6.87416     -0.49722      4.81159         0.000918      0.002566      0.000337
      4.80685      0.46784      7.86378        -0.000117     -0.001558     -0.000749
     11.09552      1.24575      5.06063         0.002261      0.000800     -0.001074
      1.26882      1.34480      1.60281         0.000355      0.001646      0.000588
      3.84129      4.01738      4.84782         0.000338     -0.000537      0.000051
 -----------------------------------------------------------------------------------
    total drift:                               -0.000328     -0.010831     -0.004770
```

This is the unstrained structure of polymorph S2389. Reduced by its symmetry, with the conventional cell in Å and degrees and one atom of each site, it is:

```
P1; a 9.396, b 9.691, c 10.537, α 86.9, β 67.5, γ 68.4
Nb 0.493 0.667 0.164
Nb 0.519 0.000 0.497
Nb 0.110 0.141 0.812
Nb 0.882 0.197 0.522
V 0.390 0.049 0.227
V 0.883 0.544 0.852
V 0.614 0.285 0.100
V 0.117 0.797 0.484
V 0.392 0.382 0.563
V 0.895 0.860 0.179
V 0.614 0.619 0.440
V 0.489 0.336 0.837
V 0.998 0.836 0.833
V 0.383 0.717 0.888
V 0.611 0.953 0.781
V 0.115 0.470 0.148
Sn 0.000 0.168 0.165
Sn 0.004 0.501 0.500
O 0.497 0.874 0.142
O 0.004 0.957 0.201
O 0.504 0.462 0.191
O 0.001 0.377 0.130
O 0.200 0.118 0.220
O 0.692 0.598 0.994
O 0.804 0.216 0.107
O 0.310 0.742 0.343
O 0.351 0.704 0.065
O 0.860 0.902 0.038
O 0.647 0.630 0.270
O 0.149 0.429 0.296
O 0.500 0.832 0.831
O 0.007 0.989 0.498
O 0.509 0.205 0.471
O 0.005 0.296 0.546
O 0.508 0.795 0.524
O 0.003 0.708 0.459
O 0.214 0.450 0.538
O 0.703 0.919 0.322
O 0.797 0.546 0.457
O 0.314 0.076 0.663
O 0.362 0.036 0.395
O 0.846 0.241 0.363
O 0.653 0.966 0.603
O 0.142 0.760 0.630
O 0.503 0.166 0.163
O 0.990 0.350 0.837
O 0.488 0.547 0.808
O 0.995 0.633 0.872
O 0.496 0.123 0.864
O 0.993 0.039 0.791
O 0.199 0.790 0.870
O 0.682 0.257 0.664
O 0.792 0.886 0.801
O 0.298 0.417 0.013
O 0.346 0.366 0.732
O 0.855 0.582 0.703
O 0.641 0.303 0.935
O 0.153 0.094 0.967
O 0.500 0.504 0.507
O 0.003 0.666 0.165
Nb has 4 or 6 O at 1.80–2.07 Å, not counting any longer bonds; V has 4 or 6 O at 1.65–2.05 Å, not counting any longer bonds; Sn has 6 O at 2.01–2.05 Å.
```

Tensors and directions refer to the frame that has x along a and y in the plane of a and b. In it the conventional cell's vectors, in Å, are:

```
a = 9.3956 -0.0096 -0.0019
b = 3.5743 9.0074 0.0072
c = 4.0259 -0.9924 9.6867
```

### The strained cells

Hooke's law in Voigt's notation is σ = C ε, where the indices 1 to 6 stand for xx, yy, zz, yz, xz and xy, and a shear is the engineering strain, twice the tensor's entry. The symmetry of this cell leaves 21 independent constants. Each strain gives six stresses, and 6 strains fix them all. Each is taken with both signs, and half the difference of the two stresses is used, which cancels the stress at rest and the term of second order. In each run the first point has the atoms carried along by the strain, and the later ones relax them at a fixed cell.

Strain 1 is ε₁ = 1%.

```
point 1
DAV:  50    -0.711555140425E+03    0.95739E-06   -0.11566E-05  8816   0.156E-02
   1 F= -.71155514E+03 E0= -.71155514E+03  d E =-.564016E-61  mag=     4.0001
  in kB     -40.83877   -18.37735   -19.21878     0.38258     1.54264    -1.05713
  largest force 472.1 meV/Å
point 2
DAV:  34    -0.711598483868E+03   -0.27225E-05   -0.22391E-05  9264   0.238E-02
   1 F= -.71159848E+03 E0= -.71159848E+03  d E =-.245108E-11  mag=     4.0000
  in kB     -21.35608   -13.93499   -12.86267     0.18057    -0.10559    -0.56217
  largest force 151.7 meV/Å
point 3
DAV:  35    -0.711597193017E+03   -0.29128E-05   -0.46027E-06  7352   0.165E-02
   1 F= -.71159719E+03 E0= -.71159719E+03  d E =-.555768E-48  mag=     4.0000
  in kB     -21.86092   -14.20656   -13.31057     0.33766     0.52916    -0.90683
  largest force 74.7 meV/Å
point 4
DAV:  18    -0.711601826926E+03   -0.26621E-05   -0.18219E-05  8192   0.200E-02
   1 F= -.71160183E+03 E0= -.71160183E+03  d E =-.390897E-46  mag=     4.0000
  in kB     -23.49052   -14.62684   -13.56081     0.47758     0.16171    -0.80149
  largest force 47.8 meV/Å
point 5
DAV:  82    -0.711601817743E+03   -0.23591E-05   -0.29177E-05  9570   0.220E-02
   1 F= -.71160182E+03 E0= -.71160182E+03  d E =-.210665E-45  mag=     4.0000
  in kB     -23.53283   -14.64686   -13.55996     0.50682     0.15671    -0.85291
  largest force 56.9 meV/Å
point 6
DAV:  27    -0.711599836540E+03   -0.75201E-06   -0.13210E-05  8370   0.230E-02
   1 F= -.71159984E+03 E0= -.71159984E+03  d E =-.182041E-37  mag=     4.0000
  in kB     -23.16098   -14.93247   -14.02874     0.41341     0.27654    -0.66337
  largest force 77.9 meV/Å
point 7
DAV:  15    -0.711602567144E+03   -0.19457E-05   -0.13613E-05  8000   0.231E-02
   1 F= -.71160257E+03 E0= -.71160257E+03  d E =-.376415E-41  mag=     4.0000
  in kB     -23.19404   -14.72678   -13.55080     0.46570     0.16044    -0.75960
  largest force 17.8 meV/Å
point 8
DAV:  15    -0.711602188870E+03   -0.24656E-05   -0.13909E-05  8670   0.212E-02
   1 F= -.71160219E+03 E0= -.71160219E+03  d E =-.453572E-40  mag=     4.0000
  in kB     -23.34048   -14.63123   -13.70673     0.38724     0.23855    -0.74133
  largest force 24.1 meV/Å
point 9
DAV:  14    -0.711602712321E+03   -0.11581E-05   -0.94604E-06  8130   0.196E-02
   1 F= -.71160271E+03 E0= -.71160271E+03  d E =-.539272E-40  mag=     4.0000
  in kB     -23.31520   -14.72152   -13.60052     0.45217     0.18315    -0.77948
  largest force 4.1 meV/Å
point 10
DAV:  14    -0.711602628241E+03   -0.84892E-06   -0.37281E-06  7570   0.154E-02
   1 F= -.71160263E+03 E0= -.71160263E+03  d E =-.682576E-40  mag=     4.0000
  in kB     -23.36880   -14.63120   -13.61852     0.43412     0.19619    -0.75255
  largest force 14.0 meV/Å
point 11
DAV:  14    -0.711602719820E+03   -0.60713E-06   -0.33948E-06  6960   0.153E-02
   1 F= -.71160272E+03 E0= -.71160272E+03  d E =-.137635E-39  mag=     4.0000
  in kB     -23.30733   -14.68726   -13.61926     0.44390     0.19395    -0.77783
  largest force 11.1 meV/Å
point 12
DAV:  14    -0.711602685769E+03   -0.31095E-06   -0.16305E-06  6980   0.148E-02
   1 F= -.71160269E+03 E0= -.71160269E+03  d E =-.163672E-39  mag=     4.0000
  in kB     -23.35591   -14.75225   -13.61145     0.44916     0.18226    -0.77289
  largest force 14.4 meV/Å
point 13
DAV:  14    -0.711602673123E+03   -0.34711E-06   -0.18160E-06  7480   0.138E-02
   1 F= -.71160267E+03 E0= -.71160267E+03  d E =-.286148E-39  mag=     4.0000
  in kB     -23.31782   -14.68237   -13.59719     0.42600     0.19753    -0.74953
  largest force 8.0 meV/Å
point 14
DAV:  14    -0.711602643264E+03   -0.10249E-05   -0.46358E-06  7940   0.161E-02
   1 F= -.71160264E+03 E0= -.71160264E+03  d E =-.475256E-39  mag=     4.0000
  in kB     -23.30901   -14.66584   -13.61263     0.45797     0.16006    -0.77865
  largest force 8.5 meV/Å
point 15
DAV:  14    -0.711602677255E+03   -0.35072E-06   -0.21188E-06  7590   0.141E-02
   1 F= -.71160268E+03 E0= -.71160268E+03  d E =-.393642E-39  mag=     4.0000
  in kB     -23.35960   -14.74527   -13.61563     0.45420     0.18559    -0.78416
  largest force 7.1 meV/Å
point 16
DAV:  14    -0.711602678980E+03   -0.29304E-06   -0.15994E-06  7240   0.143E-02
   1 F= -.71160268E+03 E0= -.71160268E+03  d E =-.947562E-39  mag=     4.0000
  in kB     -23.33117   -14.74819   -13.57179     0.44776     0.17439    -0.76814
  largest force 11.6 meV/Å
point 17
DAV:  14    -0.711602727067E+03   -0.57076E-06   -0.31713E-06  7410   0.137E-02
   1 F= -.71160273E+03 E0= -.71160273E+03  d E =-.847937E-39  mag=     4.0000
  in kB     -23.33481   -14.68641   -13.60464     0.45419     0.17416    -0.77462
  largest force 11.7 meV/Å
point 18
DAV:  14    -0.711602717749E+03   -0.40452E-06   -0.17642E-06  6780   0.142E-02
   1 F= -.71160272E+03 E0= -.71160272E+03  d E =-.118906E-38  mag=     4.0000
  in kB     -23.34877   -14.73890   -13.59456     0.47407     0.17415    -0.80734
  largest force 10.8 meV/Å
point 19
DAV:  14    -0.711602681595E+03   -0.25791E-06   -0.13552E-06  7050   0.138E-02
   1 F= -.71160268E+03 E0= -.71160268E+03  d E =-.134279E-38  mag=     4.0000
  in kB     -23.36391   -14.75807   -13.59344     0.42583     0.16553    -0.74634
  largest force 11.7 meV/Å
point 20
DAV:  14    -0.711602726534E+03   -0.44115E-06   -0.18553E-06  7210   0.154E-02
   1 F= -.71160273E+03 E0= -.71160273E+03  d E =-.231857E-38  mag=     4.0000
  in kB     -23.35364   -14.70859   -13.58829     0.45489     0.17957    -0.77968
  largest force 9.9 meV/Å
point 21
DAV:  14    -0.711602730915E+03   -0.16138E-06   -0.12485E-06  6240   0.139E-02
   1 F= -.71160273E+03 E0= -.71160273E+03  d E =-.265086E-38  mag=     4.0000
  in kB     -23.33861   -14.74805   -13.58841     0.44168     0.19907    -0.80637
  largest force 12.9 meV/Å
point 22
DAV:  14    -0.711602732035E+03   -0.45598E-07   -0.45348E-07  5290   0.775E-03
   1 F= -.71160273E+03 E0= -.71160273E+03  d E =-.341493E-38  mag=     4.0000
  in kB     -23.34149   -14.74749   -13.59016     0.44162     0.19774    -0.80563
  largest force 11.6 meV/Å
```

The last point's cell, positions and forces are:

```
  volume of cell :      828.45
      direct lattice vectors                 reciprocal lattice vectors
     9.489546700 -0.009562300 -0.001906400     0.105326863 -0.042174828 -0.048534215
     3.610022500  9.007353900  0.007185600     0.000114091  0.110965639  0.011320788
     4.066193800 -0.992420500  9.686663300     0.000020644 -0.000090615  0.103216773

 POSITION                                       TOTAL-FORCE (eV/Angst)
 -----------------------------------------------------------------------------------
      8.45060      7.72573      1.38571         0.000312      0.000320     -0.001385
      4.29428      8.42061      1.95824         0.002585      0.000606     -0.001363
      7.22776      3.96424      1.84753         0.000325      0.001028     -0.000624
      1.90960      3.26088      1.26365         0.000439     -0.000811     -0.001111
      3.21929      0.83566      2.12349         0.000259      0.000396     -0.000349
     12.77042      4.39560      9.62939         0.000954      0.000090      0.001160
      8.83988      1.84017      1.05448         0.000434      0.000440      0.000637
      7.00906      6.33532      3.32921         0.002510      0.000510     -0.003049
      6.15660      6.28574      0.62852        -0.001252      0.000785     -0.003316
     11.58183      8.07868      0.36486        -0.000434     -0.001573      0.010633
      9.49732      5.38982      2.62859         0.000157      0.000181      0.000222
      4.15692      3.57584      2.86854        -0.000266     -0.001003      0.001265
     11.12503      6.66988      8.05166        -0.000844     -0.000245      0.001099
      5.66432      8.41351      4.83106        -0.002655      0.003441      0.000885
      7.48186      1.37919      4.57077        -0.000279     -0.000857      0.000330
      3.33222      2.12885      5.29331        -0.000223     -0.000362      0.000643
      9.81921      6.63832      5.06639         0.000477     -0.000957      0.000583
      4.46251      5.91694      4.44909        -0.002093     -0.001738      0.000314
      5.83810      3.51426      5.21721         0.000153     -0.000886      0.001129
     11.30287      7.95852      3.12296        -0.000605      0.000054      0.003653
     11.39986      4.46447      4.43604        -0.001033     -0.001805      0.001263
      5.94759      0.02565      6.41852        -0.001457     -0.000245     -0.000940
      5.18236     -0.06182      3.81568         0.000533     -0.000313     -0.000842
     10.38922      1.79560      3.52660        -0.000112      0.000158     -0.000912
     12.11295      8.09063      5.84621         0.001113     -0.000834      0.004147
      6.64320      6.21276      6.10978         0.000453      0.002471     -0.010928
      6.02961      1.33255      1.58402        -0.000544      0.001357     -0.001552
     14.06226      2.31449      8.10728         0.000119      0.000964      0.000696
      9.89396      4.12167      7.83670         0.000323      0.001327      0.000871
     15.26040      4.82684      8.45780         0.000870      0.003138     -0.002847
      8.66866      0.23832      8.35763         0.000744     -0.001135     -0.000469
     12.79391     -0.44594      7.65552        -0.000753     -0.003215      0.001715
      8.28448      6.24313      8.43476        -0.011320      0.002050     -0.001333
     10.11452      1.64116      6.44103        -0.000470     -0.000645     -0.001097
     13.97110      7.18154      7.75718         0.009131     -0.002526      0.001471
      4.37864      3.73952      0.12325         0.001239      0.000349      0.000047
      7.60272      2.57584      7.07703         0.000496     -0.000489      0.000506
     13.07753      4.52936      6.80936        -0.001470      0.000445      0.002156
     10.96388      1.78295      9.07288         0.000700      0.000569     -0.001113
      5.70152     -0.11318      9.36416         0.000561     -0.000272     -0.003030
      8.62474      4.02761      4.90571        -0.000321     -0.000666      0.000850
      3.10443      5.83911      1.60477         0.000010     -0.003659     -0.000427
      4.79397      0.22488      2.19588         0.000871      0.000660     -0.002712
     13.80277      4.04372      8.26294         0.001133     -0.000672     -0.000496
      7.26352      2.45512      0.97514         0.000551      0.000336     -0.002218
      5.95934      6.69758      4.68742         0.001538     -0.001012      0.005058
      7.38338      2.88698      5.45105        -0.000625     -0.000079      0.001948
     12.32438      7.56149      1.74400        -0.002060      0.000483     -0.004057
      9.85168      5.12546      4.26472        -0.000642     -0.000721      0.002394
      9.26596      2.18631      8.11218         0.002357      0.000758     -0.000090
     15.86970      6.69176      8.06941         0.001940      0.000334      0.003349
      9.82998      5.58474      8.60745         0.004604     -0.002144      0.002025
     12.41639      7.79509      7.57113        -0.002790      0.001314      0.000254
      3.38822      4.08947      1.43610         0.001744     -0.001938      0.001171
      7.75489      5.84112      1.59380         0.001875      0.001069      0.004850
      6.93883     -0.49578      4.81004        -0.000134     -0.000677     -0.004311
      4.85316      0.46474      7.85707        -0.004743      0.003185     -0.003078
     11.21378      1.24455      5.06767        -0.002341      0.003819     -0.003293
      1.28084      1.34547      1.60513        -0.001651     -0.000376      0.001167
      3.87957      4.01787      4.84717        -0.000390     -0.000784     -0.001549
 -----------------------------------------------------------------------------------
    total drift:                               -0.001776     -0.002583     -0.003052
```

Strain 1 reversed is ε₁ = −1%.

```
point 1
DAV:  64    -0.711553371378E+03   -0.17448E-06   -0.22101E-05  8968   0.338E-02
   1 F= -.71155337E+03 E0= -.71155337E+03  d E =-.289689E-16  mag=     4.0000
  in kB      27.62530     3.76411     3.88112    -0.28851    -1.66516     1.65014
  largest force 512.0 meV/Å
point 2
DAV:  37    -0.711595199357E+03   -0.28454E-05   -0.17015E-05  9080   0.168E-02
   1 F= -.71159520E+03 E0= -.71159520E+03  d E =-.227467E-24  mag=     4.0000
  in kB       6.13601    -1.76134    -3.16077     0.26263     0.33564     0.65609
  largest force 100.8 meV/Å
point 3
DAV:  54    -0.711593544669E+03   -0.21394E-05   -0.28312E-05  8640   0.236E-02
   1 F= -.71159354E+03 E0= -.71159354E+03  d E =-.599945E-39  mag=     4.0000
  in kB       6.13306    -1.79087    -3.26434     0.26059     0.29356     0.72354
  largest force 100.5 meV/Å
point 4
DAV:  41    -0.711583607610E+03   -0.10995E-05   -0.19439E-06  6830   0.115E-02
   1 F= -.71158361E+03 E0= -.71158361E+03  d E =-.581321E-23  mag=     4.0000
  in kB       9.12036    -1.24327    -3.57087    -0.18188    -0.43526     1.40192
  largest force 178.3 meV/Å
point 5
DAV:  39    -0.711601574706E+03   -0.19427E-07   -0.66347E-06  7650   0.124E-02
   1 F= -.71160157E+03 E0= -.71160157E+03  d E =-.336908E-26  mag=     4.0000
  in kB       8.60768    -0.39537    -1.72055    -0.27784    -0.11156     0.88866
  largest force 64.9 meV/Å
point 6
DAV:  26    -0.711601341367E+03    0.24346E-05   -0.19700E-05  8750   0.237E-02
   1 F= -.71160134E+03 E0= -.71160134E+03  d E =-.150194E-19  mag=     4.0000
  in kB       8.63821    -0.01676    -1.95096    -0.43828    -0.12244     0.90557
  largest force 58.0 meV/Å
point 7
DAV:  15    -0.711603040682E+03   -0.24770E-05   -0.10464E-05  8560   0.219E-02
   1 F= -.71160304E+03 E0= -.71160304E+03  d E =-.154884E-21  mag=     4.0000
  in kB       8.22099    -0.49693    -1.94377    -0.25419    -0.11363     0.91678
  largest force 11.5 meV/Å
point 8
DAV:  16    -0.711603099171E+03   -0.13762E-05   -0.90218E-06  8410   0.181E-02
   1 F= -.71160310E+03 E0= -.71160310E+03  d E =-.395044E-21  mag=     4.0000
  in kB       8.24606    -0.37861    -2.03203    -0.26756    -0.17461     0.97036
  largest force 15.8 meV/Å
point 9
DAV:  14    -0.711603215544E+03   -0.68064E-06   -0.32060E-06  7510   0.151E-02
   1 F= -.71160322E+03 E0= -.71160322E+03  d E =-.436599E-21  mag=     4.0000
  in kB       8.31353    -0.43638    -2.01828    -0.29639    -0.12526     0.93805
  largest force 10.5 meV/Å
point 10
DAV:  14    -0.711603171274E+03   -0.18039E-05   -0.74125E-06  8390   0.177E-02
   1 F= -.71160317E+03 E0= -.71160317E+03  d E =-.153141E-20  mag=     4.0000
  in kB       8.29516    -0.46711    -2.00499    -0.33913    -0.07780     0.95142
  largest force 9.8 meV/Å
point 11
DAV:  14    -0.711603219074E+03   -0.74657E-06   -0.31371E-06  7640   0.156E-02
   1 F= -.71160322E+03 E0= -.71160322E+03  d E =-.311274E-20  mag=     4.0000
  in kB       8.27654    -0.37986    -1.99587    -0.29059    -0.15976     0.98276
  largest force 10.7 meV/Å
point 12
DAV:  14    -0.711603177944E+03   -0.12155E-05   -0.59832E-06  8330   0.165E-02
   1 F= -.71160318E+03 E0= -.71160318E+03  d E =-.324952E-20  mag=     4.0000
  in kB       8.27530    -0.38777    -2.08392    -0.28379    -0.15547     0.95084
  largest force 12.9 meV/Å
point 13
DAV:  14    -0.711603213359E+03   -0.13867E-05   -0.87829E-06  8550   0.170E-02
   1 F= -.71160321E+03 E0= -.71160321E+03  d E =-.691055E-20  mag=     4.0000
  in kB       8.27864    -0.47178    -2.01985    -0.31490    -0.10460     0.95167
  largest force 11.4 meV/Å
point 14
DAV:  14    -0.711603224264E+03   -0.73565E-06   -0.39548E-06  7650   0.156E-02
   1 F= -.71160322E+03 E0= -.71160322E+03  d E =-.115837E-19  mag=     4.0000
  in kB       8.27765    -0.42370    -2.03810    -0.29997    -0.10430     0.94033
  largest force 7.4 meV/Å
point 15
DAV:  14    -0.711603232020E+03   -0.81441E-06   -0.41656E-06  7860   0.166E-02
   1 F= -.71160323E+03 E0= -.71160323E+03  d E =-.106241E-19  mag=     4.0000
  in kB       8.29050    -0.35295    -2.02022    -0.30142    -0.15497     0.95597
  largest force 10.0 meV/Å
point 16
DAV:  14    -0.711603247904E+03   -0.45205E-06   -0.22871E-06  7050   0.147E-02
   1 F= -.71160325E+03 E0= -.71160325E+03  d E =-.247994E-19  mag=     4.0000
  in kB       8.27738    -0.45629    -2.04368    -0.29188    -0.15012     0.96988
  largest force 9.4 meV/Å
point 17
DAV:  14    -0.711603155095E+03   -0.33656E-06   -0.17256E-06  7610   0.139E-02
   1 F= -.71160316E+03 E0= -.71160316E+03  d E =-.262296E-19  mag=     4.0000
  in kB       8.26439    -0.47146    -2.10953    -0.31794    -0.03795     0.89588
  largest force 13.8 meV/Å
point 18
DAV:  14    -0.711603240792E+03   -0.51347E-06   -0.27592E-06  7650   0.150E-02
   1 F= -.71160324E+03 E0= -.71160324E+03  d E =-.299300E-19  mag=     4.0000
  in kB       8.28334    -0.32609    -1.95158    -0.33021    -0.16429     0.98440
  largest force 7.5 meV/Å
point 19
DAV:  14    -0.711603238791E+03   -0.37209E-06   -0.25191E-06  7330   0.145E-02
   1 F= -.71160324E+03 E0= -.71160324E+03  d E =-.479908E-19  mag=     4.0000
  in kB       8.29384    -0.47716    -2.09954    -0.27496    -0.12377     0.91598
  largest force 7.2 meV/Å
point 20
DAV:  14    -0.711603240650E+03   -0.76521E-07   -0.63624E-07  5430   0.860E-03
   1 F= -.71160324E+03 E0= -.71160324E+03  d E =-.587621E-19  mag=     4.0000
  in kB       8.28173    -0.48665    -2.10914    -0.27743    -0.12590     0.91719
  largest force 5.6 meV/Å
```

The last point's cell, positions and forces are:

```
  volume of cell :      812.05
      direct lattice vectors                 reciprocal lattice vectors
     9.301634900 -0.009562300 -0.001906400     0.107454678 -0.042174827 -0.048534216
     3.538536900  9.007353900  0.007185600     0.000116396  0.110965639  0.011320788
     3.985675200 -0.992420500  9.686663300     0.000021061 -0.000090615  0.103216773

 POSITION                                       TOTAL-FORCE (eV/Angst)
 -----------------------------------------------------------------------------------
      8.28133      7.72320      1.37171        -0.001669      0.000650     -0.000073
      4.23940      8.40974      1.95492        -0.000394      0.000247     -0.001436
      7.08486      3.95993      1.85598         0.000340      0.001981     -0.001758
     11.14816      3.25820      1.25829        -0.001265      0.001491      0.003798
      3.15943      0.85283      2.14662         0.000289      0.002151     -0.000273
     12.50860      4.39950      9.62318        -0.000462      0.001605     -0.000153
      8.66636      1.82567      1.01437         0.000984      0.000085      0.001634
      6.88404      6.33384      3.33858         0.000072     -0.000589      0.000180
      5.99573      6.26716      0.64027        -0.000378     -0.000266      0.002575
     11.33343      8.08081      0.36825        -0.003174     -0.000300     -0.002579
      9.33799      5.40603      2.61477         0.000612      0.000593     -0.000172
      4.09252      3.57114      2.87213         0.001353      0.002374     -0.000412
     10.90388      6.66680      8.04979        -0.002215      0.000654      0.000561
      5.55258      8.41942      4.83221         0.000584     -0.001569     -0.000818
      7.34680      1.37414      4.56367         0.000430      0.001346     -0.000214
      3.28313      2.12388      5.29582        -0.000553      0.000345     -0.001345
      9.62459      6.64105      5.08741         0.000176      0.001644     -0.000392
      4.34449      5.92942      4.44950         0.000709      0.001725     -0.000258
      5.73569      3.52830      5.20721        -0.001879      0.000394      0.001753
     11.07284      7.95284      3.12033         0.000607     -0.000650      0.000111
     11.16671      4.44769      4.42870        -0.000254      0.001169     -0.000296
      5.84168      0.02276      6.42725         0.000740      0.000573     -0.000729
      5.06004     -0.07801      3.83109        -0.000942     -0.001010      0.001455
     10.15193      1.80047      3.51572         0.000268     -0.000624      0.000549
     11.91975      8.10075      5.83846        -0.000943      0.000575     -0.001055
      6.52379      6.21491      6.11400         0.002748     -0.000938      0.004244
      5.91444      1.32727      1.57538         0.001792      0.001247      0.002159
     13.78161      2.31812      8.10933        -0.002777     -0.001138      0.001658
      9.69661      4.11282      7.81769        -0.001127      0.002319      0.000863
     14.99126      4.81859      8.45307        -0.000803     -0.003369      0.000308
      8.48637      0.24986      8.37074         0.002575     -0.003098      0.000205
     12.51847     -0.43854      7.66310         0.001374     -0.001289      0.001991
      8.11954      6.25327      8.43711        -0.001444      0.000815      0.001738
      9.87951      1.65152      6.42310         0.000865      0.001930      0.001295
     13.69251      7.17041      7.77436         0.001138     -0.000235     -0.002462
      4.31199      3.73834      0.13185        -0.000372     -0.003955     -0.001754
      7.40309      2.56011      7.09983        -0.000883     -0.003276      0.000112
     12.80548      4.53682      6.80552        -0.000941     -0.000771     -0.000558
     10.76897      1.80289      9.04594         0.000606     -0.003704      0.000229
      5.62115     -0.12191      9.36584         0.001829      0.004833     -0.001316
      8.45677      4.03206      4.91980         0.000375      0.000308     -0.001069
      3.04209      5.83465      1.60303         0.001800      0.001778     -0.001797
      4.71108      0.20695      2.20276        -0.001171      0.000458      0.000083
     13.53176      4.04425      8.25426         0.000002      0.000611      0.000967
      7.11044      2.47117      0.95443        -0.000820     -0.000062     -0.000217
      5.84024      6.70502      4.69619        -0.000222     -0.000596     -0.000752
      7.25164      2.86639      5.46486         0.002094      0.001307      0.001201
     12.08225      7.55454      1.73780         0.001540      0.002416      0.000295
      9.64524      5.14506      4.26160        -0.001649     -0.000358      0.000038
      9.07101      2.18947      8.10963         0.000713      0.000017      0.000181
     15.55699      6.69299      8.07465        -0.000526     -0.001948     -0.000763
      9.64226      5.56282      8.61183         0.002194     -0.000842     -0.000236
     12.16133      7.81448      7.57107        -0.002416     -0.000554     -0.000113
      3.32414      4.08952      1.44399         0.001445      0.000190     -0.000819
      7.60015      5.83690      1.59725         0.001130      0.002076     -0.002145
      6.81005     -0.49698      4.81271        -0.000407      0.000466     -0.000499
      4.76247      0.47018      7.87178        -0.002735     -0.004864     -0.000675
     10.97859      1.24709      5.05329         0.001349     -0.003937     -0.001941
      1.25596      1.34309      1.60122         0.000906     -0.000200     -0.000800
      3.80396      4.01934      4.84775        -0.001221     -0.000235     -0.000306
 -----------------------------------------------------------------------------------
    total drift:                               -0.004485     -0.007547     -0.007303
```

Strain 2 is ε₂ = 1%.

```
point 1
DAV:  44    -0.711551581415E+03    0.12066E-05   -0.24990E-05  8572   0.236E-02
   1 F= -.71155158E+03 E0= -.71155158E+03  d E =-.249227E-12  mag=     4.0000
  in kB     -18.48455   -42.67886   -15.46484    -2.83193    -2.71158     0.90806
  largest force 434.2 meV/Å
point 2
DAV:  25    -0.711592391431E+03   -0.21831E-05   -0.11839E-05  8072   0.195E-02
   1 F= -.71159239E+03 E0= -.71159239E+03  d E =-.104699E-10  mag=     4.0000
  in kB     -14.68731   -23.24628   -11.28088    -2.40966    -1.33723     1.39891
  largest force 125.8 meV/Å
point 3
DAV:  32    -0.711589923779E+03   -0.10327E-05   -0.11735E-05  8224   0.194E-02
   1 F= -.71158992E+03 E0= -.71158992E+03  d E =-.492781E-52  mag=     4.0000
  in kB     -13.66391   -23.10001   -11.71671    -1.76275    -0.95388     1.02207
  largest force 140.6 meV/Å
point 4
DAV:  84    -0.711591505137E+03   -0.27261E-05   -0.34820E-06  7536   0.130E-02
   1 F= -.71159151E+03 E0= -.71159151E+03  d E =-.612688E-11  mag=     4.0000
  in kB     -14.57892   -23.14582   -11.18261    -2.38602    -1.31599     1.53682
  largest force 124.5 meV/Å
point 5
DAV:  35    -0.711579507712E+03   -0.23983E-05   -0.19283E-05  9688   0.201E-02
   1 F= -.71157951E+03 E0= -.71157951E+03  d E =-.124605E-10  mag=     4.0000
  in kB     -15.47454   -27.55745   -14.53386    -1.75820    -0.75712     0.44093
  largest force 154.3 meV/Å
point 6
DAV:  73    -0.711595585086E+03    0.21490E-05   -0.17018E-05  9230   0.173E-02
   1 F= -.71159559E+03 E0= -.71159559E+03  d E =-.981460E-16  mag=     4.0000
  in kB     -14.38845   -24.86630   -11.71351    -2.37107    -1.09526     1.63905
  largest force 56.5 meV/Å
point 7
DAV:  34    -0.711594301819E+03   -0.17834E-05   -0.27246E-06  7540   0.138E-02
   1 F= -.71159430E+03 E0= -.71159430E+03  d E =-.333381E-12  mag=     4.0000
  in kB     -14.52474   -25.27885   -12.43432    -2.10753    -1.21160     1.20389
  largest force 36.2 meV/Å
point 8
DAV:  17    -0.711596780201E+03   -0.24056E-05   -0.13880E-05  8280   0.212E-02
   1 F= -.71159678E+03 E0= -.71159678E+03  d E =-.467216E-54  mag=     4.0000
  in kB     -14.54200   -24.89083   -11.99030    -2.29460    -1.07361     1.37622
  largest force 39.2 meV/Å
point 9
DAV:  24    -0.711596833416E+03   -0.14377E-05   -0.17180E-05  8560   0.171E-02
   1 F= -.71159683E+03 E0= -.71159683E+03  d E =-.973646E-50  mag=     4.0000
  in kB     -14.48049   -25.16758   -12.28834    -2.11590    -1.07545     1.19158
  largest force 29.1 meV/Å
point 10
DAV:  16    -0.711597160704E+03   -0.27033E-05   -0.17618E-05  9900   0.177E-02
   1 F= -.71159716E+03 E0= -.71159716E+03  d E =-.252925E-44  mag=     4.0000
  in kB     -14.58797   -25.06792   -12.04003    -2.17138    -1.13200     1.29610
  largest force 8.0 meV/Å
point 11
DAV:  18    -0.711597098294E+03   -0.19807E-05   -0.12084E-05  9070   0.185E-02
   1 F= -.71159710E+03 E0= -.71159710E+03  d E =-.319092E-40  mag=     4.0000
  in kB     -14.62511   -24.91958   -11.88090    -2.25219    -1.07892     1.31908
  largest force 17.7 meV/Å
point 12
DAV:  27    -0.711597429743E+03   -0.22147E-05   -0.22399E-05  9110   0.198E-02
   1 F= -.71159743E+03 E0= -.71159743E+03  d E =-.609567E-41  mag=     4.0000
  in kB     -14.58180   -25.03922   -12.02379    -2.20801    -1.06559     1.24062
  largest force 17.1 meV/Å
point 13
DAV:  22    -0.711597505156E+03   -0.28092E-05   -0.22283E-05  9070   0.172E-02
   1 F= -.71159751E+03 E0= -.71159751E+03  d E =-.944608E-40  mag=     4.0000
  in kB     -14.65386   -25.08820   -11.98195    -2.16800    -1.12796     1.24357
  largest force 6.9 meV/Å
point 14
DAV:  15    -0.711597602142E+03   -0.28173E-05   -0.17624E-05  9990   0.152E-02
   1 F= -.71159760E+03 E0= -.71159760E+03  d E =-.509108E-39  mag=     4.0000
  in kB     -14.69270   -25.03857   -11.90096    -2.22067    -1.13930     1.29501
  largest force 5.6 meV/Å
point 15
DAV:  14    -0.711597621230E+03    0.11047E-05   -0.15391E-06  6320   0.106E-02
   1 F= -.71159762E+03 E0= -.71159762E+03  d E =-.807518E-39  mag=     4.0000
  in kB     -14.70183   -25.05102   -11.90726    -2.22234    -1.13389     1.28539
  largest force 4.6 meV/Å
```

The last point's cell, positions and forces are:

```
  volume of cell :      828.45
      direct lattice vectors                 reciprocal lattice vectors
     9.395590800 -0.009657900 -0.001906400     0.106380132 -0.041757255 -0.048534216
     3.574279700  9.097427400  0.007185600     0.000115231  0.109866970  0.011320788
     4.025934500 -1.002344700  9.686663300     0.000020851 -0.000089718  0.103216773

 POSITION                                       TOTAL-FORCE (eV/Angst)
 -----------------------------------------------------------------------------------
      8.35794      7.79749      1.38348        -0.000504      0.000757     -0.000163
      4.26362      8.50837      1.93225         0.000316     -0.000118      0.000689
      7.15930      4.01140      1.84361         0.000857     -0.000437      0.000284
      1.87965      3.29223      1.28734        -0.000082      0.000067     -0.000587
      3.19254      0.84758      2.12769        -0.000384      0.000345      0.000560
     12.64978      4.44182      9.62965        -0.000020      0.000099      0.000357
      8.74805      1.85989      1.04870        -0.000909     -0.001110      0.000172
      6.93323      6.39510      3.32879         0.000417     -0.000402     -0.000452
      6.08353      6.33613      0.62767        -0.000806     -0.001658     -0.000762
     11.44806      8.13970      0.36981         0.001069     -0.000439      0.000802
      9.41211      5.45913      2.63040        -0.000348     -0.000029     -0.000220
      4.13107      3.63588      2.86655        -0.000977     -0.000412     -0.000150
     11.01312      6.73666      8.05358        -0.000762      0.000113      0.000407
      5.60737      8.49475      4.83287        -0.000978      0.000290     -0.000852
      7.40641      1.38327      4.57417         0.000928      0.000037     -0.000412
      3.30247      2.15563      5.27139        -0.000020     -0.000048      0.000248
      9.72740      6.71146      5.06874        -0.000370     -0.000423     -0.000366
      4.40900      5.97263      4.47251        -0.000471     -0.000348      0.000351
      5.78785      3.54771      5.21294        -0.000010     -0.000411     -0.000321
     11.20435      8.03938      3.12707        -0.000344      0.000158     -0.000433
     11.28303      4.51546      4.43034        -0.000361     -0.000107      0.000827
      5.88284      0.02326      6.41854         0.001212      0.001024     -0.000388
      5.12475     -0.07767      3.81216         0.000254      0.000436     -0.000541
     10.27069      1.79068      3.52688         0.000624      0.000570      0.000543
     12.00567      8.18104      5.85069         0.000509     -0.000591     -0.000217
      6.59526      6.29409      6.10937        -0.000198      0.000730     -0.001843
      5.97135      1.34397      1.58468        -0.000647     -0.000126     -0.001598
     13.92413      2.34099      8.10660         0.000102      0.000459      0.001148
      9.79099      4.15833      7.83601         0.000194      0.000079     -0.000344
     15.11846      4.87760      8.43616        -0.001613     -0.002949     -0.000630
      8.58654      0.24371      8.35754         0.000680      0.000537     -0.000185
     12.66502     -0.45464      7.67780         0.001524      0.003861     -0.001954
      8.20129      6.29967      8.44147         0.001538     -0.001422      0.000121
     10.01551      1.65902      6.43779        -0.000218      0.000194      0.000688
     13.83165      7.25193      7.75881        -0.003756      0.000438      0.000724
      4.32773      3.77802      0.12277        -0.000045      0.000944     -0.000202
      7.51528      2.59100      7.07458         0.000936      0.001299     -0.001246
     12.93258      4.55506      6.80963        -0.000097     -0.000280      0.000053
     10.85931      1.80892      9.07377         0.000267      0.001365      0.000397
      5.66314     -0.08976      9.36128        -0.000860     -0.001551      0.001746
      8.54169      4.06724      4.90582        -0.000739      0.000536      0.000070
      3.07296      5.89864      1.60307         0.000092     -0.000591      0.000719
      4.75402      0.21025      2.18736         0.000830      0.000205      0.000796
     13.67024      4.07427      8.25781         0.003083      0.001266      0.000593
      7.18225      2.49466      0.98017         0.001337     -0.001303     -0.000791
      5.89661      6.77392      4.69393        -0.001399     -0.001974      0.001088
      7.32132      2.90003      5.44475        -0.000044      0.000022     -0.000727
     12.20961      7.62727      1.73903        -0.000167      0.002010     -0.001396
      9.74646      5.19516      4.27246         0.001384      0.001214      0.000285
      9.17058      2.20847      8.11117         0.000468     -0.000235      0.000364
     15.71350      6.75903      8.07225         0.001070     -0.000036     -0.000437
      9.73802      5.62493      8.60421         0.000022     -0.001465     -0.000327
     12.28616      7.88440      7.57774         0.001159      0.000762      0.000067
      3.34809      4.14262      1.44016        -0.001525      0.000422     -0.000977
      7.67965      5.89578      1.59648         0.000104      0.000021     -0.000973
      6.87194     -0.49905      4.80862        -0.000447     -0.000055      0.000779
      4.80292      0.48456      7.86095        -0.001626     -0.001435      0.001995
     11.10498      1.24195      5.06231         0.001522     -0.000520      0.003082
      1.26856      1.35980      1.60388        -0.000082      0.001256     -0.001524
      3.84095      4.05827      4.84661        -0.001683     -0.001040      0.001064
 -----------------------------------------------------------------------------------
    total drift:                               -0.001349     -0.006523      0.002333
```

Strain 2 reversed is ε₂ = −1%.

```
point 1
DAV:  42    -0.711445131486E+03   -0.14822E-04   -0.15473E-04 11560   0.115E-01
   1 F= -.71144513E+03 E0= -.71144513E+03  d E =-.148894E-30  mag=     4.0022
  in kB       7.14165    30.89009     0.35173     3.07737     2.64522     1.01328
  largest force 793.8 meV/Å
point 2
DAV:  98    -0.711464531641E+03   -0.13674E-05   -0.32707E-06  7140   0.111E-02
   1 F= -.71146453E+03 E0= -.71146453E+03  d E =-.203238E-55  mag=     4.0000
  in kB      -1.00728     6.03836    -7.03702     1.35087     1.23797     1.72952
  largest force 703.1 meV/Å
point 3
DAV:  43    -0.711542157687E+03    0.20620E-05   -0.20808E-05  9010   0.189E-02
   1 F= -.71154216E+03 E0= -.71154216E+03  d E =-.104439E-12  mag=     4.0000
  in kB       2.59860     6.60918    -7.25494     2.05396     0.60109     1.31858
  largest force 444.7 meV/Å
point 4
DAV:  42    -0.711534232820E+03    0.95666E-06   -0.69068E-06  8160   0.145E-02
   1 F= -.71153423E+03 E0= -.71153423E+03  d E =-.903928E-28  mag=     4.0000
  in kB       1.42870    10.18279    -3.56010     2.15844    -0.04439     1.23967
  largest force 568.0 meV/Å
point 5
DAV:  23    -0.711567939816E+03    0.14226E-05   -0.77642E-06  8500   0.168E-02
   1 F= -.71156794E+03 E0= -.71156794E+03  d E =-.683648E-17  mag=     4.0000
  in kB       1.88407     9.14319    -5.00892     1.50848     1.14384     0.64756
  largest force 65.3 meV/Å
point 6
DAV:  49    -0.711571665261E+03   -0.25573E-05   -0.14786E-05  8830   0.171E-02
   1 F= -.71157167E+03 E0= -.71157167E+03  d E =-.219773E-16  mag=     4.0000
  in kB       2.86214    10.45272    -3.82288     1.56490     0.74484     0.94197
  largest force 55.4 meV/Å
point 7
DAV:  41    -0.711572785279E+03   -0.25947E-06   -0.98634E-06  8140   0.161E-02
   1 F= -.71157279E+03 E0= -.71157279E+03  d E =-.264716E-13  mag=     4.0000
  in kB       2.08229     9.44269    -5.02285     1.74211     0.95238     0.76638
  largest force 28.5 meV/Å
point 8
DAV:  34    -0.711574022049E+03   -0.93787E-06   -0.11226E-05  8000   0.147E-02
   1 F= -.71157402E+03 E0= -.71157402E+03  d E =-.150111E-13  mag=     4.0000
  in kB       1.67506     9.46267    -4.67795     1.81757     0.94532     0.59411
  largest force 67.0 meV/Å
point 9
DAV:  68    -0.711574699825E+03    0.35886E-06   -0.18708E-05  7730   0.196E-02
   1 F= -.71157470E+03 E0= -.71157470E+03  d E =-.649555E-21  mag=     4.0000
  in kB       1.11902    10.05131    -4.36899     2.14892     0.82895     0.07432
  largest force 257.1 meV/Å
point 10
DAV:  53    -0.711585892352E+03   -0.97166E-06   -0.14838E-05  8090   0.170E-02
   1 F= -.71158589E+03 E0= -.71158589E+03  d E =-.186873E-18  mag=     4.0000
  in kB       1.11208     9.54213    -5.29146     1.99573     1.22852    -0.44282
  largest force 222.6 meV/Å
point 11
DAV:  40    -0.711589324717E+03    0.11722E-05   -0.23349E-05  8110   0.149E-02
   1 F= -.71158932E+03 E0= -.71158932E+03  d E =-.463106E-29  mag=     4.0000
  in kB       0.53550     9.98119    -2.98852     2.15350     1.56018    -1.19345
  largest force 175.8 meV/Å
point 12
DAV:  31    -0.711597710608E+03   -0.14008E-05   -0.12152E-05  8040   0.165E-02
   1 F= -.71159771E+03 E0= -.71159771E+03  d E =-.338804E-27  mag=     4.0000
  in kB      -0.21951     9.83424    -3.71474     2.58646     1.16225    -1.26004
  largest force 108.0 meV/Å
point 13
DAV:  30    -0.711599219463E+03   -0.14390E-05   -0.11492E-05  8450   0.167E-02
   1 F= -.71159922E+03 E0= -.71159922E+03  d E =-.104394E-21  mag=     4.0000
  in kB      -0.49917     9.74717    -3.80797     2.53049     1.00787    -1.13695
  largest force 22.6 meV/Å
point 14
DAV:  32    -0.711599277636E+03   -0.16593E-05   -0.12316E-05  8040   0.140E-02
   1 F= -.71159928E+03 E0= -.71159928E+03  d E =-.683691E-21  mag=     4.0000
  in kB      -0.33363     9.74063    -3.74555     2.50977     1.15903    -1.09606
  largest force 63.4 meV/Å
point 15
DAV:  14    -0.711600032983E+03   -0.17660E-05   -0.65478E-06  7950   0.184E-02
   1 F= -.71160003E+03 E0= -.71160003E+03  d E =-.102882E-21  mag=     4.0000
  in kB      -0.28101     9.76447    -3.54746     2.50559     1.17094    -1.12977
  largest force 34.2 meV/Å
point 16
DAV:  14    -0.711600070362E+03   -0.66492E-06   -0.29098E-06  7680   0.169E-02
   1 F= -.71160007E+03 E0= -.71160007E+03  d E =-.164335E-20  mag=     4.0000
  in kB      -0.39660     9.76139    -3.81729     2.51499     1.10586    -1.13071
  largest force 20.0 meV/Å
point 17
DAV:  14    -0.711600109945E+03   -0.71450E-06   -0.31327E-06  7680   0.174E-02
   1 F= -.71160011E+03 E0= -.71160011E+03  d E =-.435871E-20  mag=     4.0000
  in kB      -0.36837     9.80723    -3.67700     2.51333     1.08032    -1.11939
  largest force 26.3 meV/Å
point 18
DAV:  14    -0.711600124539E+03   -0.68584E-06   -0.27528E-06  7650   0.162E-02
   1 F= -.71160012E+03 E0= -.71160012E+03  d E =-.970137E-21  mag=     4.0000
  in kB      -0.31860     9.74611    -3.62438     2.50091     1.16291    -1.12542
  largest force 21.8 meV/Å
point 19
DAV:  14    -0.711600144704E+03   -0.33712E-06   -0.17372E-06  7560   0.161E-02
   1 F= -.71160014E+03 E0= -.71160014E+03  d E =-.308143E-20  mag=     4.0000
  in kB      -0.34342     9.75555    -3.67007     2.51263     1.09196    -1.10758
  largest force 11.1 meV/Å
point 20
DAV:  14    -0.711600094526E+03   -0.32763E-06   -0.18919E-06  7630   0.155E-02
   1 F= -.71160009E+03 E0= -.71160009E+03  d E =-.157578E-19  mag=     4.0000
  in kB      -0.39068     9.78379    -3.71781     2.49557     1.09380    -1.13376
  largest force 22.3 meV/Å
point 21
DAV:  14    -0.711600150074E+03   -0.27093E-06   -0.17522E-06  7650   0.161E-02
   1 F= -.71160015E+03 E0= -.71160015E+03  d E =-.603792E-20  mag=     4.0000
  in kB      -0.33980     9.75535    -3.66736     2.50631     1.09155    -1.10727
  largest force 10.1 meV/Å
point 22
DAV:  14    -0.711600152287E+03   -0.45099E-06   -0.18655E-06  5910   0.104E-02
   1 F= -.71160015E+03 E0= -.71160015E+03  d E =-.811683E-20  mag=     4.0000
  in kB      -0.35632     9.74116    -3.68179     2.50430     1.09066    -1.10683
  largest force 9.3 meV/Å
```

The last point's cell, positions and forces are:

```
  volume of cell :      812.05
      direct lattice vectors                 reciprocal lattice vectors
     9.395590800 -0.009466700 -0.001906400     0.106380132 -0.042600836 -0.048534216
     3.574279700  8.917280400  0.007185600     0.000115232  0.112086504  0.011320788
     4.025934500 -0.982496300  9.686663300     0.000020851 -0.000091530  0.103216773

 POSITION                                       TOTAL-FORCE (eV/Angst)
 -----------------------------------------------------------------------------------
      8.37668      7.65227      1.37385         0.002655      0.001046     -0.000310
      4.26738      8.32437      1.98028         0.001496      0.000103     -0.000026
      7.14704      3.91496      1.85498         0.002093      0.001117      0.002251
      1.88107      3.23674      1.23297        -0.001239      0.000458      0.002062
      3.18435      0.83854      2.14224        -0.001311     -0.000909     -0.004717
     12.63101      4.35249      9.62476        -0.001504     -0.001946     -0.002410
      8.75981      1.81207      1.02493         0.000184      0.000159     -0.004098
      6.95890      6.27591      3.33765         0.003745      0.001862     -0.002360
      6.06989      6.22195      0.64049        -0.002360      0.000343     -0.001572
     11.46362      8.02082      0.36531         0.001634     -0.002970      0.004352
      9.42094      5.33402      2.61482        -0.000759     -0.000065     -0.002586
      4.11750      3.51505      2.87604         0.001681     -0.003611     -0.002800
     11.01414      6.60110      8.04768         0.003609     -0.001935      0.000381
      5.60889      8.33995      4.82953        -0.002323      0.000798     -0.000603
      7.42606      1.36914      4.56106         0.000165     -0.001096      0.000620
      3.31012      2.09838      5.31787        -0.000944     -0.001018     -0.000465
      9.71003      6.56890      5.08573         0.002436     -0.001366     -0.001953
      4.39867      5.87421      4.42799        -0.000752     -0.002481     -0.001819
      5.78200      3.48945      5.21409         0.000016     -0.001121      0.000704
     11.17199      7.86537      3.11845        -0.001593      0.004349     -0.000941
     11.28275      4.40078      4.44067         0.000598     -0.000527      0.000943
      5.90716      0.02792      6.42552         0.000228     -0.001251      0.001849
      5.12021     -0.06009      3.83347        -0.002065      0.000872      0.001996
     10.26907      1.80829      3.51324         0.001711     -0.002199      0.000697
     12.02651      8.00588      5.83443        -0.000210      0.000080      0.000367
      6.57348      6.13536      6.11260         0.000322      0.001975     -0.002779
      5.97220      1.31716      1.57457         0.001722     -0.001033     -0.000218
     13.91841      2.29045      8.10959         0.000495      0.000392     -0.000760
      9.80425      4.07617      7.82017        -0.003536      0.002127      0.000407
     15.13302      4.76640      8.47294        -0.000362      0.003094     -0.000114
      8.56733      0.24228      8.37020        -0.000843     -0.002630      0.000212
     12.64959     -0.43216      7.64167        -0.001950     -0.001481     -0.000214
      8.19817      6.19187      8.42915        -0.004305      0.003115     -0.003200
      9.97751      1.62955      6.42550         0.000376      0.002093      0.001717
     13.83519      7.10076      7.77447         0.009175     -0.000470      0.001377
      4.37040      3.69795      0.13407        -0.004919      0.002588     -0.002137
      7.49300      2.54567      7.10401        -0.000602     -0.000817      0.001754
     12.94845      4.51133      6.80728        -0.000039      0.000752     -0.001159
     10.87590      1.77041      9.04153        -0.004389      0.002469      0.001533
      5.66073     -0.14427      9.36799         0.000576     -0.000047     -0.000227
      8.53654      3.99229      4.92051         0.000124      0.000131      0.000585
      3.07705      5.77561      1.59759        -0.000007      0.000532      0.004329
      4.75080      0.22237      2.21052         0.003364     -0.002456      0.001527
     13.66413      4.01281      8.26004         0.000477      0.000948     -0.001322
      7.19154      2.43177      0.94801         0.003202      0.000781      0.003101
      5.90302      6.63012      4.68949         0.001846     -0.004583      0.000970
      7.31178      2.85213      5.47241         0.004130      0.003400     -0.001424
     12.19667      7.48856      1.74196        -0.002679      0.000699     -0.000174
      9.74820      5.07566      4.25660         0.001007     -0.000656     -0.001407
      9.16892      2.16595      8.11018        -0.001614     -0.002547      0.000830
     15.71330      6.62448      8.07276         0.001507      0.000935      0.000761
      9.73324      5.52331      8.61484         0.003597     -0.002192      0.001377
     12.29297      7.72318      7.56507        -0.004711      0.000527     -0.000889
      3.36792      4.03638      1.43827         0.000436      0.002221      0.003372
      7.67551      5.78285      1.59510         0.000095     -0.000984     -0.000775
     10.45259      8.42321      4.82065        -0.001333      0.001741     -0.001912
      4.81324      0.44937      7.86659        -0.006126      0.002250     -0.000153
     11.08592      1.25139      5.05619        -0.001026     -0.001999      0.003423
      1.26902      1.33030      1.60133        -0.000657      0.000550      0.002371
      3.84110      3.98027      4.85020        -0.000542     -0.000112     -0.000343
 -----------------------------------------------------------------------------------
    total drift:                               -0.006424     -0.005619     -0.004580
```

Strain 3 is ε₃ = 1%.

```
point 1
DAV:  56    -0.711546743902E+03   -0.26274E-05   -0.15547E-06  7704   0.119E-02
   1 F= -.71154674E+03 E0= -.71154674E+03  d E =-.444997E-55  mag=     4.0000
  in kB     -18.72965   -15.24166   -44.61627     2.78018    -0.38527    -0.48023
  largest force 496.8 meV/Å
point 2
DAV:  24    -0.711597422521E+03   -0.60308E-06   -0.22123E-05  8704   0.229E-02
   1 F= -.71159742E+03 E0= -.71159742E+03  d E =-.290707E-51  mag=     4.0000
  in kB     -13.02035   -11.54726   -21.57654     0.37167    -3.16445     1.17225
  largest force 71.7 meV/Å
point 3
DAV:  38    -0.711596664022E+03   -0.23120E-05   -0.23059E-05  8640   0.193E-02
   1 F= -.71159666E+03 E0= -.71159666E+03  d E =-.177162E-50  mag=     4.0000
  in kB     -12.04437   -11.14003   -20.69832    -0.32959    -2.30422     1.66284
  largest force 120.8 meV/Å
point 4
DAV:  79    -0.711593577616E+03    0.13968E-05   -0.40025E-06  7048   0.121E-02
   1 F= -.71159358E+03 E0= -.71159358E+03  d E =-.522579E-49  mag=     4.0000
  in kB     -12.91966   -11.46654   -21.42565     0.56676    -3.16083     1.09549
  largest force 81.7 meV/Å
point 5
DAV:  54    -0.711580582576E+03   -0.16222E-05   -0.14602E-05  8480   0.161E-02
   1 F= -.71158058E+03 E0= -.71158058E+03  d E =-.746990E-50  mag=     4.0000
  in kB     -13.78871   -13.66997   -26.85079    -0.04192    -1.59427     1.21602
  largest force 109.5 meV/Å
point 6
DAV:  33    -0.711549712247E+03   -0.53566E-06   -0.14199E-05  7860   0.180E-02
   1 F= -.71154971E+03 E0= -.71154971E+03  d E =-.808719E-25  mag=     4.0000
  in kB     -17.32489   -14.32269   -24.88024     0.30697    -2.92727     0.93742
  largest force 355.6 meV/Å
point 7
DAV:  35    -0.711600143597E+03    0.10765E-05   -0.25968E-05  9060   0.269E-02
   1 F= -.71160014E+03 E0= -.71160014E+03  d E =-.238065E-36  mag=     4.0000
  in kB     -12.83202   -11.18047   -23.52118     0.17842    -2.23206     1.15488
  largest force 37.6 meV/Å
point 8
DAV:  33    -0.711600480215E+03   -0.21443E-05   -0.19648E-05  9380   0.172E-02
   1 F= -.71160048E+03 E0= -.71160048E+03  d E =-.182946E-36  mag=     4.0000
  in kB     -13.17829   -12.35437   -23.28040     0.38270    -2.66656     1.32181
  largest force 122.0 meV/Å
point 9
DAV:  17    -0.711603085372E+03   -0.22382E-05   -0.12182E-05  8460   0.181E-02
   1 F= -.71160309E+03 E0= -.71160309E+03  d E =-.910420E-35  mag=     4.0000
  in kB     -13.65020   -12.13408   -23.11391     0.38372    -2.74871     1.41812
  largest force 31.5 meV/Å
point 10
DAV:  15    -0.711602658108E+03   -0.27431E-05   -0.17554E-05  8950   0.245E-02
   1 F= -.71160266E+03 E0= -.71160266E+03  d E =-.923602E-33  mag=     4.0000
  in kB     -13.57455   -11.60359   -22.98711     0.29986    -2.62770     1.28523
  largest force 44.5 meV/Å
point 11
DAV:  14    -0.711604211231E+03   -0.19480E-05   -0.13486E-05  8860   0.242E-02
   1 F= -.71160421E+03 E0= -.71160421E+03  d E =-.512813E-37  mag=     4.0000
  in kB     -13.21409   -11.87208   -22.94572     0.32956    -2.67499     1.34149
  largest force 18.2 meV/Å
point 12
DAV:  14    -0.711604277806E+03   -0.67189E-06   -0.36889E-06  7760   0.172E-02
   1 F= -.71160428E+03 E0= -.71160428E+03  d E =-.264772E-35  mag=     4.0000
  in kB     -13.38245   -11.76917   -23.06859     0.32059    -2.57559     1.27827
  largest force 17.3 meV/Å
point 13
DAV:  14    -0.711604342529E+03   -0.48363E-06   -0.25158E-06  7600   0.153E-02
   1 F= -.71160434E+03 E0= -.71160434E+03  d E =-.249824E-35  mag=     4.0000
  in kB     -13.42652   -11.86425   -23.07625     0.36420    -2.65206     1.30809
  largest force 9.8 meV/Å
point 14
DAV:  14    -0.711604288602E+03   -0.52386E-06   -0.32563E-06  7780   0.165E-02
   1 F= -.71160429E+03 E0= -.71160429E+03  d E =-.334676E-36  mag=     4.0000
  in kB     -13.29196   -11.84893   -23.05257     0.33101    -2.65012     1.34361
  largest force 16.4 meV/Å
point 15
DAV:  14    -0.711604360855E+03   -0.31789E-06   -0.22501E-06  7480   0.141E-02
   1 F= -.71160436E+03 E0= -.71160436E+03  d E =-.105816E-35  mag=     4.0000
  in kB     -13.33486   -11.82348   -23.11830     0.31451    -2.58873     1.29168
  largest force 10.9 meV/Å
point 16
DAV:  58    -0.711602292949E+03    0.57209E-06   -0.43367E-06  7680   0.138E-02
   1 F= -.71160229E+03 E0= -.71160229E+03  d E =-.843224E-17  mag=     4.0000
  in kB     -13.39356   -11.77397   -23.15020     0.42279    -2.68808     1.38702
  largest force 54.8 meV/Å
point 17
DAV:  30    -0.711603354255E+03    0.13926E-05   -0.20913E-05  9710   0.224E-02
   1 F= -.71160335E+03 E0= -.71160335E+03  d E =-.265349E-12  mag=     4.0000
  in kB     -13.19532   -11.83205   -23.23318     0.28544    -2.56644     1.36242
  largest force 50.9 meV/Å
point 18
DAV:  31    -0.711604066286E+03   -0.10449E-05   -0.14863E-05  8760   0.183E-02
   1 F= -.71160407E+03 E0= -.71160407E+03  d E =-.432705E-54  mag=     4.0000
  in kB     -13.28160   -11.84455   -23.15018     0.29784    -2.55341     1.29802
  largest force 36.1 meV/Å
point 19
DAV:  29    -0.711604171579E+03   -0.14088E-05   -0.20436E-05  8970   0.217E-02
   1 F= -.71160417E+03 E0= -.71160417E+03  d E =-.975937E-47  mag=     4.0000
  in kB     -13.44446   -11.77606   -23.08063     0.34328    -2.64594     1.31411
  largest force 40.6 meV/Å
point 20
DAV:  14    -0.711604342813E+03   -0.14120E-05   -0.82438E-06  8540   0.167E-02
   1 F= -.71160434E+03 E0= -.71160434E+03  d E =-.169923E-45  mag=     4.0000
  in kB     -13.35575   -11.84217   -23.07762     0.34349    -2.63553     1.32045
  largest force 6.3 meV/Å
point 21
DAV:  14    -0.711604200466E+03   -0.86659E-06   -0.51388E-06  7880   0.158E-02
   1 F= -.71160420E+03 E0= -.71160420E+03  d E =-.127016E-43  mag=     4.0000
  in kB     -13.31694   -11.88168   -23.09963     0.29903    -2.57427     1.30480
  largest force 33.3 meV/Å
point 22
DAV:  14    -0.711604351142E+03   -0.77250E-06   -0.46084E-06  7840   0.155E-02
   1 F= -.71160435E+03 E0= -.71160435E+03  d E =-.103699E-40  mag=     4.0000
  in kB     -13.36994   -11.83576   -23.08938     0.34570    -2.64350     1.31872
  largest force 7.7 meV/Å
point 23
DAV:  14    -0.711604354175E+03   -0.87265E-06   -0.37967E-06  6170   0.131E-02
   1 F= -.71160435E+03 E0= -.71160435E+03  d E =-.233150E-40  mag=     4.0000
  in kB     -13.39976   -11.86949   -23.12334     0.34624    -2.64595     1.31815
  largest force 6.2 meV/Å
```

The last point's cell, positions and forces are:

```
  volume of cell :      828.45
      direct lattice vectors                 reciprocal lattice vectors
     9.395590800 -0.009562300 -0.001925500     0.106380131 -0.042174827 -0.048053679
     3.574279700  9.007353900  0.007257500     0.000115232  0.110965639  0.011208701
     4.025934500 -0.992420500  9.783529900     0.000020851 -0.000090616  0.102194825

 POSITION                                       TOTAL-FORCE (eV/Angst)
 -----------------------------------------------------------------------------------
      8.38514      7.72104      1.42627        -0.000440     -0.000497     -0.001132
      4.25299      8.41872      1.95591         0.000503      0.000759     -0.000169
      7.14366      3.96801      1.83898        -0.002328     -0.000578     -0.000692
      1.89027      3.26448      1.29768        -0.001346      0.000637      0.000590
      3.18984      0.83523      2.14661        -0.001018     -0.000520      0.002687
     12.64113      4.40510      9.72284        -0.000066      0.000551      0.001264
      8.75000      1.83935      1.05732         0.000281     -0.000245      0.004129
      6.93926      6.32392      3.35777        -0.000659      0.001583      0.000168
      6.08918      6.30145      0.63996         0.000512     -0.000068      0.001513
     11.44748      8.05765      0.36926        -0.000803      0.002262     -0.000338
      9.40942      5.37465      2.64773        -0.000662      0.000575      0.001613
      4.13114      3.59312      2.90679        -0.000660      0.001153      0.001693
     11.01499      6.66757      8.12597        -0.001217     -0.000625      0.000105
      5.61309      8.41964      4.87768         0.000728      0.000684      0.002412
      7.42007      1.37794      4.64559         0.000565      0.001305     -0.000188
      3.29197      2.12996      5.32263         0.001227     -0.000113     -0.000290
      9.70738      6.64311      5.09226         0.000399      0.000651      0.000539
      4.41641      5.92325      4.51984         0.000553      0.000365     -0.000508
      5.78328      3.51563      5.27877        -0.000494     -0.000854     -0.000866
     11.18805      7.97415      3.15442         0.002118     -0.003185      0.000554
     11.28341      4.46702      4.47544        -0.000237     -0.000388     -0.001728
      5.89629      0.01072      6.48656        -0.000076      0.000194     -0.003213
      5.12421     -0.04430      3.86485         0.001893     -0.001273     -0.001942
     10.26890      1.78276      3.54982         0.000535     -0.001054     -0.000839
     12.00652      8.07702      5.89321         0.000822      0.000926     -0.000735
      6.60138      6.23465      6.16579        -0.001489     -0.002176      0.000967
      5.96959      1.33191      1.59946        -0.000782      0.000839     -0.000808
     13.91648      2.31055      8.18709        -0.000192     -0.000470     -0.000389
      9.80562      4.11289      7.94259        -0.000201      0.000895      0.001176
     15.10872      4.82293      8.51235        -0.000350     -0.000818      0.000707
      8.57103      0.24200      8.40989         0.000210     -0.000536     -0.000047
     12.67567     -0.44910      7.75869         0.000521     -0.000487      0.001331
      8.20082      6.23798      8.52683         0.003565      0.001787      0.000570
     10.00084      1.65677      6.49591        -0.001739      0.003007      0.000239
     13.83589      7.18090      7.82577        -0.006216     -0.000355     -0.000547
      4.34581      3.72699      0.13797         0.001584     -0.004176      0.001006
      7.51201      2.58500      7.16223        -0.001033     -0.000105     -0.001311
     12.92781      4.51138      6.87390         0.000690     -0.001101      0.000666
     10.85963      1.76762      9.15285         0.003126      0.000201     -0.000376
      5.66431     -0.09799      9.46705        -0.001184      0.001485     -0.000546
      8.54085      4.02923      4.96334        -0.000556      0.000987      0.000109
      3.07456      5.83869      1.62524         0.000448     -0.000032     -0.003888
      4.75681      0.21981      2.23466        -0.001948      0.000291     -0.002099
     13.64899      4.04041      8.33514        -0.001226      0.001637     -0.001251
      7.18154      2.46064      0.96696        -0.002231      0.002339     -0.003448
      5.91638      6.70277      4.73902         0.001413      0.000413      0.001141
      7.31916      2.88153      5.52894        -0.000513     -0.001123      0.003766
     12.18760      7.56057      1.75668         0.000463     -0.002888     -0.001846
      9.74286      5.13086      4.29280         0.000764      0.000880      0.002674
      9.17106      2.18498      8.19390         0.000566      0.000286     -0.000037
     15.71565      6.68928      8.15056         0.001701     -0.000928      0.000416
      9.74154      5.57733      8.70915        -0.002514     -0.000097     -0.001151
     12.28767      7.79907      7.62459         0.002433     -0.001262      0.001217
      3.37043      4.09006      1.46284         0.000365     -0.000568     -0.001525
      7.68102      5.84211      1.60996        -0.000948      0.001423      0.001019
      6.87043     -0.49620      4.85620         0.002420      0.000197     -0.000577
      4.82763      0.46298      7.94635         0.001419     -0.001469     -0.005575
     11.08027      1.24769      5.10486         0.000125      0.002025      0.001508
      1.26741      1.34634      1.61993         0.000586     -0.000381      0.000546
      3.84103      4.02078      4.89710         0.000593     -0.001965      0.001737
 -----------------------------------------------------------------------------------
    total drift:                                0.000897     -0.007288     -0.002345
```

Strain 3 reversed is ε₃ = −1%.

```
point 1
DAV:  62    -0.711546506783E+03   -0.24777E-05   -0.15623E-05  9344   0.155E-02
   1 F= -.71154651E+03 E0= -.71154651E+03  d E =-.317468E-12  mag=     4.0000
  in kB       4.31431     0.40983    31.25637    -2.89490     0.42547     0.74143
  largest force 534.7 meV/Å
point 2
DAV:  34    -0.711572345415E+03   -0.19272E-05   -0.18401E-05  8936   0.244E-02
   1 F= -.71157235E+03 E0= -.71157235E+03  d E =-.339891E-30  mag=     4.0000
  in kB      -4.17339    -8.07771    -0.01718    -0.68545     4.52090    -1.55067
  largest force 95.3 meV/Å
point 3
DAV:  79    -0.711571837541E+03   -0.19248E-05   -0.31636E-06  7700   0.130E-02
   1 F= -.71157184E+03 E0= -.71157184E+03  d E =-.573035E-42  mag=     4.0000
  in kB      -4.21084    -8.05298    -0.11369    -0.63522     4.51822    -1.51047
  largest force 95.7 meV/Å
point 4
DAV:  34    -0.711562965674E+03   -0.94100E-06   -0.10613E-05  7660   0.161E-02
   1 F= -.71156297E+03 E0= -.71156297E+03  d E =-.381394E-25  mag=     4.0000
  in kB      -4.92515    -3.53910     8.57909     0.54921     1.37426    -1.22173
  largest force 268.7 meV/Å
point 5
DAV:  35    -0.711601296504E+03   -0.28586E-05   -0.21627E-05  8890   0.177E-02
   1 F= -.71160130E+03 E0= -.71160130E+03  d E =-.361607E-36  mag=     4.0000
  in kB      -1.02002    -3.75961     5.14936    -0.17205     3.56895    -1.62638
  largest force 52.6 meV/Å
point 6
DAV:  21    -0.711605220715E+03   -0.25307E-05   -0.13020E-05  9140   0.184E-02
   1 F= -.71160522E+03 E0= -.71160522E+03  d E =-.646015E-32  mag=     4.0000
  in kB      -1.94204    -3.65195     7.17568    -0.06968     2.93577    -1.23832
  largest force 41.6 meV/Å
point 7
DAV:  14    -0.711605567334E+03   -0.17603E-05   -0.17127E-05  9400   0.260E-02
   1 F= -.71160557E+03 E0= -.71160557E+03  d E =-.306992E-30  mag=     4.0000
  in kB      -2.24438    -3.84715     7.07274     0.02635     2.56317    -0.98184
  largest force 32.3 meV/Å
point 8
DAV:  14    -0.711606591985E+03   -0.14104E-05   -0.66543E-06  8450   0.191E-02
   1 F= -.71160659E+03 E0= -.71160659E+03  d E =-.474349E-30  mag=     4.0000
  in kB      -1.64378    -3.51660     7.05289    -0.04782     2.76459    -1.15017
  largest force 16.6 meV/Å
point 9
DAV:  14    -0.711606609720E+03   -0.95307E-06   -0.49338E-06  8140   0.178E-02
   1 F= -.71160661E+03 E0= -.71160661E+03  d E =-.439007E-30  mag=     4.0000
  in kB      -1.59474    -3.47370     7.22519    -0.11574     2.84349    -1.10075
  largest force 14.7 meV/Å
point 10
DAV:  14    -0.711606802968E+03   -0.98285E-06   -0.42746E-06  7740   0.176E-02
   1 F= -.71160680E+03 E0= -.71160680E+03  d E =-.331557E-29  mag=     4.0000
  in kB      -1.80255    -3.53070     7.14802     0.00196     2.79441    -1.16013
  largest force 16.2 meV/Å
point 11
DAV:  14    -0.711606753016E+03   -0.10287E-05   -0.53323E-06  8370   0.175E-02
   1 F= -.71160675E+03 E0= -.71160675E+03  d E =-.175147E-28  mag=     4.0000
  in kB      -1.73618    -3.52907     7.06533    -0.03808     2.78650    -1.12138
  largest force 12.6 meV/Å
point 12
DAV:  14    -0.711606673308E+03   -0.84080E-06   -0.35161E-06  7970   0.171E-02
   1 F= -.71160667E+03 E0= -.71160667E+03  d E =-.920721E-28  mag=     4.0000
  in kB      -1.72444    -3.55007     7.16577    -0.06774     2.76860    -1.09916
  largest force 11.3 meV/Å
point 13
DAV:  14    -0.711606858454E+03   -0.37233E-06   -0.18981E-06  7680   0.154E-02
   1 F= -.71160686E+03 E0= -.71160686E+03  d E =-.285267E-27  mag=     4.0000
  in kB      -1.71789    -3.56462     7.17147    -0.03976     2.80351    -1.14996
  largest force 10.5 meV/Å
point 14
DAV:  14    -0.711606832784E+03   -0.69899E-06   -0.30634E-06  7810   0.163E-02
   1 F= -.71160683E+03 E0= -.71160683E+03  d E =-.145223E-26  mag=     4.0000
  in kB      -1.81251    -3.53742     7.13508    -0.04240     2.81092    -1.14906
  largest force 12.9 meV/Å
point 15
DAV:  14    -0.711606864188E+03   -0.12752E-05   -0.43601E-06  7790   0.175E-02
   1 F= -.71160686E+03 E0= -.71160686E+03  d E =-.410284E-26  mag=     4.0000
  in kB      -1.74194    -3.53997     7.11699    -0.02922     2.74021    -1.11746
  largest force 12.5 meV/Å
point 16
DAV:  14    -0.711606884753E+03   -0.77122E-06   -0.32322E-06  7560   0.163E-02
   1 F= -.71160688E+03 E0= -.71160688E+03  d E =-.243408E-25  mag=     4.0000
  in kB      -1.74326    -3.55666     7.17982    -0.05045     2.81026    -1.15735
  largest force 13.9 meV/Å
point 17
DAV:  68    -0.711606887116E+03   -0.66530E-06   -0.48390E-06  7990   0.128E-02
   1 F= -.71160689E+03 E0= -.71160689E+03  d E =-.948598E-38  mag=     4.0000
  in kB      -1.79812    -3.60397     7.16359    -0.02541     2.78622    -1.22565
  largest force 30.8 meV/Å
point 18
DAV:  25    -0.711606753634E+03   -0.23352E-05   -0.21698E-05  8960   0.182E-02
   1 F= -.71160675E+03 E0= -.71160675E+03  d E =-.439710E-34  mag=     4.0000
  in kB      -1.85002    -3.59343     7.10183    -0.02441     2.80465    -1.17995
  largest force 14.3 meV/Å
point 19
DAV:  14    -0.711607075786E+03   -0.10688E-05   -0.43386E-06  7740   0.183E-02
   1 F= -.71160708E+03 E0= -.71160708E+03  d E =-.265601E-33  mag=     4.0000
  in kB      -1.80404    -3.56154     7.22416     0.00582     2.76469    -1.18302
  largest force 14.3 meV/Å
point 20
DAV:  14    -0.711607008351E+03   -0.57508E-06   -0.27115E-06  7670   0.145E-02
   1 F= -.71160701E+03 E0= -.71160701E+03  d E =-.561939E-33  mag=     4.0000
  in kB      -1.85344    -3.58423     7.27118    -0.02309     2.76690    -1.19079
  largest force 14.2 meV/Å
point 21
DAV:  14    -0.711607012450E+03   -0.21722E-06   -0.16242E-06  6560   0.113E-02
   1 F= -.71160701E+03 E0= -.71160701E+03  d E =-.374425E-32  mag=     4.0000
  in kB      -1.86146    -3.58479     7.26514    -0.03306     2.76563    -1.19318
  largest force 14.0 meV/Å
```

The last point's cell, positions and forces are:

```
  volume of cell :      812.05
      direct lattice vectors                 reciprocal lattice vectors
     9.395590800 -0.009562300 -0.001887300     0.106380132 -0.042174828 -0.049024460
     3.574279700  9.007353900  0.007113700     0.000115232  0.110965639  0.011435139
     4.025934500 -0.992420500  9.589796700     0.000020850 -0.000090614  0.104259367

 POSITION                                       TOTAL-FORCE (eV/Angst)
 -----------------------------------------------------------------------------------
      8.35175      7.72759      1.33292        -0.000355     -0.000390     -0.000866
      4.28000      8.41477      1.95958         0.001375     -0.000501     -0.001179
      7.16758      3.95861      1.86359        -0.000745      0.000246      0.001954
      1.86572      3.26606      1.22620         0.000303     -0.000803     -0.002137
      3.19077      0.85238      2.11688        -0.002465     -0.000937      0.003129
     12.63718      4.39062      9.52836         0.000699     -0.002189     -0.000893
      8.76019      1.83178      1.01054        -0.001932     -0.001875      0.001433
      6.95632      6.34842      3.30889         0.000189      0.000939     -0.002065
      6.06365      6.25513      0.62875         0.000301     -0.001294     -0.000769
     11.46950      8.10286      0.36559        -0.002892      0.002841      0.005592
      9.42615      5.41908      2.59518         0.000417      0.000985     -0.000362
      4.11760      3.55186      2.83245        -0.001115      0.000958      0.001009
     11.01271      6.66913      7.97613         0.001075      0.000062      0.001520
      5.60122      8.41162      4.78459        -0.001286     -0.001780     -0.001609
      7.41251      1.37380      4.48922        -0.000759     -0.001267      0.000877
      3.32240      2.12237      5.26718        -0.000269     -0.000605      0.002614
      9.73366      6.63702      5.05965        -0.003729      0.002308      0.001164
      4.39214      5.92031      4.37472        -0.001090     -0.000387      0.000798
      5.78721      3.52106      5.14702        -0.000248      0.002185     -0.001295
     11.18443      7.93858      3.08956         0.002661     -0.003186      0.003411
     11.28342      4.44659      4.39211         0.000081      0.003539     -0.000175
      5.89131      0.04286      6.35872         0.000921     -0.000178     -0.003432
      5.11560     -0.09374      3.78383         0.005262      0.000111     -0.001545
     10.27502      1.81445      3.49265        -0.000892      0.002368      0.000287
     12.02380      8.11131      5.79345        -0.000318     -0.002052      0.003348
      6.56477      6.18925      6.05445         0.001608      0.003814     -0.001928
      5.97996      1.32731      1.56628        -0.004298      0.000637     -0.001001
     13.92288      2.32308      8.02822         0.005794     -0.001275      0.001740
      9.78890      4.11942      7.71465         0.003064      0.011034      0.000052
     15.14347      4.82074      8.39902         0.001276      0.009004     -0.002877
      8.58335      0.24513      8.31915        -0.003487     -0.008789     -0.002203
     12.63651     -0.43825      7.55737        -0.002711     -0.000248      0.001115
      8.19967      6.25272      8.34311        -0.012231      0.003022     -0.002943
      9.99462      1.63101      6.36985         0.002816     -0.005271     -0.002066
     13.83017      7.17129      7.70726         0.013674     -0.001863      0.002599
      4.34267      3.75621      0.11588         0.000316      0.001878      0.000577
      7.49706      2.55173      7.01330        -0.001011      0.001967     -0.003488
     12.95701      4.55871      6.73978        -0.000557     -0.000477      0.002894
     10.86964      1.81445      8.96925         0.004248     -0.000413      0.001709
      5.65675     -0.13609      9.26059        -0.002076     -0.001738     -0.000339
      8.53833      4.03082      4.85913         0.004027     -0.001471     -0.000021
      3.07250      5.83730      1.58765        -0.000572     -0.000811     -0.003079
      4.75016      0.21235      2.16477        -0.002162     -0.000574     -0.003143
     13.68514      4.04876      8.18081        -0.000720     -0.004865      0.000494
      7.19444      2.46602      0.96526        -0.001219     -0.000003     -0.002614
      5.88314      6.69867      4.64248         0.000439     -0.005676     -0.000442
      7.31530      2.87111      5.38530        -0.003143     -0.000329      0.003244
     12.21889      7.55783      1.72741         0.001423     -0.002758     -0.004234
      9.75382      5.13913      4.23325        -0.000172     -0.000242      0.000564
      9.16627      2.18958      8.02820         0.000932      0.001604     -0.000818
     15.71132      6.69318      7.99320         0.001540      0.000398      0.002923
      9.73013      5.56953      8.50993         0.001751     -0.005122      0.000762
     12.29072      7.80885      7.51929        -0.003991      0.006969      0.003146
      3.34131      4.09148      1.41747         0.001373     -0.003538     -0.000078
      7.67496      5.83721      1.58049        -0.001328      0.001502      0.000122
      6.87675     -0.49658      4.76793        -0.001306      0.003048     -0.003427
      4.78455      0.47336      7.78193         0.001869     -0.001246     -0.000168
     11.11218      1.24192      5.01624        -0.000351      0.004175      0.002354
      1.27141      1.34363      1.58565        -0.000618      0.000319     -0.000478
      3.84196      4.01521      4.79671         0.000613     -0.001760      0.000241
 -----------------------------------------------------------------------------------
    total drift:                                0.004283     -0.003384     -0.007694
```

Strain 4 is ε₄ = 1.5%.

```
point 1
DAV:  95    -0.711599942443E+03   -0.97956E-06   -0.19533E-05  9410   0.204E-02
   1 F= -.71159994E+03 E0= -.71159994E+03  d E =-.113192E-35  mag=     4.0000
  in kB      -4.47872   -11.56343    -8.73158     1.12097   -10.55933     4.27611
  largest force 419.4 meV/Å
point 2
DAV:  32    -0.711619049122E+03   -0.60390E-06   -0.93426E-06  7780   0.163E-02
   1 F= -.71161905E+03 E0= -.71161905E+03  d E =-.216384E-35  mag=     4.0000
  in kB      -8.12126   -10.56629   -13.66756    -0.69902    -2.87737    -0.88709
  largest force 80.0 meV/Å
point 3
DAV:  35    -0.711622312173E+03   -0.10555E-05   -0.11320E-05  7610   0.153E-02
   1 F= -.71162231E+03 E0= -.71162231E+03  d E =-.360061E-34  mag=     4.0000
  in kB      -7.42469    -8.44368   -12.09241    -0.50868    -3.34475    -0.77987
  largest force 106.6 meV/Å
point 4
DAV:  31    -0.711623767477E+03   -0.20306E-05   -0.29029E-05  9900   0.252E-02
   1 F= -.71162377E+03 E0= -.71162377E+03  d E =-.498440E-32  mag=     4.0000
  in kB      -7.30162    -8.77571   -11.25365    -0.28210    -4.68231     0.10142
  largest force 33.1 meV/Å
point 5
DAV:  33    -0.711626108528E+03   -0.10101E-05   -0.96642E-06  7860   0.134E-02
   1 F= -.71162611E+03 E0= -.71162611E+03  d E =-.640370E-31  mag=     4.0000
  in kB      -7.39211   -10.13512   -12.62635    -0.24741    -4.35024    -0.09579
  largest force 52.2 meV/Å
point 6
DAV:  14    -0.711626579115E+03   -0.14922E-05   -0.88828E-06  8710   0.229E-02
   1 F= -.71162658E+03 E0= -.71162658E+03  d E =-.278758E-30  mag=     4.0000
  in kB      -7.63791    -9.48193   -12.09567    -0.38055    -3.98087    -0.27895
  largest force 31.1 meV/Å
point 7
DAV:  14    -0.711626882600E+03   -0.14520E-05   -0.72051E-06  8300   0.194E-02
   1 F= -.71162688E+03 E0= -.71162688E+03  d E =-.151832E-32  mag=     4.0000
  in kB      -7.47547    -9.16532   -11.90308    -0.31702    -4.03942    -0.31293
  largest force 28.5 meV/Å
point 8
DAV:  14    -0.711627264959E+03   -0.18759E-05   -0.69160E-06  8170   0.178E-02
   1 F= -.71162726E+03 E0= -.71162726E+03  d E =-.380631E-30  mag=     4.0000
  in kB      -7.45889    -9.36101   -12.10085    -0.29338    -4.29273    -0.15117
  largest force 16.5 meV/Å
point 9
DAV:  14    -0.711627334883E+03   -0.91678E-06   -0.39770E-06  7710   0.177E-02
   1 F= -.71162733E+03 E0= -.71162733E+03  d E =-.149618E-30  mag=     4.0000
  in kB      -7.55678    -9.61168   -12.19083    -0.34708    -4.18865    -0.16467
  largest force 16.4 meV/Å
point 10
DAV:  14    -0.711627367516E+03   -0.50542E-06   -0.23518E-06  7670   0.169E-02
   1 F= -.71162737E+03 E0= -.71162737E+03  d E =-.124171E-30  mag=     4.0000
  in kB      -7.54519    -9.48468   -12.09239    -0.31483    -4.11435    -0.27212
  largest force 13.1 meV/Å
point 11
DAV:  14    -0.711627289324E+03   -0.15413E-05   -0.67012E-06  8090   0.211E-02
   1 F= -.71162729E+03 E0= -.71162729E+03  d E =-.501295E-31  mag=     4.0000
  in kB      -7.52539    -9.28400   -11.97261    -0.33117    -4.13740    -0.25682
  largest force 12.8 meV/Å
point 12
DAV:  14    -0.711627425476E+03   -0.15774E-05   -0.65592E-06  7970   0.187E-02
   1 F= -.71162743E+03 E0= -.71162743E+03  d E =-.426286E-30  mag=     4.0000
  in kB      -7.45844    -9.42928   -12.19899    -0.37167    -4.16928    -0.16091
  largest force 10.5 meV/Å
point 13
DAV:  14    -0.711627406327E+03   -0.14512E-05   -0.72399E-06  8380   0.168E-02
   1 F= -.71162741E+03 E0= -.71162741E+03  d E =-.280740E-30  mag=     4.0000
  in kB      -7.61593    -9.60947   -12.17899    -0.26170    -4.12883    -0.29852
  largest force 12.6 meV/Å
point 14
DAV:  14    -0.711627464723E+03   -0.11384E-05   -0.61875E-06  8400   0.172E-02
   1 F= -.71162746E+03 E0= -.71162746E+03  d E =-.174330E-30  mag=     4.0000
  in kB      -7.51411    -9.35722   -11.97973    -0.33967    -4.15286    -0.23709
  largest force 8.0 meV/Å
point 15
DAV:  14    -0.711627496793E+03   -0.99726E-06   -0.48072E-06  8150   0.161E-02
   1 F= -.71162750E+03 E0= -.71162750E+03  d E =-.323658E-30  mag=     4.0000
  in kB      -7.50230    -9.38330   -12.12620    -0.36368    -4.15981    -0.19887
  largest force 9.7 meV/Å
point 16
DAV:  14    -0.711627545394E+03   -0.63380E-06   -0.27879E-06  7500   0.153E-02
   1 F= -.71162755E+03 E0= -.71162755E+03  d E =-.500843E-30  mag=     4.0000
  in kB      -7.55157    -9.49597   -12.12399    -0.30438    -4.15435    -0.24573
  largest force 12.0 meV/Å
point 17
DAV:  14    -0.711627511941E+03   -0.35659E-06   -0.14448E-06  7390   0.136E-02
   1 F= -.71162751E+03 E0= -.71162751E+03  d E =-.502875E-30  mag=     4.0000
  in kB      -7.57184    -9.44867   -12.07016    -0.33704    -4.14925    -0.23284
  largest force 12.1 meV/Å
point 18
DAV:  14    -0.711627493294E+03   -0.49557E-06   -0.22151E-06  7620   0.151E-02
   1 F= -.71162749E+03 E0= -.71162749E+03  d E =-.497467E-30  mag=     4.0000
  in kB      -7.51743    -9.37603   -12.07273    -0.36757    -4.16404    -0.21411
  largest force 8.7 meV/Å
point 19
DAV:  14    -0.711627485626E+03   -0.20977E-06   -0.14907E-06  7450   0.154E-02
   1 F= -.71162749E+03 E0= -.71162749E+03  d E =-.313540E-30  mag=     4.0000
  in kB      -7.51948    -9.36153   -11.96989    -0.34321    -4.14490    -0.24637
  largest force 11.0 meV/Å
point 20
DAV:  14    -0.711627488479E+03   -0.16722E-06   -0.14343E-06  6250   0.920E-03
   1 F= -.71162749E+03 E0= -.71162749E+03  d E =-.324856E-30  mag=     4.0000
  in kB      -7.52364    -9.36422   -11.97503    -0.34635    -4.14588    -0.25036
  largest force 8.5 meV/Å
```

The last point's cell, positions and forces are:

```
  volume of cell :      820.20
      direct lattice vectors                 reciprocal lattice vectors
     9.395590800 -0.009576600 -0.001978100     0.106380132 -0.041813173 -0.048220617
     3.574279700  9.007407800  0.074740800     0.000115232  0.110886971  0.010489135
     4.025934500 -0.919770500  9.679220100     0.000020851 -0.000864790  0.103223260

 POSITION                                       TOTAL-FORCE (eV/Angst)
 -----------------------------------------------------------------------------------
      8.35857      7.73972      1.41726         0.001384     -0.000623     -0.001488
      4.27237      8.42593      2.02469         0.000126      0.000180      0.000438
      7.16011      3.97426      1.89803         0.003013      0.001934      0.003426
      1.87538      3.28116      1.27966        -0.000544     -0.000708     -0.001207
      3.19140      0.86138      2.12323        -0.000135     -0.001430     -0.001083
     12.64195      4.46950      9.66514        -0.001312     -0.000928      0.000206
      8.74741      1.84296      1.07640        -0.000580     -0.001700     -0.005278
      6.94259      6.35793      3.37467         0.001749      0.002996     -0.001800
      6.07295      6.26999      0.67397        -0.000674     -0.003864     -0.001586
     11.46835      8.09030      0.42360         0.001100     -0.001560      0.003884
      9.42069      5.43626      2.67151         0.001074      0.001606     -0.000205
      4.11428      3.59025      2.90376        -0.000775     -0.002418     -0.002736
     11.01368      6.72950      8.09724         0.001459     -0.000395      0.001232
      5.60661      8.44946      4.88425        -0.000637      0.001964      0.003716
      7.39961      1.41917      4.55851         0.002783     -0.001515     -0.000184
      3.31826      2.15426      5.33316         0.000116     -0.001750      0.000106
      9.73866      6.66870      5.13958        -0.000349      0.000894      0.001999
      4.39874      5.95765      4.48349        -0.000057     -0.002260     -0.001176
      5.78716      3.56472      5.24036         0.000785     -0.002670     -0.004176
     11.19450      7.98216      3.18422        -0.003193      0.000546      0.001242
     11.28156      4.47628      4.47451        -0.000512     -0.001479      0.001670
      5.89192      0.06699      6.41264        -0.001368      0.001632      0.000616
      5.11592     -0.06794      3.81172        -0.000594     -0.000334     -0.000480
     10.29074      1.82069      3.53857         0.001881     -0.000672     -0.001011
     12.02011      8.16191      5.90782        -0.001364     -0.001124      0.000381
      6.57518      6.25652      6.15747        -0.001025     -0.001348     -0.007474
      5.96922      1.34395      1.58853         0.000017      0.000216      0.001163
     13.92374      2.37997      8.13166        -0.002075      0.000485     -0.001948
      9.78342      4.18282      7.84882        -0.001821      0.001745     -0.001581
     15.12829      4.88509      8.49875         0.000383      0.000533      0.001070
      8.58706      0.29765      8.38261         0.001006     -0.000612     -0.001908
     12.64719     -0.37243      7.63806        -0.000987     -0.001863     -0.001490
      8.20085      6.32002      8.47340        -0.006607      0.003302     -0.000845
     10.00160      1.68724      6.45376         0.000503      0.004728     -0.000087
     13.83196      7.23121      7.82075         0.005756     -0.002258      0.003088
      4.34590      3.74162      0.15558         0.001022      0.000780     -0.001554
      7.50083      2.58894      7.10201        -0.002610      0.000244     -0.001220
     12.94695      4.58612      6.84079         0.002736      0.001855      0.000616
     10.87532      1.88598      9.08136        -0.004990      0.002589      0.002733
      5.63911     -0.03790      9.36084         0.001241     -0.000216     -0.004816
      8.54017      4.06368      4.94703        -0.003885      0.001079     -0.001206
      3.07612      5.85005      1.64689         0.000458     -0.001635      0.002125
      4.74886      0.22284      2.18747         0.002692      0.003282      0.000688
     13.66913      4.10634      8.29682         0.000682      0.001386     -0.002140
      7.18774      2.48226      0.99658         0.005004     -0.003519      0.000446
      5.89592      6.73488      4.73245         0.003185      0.001735      0.004750
      7.31396      2.90738      5.47270         0.002872     -0.000438      0.001023
     12.20773      7.57117      1.80210        -0.000037      0.003898     -0.001683
      9.75301      5.17079      4.31211         0.001008     -0.002206     -0.002196
      9.17074      2.24644      8.13085        -0.000931     -0.002886      0.001207
     15.71343      6.75632      8.11873         0.002221     -0.000049      0.001851
      9.73091      5.63478      8.64176         0.005755      0.001766      0.004636
     12.29149      7.86836      7.63673        -0.001757      0.000133     -0.001265
      3.35555      4.10232      1.46660        -0.002665      0.001386      0.003516
      7.67739      5.85172      1.63902         0.002076      0.000119      0.001968
      6.87499     -0.45980      4.80245        -0.001641      0.000152      0.000724
      4.80224      0.53415      7.84748        -0.006303     -0.000092      0.005709
     11.10399      1.27607      5.08577        -0.003273     -0.001043     -0.002060
      1.26807      1.35887      1.61349        -0.001055     -0.000598      0.000097
      3.84097      4.05137      4.88186        -0.000327      0.001025     -0.000441
 -----------------------------------------------------------------------------------
    total drift:                               -0.004664     -0.001040     -0.000415
```

Strain 4 reversed is ε₄ = −1.5%.

```
point 1
DAV:  66    -0.711600723808E+03   -0.26446E-05   -0.43424E-06  7496   0.151E-02
   1 F= -.71160072E+03 E0= -.71160072E+03  d E =-.712827E-49  mag=     4.0000
  in kB     -10.11971    -3.37839    -7.53529    -1.09063    10.57900    -3.69950
  largest force 449.7 meV/Å
point 2
DAV:  47    -0.711617385988E+03   -0.57840E-06   -0.10218E-05  7740   0.196E-02
   1 F= -.71161739E+03 E0= -.71161739E+03  d E =-.347699E-11  mag=     4.0000
  in kB      -7.86943    -5.75787    -3.10053     0.71186     2.83868     0.82407
  largest force 134.7 meV/Å
point 3
DAV:  34    -0.711599150669E+03   -0.19233E-05   -0.11239E-05  7700   0.144E-02
   1 F= -.71159915E+03 E0= -.71159915E+03  d E =-.566074E-34  mag=     4.0000
  in kB      -9.52126    -8.96608    -8.58134     0.17899     6.36904    -0.97754
  largest force 122.6 meV/Å
point 4
DAV:  22    -0.711626622982E+03   -0.26904E-05   -0.12846E-05  8650   0.162E-02
   1 F= -.71162662E+03 E0= -.71162662E+03  d E =-.411955E-33  mag=     4.0000
  in kB      -7.84224    -5.74874    -2.95257     0.54321     3.86357     0.41650
  largest force 45.2 meV/Å
point 5
DAV:  17    -0.711626409423E+03   -0.29830E-05   -0.10079E-05  8350   0.196E-02
   1 F= -.71162641E+03 E0= -.71162641E+03  d E =-.624491E-31  mag=     4.0000
  in kB      -7.82178    -6.23188    -4.16255     0.56437     4.25107     0.18811
  largest force 32.7 meV/Å
point 6
DAV:  14    -0.711627803020E+03   -0.13801E-05   -0.79943E-06  8460   0.198E-02
   1 F= -.71162780E+03 E0= -.71162780E+03  d E =-.586977E-31  mag=     4.0000
  in kB      -7.96505    -6.12646    -4.01896     0.54591     4.10357     0.25398
  largest force 8.2 meV/Å
point 7
DAV:  14    -0.711627787861E+03   -0.15520E-05   -0.51133E-06  8080   0.167E-02
   1 F= -.71162779E+03 E0= -.71162779E+03  d E =-.588920E-30  mag=     4.0000
  in kB      -8.03457    -6.03444    -3.90800     0.54995     4.06373     0.26504
  largest force 18.2 meV/Å
point 8
DAV:  14    -0.711627905253E+03   -0.83561E-06   -0.26644E-06  7700   0.142E-02
   1 F= -.71162791E+03 E0= -.71162791E+03  d E =-.112924E-29  mag=     4.0000
  in kB      -7.97917    -6.10830    -3.93482     0.52027     4.11123     0.24314
  largest force 9.1 meV/Å
point 9
DAV:  14    -0.711627859046E+03   -0.11583E-05   -0.41196E-06  7900   0.158E-02
   1 F= -.71162786E+03 E0= -.71162786E+03  d E =-.204601E-29  mag=     4.0000
  in kB      -7.96641    -6.15721    -4.03368     0.51741     4.07764     0.28861
  largest force 18.1 meV/Å
point 10
DAV:  14    -0.711627919340E+03   -0.17038E-05   -0.76560E-06  8270   0.190E-02
   1 F= -.71162792E+03 E0= -.71162792E+03  d E =-.908042E-29  mag=     4.0000
  in kB      -8.01525    -6.09338    -3.90785     0.52665     4.07785     0.28626
  largest force 6.2 meV/Å
point 11
DAV:  14    -0.711627954166E+03   -0.18677E-05   -0.89005E-06  8220   0.178E-02
   1 F= -.71162795E+03 E0= -.71162795E+03  d E =-.172269E-28  mag=     4.0000
  in kB      -7.96504    -6.10596    -3.94685     0.54496     4.10611     0.20979
  largest force 7.2 meV/Å
point 12
DAV:  14    -0.711627945881E+03   -0.16450E-05   -0.77952E-06  8370   0.179E-02
   1 F= -.71162795E+03 E0= -.71162795E+03  d E =-.259462E-28  mag=     4.0000
  in kB      -8.00937    -6.13925    -4.03340     0.49345     4.09352     0.29354
  largest force 10.3 meV/Å
point 13
DAV:  14    -0.711627932677E+03   -0.10423E-05   -0.50928E-06  7770   0.160E-02
   1 F= -.71162793E+03 E0= -.71162793E+03  d E =-.988658E-28  mag=     4.0000
  in kB      -7.99387    -6.12425    -3.92011     0.53188     4.07780     0.26047
  largest force 12.0 meV/Å
point 14
DAV:  14    -0.711627954887E+03   -0.12480E-05   -0.61779E-06  8150   0.160E-02
   1 F= -.71162795E+03 E0= -.71162795E+03  d E =-.923180E-28  mag=     4.0000
  in kB      -7.97092    -6.10740    -3.95543     0.55423     4.10948     0.21462
  largest force 9.0 meV/Å
point 15
DAV:  14    -0.711627964830E+03   -0.63957E-06   -0.29477E-06  7720   0.145E-02
   1 F= -.71162796E+03 E0= -.71162796E+03  d E =-.166039E-27  mag=     4.0000
  in kB      -7.98491    -6.08961    -3.98463     0.50382     4.08446     0.27905
  largest force 8.7 meV/Å
point 16
DAV:  14    -0.711627954204E+03   -0.45440E-06   -0.19358E-06  7300   0.144E-02
   1 F= -.71162795E+03 E0= -.71162795E+03  d E =-.301963E-27  mag=     4.0000
  in kB      -7.99540    -6.12984    -3.96974     0.52290     4.08810     0.27268
  largest force 9.7 meV/Å
point 17
DAV:  47    -0.711626538258E+03    0.19114E-05   -0.12183E-05  8270   0.195E-02
   1 F= -.71162654E+03 E0= -.71162654E+03  d E =-.207436E-60  mag=     4.0001
  in kB      -8.12971    -6.15619    -4.07577     0.57337     3.94459     0.31036
  largest force 32.4 meV/Å
point 18
DAV:  28    -0.711627095375E+03   -0.24304E-05   -0.15241E-05  9520   0.168E-02
   1 F= -.71162710E+03 E0= -.71162710E+03  d E =-.151293E-45  mag=     4.0000
  in kB      -7.91429    -6.14307    -4.20079     0.46626     4.07437     0.33915
  largest force 26.4 meV/Å
point 19
DAV:  21    -0.711627633210E+03   -0.23412E-05   -0.23150E-05  9010   0.217E-02
   1 F= -.71162763E+03 E0= -.71162763E+03  d E =-.803376E-34  mag=     4.0000
  in kB      -7.89724    -6.17109    -4.10886     0.51342     4.07614     0.26845
  largest force 16.0 meV/Å
point 20
DAV:  32    -0.711627825366E+03   -0.67364E-06   -0.27090E-06  7490   0.121E-02
   1 F= -.71162783E+03 E0= -.71162783E+03  d E =-.574859E-30  mag=     4.0000
  in kB      -7.95953    -6.11306    -4.01524     0.54161     4.07370     0.23197
  largest force 6.3 meV/Å
point 21
DAV:  15    -0.711627843818E+03    0.83721E-06   -0.11098E-06  6080   0.946E-03
   1 F= -.71162784E+03 E0= -.71162784E+03  d E =-.691260E-30  mag=     4.0000
  in kB      -7.96567    -6.11898    -4.01327     0.54256     4.07785     0.22560
  largest force 6.2 meV/Å
```

The last point's cell, positions and forces are:

```
  volume of cell :      820.20
      direct lattice vectors                 reciprocal lattice vectors
     9.395590800 -0.009548000 -0.001834700     0.106380132 -0.042541227 -0.048853275
     3.574279700  9.007300000 -0.060369600     0.000115232  0.111056792  0.012153714
     4.025934500 -1.065070500  9.694106500     0.000020851  0.000683550  0.103221899

 POSITION                                       TOTAL-FORCE (eV/Angst)
 -----------------------------------------------------------------------------------
      8.37244      7.70958      1.33941         0.002631      0.001225     -0.000140
      4.26028      8.40695      1.88638         0.001643     -0.000797     -0.000289
      7.14387      3.95231      1.80082         0.000780     -0.000302      0.000525
      1.88416      3.24924      1.24328         0.000267     -0.000820      0.000644
      3.18516      0.82706      2.14685         0.000215     -0.000290     -0.002632
     12.63704      4.32496      9.58833         0.000561     -0.001932      0.000898
      8.75845      1.82745      1.00370        -0.000430      0.000461     -0.003815
      6.94889      6.30941      3.29148         0.001998      0.001274     -0.000351
      6.07876      6.28807      0.59383        -0.001061     -0.000730     -0.000572
     11.44327      8.06835      0.31102         0.000993      0.001233      0.001418
      9.41186      5.35789      2.57184         0.000843     -0.002141     -0.001289
      4.13676      3.55818      2.83852         0.000749      0.000314      0.000234
     11.01293      6.60968      8.00491         0.001040     -0.001306     -0.001670
      5.61231      8.38318      4.77546         0.000091      0.001448      0.000658
      7.42832      1.33495      4.57843         0.000789      0.000743     -0.001614
      3.29781      2.09858      5.25720        -0.000310      0.001054     -0.001041
      9.70214      6.61101      5.01257         0.000453      0.000184     -0.001639
      4.40803      5.88939      4.41932        -0.000491     -0.001118     -0.001515
      5.78415      3.47869      5.19137        -0.001311     -0.002242      0.000556
     11.18355      7.92710      3.06120        -0.000407      0.000384      0.001437
     11.28658      4.43973      4.38969        -0.000574     -0.000546      0.000427
      5.89584     -0.01947      6.43195        -0.000170      0.004027      0.000152
      5.12889     -0.07026      3.83243        -0.001265     -0.000944      0.001961
     10.25216      1.77848      3.50504         0.000904     -0.001456     -0.000865
     12.01152      8.02849      5.77802         0.000667      0.000147      0.001661
      6.59684      6.17362      6.06507        -0.002289      0.000845     -0.001761
      5.97190      1.31629      1.56713         0.001140      0.000840      0.001837
     13.91743      2.25179      8.08399        -0.000476     -0.000794      0.000583
      9.81318      4.05104      7.80770        -0.002575     -0.001129      0.000544
     15.12078      4.75865      8.40684         0.003204      0.002665     -0.004646
      8.56990      0.18880      8.34690        -0.001984     -0.000192      0.001070
     12.66399     -0.51350      7.68088        -0.000929     -0.003204     -0.003554
      8.19794      6.17015      8.39672         0.003353      0.002022      0.003329
      9.99548      1.59996      6.41169         0.000036      0.000987      0.001406
     13.83444      7.12034      7.71005        -0.001918     -0.001545     -0.000563
      4.35049      3.73478      0.10076        -0.000800     -0.000857     -0.001438
      7.51036      2.54762      7.07599         0.001756     -0.001249      0.001313
     12.92957      4.48079      6.77511        -0.000675     -0.000674      0.001050
     10.86302      1.69539      9.03460        -0.004912     -0.000348      0.001163
      5.67937     -0.19620      9.36833        -0.000187     -0.000759     -0.000145
      8.54216      3.99375      4.87788        -0.001022      0.001524      0.002466
      3.07476      5.82437      1.55788        -0.001107     -0.001940     -0.001239
      4.75476      0.20956      2.20932        -0.001182      0.000138     -0.000736
     13.66238      3.98048      8.21887        -0.001540      0.003310      0.001510
      7.18490      2.44428      0.93282         0.004214      0.000760      0.002385
      5.90470      6.66712      4.65128         0.001506     -0.003716      0.002113
      7.31999      2.84684      5.44472         0.002031      0.001572     -0.003851
     12.19934      7.54512      1.67946        -0.002690     -0.001314     -0.002280
      9.74373      5.09943      4.21422        -0.002753      0.001031      0.002686
      9.17076      2.12793      8.09127         0.001412     -0.000845     -0.000726
     15.71370      6.62609      8.02623        -0.001832      0.002102      0.004390
      9.74038      5.51323      8.57663        -0.000725     -0.000454      0.000420
     12.28764      7.74011      7.50662         0.001573      0.000297     -0.000545
      3.36102      4.07714      1.41328        -0.000993      0.003630      0.001574
      7.67662      5.82673      1.55122         0.000614      0.000766      0.000366
      6.87408     -0.53319      4.82042         0.001288      0.000917     -0.001782
      4.81092      0.40075      7.87929         0.000433     -0.001667      0.000439
     11.09007      1.21404      5.03466        -0.001326     -0.000541     -0.001123
      1.26902      1.33252      1.59308         0.001020      0.000074      0.001856
      3.84180      3.98643      4.81456        -0.000271     -0.000123     -0.001251
 -----------------------------------------------------------------------------------
    total drift:                               -0.002074     -0.005000     -0.000634
```

Strain 5 is ε₅ = 1.5%.

```
point 1
DAV:  49    -0.711581697607E+03   -0.25922E-05   -0.99983E-06  7680   0.128E-02
   1 F= -.71158170E+03 E0= -.71158170E+03  d E =-.283253E-61  mag=     4.0000
  in kB      -9.60389    -6.14912    -8.63223     1.46582     3.86109   -15.91737
  largest force 610.4 meV/Å
point 2
DAV:  34    -0.711612434739E+03   -0.26429E-05   -0.24286E-05  8744   0.222E-02
   1 F= -.71161243E+03 E0= -.71161243E+03  d E =-.105067E-43  mag=     4.0000
  in kB      -9.06794    -6.19127    -6.47330     0.35383    -0.76025    -5.62234
  largest force 89.0 meV/Å
point 3
DAV:  36    -0.711608308583E+03   -0.90843E-06   -0.11131E-05  7816   0.211E-02
   1 F= -.71160831E+03 E0= -.71160831E+03  d E =-.413384E-38  mag=     4.0000
  in kB      -8.94438    -6.33147    -5.93036     0.41010    -0.82100    -4.86390
  largest force 144.2 meV/Å
point 4
DAV:  60    -0.711611440727E+03   -0.24632E-05   -0.86710E-06  8830   0.208E-02
   1 F= -.71161144E+03 E0= -.71161144E+03  d E =-.753604E-17  mag=     4.0000
  in kB      -9.01535    -6.22233    -6.63946     0.35573    -0.79429    -5.42209
  largest force 90.8 meV/Å
point 5
DAV:  31    -0.711599229360E+03    0.17759E-05   -0.10518E-05  7790   0.153E-02
   1 F= -.71159923E+03 E0= -.71159923E+03  d E =-.705717E-49  mag=     4.0000
  in kB     -10.14689    -7.41435    -7.92323     0.94714     0.32783    -7.25818
  largest force 127.7 meV/Å
point 6
DAV:  21    -0.711617292562E+03   -0.29059E-05   -0.22778E-05  9210   0.175E-02
   1 F= -.71161729E+03 E0= -.71161729E+03  d E =-.202053E-39  mag=     4.0000
  in kB      -8.93856    -5.54116    -6.01102     0.14952    -0.16475    -6.19787
  largest force 57.3 meV/Å
point 7
DAV:  20    -0.711617179364E+03   -0.20755E-05   -0.22759E-05 10360   0.224E-02
   1 F= -.71161718E+03 E0= -.71161718E+03  d E =-.109835E-40  mag=     4.0000
  in kB      -8.54642    -5.81533    -6.26492     0.42267    -0.28886    -6.37884
  largest force 53.6 meV/Å
point 8
DAV:  16    -0.711618263895E+03   -0.29449E-05   -0.10597E-05  8600   0.172E-02
   1 F= -.71161826E+03 E0= -.71161826E+03  d E =-.617033E-39  mag=     4.0000
  in kB      -8.89363    -5.89114    -6.32345     0.44198    -0.25302    -6.36225
  largest force 11.2 meV/Å
point 9
DAV:  14    -0.711618146185E+03   -0.97168E-06   -0.46523E-06  7850   0.173E-02
   1 F= -.71161815E+03 E0= -.71161815E+03  d E =-.106340E-35  mag=     4.0000
  in kB      -9.15910    -5.89535    -6.32877     0.35925    -0.20492    -6.37415
  largest force 26.0 meV/Å
point 10
DAV:  14    -0.711618539440E+03   -0.23176E-05   -0.78541E-06  8780   0.191E-02
   1 F= -.71161854E+03 E0= -.71161854E+03  d E =-.321034E-35  mag=     4.0000
  in kB      -8.90788    -5.86907    -6.37028     0.41504    -0.20895    -6.40857
  largest force 6.8 meV/Å
point 11
DAV:  14    -0.711618435716E+03   -0.27936E-05   -0.94633E-06  8670   0.193E-02
   1 F= -.71161844E+03 E0= -.71161844E+03  d E =-.103492E-33  mag=     4.0000
  in kB      -8.90219    -5.83159    -6.17995     0.40664    -0.28531    -6.33197
  largest force 13.1 meV/Å
point 12
DAV:  15    -0.711618601320E+03   -0.24894E-05   -0.91150E-06  8330   0.154E-02
   1 F= -.71161860E+03 E0= -.71161860E+03  d E =-.180340E-31  mag=     4.0000
  in kB      -8.96038    -5.89025    -6.32469     0.41485    -0.25900    -6.34770
  largest force 10.0 meV/Å
point 13
DAV:  14    -0.711618574560E+03   -0.14492E-05   -0.43002E-06  8060   0.159E-02
   1 F= -.71161857E+03 E0= -.71161857E+03  d E =-.534539E-31  mag=     4.0000
  in kB      -9.01188    -5.87693    -6.34325     0.40701    -0.19111    -6.42077
  largest force 15.5 meV/Å
point 14
DAV:  14    -0.711618636602E+03   -0.18716E-05   -0.58877E-06  8130   0.167E-02
   1 F= -.71161864E+03 E0= -.71161864E+03  d E =-.381542E-31  mag=     4.0000
  in kB      -8.96237    -5.85334    -6.23885     0.42442    -0.25941    -6.38742
  largest force 10.6 meV/Å
point 15
DAV:  14    -0.711618639278E+03   -0.21006E-05   -0.67564E-06  8160   0.159E-02
   1 F= -.71161864E+03 E0= -.71161864E+03  d E =-.232937E-31  mag=     4.0000
  in kB      -8.97889    -5.89176    -6.31816     0.42509    -0.23080    -6.36959
  largest force 10.0 meV/Å
point 16
DAV:  14    -0.711618697757E+03   -0.17076E-05   -0.49379E-06  8110   0.151E-02
   1 F= -.71161870E+03 E0= -.71161870E+03  d E =-.132311E-30  mag=     4.0000
  in kB      -8.98939    -5.88679    -6.30755     0.43277    -0.23348    -6.40181
  largest force 10.7 meV/Å
point 17
DAV:  14    -0.711618686834E+03   -0.96297E-06   -0.24504E-06  7630   0.149E-02
   1 F= -.71161869E+03 E0= -.71161869E+03  d E =-.288505E-30  mag=     4.0000
  in kB      -9.01507    -5.87620    -6.27498     0.42754    -0.25079    -6.40032
  largest force 11.2 meV/Å
point 18
DAV:  14    -0.711618726289E+03   -0.14941E-05   -0.49392E-06  8120   0.162E-02
   1 F= -.71161873E+03 E0= -.71161873E+03  d E =-.108857E-30  mag=     4.0000
  in kB      -9.00389    -5.89034    -6.28492     0.42791    -0.24368    -6.39381
  largest force 12.0 meV/Å
point 19
DAV:  14    -0.711618735601E+03   -0.28781E-05   -0.11055E-05  8790   0.183E-02
   1 F= -.71161874E+03 E0= -.71161874E+03  d E =-.265321E-30  mag=     4.0000
  in kB      -8.99041    -5.89088    -6.28859     0.43154    -0.22244    -6.40878
  largest force 9.2 meV/Å
```

This run's time ran out, and its restarts settled in higher electronic states. It ends on the point above, and what came later isn't listed. That point's positions weren't kept.

Strain 5 reversed is ε₅ = −1.5%.

```
point 1
DAV:  69    -0.711582639716E+03    0.25659E-05   -0.12774E-05  8640   0.204E-02
   1 F= -.71158264E+03 E0= -.71158264E+03  d E =-.157335E-14  mag=     4.0000
  in kB      -5.33359    -8.99319    -6.55251    -1.25339    -3.88662    16.00132
  largest force 602.1 meV/Å
point 2
DAV:  33    -0.711613472262E+03   -0.41174E-06   -0.10594E-05  7816   0.185E-02
   1 F= -.71161347E+03 E0= -.71161347E+03  d E =-.392515E-52  mag=     4.0000
  in kB      -6.92171    -9.97984   -10.15605    -0.27279     1.06587     6.17635
  largest force 73.6 meV/Å
point 3
DAV:  84    -0.711613178680E+03    0.25736E-05   -0.12148E-05  8510   0.221E-02
   1 F= -.71161318E+03 E0= -.71161318E+03  d E =-.121963E-32  mag=     4.0000
  in kB      -6.85956    -9.91349   -10.14496    -0.27765     1.06206     6.22145
  largest force 85.6 meV/Å
point 4
DAV:  33    -0.711607614125E+03    0.10995E-05   -0.14470E-05  8240   0.211E-02
   1 F= -.71160761E+03 E0= -.71160761E+03  d E =-.434036E-30  mag=     4.0000
  in kB      -6.33580    -9.43613    -9.49028    -0.14910    -0.76735     7.67856
  largest force 139.6 meV/Å
point 5
DAV:  34    -0.711617535525E+03   -0.99617E-06   -0.81679E-06  7980   0.163E-02
   1 F= -.71161754E+03 E0= -.71161754E+03  d E =-.233606E-31  mag=     4.0000
  in kB      -6.23955    -9.43822   -10.11524    -0.11657     0.29514     6.79960
  largest force 38.6 meV/Å
point 6
DAV:  14    -0.711617333934E+03   -0.23352E-05   -0.11365E-05  8830   0.219E-02
   1 F= -.71161733E+03 E0= -.71161733E+03  d E =-.152273E-27  mag=     4.0000
  in kB      -6.58115    -9.39343    -9.99871    -0.26036     0.24072     6.88374
  largest force 39.3 meV/Å
point 7
DAV:  14    -0.711618054289E+03   -0.10189E-05   -0.48963E-06  8010   0.177E-02
   1 F= -.71161805E+03 E0= -.71161805E+03  d E =-.833194E-29  mag=     4.0000
  in kB      -6.43234    -9.50424    -9.98788    -0.19307     0.27115     6.81536
  largest force 6.8 meV/Å
point 8
DAV:  14    -0.711617835000E+03   -0.12985E-05   -0.50498E-06  7780   0.181E-02
   1 F= -.71161784E+03 E0= -.71161784E+03  d E =-.117519E-28  mag=     4.0000
  in kB      -6.54757    -9.53230    -9.88180    -0.31053     0.23357     6.96127
  largest force 12.7 meV/Å
point 9
DAV:  14    -0.711618127148E+03   -0.94655E-06   -0.41026E-06  7890   0.166E-02
   1 F= -.71161813E+03 E0= -.71161813E+03  d E =-.108243E-28  mag=     4.0000
  in kB      -6.42852    -9.49788    -9.91622    -0.22594     0.22791     6.88051
  largest force 3.7 meV/Å
point 10
DAV:  14    -0.711618081516E+03   -0.80398E-06   -0.34735E-06  7290   0.146E-02
   1 F= -.71161808E+03 E0= -.71161808E+03  d E =-.110285E-28  mag=     4.0000
  in kB      -6.45118    -9.49099    -9.87073    -0.28118     0.20728     6.96428
  largest force 9.5 meV/Å
point 11
DAV:  14    -0.711618145817E+03   -0.58806E-06   -0.27425E-06  6470   0.136E-02
   1 F= -.71161815E+03 E0= -.71161815E+03  d E =-.193284E-28  mag=     4.0000
  in kB      -6.43978    -9.48776    -9.91864    -0.24724     0.23915     6.89299
  largest force 9.4 meV/Å
point 12
DAV:  14    -0.711618057621E+03   -0.44239E-06   -0.20357E-06  7380   0.140E-02
   1 F= -.71161806E+03 E0= -.71161806E+03  d E =-.392444E-28  mag=     4.0000
  in kB      -6.44067    -9.51074    -9.86747    -0.24131     0.20561     6.91401
  largest force 8.3 meV/Å
point 13
DAV:  14    -0.711618126914E+03   -0.33921E-06   -0.14807E-06  7420   0.137E-02
   1 F= -.71161813E+03 E0= -.71161813E+03  d E =-.309911E-28  mag=     4.0000
  in kB      -6.44266    -9.47927    -9.85129    -0.26142     0.18133     6.94556
  largest force 12.7 meV/Å
point 14
DAV:  14    -0.711618130684E+03   -0.26372E-06   -0.15358E-06  6610   0.145E-02
   1 F= -.71161813E+03 E0= -.71161813E+03  d E =-.366414E-28  mag=     4.0000
  in kB      -6.42354    -9.47053    -9.94725    -0.23851     0.25388     6.90549
  largest force 20.9 meV/Å
point 15
DAV:  14    -0.711618057646E+03   -0.35893E-06   -0.18370E-06  7350   0.152E-02
   1 F= -.71161806E+03 E0= -.71161806E+03  d E =-.598633E-28  mag=     4.0000
  in kB      -6.47058    -9.52889    -9.84350    -0.22449     0.16235     6.93666
  largest force 11.0 meV/Å
point 16
DAV:  14    -0.711618097270E+03   -0.22694E-06   -0.13613E-06  7360   0.142E-02
   1 F= -.71161810E+03 E0= -.71161810E+03  d E =-.776993E-28  mag=     4.0000
  in kB      -6.45760    -9.49924    -9.85561    -0.25831     0.18341     6.91837
  largest force 7.6 meV/Å
point 17
DAV:  14    -0.711618114389E+03   -0.27473E-06   -0.14631E-06  7320   0.143E-02
   1 F= -.71161811E+03 E0= -.71161811E+03  d E =-.545350E-28  mag=     4.0000
  in kB      -6.41628    -9.47113    -9.89991    -0.25883     0.22491     6.93293
  largest force 10.6 meV/Å
point 18
DAV:  87    -0.711617550133E+03    0.28794E-05   -0.13854E-05  9100   0.202E-02
   1 F= -.71161755E+03 E0= -.71161755E+03  d E =-.216212E-36  mag=     4.0000
  in kB      -6.36722    -9.45317    -9.98871    -0.19998     0.19955     6.93890
  largest force 17.8 meV/Å
point 19
DAV:  31    -0.711617799544E+03   -0.12986E-05   -0.94100E-06  7840   0.150E-02
   1 F= -.71161780E+03 E0= -.71161780E+03  d E =-.811739E-34  mag=     4.0000
  in kB      -6.42731    -9.50004    -9.91455    -0.25931     0.24090     6.89859
  largest force 19.9 meV/Å
point 20
DAV:  21    -0.711617999804E+03   -0.19162E-05   -0.16340E-05  8700   0.175E-02
   1 F= -.71161800E+03 E0= -.71161800E+03  d E =-.214165E-32  mag=     4.0000
  in kB      -6.42015    -9.50280    -9.97873    -0.25201     0.27360     6.87419
  largest force 16.2 meV/Å
point 21
DAV:  16    -0.711618022034E+03   -0.44970E-06   -0.44438E-06  7760   0.127E-02
   1 F= -.71161802E+03 E0= -.71161802E+03  d E =-.100111E-31  mag=     4.0000
  in kB      -6.38808    -9.47157    -9.94693    -0.25556     0.27261     6.86859
  largest force 17.2 meV/Å
point 22
DAV:  88    -0.711616841685E+03   -0.97194E-06   -0.89553E-06  7930   0.112E-02
   1 F= -.71161684E+03 E0= -.71161684E+03  d E =-.900322E-46  mag=     4.0000
  in kB      -6.36041    -9.39990    -9.97712    -0.23709     0.25931     6.92231
  largest force 21.1 meV/Å
point 23
DAV:  25    -0.711617383045E+03   -0.15341E-05   -0.49045E-06  7580   0.126E-02
   1 F= -.71161738E+03 E0= -.71161738E+03  d E =-.196577E-43  mag=     4.0000
  in kB      -6.38159    -9.44904   -10.01184    -0.23871     0.25332     6.91669
  largest force 6.2 meV/Å
```

The last point's cell, positions and forces are:

```
  volume of cell :      820.20
      direct lattice vectors                 reciprocal lattice vectors
     9.395605100 -0.009562300 -0.072373300     0.106022089 -0.042174828 -0.047739050
     3.574225800  9.007353900 -0.019621500     0.000200149  0.110965639  0.011322289
     3.953284500 -0.992420500  9.656468800     0.000795021 -0.000090615  0.103222736

 POSITION                                       TOTAL-FORCE (eV/Angst)
 -----------------------------------------------------------------------------------
      8.36084      7.72113      1.31103         0.000824     -0.000264      0.000528
      4.25576      8.41720      1.94981         0.000138     -0.000897     -0.000553
      7.13241      3.96881      1.80207        -0.000076      0.001325     -0.000061
      1.86147      3.26573      1.22504        -0.000070     -0.000319      0.000565
      3.17786      0.84245      2.07669        -0.000056     -0.000038     -0.001169
     12.55899      4.39438      9.53517         0.000578     -0.000134     -0.001375
      8.73246      1.83217      1.01459         0.000300      0.000538     -0.000280
      6.92527      6.33691      3.27699        -0.000792     -0.000359      0.000945
      6.06599      6.28697      0.58172         0.000293      0.000183      0.000665
     11.47311      8.08943      0.27630        -0.000639      0.000475     -0.003522
      9.40095      5.39140      2.55563        -0.000349     -0.000982     -0.000559
      4.08223      3.55954      2.84403         0.000852     -0.000054     -0.000580
     10.95475      6.66788      7.96541         0.000595      0.000359     -0.000702
      5.56424      8.40989      4.78030         0.000775     -0.000579      0.000140
      7.38636      1.37486      4.50730         0.000300     -0.001480     -0.000538
      3.27816      2.11731      5.30120         0.000207      0.000730     -0.000343
      9.68905      6.64000      5.00360         0.000669     -0.000064     -0.001060
      4.36892      5.91261      4.39256         0.000199      0.000581     -0.000385
      5.75265      3.51857      5.14759        -0.000364     -0.000121     -0.000924
     11.16179      7.95553      3.03659         0.000699      0.000949     -0.001062
     11.24829      4.44966      4.37006        -0.000115     -0.000699      0.000094
      5.86213      0.02424      6.37206        -0.000905      0.000183      0.001803
      5.08905     -0.06683      3.77974        -0.000781      0.001054      0.001211
     10.27887      1.80579      3.44998        -0.000239     -0.001085     -0.000144
     11.98057      8.09178      5.75681        -0.000141      0.000695     -0.000704
      6.52572      6.20861      6.06117         0.000667     -0.002009      0.003634
      5.95545      1.33148      1.53625        -0.000506     -0.000062      0.000002
     13.86564      2.31996      8.01055        -0.000460      0.000291     -0.000082
      9.73052      4.11611      7.75403        -0.000909     -0.000817      0.000084
     15.06137      4.82922      8.36958         0.002219      0.000099      0.000749
      8.51184      0.24638      8.30330         0.000257     -0.000185      0.000534
     12.59551     -0.43150      7.52541        -0.001929     -0.002657      0.000530
      8.13877      6.25478      8.35243         0.005792     -0.001852      0.001354
      9.94577      1.64781      6.36209        -0.000289      0.000057      0.000122
     13.77399      7.18219      7.68065        -0.003392      0.001557     -0.001118
      4.34379      3.73423      0.09838        -0.000572      0.000730     -0.000714
      7.44851      2.56990      7.02698        -0.000333     -0.000572     -0.001030
     12.90467      4.53809      6.71026         0.000688     -0.000312     -0.000703
     10.80162      1.78715      8.98452        -0.001087     -0.000319      0.001430
      5.55614     -0.11872      9.32039         0.000548      0.000786      0.000010
      8.50436      4.03073      4.84910         0.001024      0.000190      0.001115
      3.06460      5.83765      1.58082        -0.000554      0.000314      0.000964
      4.73755      0.21572      2.15051         0.000583     -0.000377      0.000515
     13.60480      4.04688      8.17344        -0.002642     -0.000132      0.000427
      7.17227      2.46458      0.92619         0.001745     -0.002371     -0.000800
      5.86299      6.69598      4.63067        -0.001617      0.001705     -0.002415
      7.28230      2.87576      5.39435         0.000916      0.002398      0.000947
     12.19309      7.55932      1.66096         0.001287     -0.000765      0.003130
      9.71666      5.13115      4.20041         0.000072      0.000629     -0.000011
      9.10742      2.18757      8.04585        -0.000508     -0.000659     -0.000687
     15.65313      6.69825      7.94964        -0.003159      0.001446     -0.000911
      9.67150      5.57855      8.52544        -0.002979      0.001582     -0.001300
     12.22925      7.80526      7.48747         0.001782     -0.001973      0.000073
      3.34196      4.08797      1.40394        -0.000371      0.000227      0.000473
      7.66722      5.83978      1.53802        -0.001048     -0.000328     -0.000334
      6.83980     -0.49659      4.75389        -0.000482      0.000258      0.000785
      4.75057      0.47413      7.79870         0.002433      0.002245      0.000120
     11.06228      1.23801      5.00321        -0.000090      0.000601      0.000968
      1.25422      1.34648      1.59501        -0.000059     -0.000092      0.000459
      3.80572      4.01036      4.82274         0.001070      0.000368     -0.000311
 -----------------------------------------------------------------------------------
    total drift:                               -0.003339     -0.005997     -0.001714
```

Strain 6 is ε₆ = 1.5%.

```
point 1
DAV:  70    -0.711581114568E+03   -0.12492E-05   -0.80964E-06  7712   0.138E-02
   1 F= -.71158111E+03 E0= -.71158111E+03  d E =-.456720E-44  mag=     4.0000
  in kB      -6.78368   -11.95883    -3.72321   -15.66564     1.15855     1.42941
  largest force 523.1 meV/Å
point 2
DAV:  30    -0.711616401118E+03   -0.60836E-06   -0.24085E-05  9184   0.261E-02
   1 F= -.71161640E+03 E0= -.71161640E+03  d E =-.577663E-39  mag=     4.0000
  in kB      -7.81722   -11.15138    -7.99994    -5.42977    -0.60181     0.24595
  largest force 73.3 meV/Å
point 3
DAV:  34    -0.711615321283E+03   -0.16296E-05   -0.28979E-05  9296   0.248E-02
   1 F= -.71161532E+03 E0= -.71161532E+03  d E =-.572080E-38  mag=     4.0000
  in kB      -6.72883   -11.00953    -8.49693    -5.28347    -0.43396     0.54917
  largest force 87.6 meV/Å
point 4
DAV:  61    -0.711615850325E+03   -0.21492E-06   -0.37243E-06  7688   0.159E-02
   1 F= -.71161585E+03 E0= -.71161585E+03  d E =-.961052E-15  mag=     4.0000
  in kB      -7.83827   -11.15539    -8.16121    -5.42304    -0.64544     0.30626
  largest force 68.7 meV/Å
point 5
DAV:  43    -0.711614533166E+03    0.17011E-05   -0.51870E-06  7744   0.178E-02
   1 F= -.71161453E+03 E0= -.71161453E+03  d E =-.916944E-41  mag=     4.0000
  in kB      -7.14964   -11.74184    -8.79480    -6.47124     0.12258     0.40900
  largest force 57.5 meV/Å
point 6
DAV:  64    -0.711618577894E+03   -0.63780E-06   -0.90460E-06  7890   0.167E-02
   1 F= -.71161858E+03 E0= -.71161858E+03  d E =-.386472E-49  mag=     4.0000
  in kB      -6.99389   -11.09846    -7.38987    -5.92807    -0.44653     0.39817
  largest force 35.4 meV/Å
point 7
DAV:  29    -0.711618383995E+03    0.26230E-05   -0.17814E-05  8460   0.181E-02
   1 F= -.71161838E+03 E0= -.71161838E+03  d E =-.251115E-39  mag=     4.0000
  in kB      -7.09357   -11.36908    -7.88845    -5.96633    -0.27799     0.34373
  largest force 46.0 meV/Å
point 8
DAV:  33    -0.711619475869E+03   -0.63332E-06   -0.83496E-06  7890   0.142E-02
   1 F= -.71161948E+03 E0= -.71161948E+03  d E =-.107119E-36  mag=     4.0000
  in kB      -7.16781   -11.28615    -7.65180    -5.88785    -0.38456     0.30172
  largest force 36.7 meV/Å
point 9
DAV:  23    -0.711619630205E+03    0.14176E-05   -0.13476E-05  8690   0.150E-02
   1 F= -.71161963E+03 E0= -.71161963E+03  d E =-.314980E-35  mag=     4.0000
  in kB      -7.31140   -11.35231    -7.87350    -5.90675    -0.34808     0.33448
  largest force 20.8 meV/Å
point 10
DAV:  17    -0.711619764155E+03   -0.25771E-05   -0.12643E-05  8480   0.161E-02
   1 F= -.71161976E+03 E0= -.71161976E+03  d E =-.170960E-34  mag=     4.0000
  in kB      -7.22137   -11.26103    -7.60884    -5.94019    -0.37680     0.33561
  largest force 10.9 meV/Å
point 11
DAV:  14    -0.711619751885E+03   -0.64067E-06   -0.29666E-06  7550   0.150E-02
   1 F= -.71161975E+03 E0= -.71161975E+03  d E =-.459956E-34  mag=     4.0000
  in kB      -7.17402   -11.25193    -7.60913    -5.93156    -0.38160     0.31640
  largest force 11.3 meV/Å
point 12
DAV:  14    -0.711619815663E+03   -0.10218E-05   -0.26880E-06  7520   0.143E-02
   1 F= -.71161982E+03 E0= -.71161982E+03  d E =-.119583E-33  mag=     4.0000
  in kB      -7.24078   -11.23384    -7.60196    -5.93409    -0.37767     0.32935
  largest force 9.1 meV/Å
point 13
DAV:  14    -0.711619758672E+03   -0.16330E-05   -0.54393E-06  8130   0.163E-02
   1 F= -.71161976E+03 E0= -.71161976E+03  d E =-.270846E-33  mag=     4.0000
  in kB      -7.25201   -11.26677    -7.62327    -5.93117    -0.40985     0.36554
  largest force 13.2 meV/Å
point 14
DAV:  14    -0.711619842256E+03   -0.20247E-05   -0.79360E-06  8360   0.160E-02
   1 F= -.71161984E+03 E0= -.71161984E+03  d E =-.379768E-33  mag=     4.0000
  in kB      -7.23424   -11.28723    -7.58355    -5.90559    -0.39413     0.32096
  largest force 6.6 meV/Å
point 15
DAV:  14    -0.711619799181E+03   -0.21528E-05   -0.96009E-06  8670   0.175E-02
   1 F= -.71161980E+03 E0= -.71161980E+03  d E =-.165414E-32  mag=     4.0000
  in kB      -7.23554   -11.23593    -7.62058    -5.93417    -0.36654     0.32591
  largest force 12.8 meV/Å
point 16
DAV:  14    -0.711619861229E+03   -0.11245E-05   -0.41569E-06  7820   0.151E-02
   1 F= -.71161986E+03 E0= -.71161986E+03  d E =-.192385E-32  mag=     4.0000
  in kB      -7.21956   -11.23131    -7.57356    -5.92897    -0.40508     0.34470
  largest force 7.2 meV/Å
point 17
DAV:  14    -0.711619835451E+03   -0.11024E-05   -0.41168E-06  7950   0.155E-02
   1 F= -.71161984E+03 E0= -.71161984E+03  d E =-.220247E-32  mag=     4.0000
  in kB      -7.25448   -11.31105    -7.62490    -5.90426    -0.38807     0.33497
  largest force 11.4 meV/Å
point 18
DAV:  14    -0.711619866559E+03   -0.10072E-05   -0.37963E-06  7780   0.163E-02
   1 F= -.71161987E+03 E0= -.71161987E+03  d E =-.377844E-32  mag=     4.0000
  in kB      -7.25758   -11.27356    -7.58677    -5.90570    -0.39818     0.31983
  largest force 8.6 meV/Å
point 19
DAV:  14    -0.711619840545E+03   -0.44650E-06   -0.20891E-06  7630   0.151E-02
   1 F= -.71161984E+03 E0= -.71161984E+03  d E =-.133894E-31  mag=     4.0000
  in kB      -7.22322   -11.17954    -7.54607    -5.97359    -0.38123     0.35126
  largest force 12.7 meV/Å
point 20
DAV:  14    -0.711619847717E+03   -0.81389E-06   -0.31125E-06  7740   0.166E-02
   1 F= -.71161985E+03 E0= -.71161985E+03  d E =-.114009E-31  mag=     4.0000
  in kB      -7.25475   -11.32370    -7.62649    -5.90116    -0.40018     0.31227
  largest force 11.3 meV/Å
point 21
DAV:  14    -0.711619897254E+03   -0.78402E-06   -0.42807E-06  7420   0.146E-02
   1 F= -.71161990E+03 E0= -.71161990E+03  d E =-.726814E-32  mag=     4.0000
  in kB      -7.24134   -11.29386    -7.57392    -5.90869    -0.38846     0.30590
  largest force 8.2 meV/Å
point 22
DAV:  14    -0.711619902625E+03   -0.87294E-06   -0.72844E-06  7290   0.111E-02
   1 F= -.71161990E+03 E0= -.71161990E+03  d E =-.970360E-32  mag=     4.0000
  in kB      -7.24262   -11.29416    -7.57518    -5.90961    -0.39093     0.30339
  largest force 8.0 meV/Å
```

The last point's cell, positions and forces are:

```
  volume of cell :      820.20
      direct lattice vectors                 reciprocal lattice vectors
     9.395519100  0.060904600 -0.001906400     0.106702445 -0.042975096 -0.048534215
     3.641834900  9.034161000  0.007185600    -0.000717051  0.110971017  0.011320788
     4.018491300 -0.962226000  9.686663300     0.000021532 -0.000090776  0.103216773

 POSITION                                       TOTAL-FORCE (eV/Angst)
 -----------------------------------------------------------------------------------
      8.43882      7.77788      1.39411         0.000203     -0.000246      0.000446
      4.33248      8.45176      1.96784        -0.000022      0.000907      0.000240
      7.16961      4.02646      1.83646        -0.000226      0.000191      0.000135
      1.90208      3.27608      1.24707        -0.000935      0.000309     -0.000114
      3.19910      0.86769      2.12088         0.000009      0.000043     -0.001097
     12.67498      4.49545      9.62482         0.000455     -0.000990      0.000460
      8.76025      1.89890      1.05184         0.000154      0.002220     -0.003395
      6.99246      6.38526      3.33730        -0.000025      0.000154     -0.002879
      6.12457      6.35007      0.63724         0.000026      0.000168     -0.002224
     11.53313      8.17914      0.36568        -0.001281     -0.000324      0.002013
      9.45627      5.44373      2.62066        -0.000850     -0.000562      0.000236
      4.13580      3.58578      2.87286        -0.000474     -0.000089     -0.000433
     11.06385      6.75336      8.05397         0.000835     -0.002245     -0.001362
      5.65671      8.45695      4.82537         0.000051      0.001516      0.000013
      7.44177      1.42122      4.58108         0.001258      0.000329     -0.001459
      3.33290      2.14947      5.31151        -0.000629     -0.000863     -0.000188
      9.75917      6.72168      5.06263        -0.000189      0.000897      0.000091
      4.44096      5.94894      4.43682        -0.000747     -0.001223      0.000725
      5.81868      3.56257      5.19784         0.000047     -0.000378     -0.000623
     11.24593      8.04138      3.11676        -0.001535     -0.001650      0.002747
     11.31159      4.53522      4.45079         0.000695      0.000311      0.000656
      5.89492      0.07193      6.42600        -0.000928      0.001558     -0.000049
      5.12239     -0.00600      3.82702        -0.000524      0.000847      0.000254
     10.30217      1.89478      3.52072         0.000650     -0.000292     -0.000360
     12.07366      8.15541      5.84205         0.000422      0.000419      0.001669
      6.61221      6.25164      6.10989         0.001681      0.001386     -0.003636
      5.98025      1.37409      1.57534         0.001757     -0.000634     -0.000051
     13.94658      2.42173      8.11125         0.000623     -0.000762      0.000399
      9.84998      4.18330      7.84233        -0.002697      0.001846      0.001137
     15.16922      4.93590      8.46603         0.001395      0.005002     -0.003802
      8.55975      0.31907      8.34913        -0.000956     -0.003525     -0.000196
     12.64216     -0.34645      7.64317        -0.001929     -0.002544     -0.000435
      8.25037      6.30906      8.41990        -0.007335      0.002767     -0.001386
     10.00750      1.72288      6.42476        -0.001195      0.000503     -0.000628
     13.88241      7.28048      7.78149         0.006504     -0.001580      0.001040
      4.38030      3.76714      0.13387        -0.000729      0.000113      0.000699
      7.52693      2.64976      7.09132        -0.000678     -0.000876      0.001001
     12.99155      4.64439      6.80860        -0.000258     -0.000193      0.001699
     10.88155      1.85208      9.05289        -0.002578      0.001847     -0.000828
      5.64083     -0.09098      9.36265         0.000674     -0.002359     -0.000615
      8.56874      4.09723      4.91516         0.000227      0.000749      0.002231
      3.12001      5.85921      1.60611         0.000666     -0.001081     -0.001327
      4.76532      0.25254      2.19579         0.001264      0.000938     -0.000668
     13.71270      4.15311      8.26162         0.000468     -0.000229     -0.000147
      7.19203      2.51650      0.96660         0.002227      0.000343     -0.000455
      5.93164      6.73773      4.68806        -0.000838     -0.003521      0.000683
      7.35200      2.93259      5.45600         0.001570     -0.000424      0.000395
     12.27413      7.65601      1.74178        -0.000520      0.000893     -0.000599
      9.77604      5.20711      4.26855         0.000168      0.000591      0.001975
      9.18669      2.25804      8.11032        -0.000752     -0.000251     -0.000264
     15.76281      6.81063      8.07059         0.002979      0.000188      0.003292
      9.78895      5.64961      8.60694         0.005021     -0.002639     -0.001329
     12.33602      7.89538      7.57581        -0.000262      0.001283      0.000044
      3.37723      4.10688      1.43911         0.000282      0.000552      0.001727
      7.72272      5.89723      1.59693        -0.001130     -0.000508      0.001416
      6.87188     -0.44491      4.81045         0.000514      0.001259     -0.002484
      4.79263      0.49693      7.85996         0.000195     -0.000082      0.004153
     11.12133      1.33687      5.06127        -0.002498     -0.000374      0.001037
      1.27866      1.35554      1.60172        -0.000541      0.000420      0.001274
      3.87161      4.04343      4.85017         0.000238     -0.000100     -0.000852
 -----------------------------------------------------------------------------------
    total drift:                               -0.007139     -0.008576     -0.000748
```

Strain 6 reversed is ε₆ = −1.5%.

```
point 1
DAV:  84    -0.711581405693E+03    0.25015E-05   -0.28875E-05  9288   0.174E-02
   1 F= -.71158141E+03 E0= -.71158141E+03  d E =-.247388E-38  mag=     4.0000
  in kB      -7.53766    -2.76733   -11.98169    16.12731    -1.32035    -1.09716
  largest force 529.5 meV/Å
point 2
DAV:  83    -0.711617443352E+03    0.22716E-05   -0.12181E-05  8400   0.229E-02
   1 F= -.71161744E+03 E0= -.71161744E+03  d E =-.907347E-40  mag=     4.0000
  in kB      -7.87259    -4.51496    -8.48102     5.83291     0.70544    -0.32695
  largest force 58.2 meV/Å
point 3
DAV:  41    -0.711607725822E+03   -0.10458E-05   -0.15479E-05  8360   0.143E-02
   1 F= -.71160773E+03 E0= -.71160773E+03  d E =-.475951E-35  mag=     4.0000
  in kB      -8.68562    -4.85867    -8.78565     6.65700     0.12968    -0.52895
  largest force 108.9 meV/Å
point 4
DAV:  30    -0.711620549830E+03    0.97336E-06   -0.72344E-06  8390   0.141E-02
   1 F= -.71162055E+03 E0= -.71162055E+03  d E =-.134129E-32  mag=     4.0000
  in kB      -8.23539    -3.97848    -7.95703     6.09202     0.45323    -0.25506
  largest force 24.9 meV/Å
point 5
DAV:  22    -0.711620567625E+03   -0.18769E-05   -0.24824E-05  9070   0.181E-02
   1 F= -.71162057E+03 E0= -.71162057E+03  d E =-.485440E-30  mag=     4.0000
  in kB      -8.49037    -4.19129    -8.35347     6.01727     0.55343    -0.33660
  largest force 26.1 meV/Å
point 6
DAV:  14    -0.711620954295E+03   -0.27970E-05   -0.10366E-05  8640   0.181E-02
   1 F= -.71162095E+03 E0= -.71162095E+03  d E =-.120776E-29  mag=     4.0000
  in kB      -8.41616    -4.20184    -8.09929     6.07452     0.44621    -0.31959
  largest force 7.8 meV/Å
point 7
DAV:  14    -0.711620835038E+03   -0.23571E-05   -0.95372E-06  8550   0.195E-02
   1 F= -.71162084E+03 E0= -.71162084E+03  d E =-.188638E-29  mag=     4.0000
  in kB      -8.30345    -4.25019    -8.13858     6.08549     0.48950    -0.33615
  largest force 17.6 meV/Å
point 8
DAV:  14    -0.711621012297E+03   -0.63965E-06   -0.29005E-06  7610   0.153E-02
   1 F= -.71162101E+03 E0= -.71162101E+03  d E =-.141929E-29  mag=     4.0000
  in kB      -8.36482    -4.21293    -8.24625     6.08256     0.48539    -0.31984
  largest force 9.5 meV/Å
point 9
DAV:  14    -0.711620942856E+03   -0.16645E-05   -0.54381E-06  8010   0.149E-02
   1 F= -.71162094E+03 E0= -.71162094E+03  d E =-.446310E-29  mag=     4.0000
  in kB      -8.46821    -4.17394    -8.00092     6.08988     0.42557    -0.33821
  largest force 12.9 meV/Å
point 10
DAV:  14    -0.711621014363E+03   -0.13266E-05   -0.68169E-06  8380   0.146E-02
   1 F= -.71162101E+03 E0= -.71162101E+03  d E =-.340876E-29  mag=     4.0000
  in kB      -8.38210    -4.21967    -8.14160     6.07572     0.49293    -0.34472
  largest force 8.4 meV/Å
point 11
DAV:  14    -0.711620963213E+03   -0.10385E-05   -0.34153E-06  7820   0.145E-02
   1 F= -.71162096E+03 E0= -.71162096E+03  d E =-.132022E-28  mag=     4.0000
  in kB      -8.30604    -4.23130    -8.19655     6.07385     0.46371    -0.31938
  largest force 15.6 meV/Å
point 12
DAV:  14    -0.711621045771E+03   -0.22947E-05   -0.11913E-05  8860   0.183E-02
   1 F= -.71162105E+03 E0= -.71162105E+03  d E =-.671614E-29  mag=     4.0000
  in kB      -8.42109    -4.20001    -8.06832     6.08189     0.44364    -0.33155
  largest force 6.4 meV/Å
point 13
DAV:  14    -0.711621039742E+03   -0.15744E-05   -0.77403E-06  8400   0.152E-02
   1 F= -.71162104E+03 E0= -.71162104E+03  d E =-.210020E-28  mag=     4.0000
  in kB      -8.43157    -4.20848    -8.09530     6.07747     0.45920    -0.35430
  largest force 8.5 meV/Å
point 14
DAV:  14    -0.711621094386E+03   -0.21034E-05   -0.11787E-05  8540   0.186E-02
   1 F= -.71162109E+03 E0= -.71162109E+03  d E =-.129035E-28  mag=     4.0000
  in kB      -8.39057    -4.22989    -8.15224     6.08079     0.45894    -0.32303
  largest force 9.1 meV/Å
point 15
DAV:  14    -0.711621061053E+03   -0.56020E-06   -0.18647E-06  7390   0.140E-02
   1 F= -.71162106E+03 E0= -.71162106E+03  d E =-.235368E-28  mag=     4.0000
  in kB      -8.39656    -4.21914    -8.11349     6.08447     0.46643    -0.34583
  largest force 9.7 meV/Å
point 16
DAV:  14    -0.711621109833E+03   -0.10742E-05   -0.49600E-06  7850   0.150E-02
   1 F= -.71162111E+03 E0= -.71162111E+03  d E =-.327342E-28  mag=     4.0000
  in kB      -8.41292    -4.19540    -8.09140     6.06795     0.45062    -0.34384
  largest force 6.1 meV/Å
point 17
DAV:  14    -0.711621083415E+03   -0.61517E-06   -0.24433E-06  7450   0.143E-02
   1 F= -.71162108E+03 E0= -.71162108E+03  d E =-.494902E-28  mag=     4.0000
  in kB      -8.42341    -4.23404    -8.16876     6.08768     0.49269    -0.36534
  largest force 12.0 meV/Å
point 18
DAV:  14    -0.711621114294E+03   -0.54682E-06   -0.23217E-06  7490   0.158E-02
   1 F= -.71162111E+03 E0= -.71162111E+03  d E =-.492453E-28  mag=     4.0000
  in kB      -8.39804    -4.22965    -8.14560     6.08112     0.45510    -0.33461
  largest force 8.3 meV/Å
point 19
DAV:  14    -0.711621087058E+03   -0.10733E-05   -0.60396E-06  7830   0.163E-02
   1 F= -.71162109E+03 E0= -.71162109E+03  d E =-.615374E-28  mag=     4.0000
  in kB      -8.42142    -4.18475    -8.05901     6.06470     0.45886    -0.33371
  largest force 7.1 meV/Å
point 20
DAV:  14    -0.711621129230E+03   -0.56072E-06   -0.26617E-06  6600   0.140E-02
   1 F= -.71162113E+03 E0= -.71162113E+03  d E =-.917918E-28  mag=     4.0000
  in kB      -8.41129    -4.19473    -8.08335     6.06904     0.45061    -0.34934
  largest force 7.0 meV/Å
point 21
DAV:  14    -0.711621133876E+03   -0.15435E-06   -0.10052E-06  5670   0.945E-03
   1 F= -.71162113E+03 E0= -.71162113E+03  d E =-.115129E-27  mag=     4.0000
  in kB      -8.41760    -4.19906    -8.09130     6.06677     0.45144    -0.35331
  largest force 5.4 meV/Å
```

The last point's cell, positions and forces are:

```
  volume of cell :      820.20
      direct lattice vectors                 reciprocal lattice vectors
     9.395662500 -0.080029200 -0.001906400     0.106069787 -0.041379304 -0.048534216
     3.506724500  8.980546800  0.007185600     0.000947527  0.110972746  0.011320788
     4.033377700 -1.022615000  9.686663300     0.000020172 -0.000090464  0.103216773

 POSITION                                       TOTAL-FORCE (eV/Angst)
 -----------------------------------------------------------------------------------
      8.29478      7.67091      1.36419         0.000681      0.001056     -0.000654
      4.20207      8.37974      1.94210         0.000118      0.000341      0.000206
      7.13944      3.89977      1.86524         0.000170      0.001114     -0.000282
     11.24953      3.17494      1.27653         0.000274     -0.000105      0.000116
      3.17909      0.82013      2.14616        -0.001356     -0.000966      0.001660
     12.60400      4.29979      9.62778         0.000248      0.001275      0.000922
      8.74569      1.76901      1.02505        -0.001734     -0.000868      0.002044
      6.90086      6.28358      3.32924         0.000766      0.001671     -0.001593
      6.02765      6.20624      0.63151        -0.000302      0.000102     -0.000382
     11.38020      7.98061      0.36897         0.000610     -0.000763      0.003456
      9.37925      5.35089      2.62190        -0.000859     -0.000210      0.001631
      4.11301      3.56231      2.86844        -0.000394     -0.000772      0.000016
     10.96356      6.58460      8.04855        -0.000360     -0.000430      0.000226
      5.55960      8.37515      4.83723        -0.001111      0.000713      0.001751
      7.38930      1.33230      4.55615         0.000629     -0.000036     -0.000161
      3.28137      2.10218      5.27667        -0.000577     -0.001085      0.001212
      9.68275      6.55903      5.08842        -0.000096     -0.001039      0.000894
      4.36622      5.89645      4.46193         0.000104     -0.001231      0.000103
      5.75132      3.47662      5.22928         0.001615     -0.001022     -0.000246
     11.13227      7.87114      3.12709         0.000111     -0.000390      0.001343
     11.25427      4.37841      4.41713         0.000478      0.000609     -0.000939
      5.89628     -0.02450      6.41938        -0.001745      0.000614     -0.001790
      5.12097     -0.13200      3.81995         0.000601     -0.000071     -0.001947
     10.23971      1.70108      3.52221        -0.000337      0.000060     -0.000214
     11.95993      8.03215      5.84243        -0.000449      0.000272      0.001639
      6.55618      6.17559      6.11167         0.001266      0.000460     -0.004463
      5.96292      1.28606      1.58548        -0.001174      0.002077     -0.000956
     13.89483      2.21095      8.10283        -0.001369     -0.000004      0.001993
      9.74358      4.05086      7.81587        -0.001028     -0.002308     -0.000106
     15.08107      4.70887      8.44269        -0.001064     -0.004541     -0.001415
      8.59628      0.16774      8.37662         0.000990      0.002047      0.000484
     12.67205     -0.54019      7.67462         0.000835      0.003216      0.000492
      8.14925      6.18317      8.45146         0.000353      0.000545     -0.001420
      9.98897      1.57016      6.44106        -0.002605      0.000127      0.001147
     13.78434      7.07169      7.75079        -0.000510     -0.000755     -0.000291
      4.31078      3.70706      0.12165         0.000840     -0.000283     -0.001882
      7.48115      2.48903      7.08619         0.000470     -0.003104      0.001997
     12.88881      4.42302      6.80646         0.000436      0.000084     -0.000841
     10.85288      1.72915      9.06689         0.000252      0.000853     -0.002640
      5.68054     -0.13945      9.36592         0.000160      0.000073     -0.000277
      8.50992      3.96382      4.90837         0.000012     -0.001259      0.001119
      3.02933      5.81519      1.59893         0.000245     -0.001756      0.000967
      4.73930      0.17913      2.20309         0.000621      0.002050     -0.000222
     13.62022      3.93452      8.25465         0.004743      0.002416     -0.001019
      7.18149      2.40967      0.96496        -0.000129      0.002749     -0.000008
      5.86820      6.66417      4.69471         0.001317      0.000555      0.001049
      7.28160      2.82205      5.46065         0.001239     -0.002520     -0.000193
     12.13355      7.46049      1.73927        -0.002703      0.000111     -0.001586
      9.72008      5.06391      4.25750         0.001181     -0.000953     -0.000779
      9.15237      2.11674      8.11229        -0.001268      0.000340      0.000015
     15.66436      6.57272      8.07376         0.001383      0.000249      0.001359
      9.68218      5.49863      8.61320         0.000908      0.001336      0.000696
     12.24302      7.71220      7.56614         0.001568     -0.001070     -0.000318
      3.33617      4.07271      1.44061        -0.001153     -0.000076      0.002026
      7.63283      5.78107      1.59409         0.002542      0.002532      0.000535
      6.87844     -0.54715      4.81141        -0.001660     -0.002252      0.000427
      4.82285      0.43920      7.86579        -0.004030     -0.001365     -0.001045
     11.07039      1.15269      5.06010         0.000371      0.001826     -0.003340
      1.25862      1.33482      1.60448        -0.000017     -0.000732     -0.000648
      3.81017      3.99348      4.84528        -0.000107      0.000493      0.000131
 -----------------------------------------------------------------------------------
    total drift:                               -0.006096     -0.002024     -0.001596
```

### From the stresses to their changes

With a finite basis, VASP's normal stresses carry an offset, which its energies don't, and which falls as one over the volume. It can be read from any strain that changes the volume, provided that both its cells settled and stayed in the same state. Between the two signs, Simpson's rule gives the work per volume as (σ₊ + 4σ₀ + σ₋)·ε/3, and the excess of that over the rise in energy per volume, divided by the change in relative volume, is the offset.

| strain | work (MPa) | rise in energy (MPa) | change in relative volume | offset (GPa) |
| --- | --- | --- | --- | --- |
| 1 | 15.26 | 0.10 | 0.020 | 0.758 |
| 2 | 15.40 | 0.49 | 0.020 | 0.745 |
| 3 | 15.84 | 0.52 | 0.020 | 0.766 |

Their median, 0.758 GPa, times the unstrained volume over the cell's own, is taken off every normal stress from here on. The values span 0.021 GPa. That leaves the unstrained cell with a stress of 0.010 0.014 0.033 -0.003 -0.002 -0.008 GPa.

Strain 1. Less the offset, the relaxed stress is 1.584 0.724 0.609 -0.020 0.081 -0.044 GPa, and the opposite strain's -1.594 -0.717 -0.555 0.013 -0.092 0.028. Half their difference is 1.589 0.721 0.582 -0.016 0.086 -0.036 GPa. From the first points, with the atoms clamped, it is 3.431 1.115 1.163 -0.160 0.135 -0.034 GPa. The atoms relaxed away from where the strain put them. Taking half the difference between the two signs, the root mean square and the largest shift of each element are, in mÅ: O 13.2 and 28.4; V 9.4 and 14.4; Nb 7.0 and 9.9; Sn 1.8 and 2.3.

Strain 2. Less the offset, the relaxed stress is 0.720 1.755 0.440 0.113 -0.129 0.222 GPa, and the opposite strain's -0.730 -1.740 -0.397 -0.109 0.111 -0.250. Half their difference is 0.725 1.747 0.419 0.111 -0.120 0.236 GPa. From the first points, with the atoms clamped, it is 1.289 3.686 0.798 0.268 0.005 0.295 GPa. The atoms relaxed away from where the strain put them. Taking half the difference between the two signs, the root mean square and the largest shift of each element are, in mÅ: O 17.0 and 28.6; V 11.2 and 18.1; Nb 12.5 and 19.9; Sn 2.0 and 2.1.

Strain 3. Less the offset, the relaxed stress is 0.589 0.436 1.562 0.265 -0.132 -0.035 GPa, and the opposite strain's -0.579 -0.407 -1.492 -0.277 0.119 0.003. Half their difference is 0.584 0.422 1.527 0.271 -0.126 -0.019 GPa. From the first points, with the atoms clamped, it is 1.160 0.790 3.801 0.041 0.061 -0.284 GPa. The atoms relaxed away from where the strain put them. Taking half the difference between the two signs, the root mean square and the largest shift of each element are, in mÅ: O 23.2 and 38.8; V 15.5 and 23.6; Nb 14.6 and 22.4; Sn 3.0 and 3.3.

Strain 4. Less the offset, the relaxed stress is -0.006 0.178 0.439 0.415 0.025 0.035 GPa, and the opposite strain's 0.039 -0.146 -0.357 -0.408 -0.023 -0.054. Half their difference is -0.022 0.162 0.398 0.411 0.024 0.044 GPa. From the first points, with the atoms clamped, it is -0.282 0.409 0.060 1.057 -0.399 -0.111 GPa. The atoms relaxed away from where the strain put them. Taking half the difference between the two signs, the root mean square and the largest shift of each element are, in mÅ: O 17.2 and 33.4; V 11.0 and 17.9; Nb 14.5 and 21.3; Sn 3.8 and 5.3.

Strain 5. Less the offset, the relaxed stress is 0.141 -0.169 -0.129 0.022 0.641 -0.043 GPa, and the opposite strain's -0.120 0.187 0.243 -0.025 -0.692 0.024. Half their difference is 0.130 -0.178 -0.186 0.024 0.666 -0.034 GPa. From the first points, with the atoms clamped, it is 0.214 -0.142 0.104 -0.387 1.596 -0.136 GPa. The atoms relaxed away from where the strain put them. Taking the sign whose positions were kept, the root mean square and the largest shift of each element are, in mÅ: O 19.8 and 47.0; V 12.3 and 17.8; Nb 20.5 and 29.8; Sn 6.2 and 8.0.

Strain 6. Less the offset, the relaxed stress is -0.034 0.371 -0.001 0.039 -0.030 0.591 GPa, and the opposite strain's 0.084 -0.338 0.051 -0.045 0.035 -0.607. Half their difference is -0.059 0.355 -0.026 0.042 -0.033 0.599 GPa. From the first points, with the atoms clamped, it is -0.038 0.460 -0.413 -0.124 -0.126 1.590 GPa. The atoms relaxed away from where the strain put them. Taking half the difference between the two signs, the root mean square and the largest shift of each element are, in mÅ: O 18.6 and 28.7; V 13.2 and 20.3; Nb 13.7 and 20.2; Sn 3.4 and 4.6.

### Checks

The energies give a second estimate of each strain's stiffness, ε·Cε/|ε|², which owes nothing to the stresses. It can be much noisier, since the number of plane waves changes in steps with the cell, and so is only a check against gross errors. The sag is the work done on a cell, by the trapezoid rule, less its rise in energy, as a mean over the two signs. It is near zero if the response is linear, and large if the atoms or electrons fell into another state.

| strain | stiffness from the stresses (GPa) | from the energies (GPa) | mean sag (meV/atom) | largest shift of an atom (mÅ) | largest stress that the fit misses (GPa) |
| --- | --- | --- | --- | --- | --- |
| 1 | 158.9 | 159.9 | -0.004 | 29.1 | 0.002 |
| 2 | 174.7 | 175.9 | -0.005 | 29.2 | 0.002 |
| 3 | 152.7 | 149.4 | 0.014 | 40.5 | 0.004 |
| 4 | 27.4 | 28.2 | -0.008 | 34.1 | 0.002 |
| 5 | 44.4 | 44.9 | -0.005 | 47.0 | 0.001 |
| 6 | 39.9 | 40.6 | -0.007 | 29.7 | 0.001 |

To test the strain's size, strain 6 was repeated at half of it.

For ε₆ = 0.75%, the points were:

```
point 1
DAV:  50    -0.711628487257E+03   -0.25824E-05   -0.71679E-06  7744   0.138E-02
   1 F= -.71162849E+03 E0= -.71162849E+03  d E =-.125048E-59  mag=     4.0001
  in kB      -7.48636   -10.07044    -5.91468    -7.78924     0.63079     0.69079
  largest force 262.4 meV/Å
point 2
DAV:  30    -0.711637568603E+03   -0.71531E-06   -0.10620E-05  7784   0.207E-02
   1 F= -.71163757E+03 E0= -.71163757E+03  d E =-.166632E-44  mag=     4.0000
  in kB      -7.72195    -9.35312    -7.79973    -2.72775    -0.33994     0.22557
  largest force 28.9 meV/Å
point 3
DAV:  51    -0.711637549387E+03    0.16380E-05   -0.69473E-06  7680   0.167E-02
   1 F= -.71163755E+03 E0= -.71163755E+03  d E =-.212151E-51  mag=     4.0000
  in kB      -7.71673    -9.41940    -7.74072    -2.78876    -0.31670     0.17091
  largest force 31.0 meV/Å
point 4
DAV:  20    -0.711636683583E+03   -0.27547E-05   -0.13517E-05  8560   0.178E-02
   1 F= -.71163668E+03 E0= -.71163668E+03  d E =-.584626E-40  mag=     4.0000
  in kB      -7.46417    -9.77199    -8.29016    -3.17727    -0.00039     0.20153
  largest force 38.9 meV/Å
point 5
DAV:  12    -0.711638214966E+03   -0.27368E-05   -0.22750E-05  9020   0.306E-02
   1 F= -.71163821E+03 E0= -.71163821E+03  d E =-.622390E-37  mag=     4.0000
  in kB      -7.45313    -9.48949    -7.57364    -2.89959    -0.26636     0.17225
  largest force 13.2 meV/Å
point 6
DAV:  14    -0.711638040639E+03   -0.19071E-05   -0.79318E-06  8090   0.187E-02
   1 F= -.71163804E+03 E0= -.71163804E+03  d E =-.456144E-37  mag=     4.0000
  in kB      -7.31416    -9.54338    -7.66940    -2.95282    -0.13776     0.15038
  largest force 22.6 meV/Å
point 7
DAV:  14    -0.711638296356E+03   -0.94326E-06   -0.38229E-06  7460   0.164E-02
   1 F= -.71163830E+03 E0= -.71163830E+03  d E =-.846084E-36  mag=     4.0000
  in kB      -7.43702    -9.49210    -7.79173    -2.94659    -0.18776     0.17952
  largest force 7.2 meV/Å
point 8
DAV:  14    -0.711638185589E+03   -0.55102E-06   -0.19718E-06  7560   0.151E-02
   1 F= -.71163819E+03 E0= -.71163819E+03  d E =-.818118E-35  mag=     4.0000
  in kB      -7.49225    -9.47880    -7.72762    -2.95621    -0.18221     0.15347
  largest force 13.2 meV/Å
point 9
DAV:  14    -0.711638283959E+03   -0.43479E-06   -0.21479E-06  7620   0.144E-02
   1 F= -.71163828E+03 E0= -.71163828E+03  d E =-.952803E-35  mag=     4.0000
  in kB      -7.42546    -9.46517    -7.67058    -2.96333    -0.21246     0.18034
  largest force 6.5 meV/Å
point 10
DAV:  14    -0.711638253795E+03   -0.53237E-06   -0.27868E-06  7570   0.152E-02
   1 F= -.71163825E+03 E0= -.71163825E+03  d E =-.672528E-35  mag=     4.0000
  in kB      -7.38845    -9.51896    -7.81206    -2.93044    -0.16496     0.16145
  largest force 13.3 meV/Å
point 11
DAV:  14    -0.711638294845E+03   -0.27757E-06   -0.16511E-06  7480   0.149E-02
   1 F= -.71163829E+03 E0= -.71163829E+03  d E =-.657716E-34  mag=     4.0000
  in kB      -7.46373    -9.48317    -7.72164    -2.94020    -0.20607     0.17871
  largest force 12.0 meV/Å
point 12
DAV:  14    -0.711638284334E+03   -0.25491E-06   -0.16326E-06  7480   0.143E-02
   1 F= -.71163828E+03 E0= -.71163828E+03  d E =-.338915E-33  mag=     4.0000
  in kB      -7.44608    -9.44528    -7.64665    -2.94522    -0.24009     0.17823
  largest force 11.2 meV/Å
point 13
DAV:  14    -0.711638265877E+03   -0.25209E-06   -0.18144E-06  7540   0.148E-02
   1 F= -.71163827E+03 E0= -.71163827E+03  d E =-.180470E-33  mag=     4.0000
  in kB      -7.43368    -9.52260    -7.81685    -2.94580    -0.15856     0.16865
  largest force 7.3 meV/Å
point 14
DAV:  14    -0.711638289722E+03   -0.29302E-06   -0.17960E-06  7460   0.153E-02
   1 F= -.71163829E+03 E0= -.71163829E+03  d E =-.163381E-33  mag=     4.0000
  in kB      -7.40415    -9.51906    -7.75218    -2.92418    -0.19912     0.17482
  largest force 12.4 meV/Å
point 15
DAV:  14    -0.711638289531E+03   -0.12551E-06   -0.11257E-06  7100   0.129E-02
   1 F= -.71163829E+03 E0= -.71163829E+03  d E =-.236794E-32  mag=     4.0000
  in kB      -7.45481    -9.43733    -7.63684    -2.94692    -0.24939     0.20678
  largest force 12.2 meV/Å
point 16
DAV:  14    -0.711638241484E+03   -0.16687E-06   -0.14213E-06  7510   0.140E-02
   1 F= -.71163824E+03 E0= -.71163824E+03  d E =-.442278E-32  mag=     4.0000
  in kB      -7.47831    -9.47744    -7.79083    -2.91911    -0.18104     0.13379
  largest force 13.9 meV/Å
point 17
DAV:  14    -0.711638257663E+03   -0.29023E-06   -0.20555E-06  7600   0.152E-02
   1 F= -.71163826E+03 E0= -.71163826E+03  d E =-.905766E-33  mag=     4.0000
  in kB      -7.39339    -9.51860    -7.83253    -2.95375    -0.15809     0.19015
  largest force 13.2 meV/Å
point 18
DAV:  14    -0.711638301933E+03   -0.25827E-06   -0.18594E-06  7460   0.141E-02
   1 F= -.71163830E+03 E0= -.71163830E+03  d E =-.305607E-32  mag=     4.0000
  in kB      -7.43376    -9.48326    -7.63954    -2.92557    -0.24581     0.18988
  largest force 7.2 meV/Å
point 19
DAV:  14    -0.711638229098E+03   -0.19604E-06   -0.15571E-06  7360   0.147E-02
   1 F= -.71163823E+03 E0= -.71163823E+03  d E =-.273992E-31  mag=     4.0000
  in kB      -7.47845    -9.44594    -7.76808    -2.91398    -0.23205     0.17262
  largest force 14.6 meV/Å
point 20
DAV:  14    -0.711638295968E+03   -0.14313E-06   -0.12427E-06  7210   0.138E-02
   1 F= -.71163830E+03 E0= -.71163830E+03  d E =-.126448E-31  mag=     4.0000
  in kB      -7.42552    -9.45495    -7.67888    -2.95452    -0.22015     0.19122
  largest force 9.3 meV/Å
point 21
DAV:  14    -0.711638296915E+03   -0.41575E-07   -0.38239E-07  5280   0.733E-03
   1 F= -.71163830E+03 E0= -.71163830E+03  d E =-.187663E-31  mag=     4.0000
  in kB      -7.43019    -9.45919    -7.68423    -2.95522    -0.21896     0.18825
  largest force 4.8 meV/Å
```

For ε₆ = −0.75%, the points were:

```
point 1
DAV:  60    -0.711628234416E+03    0.11766E-05   -0.56749E-06  7936   0.141E-02
   1 F= -.71162823E+03 E0= -.71162823E+03  d E =-.500872E-46  mag=     4.0000
  in kB      -7.93559    -5.48669   -10.03852     8.12936    -0.63402    -0.69287
  largest force 267.4 meV/Å
point 2
DAV:  27    -0.711637303076E+03   -0.20215E-05   -0.18143E-05  7712   0.179E-02
   1 F= -.71163730E+03 E0= -.71163730E+03  d E =-.401453E-38  mag=     4.0000
  in kB      -7.77248    -6.03166    -8.05591     2.94632     0.30673    -0.03079
  largest force 47.3 meV/Å
point 3
DAV:  30    -0.711636271549E+03   -0.17527E-05   -0.20302E-05  8768   0.196E-02
   1 F= -.71163627E+03 E0= -.71163627E+03  d E =-.334676E-36  mag=     4.0000
  in kB      -7.94243    -6.11457    -7.48130     2.34312     0.32624    -0.18026
  largest force 72.9 meV/Å
point 4
DAV:  89    -0.711636904154E+03    0.23757E-05   -0.78179E-06  7736   0.170E-02
   1 F= -.71163690E+03 E0= -.71163690E+03  d E =-.107077E-32  mag=     4.0000
  in kB      -7.80387    -6.04707    -8.11719     2.92365     0.30386    -0.00640
  largest force 50.6 meV/Å
point 5
DAV:  32    -0.711633934400E+03   -0.91622E-06   -0.10067E-05  7648   0.194E-02
   1 F= -.71163393E+03 E0= -.71163393E+03  d E =-.816920E-32  mag=     4.0000
  in kB      -8.24211    -6.23486    -7.99923     3.48229     0.12537    -0.32942
  largest force 92.9 meV/Å
point 6
DAV:  74    -0.711635170031E+03   -0.28155E-05   -0.38140E-06  7040   0.879E-03
   1 F= -.71163517E+03 E0= -.71163517E+03  d E =-.564957E-39  mag=     4.0000
  in kB      -7.83536    -5.75663    -8.07656     3.19101     0.17074     0.13474
  largest force 78.6 meV/Å
point 7
DAV:  27    -0.711636449670E+03   -0.22588E-05   -0.22622E-05 10520   0.212E-02
   1 F= -.71163645E+03 E0= -.71163645E+03  d E =-.267398E-38  mag=     4.0000
  in kB      -7.72600    -5.90460    -8.31968     2.98564     0.30912    -0.03528
  largest force 48.2 meV/Å
point 8
DAV:  28    -0.711637013347E+03   -0.18294E-05   -0.94820E-06  8120   0.156E-02
   1 F= -.71163701E+03 E0= -.71163701E+03  d E =-.172408E-37  mag=     4.0000
  in kB      -7.76935    -5.90023    -8.16876     3.00885     0.29045    -0.04755
  largest force 50.0 meV/Å
point 9
DAV:  38    -0.711637824465E+03   -0.18247E-05   -0.25849E-06  7650   0.837E-03
   1 F= -.71163782E+03 E0= -.71163782E+03  d E =-.440602E-36  mag=     4.0000
  in kB      -7.83161    -5.90119    -8.03722     3.14993     0.25463    -0.14292
  largest force 16.9 meV/Å
point 10
DAV:  35    -0.711638031478E+03   -0.12826E-05   -0.13439E-05  9740   0.144E-02
   1 F= -.71163803E+03 E0= -.71163803E+03  d E =-.495404E-34  mag=     4.0000
  in kB      -8.00926    -5.93411    -8.06263     3.08583     0.26986    -0.17196
  largest force 12.7 meV/Å
point 11
DAV:  26    -0.711638279926E+03   -0.28755E-05   -0.21211E-05 10220   0.136E-02
   1 F= -.71163828E+03 E0= -.71163828E+03  d E =-.821694E-33  mag=     4.0000
  in kB      -7.97761    -5.92864    -8.10545     3.04582     0.26394    -0.15351
  largest force 15.3 meV/Å
point 12
DAV:  14    -0.711638357920E+03   -0.25395E-05   -0.73860E-06  7940   0.150E-02
   1 F= -.71163836E+03 E0= -.71163836E+03  d E =-.177563E-32  mag=     4.0000
  in kB      -7.98152    -5.92432    -7.98732     3.09761     0.21756    -0.11056
  largest force 6.0 meV/Å
point 13
DAV:  17    -0.711638310484E+03   -0.21493E-05   -0.82452E-06  8050   0.149E-02
   1 F= -.71163831E+03 E0= -.71163831E+03  d E =-.146769E-31  mag=     4.0000
  in kB      -7.96791    -5.94218    -8.03585     3.11580     0.21912    -0.12275
  largest force 17.4 meV/Å
point 14
DAV:  14    -0.711638344641E+03   -0.13137E-05   -0.58645E-06  8130   0.148E-02
   1 F= -.71163834E+03 E0= -.71163834E+03  d E =-.848193E-31  mag=     4.0000
  in kB      -8.01300    -5.93909    -8.08043     3.03747     0.27336    -0.13253
  largest force 14.9 meV/Å
point 15
DAV:  14    -0.711638404773E+03   -0.10466E-05   -0.55263E-06  8270   0.140E-02
   1 F= -.71163840E+03 E0= -.71163840E+03  d E =-.197384E-30  mag=     4.0000
  in kB      -8.00778    -5.95078    -8.04713     3.09254     0.24053    -0.16086
  largest force 8.8 meV/Å
point 16
DAV: 109    -0.711627287585E+03    0.13576E-04   -0.61457E-05  8690   0.369E-02
   1 F= -.71162729E+03 E0= -.71162729E+03  d E =-.241799E-24  mag=     3.9981
  in kB      -7.26764    -5.55443    -8.03320     3.09513     0.46523     0.31718
  largest force 134.7 meV/Å
point 17
DAV:  37    -0.711633830488E+03   -0.24714E-05   -0.22224E-05  8690   0.151E-02
   1 F= -.71163383E+03 E0= -.71163383E+03  d E =-.470308E-31  mag=     4.0000
  in kB      -7.65295    -5.64810    -7.94502     2.89155     0.00538     0.39978
  largest force 107.8 meV/Å
point 18
DAV:  29    -0.711636039991E+03   -0.18629E-06   -0.32514E-06  7680   0.971E-03
   1 F= -.71163604E+03 E0= -.71163604E+03  d E =-.387348E-31  mag=     4.0000
  in kB      -7.69818    -5.92519    -8.12790     3.00409     0.19413     0.08191
  largest force 91.5 meV/Å
point 19
DAV:  97    -0.711635617394E+03   -0.14987E-05   -0.21925E-05  8770   0.218E-02
   1 F= -.71163562E+03 E0= -.71163562E+03  d E =-.445561E-38  mag=     4.0000
  in kB      -7.63288    -5.92447    -8.16849     2.98092     0.18003     0.15174
  largest force 70.6 meV/Å
point 20
DAV:  25    -0.711633698945E+03    0.12905E-05   -0.28813E-05  9150   0.258E-02
   1 F= -.71163370E+03 E0= -.71163370E+03  d E =-.676252E-35  mag=     4.0000
  in kB      -8.07463    -5.92571    -8.10305     3.06175     0.23438     0.06425
  largest force 71.5 meV/Å
point 21
DAV:  35    -0.711637584317E+03   -0.72182E-06   -0.10459E-05  8560   0.136E-02
   1 F= -.71163758E+03 E0= -.71163758E+03  d E =-.650622E-37  mag=     4.0000
  in kB      -7.83342    -5.93224    -8.11748     3.09152     0.27805    -0.15111
  largest force 16.7 meV/Å
point 22
DAV:  30    -0.711637767798E+03    0.10697E-05   -0.10417E-05  7670   0.138E-02
   1 F= -.71163777E+03 E0= -.71163777E+03  d E =-.165963E-34  mag=     4.0000
  in kB      -7.98030    -5.88574    -8.07227     3.08048     0.28777    -0.17116
  largest force 21.4 meV/Å
point 23
DAV:  29    -0.711638279309E+03   -0.18159E-05   -0.14805E-05  9460   0.155E-02
   1 F= -.71163828E+03 E0= -.71163828E+03  d E =-.142200E-33  mag=     4.0000
  in kB      -7.94085    -5.90431    -8.04893     3.07911     0.24257    -0.14356
  largest force 17.1 meV/Å
point 24
DAV:  17    -0.711638308676E+03   -0.81916E-06   -0.51371E-06  7810   0.136E-02
   1 F= -.71163831E+03 E0= -.71163831E+03  d E =-.354667E-33  mag=     4.0000
  in kB      -7.98070    -5.94245    -8.07677     3.07421     0.24695    -0.15203
  largest force 18.7 meV/Å
point 25
DAV:  89    -0.711637618441E+03    0.29007E-05   -0.12517E-05  8660   0.163E-02
   1 F= -.71163762E+03 E0= -.71163762E+03  d E =-.294423E-38  mag=     4.0000
  in kB      -7.96192    -5.82676    -8.05063     3.09113     0.23329    -0.10871
  largest force 16.8 meV/Å
point 26
DAV:  24    -0.711638091210E+03    0.16644E-05   -0.11629E-05  8530   0.136E-02
   1 F= -.71163809E+03 E0= -.71163809E+03  d E =-.513586E-33  mag=     4.0000
  in kB      -7.93284    -5.88731    -8.07449     3.08103     0.23762    -0.11423
  largest force 8.6 meV/Å
```

Less the offset, the relaxed stress is -0.015 0.188 0.010 0.022 -0.019 0.296 GPa, and the opposite strain's 0.035 -0.169 0.049 -0.024 0.011 -0.308. Half their difference is -0.025 0.179 -0.020 0.023 -0.015 0.302 GPa. Doubled, that is -0.050 0.357 -0.039 0.046 -0.030 0.604 GPa, against the whole strain's -0.059 0.355 -0.026 0.042 -0.033 0.599. The difference has a part of 0.0008 GPa that is common to the three normal stresses, and at most 0.0125 GPa besides. The first is read as noise in the pressure, which any strain would have, and over a normal strain of 1% it is 0.08 GPa in a constant. The second holds noise as well as any curvature, and over the whole strain's smallest component, 1.5%, it is 0.83 GPa.

### The tensor

A least-squares fit of a tensor with the crystal's symmetry to all these stresses has 15 to spare. It leaves at most 0.36 GPa unexplained in a constant, and a standard deviation of 0.18 GPa. With the atoms relaxed it is, in GPa:

```
   158.9     72.3     58.3     -1.5      8.7     -3.8
    72.3    174.7     42.0     10.9    -11.9     23.6
    58.3     42.0    152.7     26.7    -12.5     -1.8
    -1.5     10.9     26.7     27.4      1.6      2.9
     8.7    -11.9    -12.5      1.6     44.4     -2.2
    -3.8     23.6     -1.8      2.9     -2.2     39.9
```

With the atoms clamped it is:

```
   343.1    120.2    116.1    -18.0     14.0     -2.8
   120.2    368.6     79.4     27.1     -6.4     30.3
   116.1     79.4    380.1      4.0      6.7    -27.8
   -18.0     27.1      4.0     70.5    -26.2     -7.8
    14.0     -6.4      6.7    -26.2    106.4     -8.7
    -2.8     30.3    -27.8     -7.8     -8.7    106.0
```

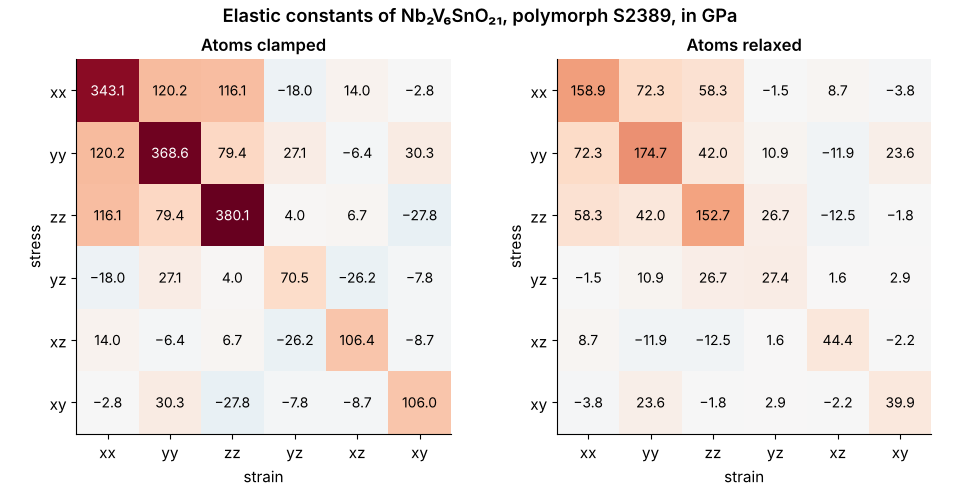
The elastic constants of polymorph S2389 in GPa, with the atoms carried along by the strain (left) and after they relax (right). The atoms' own relaxation lowers the six diagonal constants by 53 to 62%.

The error bar of a constant is taken as the root of the summed squares of the fit's scatter and the change with the size of the strain, which is √(0.18² + 0.83²) = 0.85 GPa. A constant with an index of 1, 2 or 3 also has the noise in the pressure, which makes √(0.85² + 0.08²) = 0.85 GPa. It covers those alone, as far as the runs here test them. It leaves out the k-mesh, which wasn't tested, the cutoff, the Fourier grids, the limit on forces, the stress left in the unstrained cell, the functional's error and the effect of temperature.

A crystal is mechanically stable if every strain costs energy, which needs all six eigenvalues to be positive in Kelvin's form, where each shear's row and column is multiplied by √2. They are 31.8, 57.3, 81.1, 121.1, 134.2 and 284.3 GPa. It is mechanically stable, since the tensor's least eigenvalue is 31.8 GPa, for a strain in the proportions ε₁ = 0.27, ε₂ = −0.15, ε₃ = −0.34, ε₄ = 1, ε₅ = −0.35. This tests uniform strains only. The atoms relax within each strained cell's own size and symmetry, so an unstable vibration need not show.

In 8 of the 15 cells, the unstrained one among them, the relaxation stopped above the limit on forces, at up to 14 meV/Å.

In 1 of the strained cells the time ran out before the last geometry could be calculated again, so its stress may be less settled than the others'. The largest shift of an atom leaves it out.

In 1 strained cell the first point's energy is 1.7 meV per atom from the work done, so the electrons hadn't settled there, or began in another state. The constants with the atoms clamped come from first points, so they, and any comparison with them, are unreliable.

### A polycrystal's moduli

The compliance is the tensor's inverse. In 1/TPa it is:

```
   10.07    -4.21    -4.09     6.20    -4.33     2.59
   -4.21     8.56     0.01    -3.29     2.98    -5.07
   -4.09     0.01    10.32   -10.63     4.13     1.06
    6.20    -3.29   -10.63    49.08    -6.92    -1.86
   -4.33     2.98     4.13    -6.92    25.56    -0.08
    2.59    -5.07     1.06    -1.86    -0.08    28.48
```

Voigt's bound gives every grain the same strain. With A = C₁₁ + C₂₂ + C₃₃ = 486.3, B = C₁₂ + C₁₃ + C₂₃ = 172.6 and D = C₄₄ + C₅₅ + C₆₆ = 111.8 GPa, the bulk modulus is (A + 2B)/9 = 92.4 GPa and the shear modulus (A − B + 3D)/15 = 43.3 GPa. Reuss's bound gives every grain the same stress. The same sums of the compliance are A′ = 28.94, B′ = -8.29 and D′ = 103.12 per TPa, so the bulk modulus is 1/(A′ + 2B′) = 80.9 GPa and the shear modulus 15/(4A′ − 4B′ + 3D′) = 32.7 GPa.

Hill's means of the two bounds are K = 86.7 GPa and G = 38.0 GPa. Young's modulus is then 9KG/(3K + G) = 99.5 GPa, and Poisson's ratio (3K − 2G)/(6K + 2G) = 0.309. The universal index of anisotropy comes from the ratios of the bounds, as 5 × 43.262/32.730 + 92.391/80.926 − 6 = 1.75, where an isotropic solid has 0.

Pugh's ratio K/G is 2.28. The larger it is, the more easily the crystal shears for its resistance to compression.

### How it depends on direction

Written with four indices, C_ijkl is the entry of Voigt's matrix, and S_ijkl is that of the compliance above, halved for each of its two pairs of indices that is a shear. Along a unit vector n, Young's modulus is 1/(S_ijkl n_i n_j n_k n_l), and the linear compressibility, by which a pressure shortens that direction, is S_ijkk n_i n_j. The shear modulus and Poisson's ratio also depend on a second direction at right angles, so the table has their ranges. The squares of the three sound speeds are the eigenvalues of C_ijkl n_j n_l over the density. The directions are those of the conventional cell.

| direction | Young's modulus (GPa) | linear compressibility (1/TPa) | shear modulus (GPa) | Poisson's ratio | sound speeds (km/s) |
| --- | --- | --- | --- | --- | --- |
| [1 0 0] | 99.3 | 1.77 | 35.1 to 39.1 | 0.10 to 0.72 | 3.19, 3.41, 6.46 |
| [0 1 0] | 162.1 | 3.51 | 23.6 to 29.2 | -0.08 to 0.51 | 2.78, 2.83, 7.17 |
| [0 0 1] | 72.1 | 7.26 | 22.5 to 59.1 | -0.07 to 0.55 | 2.52, 3.94, 5.94 |
| [1 1 0] | 100.1 | 1.94 | 37.4 to 45.1 | 0.17 to 0.63 | 3.18, 3.79, 6.65 |
| [1 −1 0] | 84.3 | 4.24 | 19.0 to 57.8 | 0.14 to 0.51 | 2.63, 3.97, 5.96 |
| [1 0 1] | 122.4 | 4.95 | 21.1 to 44.3 | -0.05 to 0.44 | 2.70, 3.49, 6.39 |
| [1 0 −1] | 113.7 | 4.54 | 17.4 to 42.6 | 0.14 to 0.34 | 2.23, 3.49, 6.47 |
| [0 1 1] | 107.4 | 2.25 | 43.4 to 49.4 | 0.23 to 0.53 | 3.62, 4.00, 6.46 |
| [0 1 −1] | 41.4 | 9.21 | 36.0 to 56.1 | 0.23 to 0.39 | 3.24, 3.79, 5.16 |
| [1 1 1] | 105.4 | 2.33 | 37.6 to 54.9 | 0.18 to 0.57 | 3.41, 4.00, 6.42 |
| [1 1 −1] | 76.8 | 5.63 | 19.0 to 59.7 | -0.02 to 0.59 | 2.36, 3.95, 6.15 |
| [1 −1 1] | 60.4 | 8.06 | 23.0 to 44.1 | 0.25 to 0.27 | 2.59, 3.57, 5.68 |
| [1 −1 −1] | 101.4 | 1.51 | 33.3 to 49.7 | 0.11 to 0.74 | 3.10, 3.82, 6.65 |

Over all directions, given as Cartesian unit vectors, Young's modulus runs from 39.6 GPa along (0.14, -0.63, 0.77) to 165.0 GPa along (0.37, 0.93, 0.06), and the linear compressibility runs from 1.09 per TPa along (0.61, -0.55, -0.57) to 9.57 per TPa along (0.19, -0.60, 0.78). The shear modulus runs from 17.3 to 67.0 GPa, and Poisson's ratio from -0.20 to 0.80. For some directions of pull it widens sideways, with a negative Poisson's ratio.

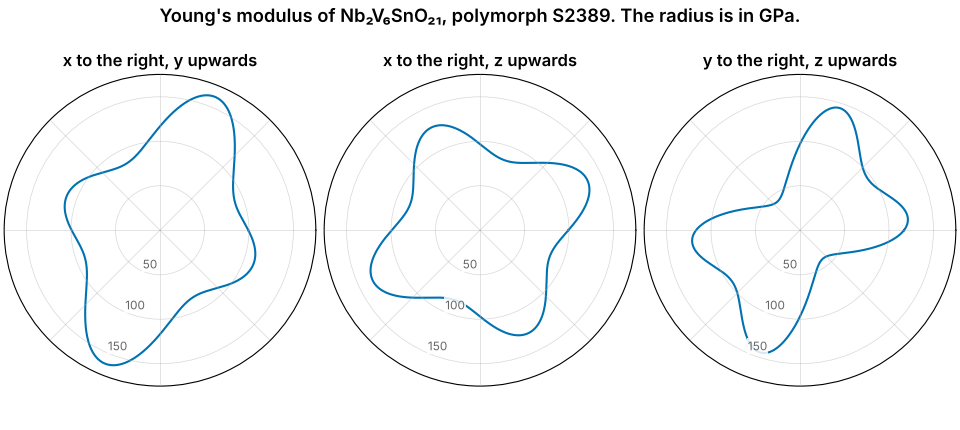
Young's modulus of polymorph S2389 along each direction in the three Cartesian planes. An isotropic solid would give three equal circles. Over all directions, in these planes or not, it runs from 39.6 to 165.0 GPa.

### Sound and the Debye temperature

With the standard atomic masses, the cell's 1892.30 u in 820.25 Å³ make a density ρ of 3.831 g/cm³. In a polycrystal the longitudinal speed is √((K + 4G/3)/ρ) = 5.987 km/s and the transverse √(G/ρ) = 3.149 km/s. With these as v_l and v_t, Debye's mean speed is v = [(2/v_t³ + 1/v_l³)/3]^(−1/3) = 3.522 km/s. Averaging the single crystal's own 1/v³ over directions gives 3.440 km/s instead. With 60 atoms in the cell, Debye's wave number is k_D = (6π² N/V)^(1/3) = 1.6301 per Å, and the Debye temperature is ħ k_D v/k_B = 438 K. It governs the lattice's heat capacity at low temperatures, and ignores the optical branches.

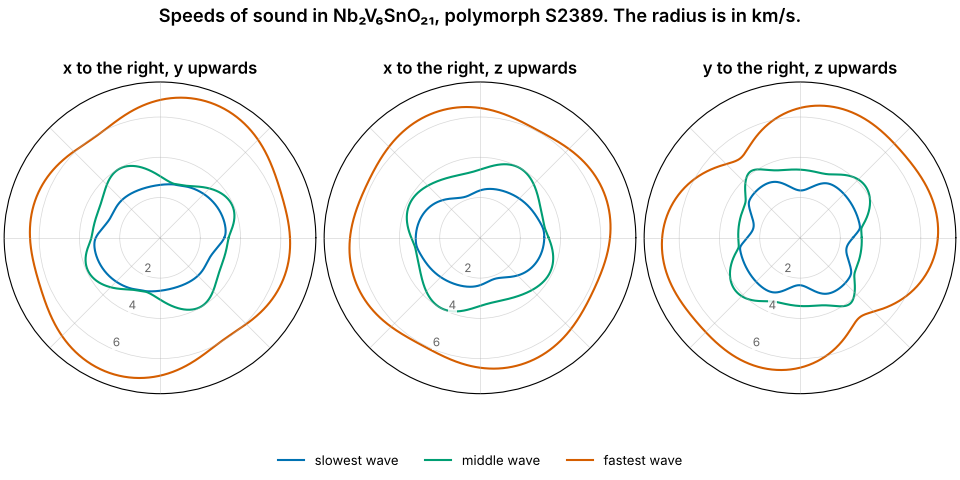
The phase speeds of the three sound waves of polymorph S2389 along each direction in the three Cartesian planes. In these planes the slowest falls to 2.16 km/s, and the fastest reaches 7.17 km/s.

For error bars, the working above was repeated on 1,000 tensors. In each, every independent constant was shifted by a Gaussian draw with a standard deviation of 0.85 GPa. The noise in the pressure, 0.08 GPa, was drawn once for all the constants whose indices are both at most 3, and separately for each that has one such index. Half the range that holds the middle 68% of the results gives K = 86.7 ± 0.6 GPa, G = 38.0 ± 0.5 GPa, a Young's modulus of 99.5 ± 1.2 GPa, a Poisson's ratio of 0.309 ± 0.002, a longitudinal speed of 5.99 ± 0.02 km/s, a transverse speed of 3.15 ± 0.02 km/s and a Debye temperature of 438 ± 3 K. These leave out the uncertainty of Hill's mean itself, which the bounds put within ±5.7 GPa for K and ±5.3 GPa for G.

### Films

A film that is held to a substrate has an equal strain e in its plane and no stress on its faces. Its energy per volume is M e², where M is the plane's biaxial modulus, and its strain along the normal is proportional to e. The tensor gives these for the low-index planes:

| plane | biaxial modulus (GPa) | normal strain over e | energy at a misfit of 2% (meV/atom) |
| --- | --- | --- | --- |
| (1 0 0) | 124.6 | -0.98 | 4.3 |
| (0 1 0) | 152.4 | -0.72 | 5.2 |
| (0 0 1) | 204.1 | -0.74 | 7.0 |
| (1 1 0) | 125.6 | -0.93 | 4.3 |
| (1 0 1) | 212.2 | -0.59 | 7.2 |
| (1 0 −1) | 146.7 | -0.77 | 5.0 |
| (1 −1 0) | 107.6 | -1.08 | 3.7 |
| (0 1 1) | 130.9 | -0.83 | 4.5 |
| (0 1 −1) | 118.3 | -1.58 | 4.0 |
| (1 1 1) | 132.4 | -0.87 | 4.5 |
| (1 1 −1) | 147.4 | -0.93 | 5.0 |
| (1 −1 1) | 157.5 | -0.96 | 5.4 |
| (1 −1 −1) | 114.1 | -0.98 | 3.9 |

### How far to trust it

These are the constants of a perfect crystal at 0 K without vibrations. Warming usually softens a crystal, and pores soften a polycrystal much more. No error bar here covers the functional's own error. The cell has no centre of inversion, so a strain may polarise it. These constants are at zero electric field, and the sound speeds leave out the stiffening that such a polarisation would bring.

Further known sources of error: the choice of spin order or orbital filling.

## Vibrations at the zone centre, in DFT: polymorph S2389 of Nb2V6SnO21

### The relaxed cell

A calculation with spin can converge on a state that isn't the lowest. With a U, here 5.39 eV on V, several fillings of a partly filled shell can each be self-consistent too. So a single point in r²SCAN+rVV10+U came before the relaxation, on a coarse k-mesh and with scf.lower_state_search set to standard. At that setting our DFT code can try other magnetic orders of the same cell and keep a lower one. It doesn't always try any, and no setting proves that a state is the lowest.

That run ended at an energy of -89164.3560 eV, with a net moment of 4.00 μB in its cell. The magnetic atoms kept the relative signs that they started with. The relaxed cell has a net moment of 4.00 μB, with parallel moments on 2 V. The table has each atom that was given a starting moment or ended either run with at least 0.3 μB. These moments needn't add up to the cell's.

| Atom | Start (μB) | After the single point (μB) | Relaxed (μB) |
|---|---:|---:|---:|
| V8 | 1.56 | 1.55 | 1.55 |
| V9 | 1.56 | 1.57 | 1.56 |

Frequencies are curvatures of the energy at its minimum, and a low one moves a lot with a small error in the structure. So the cell and the atoms were relaxed again with the settings that give the forces: r²SCAN+rVV10 with a Hubbard U of 5.39 eV on V in our DFT code, with projector-augmented waves up to 500 eV and a mesh of 3×3×3 k-points through Γ. All the runs here are without spin–orbit coupling. Our DFT code's steps follow, between which the energy can also shift slightly as the basis follows the cell. The aim was forces under 0.004 eV/Å and stresses under 0.01 GPa.

| Step | Energy above the lowest (meV/atom) | Largest force component (eV/Å) | Pressure (GPa) |
| --- | --- | --- | --- |
| 1 | 0.186 | 0.0851 | -0.052 |
| 2 | 0.080 | 0.0376 | 0.039 |
| 3 | 0.029 | 0.0136 | 0.019 |
| 4 | 0.010 | 0.0126 | -0.001 |
| 5 | 0.004 | 0.0099 | 0.001 |
| 6 | 0.000 | 0.0073 | 0.005 |
| 7 | 0.001 | 0.0052 | -0.003 |
| 8 | 0.000 | 0.0021 | -0.001 |
| 9 | 0.043 | 0.0021 | 0.000 |

The volume went from 13.766 to 13.696 Å³ per atom. The total energy at rest is -1486.0728 eV per atom, which compares only with runs of the same build and settings and the same U. The space group is P1 and the point group 1. The gap on this mesh is 2.70 eV. The primitive cell that it returned, averaged over that symmetry, has these vectors, as rows in Å. They fix the Cartesian axes x, y and z of every tensor below:

```
 9.4163   0.0026  -0.0092
 3.5630   9.0141   0.0230
 4.0444  -0.9611   9.6761
```

| Atom | Fractional coordinates in the primitive cell | Moment (μB) |
| --- | --- | --- |
| O1 | 0.49742 0.87378 0.14019 | 0.00 |
| O2 | 0.00515 0.95652 0.20095 | 0.00 |
| O3 | 0.50572 0.46120 0.19326 | 0.00 |
| O4 | 0.00069 0.37744 0.12940 | 0.00 |
| O5 | 0.20118 0.11847 0.21876 | 0.00 |
| O6 | 0.69276 0.59765 0.99382 | 0.00 |
| O7 | 0.80306 0.21535 0.10936 | -0.01 |
| O8 | 0.31001 0.74136 0.34248 | 0.00 |
| O9 | 0.35382 0.70157 0.06409 | -0.01 |
| O10 | 0.85945 0.90333 0.03863 | -0.02 |
| O11 | 0.64625 0.63207 0.27138 | 0.00 |
| O12 | 0.14687 0.42944 0.29638 | 0.00 |
| O13 | 0.49995 0.83258 0.83051 | -0.01 |
| O14 | 0.00929 0.98832 0.49700 | 0.00 |
| O15 | 0.50796 0.20605 0.46854 | 0.00 |
| O16 | 0.00573 0.29616 0.54748 | 0.00 |
| O17 | 0.50825 0.79560 0.52433 | 0.00 |
| O18 | 0.00254 0.70848 0.45817 | 0.00 |
| O19 | 0.21456 0.45204 0.53554 | -0.01 |
| O20 | 0.70433 0.91990 0.32247 | 0.00 |
| O21 | 0.79682 0.54623 0.45846 | 0.00 |
| O22 | 0.31400 0.07720 0.66188 | 0.00 |
| O23 | 0.36385 0.03392 0.39292 | 0.00 |
| O24 | 0.84828 0.24035 0.36374 | 0.00 |
| O25 | 0.65042 0.96891 0.60328 | -0.01 |
| O26 | 0.14303 0.75792 0.62882 | -0.02 |
| O27 | 0.50247 0.16650 0.16319 | 0.00 |
| O28 | 0.98946 0.35053 0.83686 | 0.00 |
| O29 | 0.48915 0.54894 0.80400 | -0.02 |
| O30 | 0.99594 0.63073 0.87440 | -0.02 |
| O31 | 0.49561 0.12086 0.86728 | -0.02 |
| O32 | 0.99291 0.04132 0.78891 | -0.01 |
| O33 | 0.20085 0.79208 0.87165 | -0.03 |
| O34 | 0.68425 0.25364 0.66329 | -0.02 |
| O35 | 0.79063 0.88406 0.80001 | -0.03 |
| O36 | 0.29642 0.42001 0.01411 | -0.03 |
| O37 | 0.34674 0.36439 0.72854 | -0.03 |
| O38 | 0.85717 0.58180 0.70233 | 0.00 |
| O39 | 0.64075 0.30494 0.93755 | -0.03 |
| O40 | 0.15135 0.09495 0.96625 | 0.00 |
| O41 | 0.50080 0.50366 0.50591 | 0.00 |
| O42 | 0.00183 0.66728 0.16618 | 0.00 |
| V1 | 0.39017 0.04905 0.22563 | 0.00 |
| V2 | 0.88301 0.54398 0.85279 | 0.02 |
| V3 | 0.61423 0.28546 0.10134 | 0.03 |
| V4 | 0.11807 0.79631 0.48261 | 0.03 |
| V5 | 0.39227 0.38196 0.56083 | 0.03 |
| V6 | 0.89543 0.86072 0.17976 | 0.03 |
| V7 | 0.61386 0.61982 0.44054 | 0.00 |
| V8 | 0.48994 0.33569 0.83683 | 1.55 |
| V9 | 0.99766 0.83637 0.83252 | 1.56 |
| V10 | 0.38361 0.71708 0.88755 | 0.06 |
| V11 | 0.60984 0.95381 0.78167 | 0.06 |
| V12 | 0.11358 0.47152 0.14837 | 0.03 |
| Nb1 | 0.49413 0.66659 0.16408 | 0.00 |
| Nb2 | 0.51857 0.00072 0.49610 | 0.00 |
| Nb3 | 0.11015 0.14238 0.81047 | 0.00 |
| Nb4 | 0.88442 0.19551 0.52282 | 0.00 |
| Sn1 | 0.00096 0.16804 0.16522 | 0.00 |
| Sn2 | 0.00376 0.50127 0.49999 | 0.00 |

The spins are collinear and parallel, with 4.0 μB in the cell: parallel moments on 2 V; started from the lowest order of the magnetic calculations.

The U is the same as in the magnetic calculations, where it is calculated by linear response. A U belongs to its program's projectors, so this one is our DFT code's alone.

### Displaced cells and force constants

Each atom that symmetry doesn't relate to an earlier one was moved by 0.015 Å, in as many directions as its site's symmetry needs, and in both senses unless symmetry turns one into the other. That takes 360 cells, where there would be 360 without symmetry. Our DFT code returned these energies in eV (at zero smearing) and forces along x, y and z in eV/Å, with the shifts in Å:

```
at rest; energy -89164.365212
O1 0.00043 -0.00020 -0.00027
O2 0.00004 -0.00034 -0.00033
O3 -0.00008 -0.00069 0.00004
O4 0.00012 -0.00018 0.00052
O5 -0.00050 -0.00020 0.00005
O6 -0.00071 0.00064 0.00168
O7 0.00005 -0.00021 0.00090
O8 -0.00035 -0.00004 0.00115
O9 0.00017 -0.00001 0.00046
O10 0.00036 0.00006 -0.00090
O11 0.00076 -0.00057 0.00089
O12 0.00029 -0.00046 0.00051
O13 -0.00004 -0.00090 0.00060
O14 -0.00047 0.00042 -0.00072
O15 0.00033 0.00118 0.00046
O16 0.00000 0.00073 -0.00073
O17 0.00000 0.00135 0.00016
O18 -0.00082 -0.00038 0.00021
O19 -0.00036 0.00036 -0.00030
O20 -0.00004 -0.00007 -0.00021
O21 0.00055 0.00044 0.00013
O22 0.00024 -0.00027 -0.00037
O23 -0.00043 0.00018 0.00021
O24 -0.00004 0.00059 -0.00038
O25 0.00004 0.00012 -0.00117
O26 -0.00017 -0.00003 0.00106
O27 -0.00016 0.00005 -0.00115
O28 0.00007 -0.00006 0.00018
O29 0.00020 0.00059 0.00041
O30 0.00019 -0.00012 -0.00010
O31 -0.00031 0.00003 0.00017
O32 -0.00042 0.00031 0.00050
O33 0.00090 0.00023 0.00013
O34 -0.00019 0.00010 0.00028
O35 -0.00079 0.00035 -0.00001
O36 -0.00030 0.00009 0.00001
O37 0.00056 0.00000 0.00069
O38 0.00001 0.00010 0.00007
O39 -0.00023 0.00007 -0.00028
O40 -0.00028 -0.00032 0.00019
O41 0.00058 0.00015 0.00054
O42 0.00040 -0.00030 0.00094
V1 0.00055 0.00002 0.00083
V2 0.00018 -0.00015 -0.00084
V3 0.00000 0.00070 0.00047
V4 0.00112 -0.00100 -0.00013
V5 -0.00034 -0.00093 -0.00103
V6 -0.00021 0.00057 0.00032
V7 -0.00077 -0.00088 -0.00122
V8 -0.00063 -0.00010 0.00052
V9 -0.00110 -0.00055 -0.00064
V10 0.00021 -0.00043 -0.00122
V11 0.00016 0.00076 -0.00009
V12 -0.00048 0.00004 -0.00128
Nb1 -0.00029 0.00024 -0.00228
Nb2 -0.00009 -0.00125 0.00096
Nb3 0.00053 0.00043 0.00018
Nb4 0.00142 -0.00023 -0.00020
Sn1 0.00036 0.00050 -0.00063
Sn2 -0.00022 -0.00056 0.00004

O1 moved by 0.01500 0.00000 -0.00001; energy -89164.364611
O1 -0.08065 -0.02328 0.01821
O2 0.00223 0.00057 -0.00028
O3 0.00655 0.02175 0.00152
O4 0.00041 0.00044 0.00037
O5 -0.01664 -0.01279 -0.01028
O6 -0.00700 -0.00096 0.00500
O7 -0.00091 0.00092 0.00069
O8 0.00849 0.00584 -0.01744
O9 0.01683 0.01002 0.01608
O10 0.00529 -0.00027 -0.00149
O11 -0.00090 -0.00833 0.00569
O12 0.00069 -0.00022 0.00101
O13 -0.00378 -0.00417 0.00278
O14 0.00026 -0.00422 -0.00114
O15 0.00084 0.00351 0.00126
O16 -0.00054 0.00074 -0.00052
O17 -0.00002 0.00068 0.00141
O18 0.00170 0.00107 0.00020
O19 -0.00120 0.00128 -0.00054
O20 0.00327 0.00026 0.00290
O21 0.00185 -0.00005 0.00050
O22 -0.00077 0.00024 0.00223
O23 0.00040 0.00467 0.00820
O24 0.00006 0.00061 0.00117
O25 0.00196 -0.00066 0.00149
O26 -0.00076 0.00006 -0.00123
O27 0.00344 0.01504 0.00169
O28 -0.00013 0.00118 0.00038
O29 0.00047 0.00323 0.00238
O30 -0.00010 -0.00054 -0.00040
O31 -0.00036 0.00026 -0.00026
O32 -0.00072 -0.00030 0.00027
O33 0.00426 -0.00134 0.00051
O34 -0.00006 0.00029 0.00051
O35 -0.00103 0.00054 -0.00140
O36 0.00090 0.00055 -0.00098
O37 0.00092 0.00011 0.00136
O38 0.00008 0.00022 0.00026
O39 0.00011 0.00080 -0.00025
O40 -0.00042 -0.00060 -0.00067
O41 -0.00058 -0.00039 0.00115
O42 0.00169 -0.00352 0.00049
V1 0.05199 -0.02951 -0.01340
V2 0.00165 -0.00031 -0.00156
V3 -0.00444 -0.01254 -0.00114
V4 -0.00544 0.00320 0.00808
V5 0.00043 -0.00269 -0.00202
V6 -0.00852 0.00292 -0.00044
V7 -0.00047 0.00052 -0.00472
V8 -0.00168 -0.00200 0.00045
V9 -0.00361 0.00087 0.00227
V10 -0.00192 0.00256 -0.01379
V11 0.00369 0.00260 -0.00070
V12 -0.00267 0.00097 -0.00049
Nb1 0.02546 0.02357 -0.00537
Nb2 -0.00438 -0.00240 -0.00793
Nb3 0.00164 0.00017 -0.00093
Nb4 0.00110 0.00194 -0.00119
Sn1 0.00229 -0.00089 0.00033
Sn2 -0.00126 -0.00224 -0.00030

O1 moved by -0.01500 0.00000 0.00001; energy -89164.364602
O1 0.08078 0.02585 -0.01727
O2 -0.00210 -0.00120 -0.00038
O3 -0.00680 -0.02309 -0.00141
O4 -0.00018 -0.00082 0.00068
O5 0.01577 0.01265 0.01055
O6 0.00557 0.00226 -0.00164
O7 0.00098 -0.00134 0.00110
O8 -0.00925 -0.00600 0.02000
O9 -0.01692 -0.01039 -0.01551
O10 -0.00446 0.00041 -0.00032
O11 0.00241 0.00716 -0.00385
O12 -0.00011 -0.00072 0.00001
O13 0.00374 0.00241 -0.00162
O14 -0.00121 0.00511 -0.00030
O15 -0.00020 -0.00117 -0.00036
O16 0.00056 0.00072 -0.00096
O17 0.00000 0.00207 -0.00109
O18 -0.00335 -0.00185 0.00022
O19 0.00048 -0.00057 -0.00005
O20 -0.00334 -0.00037 -0.00321
O21 -0.00076 0.00092 -0.00026
O22 0.00125 -0.00079 -0.00299
O23 -0.00148 -0.00423 -0.00807
O24 -0.00013 0.00058 -0.00195
O25 -0.00191 0.00090 -0.00385
O26 0.00043 -0.00012 0.00337
O27 -0.00399 -0.01496 -0.00387
O28 0.00029 -0.00132 -0.00002
O29 -0.00007 -0.00210 -0.00161
O30 0.00048 0.00030 0.00020
O31 -0.00026 -0.00018 0.00062
O32 -0.00011 0.00093 0.00073
O33 -0.00249 0.00182 -0.00027
O34 -0.00030 -0.00010 0.00005
O35 -0.00057 0.00018 0.00136
O36 -0.00151 -0.00038 0.00102
O37 0.00019 -0.00010 0.00001
O38 -0.00006 -0.00001 -0.00013
O39 -0.00056 -0.00068 -0.00027
O40 -0.00012 -0.00003 0.00106
O41 0.00173 0.00068 -0.00007
O42 -0.00089 0.00287 0.00139
V1 -0.05023 0.02678 0.01356
V2 -0.00129 0.00003 -0.00010
V3 0.00451 0.01403 0.00202
V4 0.00772 -0.00525 -0.00839
V5 -0.00111 0.00087 -0.00001
V6 0.00803 -0.00180 0.00102
V7 -0.00106 -0.00231 0.00227
V8 0.00042 0.00184 0.00059
V9 0.00142 -0.00199 -0.00352
V10 0.00235 -0.00347 0.01153
V11 -0.00338 -0.00115 0.00054
V12 0.00172 -0.00085 -0.00209
Nb1 -0.02531 -0.02323 0.00075
Nb2 0.00442 -0.00017 0.00992
Nb3 -0.00061 0.00070 0.00130
Nb4 0.00172 -0.00242 0.00082
Sn1 -0.00168 0.00190 -0.00162
Sn2 0.00082 0.00115 0.00040

O1 moved by 0.00551 0.01395 0.00004; energy -89164.362379
O1 -0.04919 -0.38717 -0.12648
O2 -0.00468 -0.00592 -0.00122
O3 0.01564 0.09417 0.00759
O4 0.00067 0.00757 -0.00072
O5 -0.07222 0.02352 -0.00548
O6 -0.02275 0.02956 0.04264
O7 0.00021 0.00288 0.00064
O8 0.02681 -0.00007 -0.04626
O9 0.04029 0.00535 0.03732
O10 0.00100 -0.00137 -0.00644
O11 -0.02172 0.01889 -0.03348
O12 0.00050 0.00444 0.00262
O13 -0.00984 -0.01165 0.00556
O14 0.00052 -0.01547 -0.00071
O15 0.00481 0.01205 0.00601
O16 -0.00128 0.00447 0.00198
O17 -0.00087 -0.02002 -0.00192
O18 0.00422 0.00246 0.00052
O19 -0.00225 0.00346 -0.00008
O20 0.00703 -0.00446 -0.00256
O21 -0.00377 0.00282 -0.00023
O22 -0.00153 0.00051 0.00981
O23 0.03924 -0.02320 0.07186
O24 -0.00246 0.00190 0.00802
O25 0.00775 -0.00380 0.00860
O26 -0.00148 -0.00028 -0.00261
O27 0.06401 0.06671 -0.02711
O28 -0.00263 0.01609 0.00262
O29 0.00149 0.00753 0.00438
O30 -0.00538 -0.00410 -0.00039
O31 0.00034 -0.00232 -0.00486
O32 -0.00218 -0.00304 0.00051
O33 0.00808 -0.00409 0.00107
O34 -0.00094 0.00141 0.00218
O35 0.00201 -0.00244 -0.00009
O36 0.00242 0.00284 -0.00311
O37 0.00064 0.00132 0.00130
O38 0.00167 0.00011 0.00652
O39 0.00065 0.00467 -0.00309
O40 -0.00451 0.00019 -0.00908
O41 0.00630 0.00690 -0.00301
O42 0.00117 -0.00235 0.00038
V1 0.00233 0.22919 0.09624
V2 0.01786 -0.01036 -0.02268
V3 -0.03140 -0.06171 -0.00229
V4 -0.01401 0.01492 0.01902
V5 -0.00231 -0.01436 -0.00372
V6 -0.00182 0.00754 0.00730
V7 0.00520 0.00358 0.02632
V8 -0.00194 -0.00723 0.00221
V9 -0.00423 0.00730 0.00246
V10 -0.00568 0.00879 -0.03083
V11 0.00288 0.01384 -0.00256
V12 -0.00463 -0.00823 0.00146
Nb1 0.00708 -0.00662 0.00482
Nb2 -0.04092 0.01609 -0.02978
Nb3 0.00794 -0.00698 -0.00210
Nb4 0.00327 0.00411 -0.01040
Sn1 0.03117 -0.00965 0.00739
Sn2 0.00140 -0.01032 -0.00604

O1 moved by -0.00551 -0.01395 -0.00004; energy -89164.362398
O1 0.05579 0.38059 0.11355
O2 0.00467 0.00513 0.00056
O3 -0.01626 -0.09742 -0.00748
O4 -0.00038 -0.00792 0.00178
O5 0.07055 -0.02421 0.00528
O6 0.02199 -0.02889 -0.04042
O7 0.00005 -0.00343 0.00119
O8 -0.02803 0.00038 0.04967
O9 -0.04110 -0.00521 -0.03734
O10 -0.00051 0.00151 0.00433
O11 0.02368 -0.02003 0.03566
O12 0.00006 -0.00541 -0.00164
O13 0.01009 0.01011 -0.00434
O14 -0.00147 0.01638 -0.00076
O15 -0.00418 -0.00976 -0.00514
O16 0.00129 -0.00305 -0.00348
O17 0.00086 0.02287 0.00222
O18 -0.00589 -0.00322 -0.00012
O19 0.00156 -0.00276 -0.00052
O20 -0.00713 0.00426 0.00187
O21 0.00488 -0.00195 0.00047
O22 0.00208 -0.00108 -0.01067
O23 -0.03983 0.02276 -0.07099
O24 0.00239 -0.00072 -0.00880
O25 -0.00767 0.00403 -0.01097
O26 0.00119 0.00023 0.00510
O27 -0.06460 -0.06658 0.02510
O28 0.00283 -0.01645 -0.00230
O29 -0.00111 -0.00644 -0.00365
O30 0.00586 0.00386 0.00023
O31 -0.00098 0.00232 0.00536
O32 0.00140 0.00381 0.00048
O33 -0.00619 0.00460 -0.00083
O34 0.00056 -0.00124 -0.00163
O35 -0.00379 0.00320 0.00019
O36 -0.00307 -0.00268 0.00318
O37 0.00050 -0.00136 0.00009
O38 -0.00169 0.00012 -0.00654
O39 -0.00126 -0.00453 0.00238
O40 0.00402 -0.00086 0.00954
O41 -0.00517 -0.00663 0.00412
O42 -0.00043 0.00198 0.00153
V1 -0.00211 -0.21004 -0.08348
V2 -0.01783 0.01013 0.02138
V3 0.03158 0.06383 0.00345
V4 0.01635 -0.01704 -0.01968
V5 0.00162 0.01261 0.00168
V6 0.00180 -0.00663 -0.00641
V7 -0.00675 -0.00548 -0.02888
V8 0.00077 0.00717 -0.00115
V9 0.00210 -0.00854 -0.00386
V10 0.00593 -0.00995 0.02896
V11 -0.00261 -0.01239 0.00202
V12 0.00373 0.00823 -0.00408
Nb1 -0.01085 -0.00318 -0.00838
Nb2 0.04071 -0.01852 0.03212
Nb3 -0.00702 0.00794 0.00248
Nb4 -0.00044 -0.00455 0.01008
Sn1 -0.03067 0.01084 -0.00874
Sn2 -0.00186 0.00926 0.00625

O1 moved by 0.00576 -0.00137 0.01378; energy -89164.364347
O1 -0.01171 -0.09885 -0.13024
O2 -0.00101 -0.00181 -0.00110
O3 0.00273 0.00959 0.00375
O4 0.00049 0.00135 -0.00010
O5 -0.02243 -0.00215 -0.01078
O6 -0.00657 0.01402 0.00995
O7 0.00062 0.00005 0.00046
O8 -0.00729 -0.00627 0.00425
O9 0.01290 0.00982 0.00794
O10 -0.00099 0.00016 -0.00480
O11 0.00264 -0.01018 0.00413
O12 0.00007 0.00040 -0.00023
O13 0.00154 -0.00110 0.00475
O14 -0.00100 -0.00003 -0.00033
O15 0.00176 0.00346 0.00191
O16 -0.00022 0.00157 0.00007
O17 0.00120 0.00031 0.00187
O18 -0.00143 -0.00057 0.00064
O19 -0.00102 0.00081 0.00004
O20 0.00396 -0.00098 -0.00077
O21 0.00194 -0.00003 0.00075
O22 -0.00079 0.00022 0.00388
O23 0.00712 0.01536 0.02194
O24 -0.00032 0.00066 0.00121
O25 0.00433 -0.00164 0.00536
O26 0.00015 -0.00035 0.00390
O27 0.01550 0.01107 -0.01263
O28 -0.00070 0.00433 0.00099
O29 0.00057 0.00423 0.00240
O30 -0.00139 -0.00097 -0.00006
O31 -0.00048 -0.00251 0.00251
O32 -0.00070 -0.00035 0.00080
O33 0.00504 -0.00153 0.00081
O34 -0.00111 0.00040 0.00199
O35 -0.00262 -0.00011 0.00236
O36 0.00088 0.00057 -0.00154
O37 0.00116 -0.00027 0.00251
O38 0.00065 0.00023 0.00334
O39 -0.00085 0.00097 -0.00242
O40 -0.00016 -0.00093 -0.00138
O41 -0.00023 -0.00051 0.00137
O42 0.00079 -0.00035 0.00047
V1 0.01722 0.10653 0.10333
V2 0.00550 -0.00411 -0.00824
V3 -0.00493 -0.00805 0.00344
V4 0.00308 -0.00040 -0.00369
V5 0.00006 -0.00225 -0.00371
V6 -0.00142 0.00141 0.00595
V7 -0.00208 0.00089 -0.00523
V8 -0.00079 -0.00083 0.00032
V9 -0.00051 0.00078 -0.00162
V10 -0.00579 -0.00154 -0.01040
V11 0.00074 0.00523 -0.01284
V12 -0.00188 -0.00183 0.00102
Nb1 -0.00716 -0.04135 0.01800
Nb2 -0.01470 0.00100 -0.01095
Nb3 0.00185 -0.00104 -0.00230
Nb4 0.00248 -0.00025 -0.00334
Sn1 0.00560 -0.00060 0.00283
Sn2 -0.00031 -0.00169 -0.00247

O1 moved by -0.00576 0.00137 -0.01378; energy -89164.364341
O1 0.01337 0.09553 0.13066
O2 0.00098 0.00104 0.00044
O3 -0.00283 -0.01064 -0.00366
O4 -0.00023 -0.00168 0.00116
O5 0.02130 0.00167 0.01092
O6 0.00511 -0.01277 -0.00640
O7 -0.00057 -0.00048 0.00134
O8 0.00645 0.00621 -0.00184
O9 -0.01258 -0.01006 -0.00677
O10 0.00162 -0.00006 0.00227
O11 -0.00108 0.00891 -0.00235
O12 0.00051 -0.00131 0.00124
O13 -0.00171 -0.00075 -0.00366
O14 0.00010 0.00061 -0.00116
O15 -0.00107 -0.00103 -0.00099
O16 0.00021 -0.00012 -0.00156
O17 -0.00124 0.00234 -0.00160
O18 -0.00008 -0.00009 -0.00023
O19 0.00029 -0.00005 -0.00064
O20 -0.00389 0.00078 0.00014
O21 -0.00084 0.00090 -0.00052
O22 0.00129 -0.00078 -0.00469
O23 -0.00793 -0.01449 -0.02100
O24 0.00024 0.00052 -0.00196
O25 -0.00435 0.00190 -0.00789
O26 -0.00042 0.00029 -0.00106
O27 -0.01575 -0.01099 0.01031
O28 0.00085 -0.00446 -0.00062
O29 -0.00015 -0.00310 -0.00165
O30 0.00166 0.00042 -0.00009
O31 -0.00016 0.00262 -0.00214
O32 -0.00001 0.00129 0.00017
O33 -0.00270 0.00189 -0.00051
O34 0.00076 -0.00020 -0.00146
O35 0.00063 0.00095 -0.00244
O36 -0.00150 -0.00038 0.00161
O37 0.00000 0.00024 -0.00111
O38 -0.00063 -0.00004 -0.00332
O39 0.00036 -0.00080 0.00187
O40 -0.00039 0.00032 0.00188
O41 0.00138 0.00082 -0.00029
O42 -0.00003 -0.00005 0.00145
V1 -0.01682 -0.10475 -0.10265
V2 -0.00502 0.00392 0.00656
V3 0.00494 0.00940 -0.00258
V4 -0.00111 -0.00139 0.00311
V5 -0.00073 0.00032 0.00165
V6 0.00122 -0.00047 -0.00491
V7 0.00058 -0.00265 0.00288
V8 -0.00049 0.00065 0.00070
V9 -0.00184 -0.00190 0.00029
V10 0.00599 0.00084 0.00787
V11 -0.00024 -0.00383 0.01290
V12 0.00094 0.00180 -0.00365
Nb1 0.00665 0.04269 -0.02330
Nb2 0.01448 -0.00342 0.01313
Nb3 -0.00082 0.00180 0.00263
Nb4 0.00032 -0.00010 0.00304
Sn1 -0.00482 0.00164 -0.00420
Sn2 -0.00019 0.00050 0.00267

O2 moved by 0.01500 0.00000 -0.00001; energy -89164.362492
O1 0.00252 -0.00617 -0.00292
O2 -0.35930 -0.19112 -0.03632
O3 0.00006 -0.00116 0.00024
O4 0.00927 0.00956 0.00034
O5 0.03848 0.00443 0.00321
O6 0.00232 -0.00036 -0.00188
O7 -0.00799 -0.00139 -0.00014
O8 0.00283 -0.00288 0.00003
O9 0.00227 -0.00512 -0.00494
O10 0.02000 -0.00775 0.04724
O11 0.00443 -0.00067 0.00228
O12 -0.00156 0.00259 -0.00568
O13 0.00205 0.00033 -0.00095
O14 0.00154 -0.00291 0.00495
O15 0.00007 -0.00473 -0.00100
O16 0.00394 0.00468 -0.00044
O17 0.00266 0.00577 -0.00108
O18 -0.00534 -0.00448 0.00024
O19 0.00097 -0.00042 -0.00027
O20 0.03505 -0.01099 -0.04888
O21 -0.00014 0.00246 -0.00081
O22 0.00739 -0.00389 -0.01008
O23 0.00796 -0.00295 0.00804
O24 0.00198 0.00936 0.01854
O25 -0.00201 0.00037 -0.00460
O26 0.00022 -0.00074 0.00123
O27 0.00466 0.00218 -0.00309
O28 -0.00037 0.00529 0.00106
O29 -0.00031 0.00035 0.00040
O30 0.00491 0.00578 0.00150
O31 0.00007 -0.00197 -0.00115
O32 -0.00666 -0.00747 0.00292
O33 -0.00820 0.00121 -0.00116
O34 -0.00425 0.00129 0.00577
O35 0.00557 -0.00160 0.00246
O36 -0.00371 0.00257 0.00436
O37 -0.00012 0.00018 0.00035
O38 0.00040 0.00054 0.00211
O39 -0.00132 0.00042 -0.00193
O40 -0.00282 0.01166 -0.03055
O41 0.00081 0.00081 0.00059
O42 -0.01646 0.05783 0.00512
V1 -0.02473 0.00944 -0.00220
V2 -0.00576 -0.00536 -0.00184
V3 0.00015 0.00167 0.00250
V4 0.00125 0.00892 -0.00578
V5 -0.00012 0.00160 -0.00005
V6 0.30284 0.15065 0.03213
V7 -0.00272 -0.00612 -0.00203
V8 0.00285 -0.00153 -0.00342
V9 0.00371 -0.00271 -0.01700
V10 0.00401 0.00054 0.00594
V11 -0.00433 0.00241 0.00264
V12 -0.00086 -0.02951 -0.00330
Nb1 -0.00908 0.00760 0.00078
Nb2 -0.01913 0.01239 0.03072
Nb3 0.00893 -0.00089 0.01401
Nb4 -0.00300 -0.00183 -0.01523
Sn1 0.00437 -0.01640 0.00413
Sn2 -0.00025 -0.00177 0.00293

O2 moved by -0.01500 0.00000 0.00001; energy -89164.362392
O1 -0.00168 0.00574 0.00241
O2 0.37961 0.20426 0.03929
O3 -0.00023 -0.00020 -0.00013
O4 -0.00904 -0.00999 0.00074
O5 -0.03914 -0.00466 -0.00301
O6 -0.00391 0.00169 0.00554
O7 0.00857 0.00059 0.00207
O8 -0.00389 0.00295 0.00285
O9 -0.00188 0.00504 0.00609
O10 -0.01993 0.00812 -0.05223
O11 -0.00295 -0.00045 -0.00047
O12 0.00220 -0.00349 0.00685
O13 -0.00213 -0.00213 0.00214
O14 -0.00247 0.00323 -0.00649
O15 0.00061 0.00707 0.00188
O16 -0.00410 -0.00331 -0.00107
O17 -0.00270 -0.00316 0.00138
O18 0.00401 0.00406 0.00014
O19 -0.00183 0.00126 -0.00036
O20 -0.03539 0.01091 0.04885
O21 0.00126 -0.00160 0.00104
O22 -0.00685 0.00333 0.00922
O23 -0.00884 0.00330 -0.00764
O24 -0.00229 -0.00830 -0.01957
O25 0.00209 -0.00013 0.00212
O26 -0.00035 0.00073 0.00269
O27 -0.00493 -0.00205 0.00078
O28 0.00052 -0.00551 -0.00071
O29 0.00055 0.00022 0.00015
O30 -0.00494 -0.00690 -0.00163
O31 -0.00055 0.00266 0.00177
O32 0.00629 0.00902 -0.00204
O33 0.01151 -0.00105 0.00159
O34 0.00404 -0.00116 -0.00553
O35 -0.00841 0.00269 -0.00255
O36 0.00299 -0.00234 -0.00413
O37 0.00096 -0.00008 0.00063
O38 -0.00043 -0.00034 -0.00229
O39 0.00120 -0.00040 0.00183
O40 0.00227 -0.01241 0.03139
O41 0.00040 -0.00042 0.00046
O42 0.01784 -0.05891 -0.00318
V1 0.02586 -0.00939 0.00385
V2 0.00654 0.00537 0.00028
V3 -0.00061 -0.00009 -0.00188
V4 0.00062 -0.01060 0.00453
V5 -0.00045 -0.00362 -0.00167
V6 -0.32364 -0.16505 -0.03366
V7 0.00118 0.00437 -0.00035
V8 -0.00415 0.00133 0.00448
V9 -0.00637 0.00160 0.01599
V10 -0.00418 -0.00088 -0.00832
V11 0.00522 -0.00140 -0.00291
V12 -0.00011 0.02964 0.00053
Nb1 0.00874 -0.00723 -0.00594
Nb2 0.01892 -0.01485 -0.02865
Nb3 -0.00825 0.00161 -0.01394
Nb4 0.00604 0.00162 0.01537
Sn1 -0.00320 0.01920 -0.00579
Sn2 -0.00024 0.00047 -0.00269

O2 moved by 0.00551 0.01395 0.00004; energy -89164.361999
O1 0.00197 -0.00831 -0.00367
O2 -0.31258 -0.33686 -0.00875
O3 0.00044 0.00665 0.00205
O4 0.01262 0.01374 0.00016
O5 0.03930 0.00036 0.00328
O6 0.00147 0.00049 -0.00119
O7 -0.03109 0.01967 -0.00839
O8 0.00067 -0.00121 -0.00013
O9 -0.00385 -0.00019 -0.00296
O10 0.01448 -0.02162 0.05949
O11 0.00371 0.00016 0.00140
O12 -0.00165 0.00359 -0.00660
O13 0.00036 -0.00130 -0.00011
O14 0.00189 -0.01111 0.00111
O15 -0.00038 -0.00499 -0.00049
O16 0.00629 0.00658 -0.00028
O17 0.00244 0.00540 -0.00079
O18 -0.00645 -0.00253 -0.00217
O19 0.00033 0.00035 -0.00044
O20 0.03128 -0.02210 -0.05598
O21 0.00010 0.00364 -0.00091
O22 0.00898 -0.00484 -0.01250
O23 0.00852 -0.00355 0.00873
O24 0.00996 0.01744 0.03941
O25 -0.00170 -0.00013 -0.00457
O26 -0.00019 -0.00074 -0.00007
O27 -0.00049 -0.00270 -0.00074
O28 -0.00043 0.00830 0.00120
O29 -0.00018 0.00327 0.00158
O30 0.00649 0.00737 0.00164
O31 -0.00005 -0.00373 -0.00185
O32 -0.00883 -0.01105 0.00304
O33 -0.00988 0.00180 0.00110
O34 -0.00612 0.00181 0.00821
O35 0.00691 -0.00222 0.00272
O36 -0.00459 0.00362 0.00549
O37 -0.00020 0.00040 0.00054
O38 0.00061 0.00102 0.00227
O39 -0.00386 0.00170 -0.00607
O40 -0.00092 0.01286 -0.04349
O41 0.00093 0.00167 0.00066
O42 -0.00163 0.06519 0.00682
V1 -0.02152 0.01402 -0.00298
V2 -0.00685 -0.00833 -0.00268
V3 0.01645 -0.00455 0.00203
V4 0.00541 0.00983 0.00138
V5 0.00068 0.00040 -0.00067
V6 0.23422 0.18604 0.01862
V7 -0.00251 -0.00762 -0.00135
V8 0.00536 -0.00347 -0.00396
V9 0.00272 -0.00197 -0.01977
V10 0.00711 -0.00155 0.00087
V11 -0.00436 0.00503 0.00269
V12 -0.00134 -0.03913 -0.00441
Nb1 -0.00240 0.00051 0.00164
Nb2 -0.02099 0.01481 0.03227
Nb3 0.01217 -0.00121 0.02044
Nb4 -0.01000 0.00645 -0.02458
Sn1 0.02254 0.08822 -0.01201
Sn2 -0.00137 -0.00537 0.00377

O2 moved by -0.00551 -0.01395 -0.00004; energy -89164.362015
O1 -0.00113 0.00784 0.00314
O2 0.32675 0.32986 0.01327
O3 -0.00058 -0.00783 -0.00189
O4 -0.01235 -0.01422 0.00093
O5 -0.03979 -0.00076 -0.00306
O6 -0.00304 0.00085 0.00483
O7 0.03102 -0.02013 0.01013
O8 -0.00174 0.00131 0.00296
O9 0.00417 0.00020 0.00415
O10 -0.01397 0.02232 -0.06449
O11 -0.00221 -0.00126 0.00040
O12 0.00229 -0.00449 0.00778
O13 -0.00045 -0.00051 0.00130
O14 -0.00280 0.01125 -0.00274
O15 0.00104 0.00723 0.00136
O16 -0.00638 -0.00516 -0.00122
O17 -0.00244 -0.00271 0.00107
O18 0.00511 0.00210 0.00254
O19 -0.00118 0.00049 -0.00019
O20 -0.03099 0.02212 0.05549
O21 0.00099 -0.00274 0.00114
O22 -0.00838 0.00423 0.01156
O23 -0.00934 0.00386 -0.00827
O24 -0.01013 -0.01597 -0.03967
O25 0.00175 0.00039 0.00204
O26 0.00005 0.00071 0.00400
O27 0.00014 0.00272 -0.00152
O28 0.00057 -0.00843 -0.00084
O29 0.00042 -0.00273 -0.00100
O30 -0.00641 -0.00835 -0.00176
O31 -0.00045 0.00446 0.00244
O32 0.00835 0.01242 -0.00214
O33 0.01328 -0.00169 -0.00061
O34 0.00586 -0.00165 -0.00792
O35 -0.00985 0.00334 -0.00287
O36 0.00385 -0.00338 -0.00524
O37 0.00101 -0.00023 0.00038
O38 -0.00062 -0.00082 -0.00242
O39 0.00371 -0.00171 0.00591
O40 0.00049 -0.01357 0.04373
O41 0.00030 -0.00125 0.00038
O42 0.00212 -0.06597 -0.00495
V1 0.02261 -0.01384 0.00458
V2 0.00752 0.00824 0.00108
V3 -0.01668 0.00604 -0.00142
V4 -0.00354 -0.01151 -0.00250
V5 -0.00123 -0.00239 -0.00102
V6 -0.25239 -0.19388 -0.01893
V7 0.00097 0.00576 -0.00103
V8 -0.00659 0.00323 0.00502
V9 -0.00532 0.00094 0.01868
V10 -0.00733 0.00125 -0.00332
V11 0.00531 -0.00404 -0.00293
V12 0.00027 0.03914 0.00161
Nb1 0.00208 -0.00028 -0.00676
Nb2 0.02063 -0.01707 -0.02982
Nb3 -0.01134 0.00191 -0.02014
Nb4 0.01287 -0.00652 0.02448
Sn1 -0.01776 -0.07318 0.00789
Sn2 0.00088 0.00400 -0.00353

O2 moved by 0.00576 -0.00137 0.01378; energy -89164.364195
O1 0.00122 -0.00277 -0.00189
O2 -0.15744 -0.04646 -0.08639
O3 -0.00020 -0.00240 -0.00069
O4 0.00321 0.00288 -0.00005
O5 0.01484 0.00222 -0.00098
O6 0.00059 0.00004 -0.00018
O7 0.00369 -0.00637 0.00058
O8 0.00289 -0.00246 -0.00169
O9 -0.00134 -0.00013 -0.00284
O10 0.02412 0.01021 0.01074
O11 0.00159 -0.00054 0.00031
O12 -0.00075 0.00066 -0.00327
O13 -0.00070 -0.00131 0.00076
O14 0.00349 -0.00180 0.00613
O15 -0.00024 -0.00069 0.00022
O16 0.00341 0.00349 -0.00023
O17 0.00075 0.00276 0.00021
O18 -0.00193 -0.00407 0.00173
O19 0.00057 -0.00024 -0.00011
O20 -0.00026 -0.01066 -0.02026
O21 -0.00017 0.00170 -0.00025
O22 0.00020 -0.00034 0.00052
O23 0.00187 -0.00031 0.00251
O24 0.00374 0.01159 0.01198
O25 -0.00087 -0.00009 -0.00070
O26 0.00106 -0.00077 0.00553
O27 0.00327 0.00238 -0.00284
O28 0.00041 -0.00131 0.00037
O29 -0.00001 0.00174 0.00090
O30 0.00200 0.00192 0.00081
O31 -0.00055 -0.00043 0.00022
O32 0.00042 0.00000 0.00255
O33 -0.00275 0.00236 0.00245
O34 -0.00322 0.00128 0.00495
O35 0.00083 -0.00013 0.00126
O36 -0.00155 0.00123 0.00175
O37 0.00035 -0.00007 0.00154
O38 0.00045 -0.00006 0.00262
O39 -0.00009 -0.00005 0.00017
O40 -0.00338 -0.00681 0.00746
O41 0.00050 0.00045 0.00069
O42 -0.00763 0.02400 0.00129
V1 -0.00980 0.00280 0.00162
V2 -0.00276 -0.00019 -0.00209
V3 -0.00376 0.00226 0.00185
V4 -0.00457 0.00843 -0.00676
V5 -0.00001 -0.00009 -0.00164
V6 0.14351 0.06160 0.06466
V7 -0.00087 -0.00309 -0.00107
V8 0.00050 -0.00133 -0.00289
V9 -0.00184 -0.00339 -0.01028
V10 0.00507 -0.00282 0.00026
V11 -0.00015 0.00183 -0.00129
V12 -0.00001 -0.01169 -0.00074
Nb1 -0.00244 0.00425 0.00319
Nb2 -0.00318 0.00133 0.00451
Nb3 -0.00121 0.00238 -0.00465
Nb4 -0.00340 -0.00327 -0.01247
Sn1 -0.00725 -0.03920 0.01913
Sn2 -0.00020 -0.00049 0.00080

O2 moved by -0.00576 0.00137 -0.01378; energy -89164.364209
O1 -0.00036 0.00238 0.00137
O2 0.15992 0.04820 0.08368
O3 0.00004 0.00104 0.00079
O4 -0.00292 -0.00322 0.00110
O5 -0.01583 -0.00259 0.00106
O6 -0.00207 0.00126 0.00367
O7 -0.00350 0.00589 0.00125
O8 -0.00371 0.00242 0.00423
O9 0.00173 0.00010 0.00392
O10 -0.02431 -0.01050 -0.01367
O11 -0.00006 -0.00058 0.00148
O12 0.00134 -0.00156 0.00430
O13 0.00063 -0.00048 0.00043
O14 -0.00429 0.00236 -0.00741
O15 0.00090 0.00299 0.00067
O16 -0.00344 -0.00204 -0.00126
O17 -0.00075 -0.00005 0.00009
O18 0.00041 0.00339 -0.00130
O19 -0.00134 0.00101 -0.00050
O20 0.00045 0.01055 0.01953
O21 0.00127 -0.00082 0.00048
O22 0.00034 -0.00024 -0.00136
O23 -0.00271 0.00065 -0.00210
O24 -0.00388 -0.01026 -0.01280
O25 0.00088 0.00035 -0.00178
O26 -0.00128 0.00071 -0.00241
O27 -0.00359 -0.00230 0.00054
O28 -0.00026 0.00114 -0.00001
O29 0.00034 -0.00084 -0.00021
O30 -0.00177 -0.00255 -0.00095
O31 -0.00002 0.00077 0.00025
O32 -0.00108 0.00104 -0.00158
O33 0.00535 -0.00208 -0.00213
O34 0.00289 -0.00110 -0.00449
O35 -0.00307 0.00105 -0.00132
O36 0.00087 -0.00102 -0.00159
O37 0.00066 0.00011 -0.00032
O38 -0.00045 0.00026 -0.00262
O39 -0.00025 0.00014 -0.00056
O40 0.00295 0.00630 -0.00703
O41 0.00069 -0.00010 0.00038
O42 0.00844 -0.02428 0.00063
V1 0.01091 -0.00277 0.00001
V2 0.00326 0.00003 0.00045
V3 0.00361 -0.00075 -0.00103
V4 0.00650 -0.01011 0.00591
V5 -0.00062 -0.00182 -0.00027
V6 -0.14579 -0.06268 -0.06195
V7 -0.00066 0.00129 -0.00133
V8 -0.00175 0.00113 0.00391
V9 -0.00053 0.00226 0.00898
V10 -0.00499 0.00221 -0.00271
V11 0.00077 -0.00056 0.00112
V12 -0.00095 0.01160 -0.00194
Nb1 0.00189 -0.00381 -0.00801
Nb2 0.00294 -0.00372 -0.00222
Nb3 0.00216 -0.00160 0.00494
Nb4 0.00626 0.00284 0.01222
Sn1 0.00809 0.03963 -0.01988
Sn2 -0.00027 -0.00071 -0.00060

O3 moved by 0.01500 0.00000 -0.00001; energy -89164.364649
O1 0.00710 0.01418 0.00140
O2 0.00019 0.00017 -0.00047
O3 -0.07490 -0.02862 0.01495
O4 0.00264 0.00098 0.00060
O5 -0.00097 0.00080 -0.00005
O6 0.00847 0.00705 -0.01652
O7 -0.01451 -0.01199 -0.00957
O8 -0.00530 -0.00172 0.00392
O9 -0.00426 -0.00936 0.00375
O10 0.00072 0.00016 -0.00023
O11 0.01773 0.00878 0.01839
O12 0.00495 -0.00061 -0.00115
O13 -0.00086 -0.00122 0.00106
O14 -0.00060 0.00123 -0.00063
O15 0.00028 0.00182 -0.00007
O16 -0.00006 0.00025 -0.00122
O17 0.00060 0.00631 0.00197
O18 -0.00095 -0.00082 -0.00038
O19 -0.00136 0.00076 -0.00194
O20 0.00100 0.00029 -0.00146
O21 0.00468 -0.00135 0.00039
O22 0.00018 0.00007 -0.00017
O23 -0.00079 0.00111 -0.00082
O24 -0.00009 0.00027 -0.00146
O25 0.00056 0.00024 -0.00047
O26 -0.00023 0.00011 0.00103
O27 0.00361 0.01365 0.00130
O28 0.00065 -0.00469 -0.00030
O29 0.00020 -0.00001 0.00128
O30 0.00257 0.00126 -0.00004
O31 -0.00013 0.00158 0.00095
O32 -0.00099 0.00045 0.00067
O33 0.00174 -0.00008 0.00041
O34 -0.00053 0.00029 0.00173
O35 -0.00144 0.00110 -0.00018
O36 0.00445 -0.00047 0.00095
O37 0.00135 -0.00030 0.00211
O38 -0.00056 0.00018 -0.00225
O39 0.00014 0.00490 0.00662
O40 -0.00012 -0.00030 0.00196
O41 -0.00344 -0.00332 0.00275
O42 0.00164 -0.00372 0.00052
V1 -0.00355 -0.01166 0.00102
V2 -0.00614 0.00374 0.00735
V3 0.04559 -0.02161 -0.00892
V4 0.00219 -0.00098 -0.00013
V5 0.00353 0.00072 -0.00139
V6 -0.00213 0.00172 0.00098
V7 -0.00247 0.00141 -0.01522
V8 -0.00373 -0.00132 -0.00479
V9 -0.00180 -0.00198 -0.00090
V10 0.00053 0.00067 -0.00348
V11 0.00083 -0.00071 -0.00115
V12 -0.00888 0.00235 -0.00062
Nb1 0.02309 0.03046 -0.00715
Nb2 -0.00126 -0.00506 0.00202
Nb3 0.00042 0.00264 -0.00098
Nb4 0.00195 -0.00019 -0.00065
Sn1 0.00177 -0.00077 0.00027
Sn2 -0.00331 0.00112 0.00447

O3 moved by -0.01500 0.00000 0.00001; energy -89164.364647
O1 -0.00625 -0.01487 -0.00197
O2 -0.00009 -0.00082 -0.00020
O3 0.07558 0.02521 -0.01638
O4 -0.00243 -0.00136 0.00043
O5 0.00001 -0.00121 0.00015
O6 -0.00986 -0.00567 0.01968
O7 0.01452 0.01128 0.01120
O8 0.00463 0.00160 -0.00165
O9 0.00462 0.00939 -0.00289
O10 0.00001 -0.00004 -0.00158
O11 -0.01583 -0.00961 -0.01630
O12 -0.00448 -0.00034 0.00218
O13 0.00078 -0.00058 0.00013
O14 -0.00035 -0.00038 -0.00082
O15 0.00038 0.00053 0.00098
O16 0.00006 0.00120 -0.00024
O17 -0.00059 -0.00353 -0.00161
O18 -0.00068 0.00007 0.00080
O19 0.00064 -0.00005 0.00136
O20 -0.00107 -0.00042 0.00105
O21 -0.00356 0.00221 -0.00013
O22 0.00029 -0.00061 -0.00056
O23 -0.00009 -0.00074 0.00118
O24 0.00000 0.00091 0.00070
O25 -0.00048 -0.00001 -0.00186
O26 -0.00011 -0.00017 0.00111
O27 -0.00380 -0.01362 -0.00368
O28 -0.00050 0.00454 0.00066
O29 0.00021 0.00117 -0.00046
O30 -0.00218 -0.00148 -0.00015
O31 -0.00049 -0.00150 -0.00059
O32 0.00014 0.00017 0.00034
O33 0.00007 0.00055 -0.00016
O34 0.00015 -0.00009 -0.00114
O35 -0.00016 -0.00039 0.00016
O36 -0.00509 0.00063 -0.00100
O37 -0.00022 0.00030 -0.00071
O38 0.00058 0.00002 0.00239
O39 -0.00045 -0.00484 -0.00700
O40 -0.00044 -0.00034 -0.00157
O41 0.00456 0.00359 -0.00163
O42 -0.00085 0.00315 0.00137
V1 0.00460 0.01175 0.00076
V2 0.00649 -0.00401 -0.00901
V3 -0.04607 0.02571 0.01141
V4 0.00003 -0.00103 -0.00014
V5 -0.00421 -0.00252 -0.00069
V6 0.00170 -0.00064 -0.00032
V7 0.00096 -0.00315 0.01265
V8 0.00236 0.00114 0.00581
V9 -0.00040 0.00086 -0.00038
V10 -0.00011 -0.00152 0.00106
V11 -0.00051 0.00219 0.00095
V12 0.00798 -0.00228 -0.00191
Nb1 -0.02451 -0.03046 0.00268
Nb2 0.00110 0.00250 -0.00008
Nb3 0.00064 -0.00176 0.00132
Nb4 0.00089 -0.00026 0.00023
Sn1 -0.00101 0.00180 -0.00151
Sn2 0.00287 -0.00223 -0.00441

O3 moved by 0.00551 0.01395 0.00004; energy -89164.362399
O1 0.02392 0.09325 0.01044
O2 -0.00053 0.00708 -0.00122
O3 -0.05515 -0.38130 -0.08978
O4 -0.00412 -0.00488 0.00007
O5 -0.00093 0.00298 -0.00048
O6 0.03111 -0.00170 -0.04881
O7 -0.06917 0.02608 -0.00371
O8 -0.02143 0.02877 0.04617
O9 -0.03421 0.02369 -0.04453
O10 0.00002 0.00454 0.00019
O11 0.03610 0.00400 0.03591
O12 0.00176 -0.00235 -0.00532
O13 0.00774 0.00737 -0.00424
O14 -0.00388 0.01719 0.00151
O15 0.00098 0.00155 -0.00437
O16 -0.00197 -0.00234 -0.00113
O17 0.00259 0.01336 0.00325
O18 -0.00642 -0.00438 -0.00042
O19 0.00037 -0.00200 -0.00162
O20 0.00260 0.00194 -0.00444
O21 0.00765 -0.00378 0.00069
O22 -0.00086 0.00137 0.00151
O23 0.00029 0.00445 -0.00329
O24 -0.00476 0.00136 -0.01106
O25 0.00039 0.00145 -0.00048
O26 0.00154 -0.00013 0.00800
O27 0.06506 0.06752 -0.02772
O28 0.00029 -0.01706 0.00015
O29 -0.00122 -0.01762 -0.00412
O30 0.00483 0.00227 0.00005
O31 0.00282 0.01324 0.00575
O32 -0.00181 0.00541 0.00320
O33 -0.00305 0.00316 -0.00043
O34 -0.00110 0.00088 0.00756
O35 -0.00408 0.00368 -0.00005
O36 0.00649 -0.00417 -0.00133
O37 0.00273 -0.00093 0.00397
O38 -0.00165 -0.00046 -0.00443
O39 0.02963 -0.02047 0.06327
O40 -0.00286 0.00131 0.00935
O41 -0.00814 -0.00975 0.00385
O42 0.00089 -0.00279 0.00060
V1 -0.03067 -0.06528 -0.00008
V2 -0.01460 0.01661 0.02025
V3 0.00161 0.16338 0.07185
V4 0.01969 -0.01222 -0.02291
V5 0.00371 0.00929 0.00085
V6 -0.00229 -0.00740 0.00319
V7 -0.00579 0.00593 -0.02957
V8 -0.02548 0.00695 -0.01775
V9 0.00064 -0.00972 -0.00513
V10 0.00627 0.00135 0.03201
V11 -0.00225 -0.01482 -0.00336
V12 -0.00271 0.00743 0.00442
Nb1 0.01052 0.05541 -0.00261
Nb2 -0.00308 -0.01334 0.00560
Nb3 0.00384 0.00462 -0.01169
Nb4 0.00927 -0.00812 -0.00091
Sn1 0.03203 -0.01069 0.00768
Sn2 -0.00318 0.00881 0.00567

O3 moved by -0.00551 -0.01395 -0.00004; energy -89164.362428
O1 -0.02256 -0.09224 -0.01097
O2 0.00027 -0.00809 0.00056
O3 0.04998 0.37964 0.10185
O4 0.00461 0.00471 0.00100
O5 -0.00025 -0.00329 0.00058
O6 -0.03223 0.00265 0.05163
O7 0.07027 -0.02647 0.00582
O8 0.01983 -0.02822 -0.04220
O9 0.03370 -0.02368 0.04479
O10 0.00046 -0.00451 -0.00387
O11 -0.03397 -0.00523 -0.03364
O12 -0.00094 0.00145 0.00647
O13 -0.00769 -0.00906 0.00536
O14 0.00294 -0.01676 -0.00305
O15 -0.00031 0.00074 0.00515
O16 0.00187 0.00378 -0.00039
O17 -0.00257 -0.01064 -0.00295
O18 0.00497 0.00379 0.00080
O19 -0.00128 0.00286 0.00085
O20 -0.00232 -0.00223 0.00346
O21 -0.00654 0.00466 -0.00047
O22 0.00153 -0.00200 -0.00253
O23 -0.00098 -0.00415 0.00388
O24 0.00456 -0.00015 0.01013
O25 -0.00028 -0.00122 -0.00190
O26 -0.00160 0.00012 -0.00384
O27 -0.06547 -0.06782 0.02529
O28 -0.00014 0.01680 0.00021
O29 0.00132 0.01757 0.00455
O30 -0.00482 -0.00335 -0.00012
O31 -0.00317 -0.01203 -0.00502
O32 0.00142 -0.00383 -0.00231
O33 0.00635 -0.00303 0.00079
O34 0.00087 -0.00076 -0.00743
O35 0.00122 -0.00255 0.00001
O36 -0.00724 0.00448 0.00188
O37 -0.00222 0.00121 -0.00343
O38 0.00159 0.00068 0.00420
O39 -0.03001 0.02128 -0.06398
O40 0.00239 -0.00195 -0.00868
O41 0.00927 0.01010 -0.00291
O42 -0.00010 0.00259 0.00137
V1 0.03175 0.06502 0.00151
V2 0.01525 -0.01658 -0.02166
V3 -0.00125 -0.17779 -0.08075
V4 -0.01762 0.01059 0.02125
V5 -0.00414 -0.01142 -0.00197
V6 0.00242 0.00814 -0.00151
V7 0.00434 -0.00762 0.02704
V8 0.02451 -0.00726 0.01872
V9 -0.00319 0.00845 0.00369
V10 -0.00648 -0.00141 -0.03378
V11 0.00310 0.01554 0.00292
V12 0.00137 -0.00748 -0.00738
Nb1 -0.00730 -0.04068 -0.00432
Nb2 0.00253 0.01103 -0.00323
Nb3 -0.00318 -0.00392 0.01196
Nb4 -0.00628 0.00777 0.00091
Sn1 -0.03121 0.01176 -0.00907
Sn2 0.00265 -0.01005 -0.00525

O3 moved by 0.00576 -0.00137 0.01378; energy -89164.364292
O1 0.00224 0.00347 0.00318
O2 0.00037 0.00105 -0.00095
O3 -0.01266 -0.07281 -0.13573
O4 -0.00059 -0.00126 -0.00016
O5 0.00053 -0.00019 -0.00030
O6 -0.00772 -0.00495 0.00595
O7 -0.02119 -0.00106 -0.01003
O8 -0.00472 0.01252 0.00731
O9 0.00045 -0.01122 0.00203
O10 -0.00001 0.00088 -0.00172
O11 0.01435 0.00817 0.01072
O12 -0.00147 -0.00046 -0.00341
O13 -0.00054 -0.00139 0.00130
O14 -0.00120 0.00421 -0.00012
O15 -0.00028 -0.00313 0.00178
O16 -0.00025 -0.00005 -0.00042
O17 0.00076 0.00728 0.00217
O18 -0.00200 -0.00081 0.00022
O19 -0.00188 -0.00011 0.00187
O20 0.00131 0.00002 -0.00253
O21 0.00490 -0.00146 0.00090
O22 -0.00141 0.00038 0.00202
O23 -0.00215 0.00128 -0.00327
O24 0.00013 -0.00012 -0.00233
O25 0.00117 -0.00027 0.00104
O26 0.00034 0.00014 0.00402
O27 0.01410 0.01061 -0.01211
O28 -0.00078 0.00000 0.00083
O29 0.00100 -0.00021 0.00173
O30 -0.00084 -0.00052 0.00031
O31 0.00036 0.00175 0.00143
O32 -0.00084 0.00124 0.00132
O33 0.00204 -0.00005 0.00064
O34 -0.00058 0.00037 0.00332
O35 -0.00133 0.00064 0.00038
O36 0.00421 -0.00101 -0.00136
O37 0.00253 -0.00111 0.00512
O38 0.00036 -0.00024 0.00272
O39 0.00369 0.01581 0.01744
O40 -0.00059 -0.00022 0.00204
O41 0.00086 -0.00078 0.00467
O42 0.00079 -0.00064 0.00041
V1 -0.00414 -0.00690 0.00576
V2 0.00304 0.00020 -0.00500
V3 0.01820 0.09896 0.10672
V4 0.00570 -0.00480 -0.00657
V5 0.00047 0.00473 -0.01152
V6 -0.00154 -0.00106 0.00306
V7 -0.00609 -0.00239 -0.01229
V8 -0.00921 0.00026 -0.00661
V9 -0.00107 -0.00141 -0.00264
V10 -0.00091 0.00120 -0.00438
V11 0.00027 -0.00015 -0.00311
V12 -0.00191 0.00092 0.00470
Nb1 -0.00714 -0.05234 0.02208
Nb2 0.00045 -0.00220 0.00124
Nb3 0.00241 0.00005 -0.00383
Nb4 0.00228 -0.00123 -0.00195
Sn1 0.00533 -0.00049 0.00298
Sn2 0.00039 0.00087 -0.00104

O3 moved by -0.00576 0.00137 -0.01378; energy -89164.364296
O1 -0.00149 -0.00430 -0.00375
O2 -0.00031 -0.00177 0.00028
O3 0.01163 0.07503 0.13518
O4 0.00087 0.00093 0.00121
O5 -0.00148 -0.00023 0.00041
O6 0.00627 0.00627 -0.00243
O7 0.02150 0.00071 0.01185
O8 0.00396 -0.01253 -0.00502
O9 -0.00012 0.01135 -0.00102
O10 0.00070 -0.00079 -0.00035
O11 -0.01273 -0.00915 -0.00898
O12 0.00207 -0.00046 0.00443
O13 0.00046 -0.00043 -0.00010
O14 0.00026 -0.00347 -0.00134
O15 0.00094 0.00539 -0.00084
O16 0.00024 0.00151 -0.00105
O17 -0.00077 -0.00455 -0.00185
O18 0.00040 0.00009 0.00021
O19 0.00110 0.00085 -0.00244
O20 -0.00134 -0.00018 0.00203
O21 -0.00378 0.00232 -0.00065
O22 0.00190 -0.00093 -0.00278
O23 0.00126 -0.00092 0.00364
O24 -0.00020 0.00129 0.00157
O25 -0.00109 0.00050 -0.00338
O26 -0.00065 -0.00019 -0.00162
O27 -0.01453 -0.01054 0.00988
O28 0.00092 -0.00008 -0.00046
O29 -0.00063 0.00130 -0.00095
O30 0.00115 0.00016 -0.00050
O31 -0.00095 -0.00159 -0.00104
O32 0.00007 -0.00049 -0.00033
O33 -0.00003 0.00047 -0.00038
O34 0.00022 -0.00019 -0.00280
O35 -0.00040 0.00010 -0.00039
O36 -0.00486 0.00120 0.00141
O37 -0.00145 0.00113 -0.00380
O38 -0.00034 0.00045 -0.00257
O39 -0.00410 -0.01623 -0.01841
O40 0.00005 -0.00042 -0.00163
O41 0.00039 0.00114 -0.00349
O42 0.00000 0.00011 0.00148
V1 0.00524 0.00712 -0.00400
V2 -0.00256 -0.00051 0.00324
V3 -0.01761 -0.09989 -0.10553
V4 -0.00355 0.00286 0.00618
V5 -0.00112 -0.00655 0.00939
V6 0.00118 0.00214 -0.00225
V7 0.00454 0.00056 0.00989
V8 0.00797 -0.00048 0.00766
V9 -0.00118 0.00031 0.00134
V10 0.00124 -0.00195 0.00192
V11 0.00011 0.00160 0.00290
V12 0.00091 -0.00088 -0.00730
Nb1 0.00669 0.05191 -0.02603
Nb2 -0.00062 -0.00025 0.00076
Nb3 -0.00141 0.00077 0.00417
Nb4 0.00054 0.00082 0.00159
Sn1 -0.00468 0.00156 -0.00425
Sn2 -0.00082 -0.00203 0.00114

O4 moved by 0.01500 0.00000 -0.00001; energy -89164.362390
O1 0.00073 0.00028 0.00004
O2 0.00921 0.00948 0.00012
O3 0.00250 -0.00643 -0.00235
O4 -0.38010 -0.20528 -0.03253
O5 -0.00968 -0.00113 -0.00086
O6 0.00231 -0.00205 0.00115
O7 0.03872 0.00357 0.00470
O8 0.00164 -0.00062 -0.00090
O9 0.00513 0.00025 0.00240
O10 -0.00199 0.00302 -0.00834
O11 0.00241 -0.00476 -0.00492
O12 0.01742 -0.00656 0.05062
O13 0.00054 0.00010 0.00050
O14 -0.00126 0.00589 0.00011
O15 0.00049 -0.00091 -0.00027
O16 -0.00684 -0.00634 0.00273
O17 -0.00062 -0.00014 -0.00012
O18 0.00406 0.00539 0.00330
O19 0.00341 -0.00076 0.00261
O20 -0.00441 0.00273 0.00678
O21 -0.00614 0.00101 0.00010
O22 -0.00427 0.00134 0.00589
O23 -0.00151 0.00026 -0.00111
O24 -0.00209 0.01293 -0.03144
O25 -0.00055 0.00047 -0.00141
O26 0.00049 0.00028 0.00369
O27 0.00436 0.00116 -0.00273
O28 0.00227 -0.00475 0.00588
O29 0.00144 0.00261 -0.00080
O30 -0.00386 -0.00397 0.00023
O31 -0.00006 -0.00195 -0.00068
O32 0.00387 0.00524 0.00072
O33 0.00165 0.00212 -0.00079
O34 0.00513 -0.00233 -0.00798
O35 -0.00085 0.00039 -0.00003
O36 0.03609 -0.00582 -0.04334
O37 -0.00173 0.00023 -0.00358
O38 0.00059 -0.00092 0.00319
O39 0.00780 -0.00332 0.00743
O40 0.00246 0.00840 0.02031
O41 0.00348 0.00205 -0.00125
O42 -0.01681 0.05942 0.00709
V1 0.00113 0.00148 0.00224
V2 -0.00040 0.01109 -0.00800
V3 -0.02656 0.01130 -0.00346
V4 -0.00457 -0.00575 -0.00219
V5 -0.00436 0.00010 0.00246
V6 0.00048 -0.03108 -0.00219
V7 0.00107 0.00058 0.00698
V8 -0.01371 0.00748 0.02109
V9 -0.00160 -0.00259 0.00197
V10 -0.00286 -0.00555 -0.00064
V11 0.00033 0.00121 0.00059
V12 0.32161 0.15878 0.02830
Nb1 -0.00973 0.00610 -0.00085
Nb2 0.00544 -0.00252 -0.00631
Nb3 -0.00473 -0.00102 -0.01536
Nb4 0.01150 -0.00235 0.01366
Sn1 0.00565 -0.01338 0.00218
Sn2 0.00589 -0.00444 -0.02460

O4 moved by -0.01500 0.00000 0.00001; energy -89164.362488
O1 0.00015 -0.00059 -0.00055
O2 -0.00920 -0.01025 -0.00078
O3 -0.00260 0.00532 0.00250
O4 0.35970 0.19133 0.03033
O5 0.00827 0.00101 0.00089
O6 -0.00385 0.00340 0.00242
O7 -0.03876 -0.00428 -0.00293
O8 -0.00259 0.00068 0.00361
O9 -0.00478 -0.00023 -0.00145
O10 0.00248 -0.00297 0.00499
O11 -0.00087 0.00369 0.00669
O12 -0.01651 0.00540 -0.04830
O13 -0.00056 -0.00184 0.00067
O14 0.00035 -0.00546 -0.00165
O15 0.00016 0.00303 0.00112
O16 0.00665 0.00766 -0.00419
O17 0.00062 0.00285 0.00044
O18 -0.00541 -0.00584 -0.00285
O19 -0.00425 0.00158 -0.00320
O20 0.00455 -0.00297 -0.00754
O21 0.00720 -0.00013 0.00008
O22 0.00484 -0.00194 -0.00678
O23 0.00063 0.00007 0.00147
O24 0.00200 -0.01166 0.03039
O25 0.00069 -0.00026 -0.00092
O26 -0.00061 -0.00027 -0.00004
O27 -0.00490 -0.00135 0.00055
O28 -0.00207 0.00454 -0.00554
O29 -0.00128 -0.00219 0.00131
O30 0.00388 0.00296 -0.00030
O31 -0.00034 0.00280 0.00132
O32 -0.00422 -0.00377 0.00019
O33 0.00122 -0.00185 0.00108
O34 -0.00531 0.00244 0.00812
O35 -0.00157 0.00059 0.00004
O36 -0.03610 0.00591 0.04256
O37 0.00233 -0.00005 0.00437
O38 -0.00062 0.00115 -0.00325
O39 -0.00772 0.00324 -0.00744
O40 -0.00272 -0.00897 -0.01950
O41 -0.00217 -0.00157 0.00226
O42 0.01697 -0.05871 -0.00506
V1 0.00036 -0.00136 -0.00061
V2 0.00104 -0.01116 0.00635
V3 0.02633 -0.00967 0.00391
V4 0.00638 0.00401 0.00105
V5 0.00377 -0.00206 -0.00403
V6 -0.00054 0.03158 0.00361
V7 -0.00272 -0.00244 -0.00931
V8 0.01237 -0.00760 -0.01970
V9 -0.00090 0.00137 -0.00330
V10 0.00279 0.00513 -0.00152
V11 0.00036 -0.00020 -0.00099
V12 -0.30160 -0.14406 -0.02809
Nb1 0.00920 -0.00599 -0.00406
Nb2 -0.00574 0.00027 0.00851
Nb3 0.00526 0.00176 0.01541
Nb4 -0.00844 0.00205 -0.01353
Sn1 -0.00539 0.01275 -0.00326
Sn2 -0.00619 0.00309 0.02449

O4 moved by 0.00551 0.01395 0.00004; energy -89164.361996
O1 0.00113 0.00742 0.00187
O2 0.01257 0.01377 0.00012
O3 0.00196 -0.00805 -0.00291
O4 -0.32698 -0.33166 -0.00924
O5 -0.03251 0.02046 -0.00894
O6 -0.00045 -0.00003 0.00173
O7 0.03862 -0.00016 0.00480
O8 0.00103 0.00023 -0.00044
O9 0.00464 0.00097 0.00206
O10 -0.00210 0.00385 -0.00876
O11 -0.00160 -0.00106 -0.00108
O12 0.01178 -0.01757 0.05810
O13 0.00089 0.00104 0.00050
O14 -0.00137 0.00855 0.00023
O15 0.00027 -0.00207 -0.00075
O16 -0.00858 -0.00896 0.00263
O17 -0.00034 0.00367 0.00106
O18 0.00521 0.00631 0.00346
O19 0.00386 -0.00109 0.00277
O20 -0.00588 0.00400 0.00888
O21 -0.00652 0.00129 0.00220
O22 -0.00641 0.00221 0.00851
O23 -0.00464 0.00160 -0.00564
O24 0.00000 0.01404 -0.04257
O25 -0.00100 0.00089 -0.00158
O26 0.00046 0.00058 0.00311
O27 -0.00085 -0.00383 -0.00032
O28 0.00223 -0.01293 0.00167
O29 0.00163 0.00373 -0.00039
O30 -0.00515 -0.00162 -0.00238
O31 -0.00067 -0.00242 -0.00017
O32 0.00585 0.00691 0.00086
O33 0.00133 0.00339 -0.00092
O34 0.00626 -0.00315 -0.00992
O35 -0.00120 0.00096 -0.00014
O36 0.03320 -0.02032 -0.05482
O37 -0.00118 -0.00037 -0.00353
O38 0.00029 -0.00098 0.00225
O39 0.00798 -0.00385 0.00781
O40 0.01067 0.01570 0.04036
O41 0.00167 0.00019 -0.00027
O42 -0.00178 0.06780 0.00861
V1 0.01767 -0.00455 0.00210
V2 0.00431 0.01152 -0.00119
V3 -0.02293 0.01560 -0.00434
V4 -0.00511 -0.00825 -0.00234
V5 -0.00410 0.00243 0.00237
V6 0.00013 -0.04078 -0.00381
V7 0.00319 -0.00113 0.00062
V8 -0.01563 0.00994 0.02347
V9 -0.00237 -0.00562 0.00272
V10 -0.00265 -0.00785 -0.00073
V11 0.00082 0.00012 0.00018
V12 0.24731 0.18264 0.02525
Nb1 -0.00487 -0.00028 -0.00153
Nb2 0.00957 -0.00630 -0.00725
Nb3 -0.01126 0.00755 -0.02415
Nb4 0.01413 -0.00311 0.01962
Sn1 0.02314 0.08214 -0.01307
Sn2 0.00433 -0.00355 -0.02672

O4 moved by -0.00551 -0.01395 -0.00004; energy -89164.361989
O1 -0.00027 -0.00790 -0.00242
O2 -0.01256 -0.01444 -0.00080
O3 -0.00209 0.00688 0.00306
O4 0.31386 0.33853 0.00510
O5 0.03178 -0.02093 0.00916
O6 -0.00105 0.00133 0.00185
O7 -0.03886 -0.00037 -0.00307
O8 -0.00192 -0.00022 0.00305
O9 -0.00430 -0.00099 -0.00109
O10 0.00262 -0.00379 0.00570
O11 0.00318 -0.00010 0.00279
O12 -0.01126 0.01623 -0.05609
O13 -0.00095 -0.00284 0.00067
O14 0.00046 -0.00812 -0.00176
O15 0.00039 0.00431 0.00164
O16 0.00848 0.01036 -0.00410
O17 0.00034 -0.00104 -0.00076
O18 -0.00667 -0.00688 -0.00304
O19 -0.00466 0.00190 -0.00337
O20 0.00597 -0.00424 -0.00958
O21 0.00759 -0.00041 -0.00203
O22 0.00704 -0.00283 -0.00946
O23 0.00381 -0.00128 0.00609
O24 -0.00020 -0.01279 0.04211
O25 0.00112 -0.00068 -0.00076
O26 -0.00062 -0.00059 0.00024
O27 0.00043 0.00380 -0.00193
O28 -0.00204 0.01292 -0.00123
O29 -0.00139 -0.00308 0.00099
O30 0.00522 0.00071 0.00230
O31 0.00019 0.00300 0.00072
O32 -0.00633 -0.00561 0.00005
O33 0.00128 -0.00309 0.00121
O34 -0.00653 0.00332 0.01024
O35 -0.00099 -0.00006 0.00014
O36 -0.03377 0.02005 0.05411
O37 0.00195 0.00050 0.00455
O38 -0.00031 0.00121 -0.00229
O39 -0.00812 0.00386 -0.00805
O40 -0.01113 -0.01667 -0.04035
O41 -0.00038 0.00027 0.00130
O42 0.00279 -0.06743 -0.00656
V1 -0.01646 0.00470 -0.00046
V2 -0.00372 -0.01163 -0.00058
V3 0.02279 -0.01413 0.00498
V4 0.00704 0.00653 0.00140
V5 0.00348 -0.00442 -0.00411
V6 -0.00019 0.04148 0.00510
V7 -0.00482 -0.00066 -0.00287
V8 0.01437 -0.01010 -0.02230
V9 -0.00006 0.00447 -0.00403
V10 0.00272 0.00735 -0.00154
V11 -0.00024 0.00109 -0.00051
V12 -0.23060 -0.17479 -0.02558
Nb1 0.00430 0.00061 -0.00334
Nb2 -0.00991 0.00404 0.00943
Nb3 0.01200 -0.00694 0.02445
Nb4 -0.01118 0.00279 -0.01975
Sn1 -0.02692 -0.09547 0.01460
Sn2 -0.00469 0.00222 0.02681

O4 moved by 0.00576 -0.00137 0.01378; energy -89164.364260
O1 0.00035 -0.00193 -0.00103
O2 0.00251 0.00213 -0.00073
O3 0.00086 -0.00286 -0.00144
O4 -0.15383 -0.04726 -0.07903
O5 0.00347 -0.00699 -0.00015
O6 0.00287 -0.00179 -0.00118
O7 0.01477 0.00197 0.00020
O8 0.00057 -0.00055 -0.00043
O9 0.00145 0.00001 0.00035
O10 -0.00071 0.00101 -0.00455
O11 -0.00037 -0.00067 -0.00233
O12 0.02197 0.00844 0.01426
O13 -0.00002 -0.00057 0.00071
O14 -0.00007 -0.00113 -0.00061
O15 -0.00006 0.00044 0.00065
O16 0.00063 0.00004 0.00183
O17 -0.00006 0.00257 0.00070
O18 0.00095 0.00183 0.00161
O19 0.00143 -0.00014 0.00125
O20 -0.00134 0.00097 0.00208
O21 -0.00365 0.00276 0.00246
O22 -0.00338 0.00129 0.00525
O23 -0.00001 -0.00009 0.00096
O24 -0.00365 -0.00592 0.00616
O25 -0.00012 0.00006 -0.00036
O26 0.00038 -0.00019 0.00372
O27 0.00319 0.00211 -0.00272
O28 0.00391 -0.00201 0.00714
O29 0.00064 0.00188 0.00045
O30 -0.00051 -0.00357 0.00166
O31 -0.00065 -0.00086 0.00007
O32 0.00316 0.00337 0.00102
O33 0.00069 0.00145 -0.00017
O34 -0.00015 0.00004 0.00062
O35 -0.00040 0.00004 0.00019
O36 -0.00055 -0.01184 -0.02359
O37 -0.00046 -0.00023 0.00115
O38 0.00122 -0.00071 0.00436
O39 0.00219 -0.00058 0.00206
O40 0.00396 0.01039 0.01275
O41 0.00019 -0.00002 0.00066
O42 -0.00683 0.02048 0.00144
V1 -0.00360 0.00197 0.00199
V2 -0.00563 0.00919 -0.00727
V3 -0.01056 0.00354 0.00063
V4 -0.00169 -0.00079 -0.00161
V5 -0.00077 0.00010 -0.00206
V6 0.00070 -0.00978 0.00092
V7 0.00360 -0.00331 0.00058
V8 -0.00290 0.00106 0.00392
V9 -0.00126 -0.00082 -0.00025
V10 -0.00018 -0.00288 -0.00112
V11 0.00033 0.00130 -0.00073
V12 0.14149 0.06873 0.06173
Nb1 -0.00318 0.00389 0.00266
Nb2 0.00178 -0.00272 -0.00429
Nb3 -0.00459 -0.00306 -0.01265
Nb4 -0.00008 0.00221 -0.00455
Sn1 -0.00781 -0.03822 0.01771
Sn2 -0.00021 -0.00380 -0.01305

O4 moved by -0.00576 0.00137 -0.01378; energy -89164.364237
O1 0.00052 0.00155 0.00051
O2 -0.00254 -0.00292 0.00007
O3 -0.00102 0.00153 0.00154
O4 0.15183 0.04443 0.08216
O5 -0.00450 0.00658 0.00025
O6 -0.00443 0.00313 0.00473
O7 -0.01467 -0.00246 0.00164
O8 -0.00141 0.00054 0.00296
O9 -0.00110 -0.00004 0.00065
O10 0.00133 -0.00095 0.00199
O11 0.00191 -0.00046 0.00411
O12 -0.02069 -0.00904 -0.01304
O13 -0.00005 -0.00122 0.00047
O14 -0.00086 0.00173 -0.00088
O15 0.00073 0.00187 0.00025
O16 -0.00068 0.00138 -0.00333
O17 0.00006 0.00012 -0.00039
O18 -0.00247 -0.00246 -0.00119
O19 -0.00218 0.00090 -0.00186
O20 0.00141 -0.00118 -0.00275
O21 0.00473 -0.00186 -0.00221
O22 0.00396 -0.00188 -0.00615
O23 -0.00085 0.00043 -0.00056
O24 0.00344 0.00698 -0.00684
O25 0.00019 0.00017 -0.00204
O26 -0.00060 0.00017 -0.00080
O27 -0.00355 -0.00206 0.00044
O28 -0.00388 0.00187 -0.00701
O29 -0.00031 -0.00091 0.00026
O30 0.00070 0.00296 -0.00183
O31 0.00008 0.00112 0.00038
O32 -0.00377 -0.00228 -0.00008
O33 0.00161 -0.00108 0.00044
O34 -0.00018 0.00015 -0.00015
O35 -0.00154 0.00079 -0.00019
O36 -0.00022 0.01189 0.02367
O37 0.00148 0.00026 0.00011
O38 -0.00124 0.00094 -0.00440
O39 -0.00257 0.00069 -0.00250
O40 -0.00444 -0.01121 -0.01222
O41 0.00100 0.00037 0.00041
O42 0.00757 -0.02098 0.00047
V1 0.00478 -0.00193 -0.00034
V2 0.00627 -0.00951 0.00569
V3 0.01052 -0.00206 0.00021
V4 0.00373 -0.00105 0.00091
V5 0.00011 -0.00201 0.00013
V6 -0.00094 0.01079 0.00015
V7 -0.00514 0.00153 -0.00296
V8 0.00168 -0.00127 -0.00294
V9 -0.00111 -0.00037 -0.00108
V10 0.00041 0.00220 -0.00126
V11 0.00014 0.00007 0.00051
V12 -0.14050 -0.06676 -0.06589
Nb1 0.00268 -0.00353 -0.00752
Nb2 -0.00204 0.00033 0.00649
Nb3 0.00543 0.00392 0.01298
Nb4 0.00296 -0.00256 0.00431
Sn1 0.00848 0.04003 -0.01965
Sn2 -0.00024 0.00259 0.01319

O5 moved by 0.01500 0.00000 -0.00001; energy -89164.361156
O1 -0.01615 -0.07108 -0.02459
O2 0.03858 0.02652 0.00286
O3 -0.00058 -0.00087 0.00133
O4 -0.00875 -0.03106 0.00549
O5 -0.54340 0.18441 -0.05359
O6 0.00529 -0.00470 -0.00787
O7 0.02347 -0.00729 0.00353
O8 -0.00877 0.00125 0.01212
O9 -0.00871 0.00030 -0.00696
O10 0.00538 -0.00285 0.00596
O11 0.00507 -0.00487 0.00696
O12 -0.00435 0.00079 -0.00570
O13 -0.00144 -0.00097 0.00043
O14 -0.00240 0.01535 -0.00365
O15 0.00486 0.00744 0.00398
O16 -0.00648 -0.00418 -0.00350
O17 0.00131 -0.00455 0.00045
O18 -0.00156 -0.00056 -0.00052
O19 -0.00357 0.00143 -0.00047
O20 0.01381 -0.00609 -0.01387
O21 0.00637 -0.00392 -0.00009
O22 -0.00537 0.00336 0.01544
O23 0.02963 -0.01390 0.06868
O24 0.01555 -0.00533 -0.03713
O25 0.00603 -0.00114 0.00455
O26 -0.00090 0.00065 0.00058
O27 0.05275 0.04728 -0.02588
O28 0.00189 -0.00799 -0.00109
O29 -0.00035 -0.00066 -0.00034
O30 0.00203 0.00039 0.00050
O31 -0.00115 0.00172 -0.00075
O32 0.00297 0.00320 0.00057
O33 -0.00236 0.00259 0.00050
O34 0.00560 -0.00186 -0.00951
O35 0.00175 -0.00002 -0.00052
O36 -0.00718 0.00187 0.00712
O37 0.00140 -0.00039 0.00260
O38 -0.00027 -0.00059 -0.00159
O39 -0.00360 0.00303 -0.00858
O40 0.01643 -0.00411 0.03733
O41 0.00044 -0.00163 0.00103
O42 0.00034 -0.00257 0.00040
V1 0.39236 -0.13621 0.01078
V2 -0.00651 0.00531 0.00488
V3 -0.03307 -0.01741 0.01494
V4 0.00993 -0.01143 -0.00435
V5 -0.00101 -0.00438 -0.00549
V6 -0.02687 -0.00136 0.00087
V7 -0.00596 0.00783 -0.00390
V8 0.00275 -0.00126 0.00401
V9 -0.00280 -0.00286 -0.00207
V10 0.00576 -0.00264 0.00316
V11 -0.00041 -0.00008 -0.00017
V12 0.02315 0.01202 -0.00025
Nb1 0.01465 0.03440 -0.00711
Nb2 -0.03927 0.00697 -0.02213
Nb3 -0.00500 0.00466 -0.01918
Nb4 0.00858 -0.00664 0.03637
Sn1 0.04836 -0.00979 0.00934
Sn2 0.00177 0.00443 0.00410

O5 moved by -0.01500 0.00000 0.00001; energy -89164.361253
O1 0.01626 0.06950 0.02340
O2 -0.03889 -0.02772 -0.00352
O3 0.00040 -0.00051 -0.00123
O4 0.00917 0.03097 -0.00451
O5 0.52595 -0.17446 0.05578
O6 -0.00667 0.00593 0.01116
O7 -0.02309 0.00679 -0.00168
O8 0.00799 -0.00126 -0.00973
O9 0.00896 -0.00033 0.00782
O10 -0.00467 0.00298 -0.00785
O11 -0.00352 0.00372 -0.00514
O12 0.00494 -0.00201 0.00672
O13 0.00138 -0.00081 0.00076
O14 0.00149 -0.01448 0.00215
O15 -0.00416 -0.00498 -0.00303
O16 0.00655 0.00564 0.00193
O17 -0.00131 0.00716 -0.00012
O18 -0.00009 -0.00023 0.00094
O19 0.00279 -0.00069 -0.00014
O20 -0.01382 0.00593 0.01341
O21 -0.00520 0.00476 0.00034
O22 0.00582 -0.00387 -0.01603
O23 -0.03038 0.01414 -0.06684
O24 -0.01594 0.00676 0.03693
O25 -0.00585 0.00134 -0.00677
O26 0.00056 -0.00071 0.00154
O27 -0.05244 -0.04660 0.02328
O28 -0.00173 0.00788 0.00145
O29 0.00073 0.00182 0.00115
O30 -0.00163 -0.00062 -0.00070
O31 0.00050 -0.00158 0.00120
O32 -0.00382 -0.00259 0.00043
O33 0.00418 -0.00212 -0.00025
O34 -0.00596 0.00205 0.01008
O35 -0.00336 0.00073 0.00049
O36 0.00653 -0.00176 -0.00702
O37 -0.00027 0.00040 -0.00120
O38 0.00028 0.00080 0.00170
O39 0.00308 -0.00286 0.00792
O40 -0.01683 0.00339 -0.03723
O41 0.00072 0.00192 0.00006
O42 0.00050 0.00172 0.00147
V1 -0.36179 0.12296 -0.00806
V2 0.00683 -0.00560 -0.00650
V3 0.03288 0.01866 -0.01386
V4 -0.00766 0.00934 0.00410
V5 0.00036 0.00247 0.00339
V6 0.02644 0.00262 -0.00013
V7 0.00439 -0.00953 0.00146
V8 -0.00394 0.00107 -0.00301
V9 0.00059 0.00177 0.00083
V10 -0.00534 0.00176 -0.00557
V11 0.00074 0.00149 -0.00012
V12 -0.02424 -0.01147 -0.00247
Nb1 -0.01502 -0.03365 0.00246
Nb2 0.03864 -0.00939 0.02375
Nb3 0.00606 -0.00381 0.01944
Nb4 -0.00602 0.00621 -0.03669
Sn1 -0.05985 0.01440 -0.01424
Sn2 -0.00221 -0.00545 -0.00388

O5 moved by 0.00551 0.01395 0.00004; energy -89164.364765
O1 -0.01722 0.00251 -0.00328
O2 0.01830 0.00842 0.00138
O3 0.00067 0.00205 0.00042
O4 -0.00425 0.00959 -0.00203
O5 -0.02926 -0.05228 -0.00755
O6 -0.00114 0.00108 0.00233
O7 0.00186 -0.00075 0.00093
O8 -0.00068 0.00165 0.00112
O9 0.00028 0.00055 0.00114
O10 0.00103 -0.00042 0.00073
O11 -0.00011 0.00034 -0.00010
O12 0.00092 0.01138 0.00321
O13 -0.00055 -0.00116 0.00103
O14 0.00067 0.00068 -0.00354
O15 0.00029 0.00013 0.00032
O16 -0.00172 -0.00016 0.00093
O17 0.00002 0.00171 0.00028
O18 0.00083 0.00174 0.00064
O19 0.00054 0.00038 0.00024
O20 0.00153 -0.00081 -0.00256
O21 -0.00092 0.00110 0.00041
O22 -0.00015 -0.00031 0.00050
O23 -0.00247 -0.00185 0.00186
O24 -0.00143 -0.00215 -0.00091
O25 -0.00022 0.00008 -0.00162
O26 -0.00037 0.00025 0.00052
O27 0.00982 -0.00721 0.00046
O28 0.00012 -0.00097 -0.00013
O29 0.00041 0.00170 0.00057
O30 0.00018 0.00038 -0.00026
O31 -0.00020 -0.00146 -0.00097
O32 -0.00016 0.00036 0.00050
O33 0.00064 0.00061 0.00021
O34 0.00026 -0.00023 -0.00053
O35 -0.00010 0.00017 0.00008
O36 0.00171 0.00112 -0.00323
O37 0.00040 0.00004 0.00020
O38 0.00011 0.00019 0.00043
O39 0.00015 0.00002 -0.00068
O40 0.00173 -0.00316 0.00469
O41 0.00087 0.00050 0.00039
O42 -0.00108 0.01000 0.00172
V1 0.01658 0.04252 0.00053
V2 0.00050 -0.00036 -0.00086
V3 -0.00431 -0.00284 0.00161
V4 -0.00047 -0.00429 0.00199
V5 -0.00117 -0.00071 -0.00076
V6 -0.00657 -0.00670 -0.00098
V7 0.00027 -0.00190 -0.00064
V8 -0.00173 0.00019 0.00336
V9 -0.00141 -0.00108 -0.00100
V10 0.00010 -0.00210 -0.00264
V11 0.00018 0.00231 0.00046
V12 -0.00164 -0.01419 0.00233
Nb1 -0.00007 -0.00667 -0.00350
Nb2 -0.00122 0.00003 0.00157
Nb3 0.00007 0.00166 -0.00103
Nb4 0.00300 0.00443 0.00151
Sn1 0.01659 0.00706 0.00273
Sn2 -0.00002 -0.00319 -0.00451

O5 moved by -0.00551 -0.01395 -0.00004; energy -89164.364779
O1 0.01840 -0.00286 0.00272
O2 -0.01859 -0.00925 -0.00208
O3 -0.00084 -0.00343 -0.00034
O4 0.00432 -0.00977 0.00300
O5 0.03045 0.05026 0.00770
O6 -0.00029 0.00021 0.00104
O7 -0.00179 0.00034 0.00086
O8 0.00001 -0.00174 0.00116
O9 0.00009 -0.00057 -0.00020
O10 -0.00032 0.00055 -0.00259
O11 0.00163 -0.00147 0.00189
O12 -0.00026 -0.01199 -0.00207
O13 0.00047 -0.00064 0.00016
O14 -0.00163 0.00015 0.00214
O15 0.00036 0.00221 0.00059
O16 0.00172 0.00162 -0.00238
O17 -0.00002 0.00101 0.00005
O18 -0.00246 -0.00250 -0.00021
O19 -0.00124 0.00033 -0.00082
O20 -0.00167 0.00071 0.00223
O21 0.00199 -0.00022 -0.00016
O22 0.00064 -0.00025 -0.00128
O23 0.00151 0.00228 -0.00176
O24 0.00135 0.00334 0.00011
O25 0.00027 0.00017 -0.00073
O26 0.00004 -0.00032 0.00161
O27 -0.01008 0.00705 -0.00269
O28 0.00003 0.00084 0.00049
O29 -0.00001 -0.00051 0.00024
O30 0.00019 -0.00061 0.00006
O31 -0.00042 0.00152 0.00132
O32 -0.00068 0.00026 0.00050
O33 0.00118 -0.00015 0.00004
O34 -0.00063 0.00043 0.00108
O35 -0.00149 0.00055 -0.00011
O36 -0.00228 -0.00093 0.00320
O37 0.00072 -0.00003 0.00117
O38 -0.00009 0.00002 -0.00028
O39 -0.00061 0.00010 0.00014
O40 -0.00227 0.00254 -0.00434
O41 0.00029 -0.00020 0.00070
O42 0.00188 -0.01060 0.00016
V1 -0.01891 -0.04095 0.00101
V2 -0.00012 0.00006 -0.00083
V3 0.00438 0.00429 -0.00069
V4 0.00267 0.00231 -0.00227
V5 0.00048 -0.00112 -0.00127
V6 0.00623 0.00782 0.00161
V7 -0.00179 0.00012 -0.00180
V8 0.00045 -0.00036 -0.00229
V9 -0.00079 -0.00002 -0.00026
V10 0.00031 0.00124 0.00021
V11 0.00014 -0.00081 -0.00062
V12 0.00068 0.01415 -0.00486
Nb1 -0.00055 0.00710 -0.00104
Nb2 0.00122 -0.00259 0.00041
Nb3 0.00097 -0.00079 0.00142
Nb4 -0.00014 -0.00492 -0.00191
Sn1 -0.01469 -0.00606 -0.00371
Sn2 -0.00042 0.00207 0.00455

O5 moved by 0.00576 -0.00137 0.01378; energy -89164.363821
O1 -0.01432 -0.03155 -0.01710
O2 0.01741 0.01219 -0.00117
O3 -0.00046 -0.00146 0.00018
O4 -0.00403 -0.02265 0.00215
O5 -0.27195 0.09291 -0.07849
O6 0.00256 -0.00215 -0.00360
O7 0.01176 -0.00392 0.00183
O8 -0.00325 -0.00082 0.00445
O9 -0.00456 0.00040 -0.00390
O10 0.00256 -0.00119 0.00181
O11 0.00248 -0.00218 0.00252
O12 -0.00274 0.00263 -0.00725
O13 -0.00025 -0.00010 0.00075
O14 -0.00275 0.00130 0.00144
O15 0.00219 0.00393 0.00248
O16 -0.00215 0.00136 0.00125
O17 0.00084 -0.00139 0.00067
O18 -0.00236 -0.00153 -0.00028
O19 -0.00125 0.00073 -0.00023
O20 0.00750 -0.00328 -0.00720
O21 0.00272 -0.00087 -0.00017
O22 -0.00459 0.00233 0.01027
O23 0.03531 -0.01389 0.02762
O24 -0.00191 0.00139 -0.01349
O25 0.00411 -0.00118 0.00420
O26 0.00006 -0.00010 0.00282
O27 0.02083 0.02805 -0.01669
O28 0.00158 -0.00702 -0.00051
O29 -0.00013 0.00066 0.00051
O30 0.00113 0.00011 0.00039
O31 -0.00186 0.00207 0.00297
O32 0.00354 0.00328 0.00121
O33 -0.00052 0.00180 0.00051
O34 0.00018 -0.00003 -0.00044
O35 -0.00061 0.00056 0.00001
O36 -0.00394 -0.00022 0.00404
O37 0.00091 -0.00041 0.00267
O38 0.00027 -0.00015 0.00104
O39 -0.00195 0.00136 -0.00373
O40 0.01857 -0.00415 0.03226
O41 0.00044 -0.00044 0.00086
O42 0.00047 -0.00329 0.00024
V1 0.16706 -0.06288 0.05159
V2 -0.00396 0.00412 0.00097
V3 -0.01497 -0.00655 0.00738
V4 0.00493 -0.00013 -0.00281
V5 -0.00049 -0.00234 -0.00412
V6 -0.01286 0.00074 0.00195
V7 -0.00292 0.00242 -0.00176
V8 0.00230 -0.00051 -0.00119
V9 -0.00202 -0.00269 -0.00224
V10 0.00261 -0.00327 0.00056
V11 0.00121 -0.00194 -0.00413
V12 0.01526 0.01105 0.00377
Nb1 0.00581 0.01603 -0.00094
Nb2 -0.02050 0.00321 -0.01470
Nb3 -0.00640 0.00472 -0.01632
Nb4 0.01084 -0.00436 0.00164
Sn1 0.04223 -0.01008 0.02139
Sn2 0.00003 -0.00070 0.00208

O5 moved by -0.00576 0.00137 -0.01378; energy -89164.363813
O1 0.01495 0.03106 0.01649
O2 -0.01739 -0.01300 0.00056
O3 0.00029 0.00007 -0.00010
O4 0.00427 0.02259 -0.00110
O5 0.27173 -0.09273 0.08085
O6 -0.00401 0.00344 0.00700
O7 -0.01165 0.00350 -0.00001
O8 0.00255 0.00076 -0.00215
O9 0.00493 -0.00043 0.00486
O10 -0.00184 0.00132 -0.00363
O11 -0.00096 0.00106 -0.00075
O12 0.00333 -0.00364 0.00830
O13 0.00015 -0.00172 0.00045
O14 0.00180 -0.00047 -0.00289
O15 -0.00153 -0.00155 -0.00157
O16 0.00216 0.00012 -0.00271
O17 -0.00085 0.00406 -0.00035
O18 0.00072 0.00077 0.00070
O19 0.00053 -0.00001 -0.00036
O20 -0.00757 0.00314 0.00677
O21 -0.00163 0.00174 0.00042
O22 0.00512 -0.00291 -0.01111
O23 -0.03538 0.01390 -0.02718
O24 0.00183 -0.00019 0.01278
O25 -0.00401 0.00140 -0.00652
O26 -0.00040 0.00004 -0.00072
O27 -0.02129 -0.02789 0.01443
O28 -0.00145 0.00701 0.00089
O29 0.00053 0.00052 0.00030
O30 -0.00074 -0.00034 -0.00059
O31 0.00125 -0.00201 -0.00264
O32 -0.00444 -0.00271 -0.00022
O33 0.00234 -0.00136 -0.00026
O34 -0.00054 0.00023 0.00098
O35 -0.00097 0.00014 -0.00004
O36 0.00335 0.00041 -0.00403
O37 0.00022 0.00042 -0.00131
O38 -0.00026 0.00036 -0.00092
O39 0.00149 -0.00123 0.00318
O40 -0.01953 0.00352 -0.03261
O41 0.00073 0.00075 0.00023
O42 0.00033 0.00267 0.00165
V1 -0.16246 0.06153 -0.05154
V2 0.00434 -0.00448 -0.00267
V3 0.01506 0.00801 -0.00648
V4 -0.00271 -0.00190 0.00259
V5 -0.00019 0.00047 0.00209
V6 0.01246 0.00039 -0.00129
V7 0.00139 -0.00418 -0.00065
V8 -0.00359 0.00031 0.00225
V9 -0.00017 0.00162 0.00097
V10 -0.00219 0.00245 -0.00301
V11 -0.00091 0.00346 0.00396
V12 -0.01632 -0.01098 -0.00642
Nb1 -0.00642 -0.01561 -0.00365
Nb2 0.02033 -0.00571 0.01668
Nb3 0.00754 -0.00391 0.01685
Nb4 -0.00801 0.00390 -0.00196
Sn1 -0.04585 0.01222 -0.02283
Sn2 -0.00047 -0.00041 -0.00196

O6 moved by 0.01500 0.00000 -0.00001; energy -89164.363618
O1 -0.00580 -0.02190 -0.00622
O2 0.00298 0.00068 -0.00003
O3 0.00912 0.02975 -0.00833
O4 0.00324 -0.00111 0.00307
O5 0.00549 -0.00302 0.00084
O6 -0.21203 0.05171 0.20254
O7 -0.00945 0.00315 0.00158
O8 0.02553 -0.01358 -0.04786
O9 0.04124 -0.01735 0.00979
O10 0.00238 0.00133 0.00453
O11 -0.01029 0.00229 -0.00534
O12 0.00162 -0.00054 0.00061
O13 -0.00700 -0.00938 0.00657
O14 0.00082 -0.00561 -0.00215
O15 0.00028 -0.00028 -0.00145
O16 -0.00493 -0.00474 -0.00421
O17 -0.00107 0.00001 -0.00068
O18 0.00680 0.00625 -0.00242
O19 0.00525 -0.00104 -0.00299
O20 -0.00092 0.00007 -0.00035
O21 -0.00606 0.00257 -0.00315
O22 0.00583 -0.00332 -0.00891
O23 -0.00475 0.00081 -0.00635
O24 -0.00056 0.00054 -0.00218
O25 -0.00042 0.00031 -0.00210
O26 -0.00226 0.00227 -0.00951
O27 0.00141 0.00186 -0.00174
O28 0.00566 -0.05310 -0.00582
O29 0.00268 0.00357 0.00375
O30 0.04030 0.02221 -0.01308
O31 0.00009 0.00190 0.00141
O32 -0.00535 -0.00333 0.00014
O33 0.01459 -0.00401 0.00267
O34 -0.00080 0.00053 0.00169
O35 -0.00844 0.00649 -0.00145
O36 0.00327 -0.00022 -0.00103
O37 0.00309 -0.00034 -0.00016
O38 -0.02699 0.01176 -0.03848
O39 0.00271 0.00148 0.00450
O40 0.00205 -0.00303 0.00796
O41 0.00277 0.00286 -0.00126
O42 0.00230 -0.00010 0.00209
V1 -0.00148 0.00940 0.00868
V2 0.13123 -0.02632 -0.10481
V3 0.00429 -0.01684 -0.00988
V4 -0.01233 0.00029 0.01920
V5 -0.00553 -0.00098 0.00373
V6 -0.00507 -0.00108 -0.00406
V7 0.00517 -0.00450 0.00660
V8 -0.00659 -0.00222 -0.00281
V9 -0.01009 -0.01588 0.00367
V10 -0.01475 0.01122 -0.02746
V11 0.01095 -0.00095 -0.00316
V12 -0.00856 0.00061 -0.00356
Nb1 0.02479 0.00160 0.00197
Nb2 0.00273 0.00121 0.00916
Nb3 -0.00397 0.02803 0.00413
Nb4 0.00597 0.00444 0.00282
Sn1 0.00138 0.00192 -0.00476
Sn2 -0.00256 0.00161 0.02410

O6 moved by -0.01500 0.00000 0.00001; energy -89164.363650
O1 0.00677 0.02129 0.00553
O2 -0.00306 -0.00150 -0.00063
O3 -0.00926 -0.03132 0.00855
O4 -0.00295 0.00079 -0.00201
O5 -0.00646 0.00260 -0.00071
O6 0.20853 -0.04950 -0.19452
O7 0.00961 -0.00360 0.00022
O8 -0.02659 0.01361 0.05056
O9 -0.04176 0.01773 -0.00861
O10 -0.00181 -0.00127 -0.00735
O11 0.01170 -0.00338 0.00678
O12 -0.00102 -0.00037 0.00044
O13 0.00702 0.00764 -0.00539
O14 -0.00174 0.00617 0.00064
O15 0.00039 0.00255 0.00233
O16 0.00487 0.00615 0.00269
O17 0.00106 0.00263 0.00095
O18 -0.00829 -0.00686 0.00282
O19 -0.00601 0.00181 0.00237
O20 0.00102 -0.00031 -0.00039
O21 0.00705 -0.00165 0.00335
O22 -0.00521 0.00271 0.00795
O23 0.00388 -0.00047 0.00673
O24 0.00045 0.00063 0.00135
O25 0.00048 -0.00007 -0.00033
O26 0.00206 -0.00227 0.01266
O27 -0.00180 -0.00185 -0.00053
O28 -0.00553 0.05258 0.00621
O29 -0.00242 -0.00281 -0.00314
O30 -0.03934 -0.02270 0.01235
O31 -0.00061 -0.00151 -0.00089
O32 0.00480 0.00459 0.00080
O33 -0.01212 0.00437 -0.00243
O34 0.00048 -0.00037 -0.00126
O35 0.00632 -0.00564 0.00151
O36 -0.00397 0.00044 0.00122
O37 -0.00214 0.00037 0.00132
O38 0.02647 -0.01125 0.03804
O39 -0.00297 -0.00134 -0.00487
O40 -0.00254 0.00237 -0.00735
O41 -0.00151 -0.00244 0.00229
O42 -0.00154 -0.00022 -0.00014
V1 0.00259 -0.00921 -0.00699
V2 -0.12709 0.02429 0.09642
V3 -0.00442 0.01827 0.01076
V4 0.01426 -0.00208 -0.02001
V5 0.00485 -0.00096 -0.00554
V6 0.00496 0.00196 0.00526
V7 -0.00663 0.00264 -0.00881
V8 0.00533 0.00205 0.00382
V9 0.00767 0.01446 -0.00498
V10 0.01481 -0.01183 0.02535
V11 -0.01044 0.00226 0.00288
V12 0.00759 -0.00066 0.00083
Nb1 -0.02594 -0.00038 -0.00402
Nb2 -0.00298 -0.00353 -0.00688
Nb3 0.00473 -0.02720 -0.00382
Nb4 -0.00307 -0.00479 -0.00302
Sn1 -0.00065 -0.00085 0.00338
Sn2 0.00211 -0.00280 -0.02373

O6 moved by 0.00551 0.01395 0.00004; energy -89164.364750
O1 -0.00343 0.02191 0.01489
O2 0.00025 0.00031 -0.00044
O3 0.00905 0.00587 -0.01146
O4 -0.00129 -0.00017 0.00008
O5 -0.00329 0.00117 -0.00018
O6 -0.02999 -0.05477 0.00541
O7 -0.00217 0.00210 0.00013
O8 0.00060 0.00270 0.00113
O9 -0.00016 -0.00470 -0.00004
O10 0.00122 0.00021 -0.00053
O11 0.00059 -0.00359 0.00398
O12 0.00037 -0.00035 -0.00006
O13 -0.00318 -0.00100 -0.00006
O14 -0.00068 0.00080 -0.00051
O15 0.00058 0.00224 0.00050
O16 -0.00018 0.00050 -0.00051
O17 0.00001 0.00102 0.00010
O18 -0.00105 -0.00068 0.00019
O19 -0.00033 0.00034 -0.00051
O20 0.00035 0.00004 -0.00031
O21 0.00123 -0.00006 0.00018
O22 -0.00064 0.00036 0.00104
O23 0.00103 0.00009 0.00248
O24 -0.00043 0.00081 -0.00067
O25 -0.00044 0.00043 -0.00202
O26 -0.00010 -0.00003 0.00091
O27 0.00772 0.00740 -0.00485
O28 -0.00756 -0.00249 0.01012
O29 0.00143 -0.00149 0.00019
O30 0.00466 -0.00833 -0.01435
O31 -0.00012 0.00198 0.00072
O32 0.00008 0.00105 0.00082
O33 0.00137 0.00006 0.00026
O34 -0.00019 0.00046 0.00109
O35 -0.00103 0.00268 -0.00163
O36 0.00031 -0.00001 -0.00026
O37 0.00083 -0.00015 0.00124
O38 0.00049 -0.00124 -0.00087
O39 0.00397 0.00445 -0.00116
O40 -0.00090 0.00009 0.00003
O41 0.00001 -0.00044 0.00067
O42 0.00081 -0.00176 0.00074
V1 -0.00254 -0.01141 -0.00204
V2 0.02320 0.03760 -0.00329
V3 -0.00539 -0.01210 0.00367
V4 0.00188 -0.00029 -0.00062
V5 -0.00004 -0.00116 -0.00114
V6 -0.00208 0.00049 -0.00024
V7 -0.00103 0.00028 -0.00159
V8 -0.00368 -0.00079 -0.00127
V9 -0.00380 -0.00164 -0.00013
V10 0.00179 0.00400 -0.00161
V11 0.00264 -0.00272 0.00159
V12 -0.00023 0.00126 -0.00048
Nb1 0.00314 0.01638 0.00235
Nb2 -0.00085 -0.00206 -0.00017
Nb3 0.00180 -0.00303 -0.00146
Nb4 0.00182 -0.00091 -0.00101
Sn1 0.00395 -0.00165 0.00070
Sn2 -0.00042 -0.00009 0.00025

O6 moved by -0.00551 -0.01395 -0.00004; energy -89164.364737
O1 0.00415 -0.02199 -0.01512
O2 -0.00016 -0.00100 -0.00023
O3 -0.00941 -0.00724 0.01188
O4 0.00155 -0.00017 0.00097
O5 0.00225 -0.00156 0.00029
O6 0.02957 0.05610 -0.00317
O7 0.00229 -0.00256 0.00168
O8 -0.00112 -0.00290 0.00077
O9 0.00062 0.00464 0.00100
O10 -0.00048 -0.00010 -0.00128
O11 0.00088 0.00245 -0.00226
O12 0.00021 -0.00057 0.00110
O13 0.00305 -0.00083 0.00124
O14 -0.00026 -0.00004 -0.00095
O15 0.00008 0.00013 0.00043
O16 0.00019 0.00098 -0.00095
O17 -0.00001 0.00164 0.00022
O18 -0.00057 -0.00007 0.00025
O19 -0.00042 0.00040 -0.00008
O20 -0.00042 -0.00019 -0.00010
O21 -0.00012 0.00093 0.00008
O22 0.00114 -0.00092 -0.00180
O23 -0.00187 0.00025 -0.00201
O24 0.00035 0.00038 -0.00007
O25 0.00052 -0.00020 -0.00032
O26 -0.00024 -0.00003 0.00118
O27 -0.00803 -0.00730 0.00255
O28 0.00790 0.00229 -0.00996
O29 -0.00104 0.00270 0.00062
O30 -0.00414 0.00788 0.01393
O31 -0.00051 -0.00192 -0.00039
O32 -0.00094 -0.00046 0.00017
O33 0.00043 0.00039 -0.00001
O34 -0.00018 -0.00027 -0.00055
O35 -0.00054 -0.00194 0.00157
O36 -0.00092 0.00019 0.00030
O37 0.00028 0.00016 0.00012
O38 -0.00033 0.00137 0.00114
O39 -0.00456 -0.00444 0.00059
O40 0.00036 -0.00073 0.00034
O41 0.00116 0.00076 0.00041
O42 0.00000 0.00115 0.00114
V1 0.00366 0.01147 0.00367
V2 -0.02502 -0.03721 0.00436
V3 0.00543 0.01355 -0.00281
V4 0.00026 -0.00166 0.00046
V5 -0.00064 -0.00073 -0.00091
V6 0.00163 0.00065 0.00088
V7 -0.00050 -0.00205 -0.00082
V8 0.00246 0.00058 0.00235
V9 0.00158 0.00059 -0.00112
V10 -0.00135 -0.00485 -0.00088
V11 -0.00229 0.00423 -0.00173
V12 -0.00075 -0.00120 -0.00210
Nb1 -0.00279 -0.01641 -0.00841
Nb2 0.00065 -0.00041 0.00209
Nb3 -0.00076 0.00396 0.00186
Nb4 0.00099 0.00048 0.00062
Sn1 -0.00325 0.00267 -0.00198
Sn2 -0.00002 -0.00109 -0.00024

O6 moved by 0.00576 -0.00137 0.01378; energy -89164.363979
O1 0.00124 0.02848 0.00662
O2 -0.00198 -0.00146 -0.00095
O3 -0.01388 -0.03169 0.00454
O4 0.00098 -0.00031 -0.00098
O5 -0.00648 0.00256 -0.00078
O6 0.09553 -0.03965 -0.22458
O7 0.00665 -0.00325 0.00006
O8 -0.02351 0.01345 0.05238
O9 -0.01729 0.00625 -0.02503
O10 -0.00146 -0.00100 -0.00971
O11 0.01769 -0.00453 0.04422
O12 -0.00040 -0.00036 0.00027
O13 0.00510 -0.00193 -0.00013
O14 -0.00182 0.00595 0.00078
O15 0.00051 0.00251 0.00229
O16 0.00457 0.00552 0.00304
O17 0.00207 0.00896 0.00359
O18 -0.00769 -0.00652 0.00333
O19 -0.00714 0.00226 0.00255
O20 0.00179 0.00027 -0.00057
O21 0.01309 -0.00410 0.00406
O22 -0.00521 0.00280 0.00896
O23 0.00392 -0.00021 0.00651
O24 0.00062 -0.00013 0.00213
O25 0.00253 -0.00080 0.00333
O26 0.00192 -0.00195 0.01464
O27 0.00085 0.00051 -0.00217
O28 -0.00588 0.04910 0.00209
O29 0.00362 -0.00189 -0.00101
O30 -0.03243 -0.03093 -0.01185
O31 -0.00052 -0.00302 -0.00144
O32 0.00407 0.00380 0.00105
O33 -0.00477 0.00146 -0.00110
O34 -0.00008 0.00007 0.00061
O35 0.00376 -0.00528 0.00165
O36 -0.00125 0.00015 -0.00174
O37 -0.00085 -0.00010 0.00340
O38 0.00316 -0.00218 0.04557
O39 -0.00167 0.00382 -0.00973
O40 -0.00231 0.00140 -0.00741
O41 -0.00622 -0.00678 0.00488
O42 -0.00013 0.00162 -0.00023
V1 0.00112 -0.01197 -0.00641
V2 -0.03277 0.01644 0.10666
V3 -0.00176 0.01611 0.01737
V4 0.01597 -0.00274 -0.02179
V5 0.00675 0.00125 -0.00773
V6 0.00184 -0.00101 0.00644
V7 -0.01073 0.00530 -0.02278
V8 0.00141 -0.00044 0.00307
V9 0.00497 0.01325 -0.00557
V10 -0.00188 -0.00126 0.01581
V11 -0.00526 0.00817 -0.00114
V12 0.00080 -0.00202 0.00248
Nb1 -0.00707 0.00119 0.03013
Nb2 -0.00616 -0.00693 -0.00901
Nb3 0.00539 -0.02389 -0.00415
Nb4 -0.00241 -0.00389 -0.00514
Sn1 0.00038 0.00162 0.00381
Sn2 -0.00134 -0.00208 -0.02520

O6 moved by -0.00576 0.00137 -0.01378; energy -89164.363946
O1 -0.00035 -0.02878 -0.00726
O2 0.00190 0.00061 0.00029
O3 0.01353 0.03004 -0.00448
O4 -0.00068 0.00000 0.00203
O5 0.00546 -0.00295 0.00090
O6 -0.09805 0.04097 0.22722
O7 -0.00646 0.00278 0.00174
O8 0.02254 -0.01337 -0.04932
O9 0.01780 -0.00637 0.02586
O10 0.00201 0.00105 0.00672
O11 -0.01590 0.00340 -0.04163
O12 0.00098 -0.00054 0.00074
O13 -0.00516 0.00016 0.00131
O14 0.00090 -0.00541 -0.00228
O15 0.00015 -0.00024 -0.00141
O16 -0.00463 -0.00413 -0.00454
O17 -0.00206 -0.00616 -0.00326
O18 0.00621 0.00594 -0.00293
O19 0.00639 -0.00150 -0.00317
O20 -0.00164 -0.00051 -0.00024
O21 -0.01190 0.00494 -0.00384
O22 0.00579 -0.00338 -0.00986
O23 -0.00476 0.00055 -0.00611
O24 -0.00073 0.00129 -0.00297
O25 -0.00245 0.00104 -0.00573
O26 -0.00209 0.00193 -0.01125
O27 -0.00120 -0.00047 -0.00012
O28 0.00595 -0.04929 -0.00161
O29 -0.00335 0.00275 0.00165
O30 0.03269 0.03042 0.01201
O31 0.00000 0.00338 0.00195
O32 -0.00455 -0.00247 -0.00012
O33 0.00734 -0.00114 0.00137
O34 -0.00024 0.00009 -0.00016
O35 -0.00588 0.00613 -0.00159
O36 0.00056 0.00008 0.00191
O37 0.00182 0.00012 -0.00217
O38 -0.00289 0.00232 -0.04623
O39 0.00140 -0.00365 0.00931
O40 0.00180 -0.00205 0.00799
O41 0.00735 0.00708 -0.00379
O42 0.00089 -0.00189 0.00216
V1 -0.00002 0.01206 0.00807
V2 0.03655 -0.01788 -0.11104
V3 0.00162 -0.01459 -0.01643
V4 -0.01397 0.00096 0.02075
V5 -0.00737 -0.00314 0.00582
V6 -0.00195 0.00186 -0.00511
V7 0.00915 -0.00709 0.02027
V8 -0.00267 0.00023 -0.00208
V9 -0.00740 -0.01450 0.00423
V10 0.00192 0.00066 -0.01828
V11 0.00578 -0.00682 0.00084
V12 -0.00175 0.00192 -0.00514
Nb1 0.00390 0.00049 -0.03194
Nb2 0.00583 0.00452 0.01128
Nb3 -0.00462 0.02454 0.00440
Nb4 0.00530 0.00357 0.00493
Sn1 0.00037 -0.00052 -0.00515
Sn2 0.00085 0.00090 0.02551

O7 moved by 0.01500 0.00000 -0.00001; energy -89164.361281
O1 -0.00052 0.00015 0.00074
O2 -0.00846 -0.03074 0.00405
O3 -0.01420 -0.06938 -0.02364
O4 0.03924 0.02652 0.00296
O5 0.02262 -0.00745 0.00229
O6 -0.01024 0.00202 0.01296
O7 -0.52196 0.17301 -0.05836
O8 0.00489 -0.00496 -0.00845
O9 0.00606 -0.00508 0.00789
O10 -0.00441 0.00196 -0.00856
O11 -0.00664 -0.00001 -0.00602
O12 0.00482 -0.00255 0.00723
O13 -0.00014 -0.00263 0.00132
O14 0.00156 -0.00808 -0.00210
O15 -0.00061 0.00247 -0.00081
O16 0.00285 0.00315 -0.00044
O17 -0.00083 -0.00024 -0.00040
O18 0.00101 0.00029 0.00082
O19 0.00111 0.00045 -0.00088
O20 -0.00617 0.00219 0.00669
O21 -0.00272 0.00292 0.00045
O22 0.00664 -0.00315 -0.01158
O23 -0.00571 0.00317 -0.01014
O24 0.01552 -0.00301 0.03679
O25 0.00150 -0.00067 0.00106
O26 -0.00031 -0.00050 0.00118
O27 0.05315 0.04674 -0.02624
O28 -0.00189 0.01547 -0.00277
O29 0.00044 -0.00672 -0.00003
O30 -0.00112 -0.00072 -0.00050
O31 0.00343 0.00727 0.00376
O32 -0.00759 -0.00503 -0.00211
O33 0.00851 -0.00439 0.00033
O34 -0.00512 0.00330 0.01283
O35 -0.00561 0.00182 -0.00022
O36 0.01262 -0.00474 -0.01195
O37 0.00199 0.00049 0.00148
O38 -0.00073 0.00084 -0.00025
O39 0.02264 -0.01416 0.06494
O40 0.01652 -0.00717 -0.03928
O41 0.00028 0.00114 0.00004
O42 0.00046 -0.00251 0.00088
V1 -0.03279 -0.01770 0.01670
V2 0.00989 -0.01024 -0.00595
V3 0.35449 -0.12225 0.01104
V4 -0.00576 0.00483 0.00456
V5 0.00026 -0.00227 0.00108
V6 0.02265 0.01128 0.00296
V7 0.00364 -0.00367 0.00304
V8 -0.02646 0.00430 -0.01522
V9 0.00066 0.00354 0.00190
V10 -0.00693 0.00954 -0.00464
V11 0.00085 -0.00341 -0.00530
V12 -0.02773 -0.00250 0.00007
Nb1 0.01255 0.03578 -0.00796
Nb2 0.00434 -0.00185 0.00684
Nb3 0.00896 -0.00558 0.03917
Nb4 -0.00328 0.00469 -0.01855
Sn1 0.06330 -0.01248 0.01620
Sn2 -0.00152 -0.00354 -0.00188

O7 moved by -0.01500 0.00000 0.00001; energy -89164.361199
O1 0.00141 -0.00059 -0.00130
O2 0.00811 0.02952 -0.00465
O3 0.01471 0.06922 0.02438
O4 -0.03842 -0.02630 -0.00192
O5 -0.02393 0.00711 -0.00222
O6 0.00878 -0.00073 -0.00947
O7 0.53800 -0.18385 0.05807
O8 -0.00594 0.00505 0.01129
O9 -0.00580 0.00509 -0.00697
O10 0.00488 -0.00163 0.00501
O11 0.00820 -0.00109 0.00783
O12 -0.00415 0.00166 -0.00597
O13 0.00012 0.00087 -0.00016
O14 -0.00247 0.00838 0.00055
O15 0.00128 -0.00041 0.00158
O16 -0.00298 -0.00174 -0.00105
O17 0.00085 0.00298 0.00072
O18 -0.00238 -0.00078 -0.00040
O19 -0.00206 0.00042 0.00023
O20 0.00647 -0.00244 -0.00771
O21 0.00381 -0.00202 -0.00021
O22 -0.00604 0.00253 0.01064
O23 0.00496 -0.00288 0.01069
O24 -0.01584 0.00425 -0.03748
O25 -0.00137 0.00090 -0.00343
O26 0.00017 0.00049 0.00271
O27 -0.05426 -0.04741 0.02434
O28 0.00201 -0.01566 0.00318
O29 -0.00038 0.00684 0.00049
O30 0.00121 -0.00017 0.00040
O31 -0.00377 -0.00613 -0.00306
O32 0.00703 0.00636 0.00316
O33 -0.00525 0.00454 0.00004
O34 0.00496 -0.00323 -0.01282
O35 0.00280 -0.00072 0.00017
O36 -0.01355 0.00507 0.01243
O37 -0.00156 -0.00022 -0.00095
O38 0.00071 -0.00063 0.00017
O39 -0.02249 0.01417 -0.06634
O40 -0.01667 0.00627 0.03930
O41 0.00103 -0.00065 0.00096
O42 0.00026 0.00266 0.00111
V1 0.03415 0.01805 -0.01522
V2 -0.00927 0.01018 0.00433
V3 -0.38358 0.13713 -0.01166
V4 0.00757 -0.00648 -0.00585
V5 -0.00076 0.00031 -0.00240
V6 -0.02245 -0.01101 -0.00120
V7 -0.00523 0.00177 -0.00543
V8 0.02565 -0.00462 0.01649
V9 -0.00319 -0.00479 -0.00338
V10 0.00670 -0.00968 0.00252
V11 0.00003 0.00422 0.00489
V12 0.02666 0.00221 -0.00303
Nb1 -0.01307 -0.03580 0.00308
Nb2 -0.00486 -0.00036 -0.00448
Nb3 -0.00788 0.00633 -0.03896
Nb4 0.00624 -0.00492 0.01862
Sn1 -0.05030 0.01015 -0.01370
Sn2 0.00112 0.00220 0.00204

O7 moved by 0.00551 0.01395 0.00004; energy -89164.364774
O1 0.00113 0.00272 0.00025
O2 -0.00400 0.00862 -0.00246
O3 -0.01642 0.00429 -0.00215
O4 0.01823 0.00825 0.00202
O5 0.00153 -0.00082 0.00008
O6 -0.00113 0.00225 0.00167
O7 -0.03012 -0.05056 -0.00737
O8 -0.00072 0.00053 0.00199
O9 -0.00112 0.00122 -0.00110
O10 0.00010 0.01185 0.00009
O11 0.00103 -0.00003 0.00190
O12 0.00095 -0.00076 0.00237
O13 0.00045 -0.00036 0.00032
O14 -0.00041 -0.00045 -0.00101
O15 0.00031 -0.00060 -0.00068
O16 0.00020 0.00066 -0.00071
O17 0.00049 0.00318 0.00029
O18 -0.00078 0.00015 0.00009
O19 0.00028 0.00012 -0.00021
O20 0.00271 0.00001 -0.00519
O21 0.00030 0.00084 0.00021
O22 0.00107 -0.00072 -0.00170
O23 -0.00010 0.00016 -0.00036
O24 0.00181 -0.00241 0.00441
O25 -0.00036 0.00027 -0.00191
O26 -0.00008 0.00007 0.00157
O27 0.01066 -0.00613 0.00000
O28 0.00135 0.00018 -0.00307
O29 0.00018 0.00087 0.00047
O30 0.00156 0.00158 0.00004
O31 -0.00028 -0.00040 0.00016
O32 -0.00221 -0.00038 0.00223
O33 -0.00034 0.00083 0.00029
O34 -0.00066 0.00010 0.00111
O35 -0.00017 0.00049 0.00037
O36 0.00124 -0.00051 -0.00209
O37 0.00047 0.00007 0.00019
O38 -0.00023 0.00043 -0.00067
O39 -0.00278 -0.00157 0.00179
O40 -0.00185 -0.00330 -0.00029
O41 0.00011 -0.00012 0.00098
O42 -0.00103 0.01000 0.00174
V1 -0.00414 -0.00399 0.00217
V2 -0.00115 -0.00359 0.00134
V3 0.01592 0.03959 -0.00170
V4 0.00141 -0.00124 -0.00027
V5 -0.00025 0.00081 -0.00043
V6 -0.00094 -0.01336 0.00505
V7 -0.00093 -0.00273 -0.00316
V8 -0.00188 0.00017 0.00114
V9 -0.00101 -0.00288 -0.00385
V10 0.00119 -0.00160 -0.00029
V11 -0.00057 0.00048 0.00013
V12 -0.00693 -0.00701 -0.00246
Nb1 0.00028 -0.00764 -0.00303
Nb2 -0.00200 -0.00080 0.00609
Nb3 0.00206 0.00591 0.00242
Nb4 0.00115 0.00104 -0.00152
Sn1 0.01692 0.00739 0.00315
Sn2 -0.00051 -0.00118 -0.00040

O7 moved by -0.00551 -0.01395 -0.00004; energy -89164.364776
O1 -0.00026 -0.00311 -0.00077
O2 0.00414 -0.00957 0.00186
O3 0.01595 -0.00572 0.00226
O4 -0.01758 -0.00843 -0.00093
O5 -0.00252 0.00041 0.00004
O6 -0.00038 -0.00094 0.00184
O7 0.02807 0.05177 0.00911
O8 -0.00011 -0.00055 0.00053
O9 0.00154 -0.00128 0.00217
O10 0.00046 -0.01210 -0.00280
O11 0.00047 -0.00110 -0.00012
O12 -0.00035 -0.00016 -0.00130
O13 -0.00052 -0.00143 0.00086
O14 -0.00051 0.00105 -0.00047
O15 0.00035 0.00300 0.00159
O16 -0.00023 0.00078 -0.00078
O17 -0.00049 -0.00050 0.00002
O18 -0.00072 -0.00080 0.00034
O19 -0.00102 0.00065 -0.00039
O20 -0.00270 -0.00021 0.00462
O21 0.00080 0.00004 0.00002
O22 -0.00054 0.00015 0.00086
O23 -0.00076 0.00020 0.00075
O24 -0.00191 0.00357 -0.00516
O25 0.00038 -0.00002 -0.00055
O26 -0.00016 -0.00011 0.00137
O27 -0.01103 0.00646 -0.00237
O28 -0.00120 -0.00032 0.00337
O29 0.00022 0.00016 0.00024
O30 -0.00133 -0.00217 -0.00019
O31 -0.00034 0.00059 0.00030
O32 0.00154 0.00139 -0.00128
O33 0.00275 -0.00049 0.00000
O34 0.00033 0.00012 -0.00056
O35 -0.00188 0.00036 -0.00040
O36 -0.00183 0.00067 0.00210
O37 0.00060 -0.00010 0.00121
O38 0.00023 -0.00023 0.00067
O39 0.00241 0.00165 -0.00203
O40 0.00129 0.00267 0.00085
O41 0.00104 0.00044 0.00011
O42 0.00180 -0.01039 0.00019
V1 0.00515 0.00401 -0.00049
V2 0.00168 0.00337 -0.00297
V3 -0.01257 -0.03965 0.00275
V4 0.00060 -0.00059 -0.00044
V5 -0.00040 -0.00274 -0.00160
V6 0.00073 0.01439 -0.00403
V7 -0.00058 0.00095 0.00074
V8 0.00051 -0.00031 -0.00016
V9 -0.00135 0.00174 0.00256
V10 -0.00104 0.00091 -0.00216
V11 0.00109 0.00090 -0.00029
V12 0.00586 0.00698 -0.00017
Nb1 -0.00081 0.00813 -0.00183
Nb2 0.00183 -0.00168 -0.00395
Nb3 -0.00113 -0.00509 -0.00210
Nb4 0.00170 -0.00140 0.00121
Sn1 -0.01733 -0.00635 -0.00478
Sn2 0.00003 -0.00001 0.00057

O7 moved by 0.00576 -0.00137 0.01378; energy -89164.363802
O1 -0.00022 -0.00051 -0.00026
O2 -0.00413 -0.02287 0.00092
O3 -0.01402 -0.03122 -0.01683
O4 0.01825 0.01272 -0.00054
O5 0.01146 -0.00411 0.00084
O6 -0.00412 0.00007 0.00533
O7 -0.27357 0.09248 -0.08260
O8 0.00244 -0.00267 -0.00410
O9 0.00264 -0.00198 0.00282
O10 -0.00290 0.00268 -0.00928
O11 -0.00326 0.00000 -0.00313
O12 0.00227 -0.00129 0.00294
O13 -0.00014 -0.00150 0.00103
O14 0.00135 -0.00724 -0.00155
O15 -0.00141 0.00141 0.00248
O16 0.00384 0.00354 0.00017
O17 -0.00058 0.00100 0.00040
O18 0.00004 -0.00021 0.00074
O19 -0.00022 0.00069 -0.00031
O20 -0.00392 0.00028 0.00495
O21 -0.00085 0.00211 0.00049
O22 -0.00003 -0.00049 -0.00044
O23 -0.00315 0.00153 -0.00432
O24 0.01882 -0.00304 0.03307
O25 0.00089 -0.00062 0.00121
O26 0.00023 -0.00025 0.00310
O27 0.02206 0.02834 -0.01734
O28 -0.00242 0.00046 0.00269
O29 0.00050 -0.00262 0.00046
O30 -0.00175 -0.00166 -0.00040
O31 0.00121 0.00343 0.00224
O32 -0.00308 0.00146 0.00321
O33 0.00418 -0.00128 0.00002
O34 -0.00457 0.00247 0.00931
O35 -0.00258 0.00099 0.00015
O36 0.00705 -0.00266 -0.00662
O37 0.00173 -0.00012 0.00299
O38 0.00027 0.00009 0.00201
O39 0.03250 -0.01375 0.02520
O40 -0.00257 0.00063 -0.01374
O41 0.00040 0.00114 0.00067
O42 0.00050 -0.00313 0.00058
V1 -0.01518 -0.00741 0.00864
V2 0.00460 0.00121 -0.00369
V3 0.15961 -0.06239 0.05600
V4 -0.00317 0.00378 0.00102
V5 0.00124 -0.00292 -0.00319
V6 0.01563 0.01115 0.00557
V7 0.00129 -0.00379 0.00053
V8 -0.01444 0.00198 -0.01052
V9 -0.00101 -0.00102 0.00069
V10 -0.00287 0.00341 -0.00215
V11 0.00040 -0.00094 -0.00383
V12 -0.01375 -0.00034 0.00082
Nb1 0.00527 0.01671 -0.00162
Nb2 0.00492 -0.00073 -0.00224
Nb3 0.01202 -0.00381 0.00071
Nb4 -0.00509 0.00459 -0.01658
Sn1 0.04866 -0.01065 0.02334
Sn2 -0.00125 -0.00317 -0.00203

O7 moved by -0.00576 0.00137 -0.01378; energy -89164.363786
O1 0.00109 0.00009 -0.00030
O2 0.00401 0.02166 -0.00159
O3 0.01408 0.03016 0.01703
O4 -0.01776 -0.01286 0.00152
O5 -0.01248 0.00370 -0.00075
O6 0.00258 0.00125 -0.00179
O7 0.27304 -0.09372 0.08217
O8 -0.00336 0.00269 0.00673
O9 -0.00238 0.00197 -0.00194
O10 0.00343 -0.00254 0.00608
O11 0.00474 -0.00109 0.00487
O12 -0.00160 0.00040 -0.00175
O13 0.00010 -0.00028 0.00015
O14 -0.00225 0.00755 -0.00001
O15 0.00204 0.00066 -0.00162
O16 -0.00391 -0.00207 -0.00164
O17 0.00059 0.00173 -0.00007
O18 -0.00147 -0.00033 -0.00031
O19 -0.00073 0.00016 -0.00034
O20 0.00407 -0.00054 -0.00571
O21 0.00194 -0.00120 -0.00025
O22 0.00060 -0.00012 -0.00042
O23 0.00231 -0.00121 0.00474
O24 -0.01857 0.00419 -0.03324
O25 -0.00071 0.00082 -0.00345
O26 -0.00039 0.00023 0.00041
O27 -0.02237 -0.02846 0.01508
O28 0.00257 -0.00058 -0.00233
O29 -0.00042 0.00279 0.00006
O30 0.00184 0.00086 0.00028
O31 -0.00153 -0.00230 -0.00156
O32 0.00255 -0.00025 -0.00231
O33 -0.00121 0.00146 0.00034
O34 0.00432 -0.00233 -0.00906
O35 0.00004 0.00002 -0.00021
O36 -0.00790 0.00295 0.00703
O37 -0.00122 0.00042 -0.00237
O38 -0.00029 0.00013 -0.00204
O39 -0.03323 0.01396 -0.02506
O40 0.00208 -0.00129 0.01426
O41 0.00091 -0.00064 0.00035
O42 0.00027 0.00295 0.00138
V1 0.01625 0.00753 -0.00696
V2 -0.00391 -0.00136 0.00204
V3 -0.16341 0.06543 -0.05412
V4 0.00504 -0.00545 -0.00205
V5 -0.00172 0.00094 0.00175
V6 -0.01557 -0.01032 -0.00410
V7 -0.00287 0.00184 -0.00291
V8 0.01323 -0.00224 0.01153
V9 -0.00144 -0.00018 -0.00207
V10 0.00276 -0.00360 0.00002
V11 0.00037 0.00181 0.00332
V12 0.01262 0.00021 -0.00366
Nb1 -0.00561 -0.01642 -0.00316
Nb2 -0.00529 -0.00147 0.00436
Nb3 -0.01124 0.00459 -0.00052
Nb4 0.00799 -0.00482 0.01633
Sn1 -0.04342 0.01066 -0.02435
Sn2 0.00084 0.00184 0.00218

O8 moved by 0.01500 0.00000 -0.00001; energy -89164.363735
O1 0.00924 0.02586 -0.00899
O2 0.00317 -0.00059 0.00200
O3 -0.00507 -0.02077 -0.00460
O4 0.00227 0.00051 0.00070
O5 -0.00883 0.00276 0.00062
O6 0.02541 -0.00864 -0.03522
O7 0.00552 -0.00264 0.00155
O8 -0.19596 0.05029 0.18590
O9 -0.01472 0.00446 -0.00689
O10 0.00208 -0.00020 0.00247
O11 0.03866 -0.01723 0.01010
O12 0.00245 0.00134 0.00647
O13 0.00174 0.00127 -0.00099
O14 0.00566 -0.04765 -0.00508
O15 0.00132 0.00363 0.00183
O16 -0.00430 -0.00335 -0.00084
O17 0.00422 0.00809 0.00396
O18 0.03495 0.01984 -0.01024
O19 -0.00754 0.00681 -0.00179
O20 0.00237 -0.00015 -0.00028
O21 0.01449 -0.00367 0.00288
O22 -0.00084 0.00073 0.00211
O23 0.00373 0.00148 0.00551
O24 0.00208 -0.00201 0.00691
O25 0.00466 -0.00051 0.00097
O26 -0.02940 0.01341 -0.03683
O27 0.00111 0.00157 -0.00167
O28 0.00105 -0.00465 -0.00115
O29 -0.00056 0.00028 -0.00018
O30 0.00679 0.00670 -0.00236
O31 -0.00015 -0.00091 -0.00152
O32 -0.00555 -0.00608 -0.00162
O33 -0.00839 0.00283 -0.00285
O34 0.00443 -0.00249 -0.00585
O35 0.00653 -0.00172 -0.00190
O36 -0.00146 0.00024 0.00051
O37 0.00062 -0.00006 0.00067
O38 -0.00116 0.00277 -0.00976
O39 -0.00281 0.00036 -0.00518
O40 -0.00084 -0.00032 -0.00214
O41 -0.00623 -0.00897 0.00666
O42 0.00196 -0.00088 0.00192
V1 0.00456 -0.01598 -0.00840
V2 -0.01012 0.00012 0.01655
V3 -0.00192 0.00890 0.00718
V4 0.13852 -0.03077 -0.10266
V5 0.00887 -0.00184 -0.00466
V6 -0.00787 0.00192 -0.00388
V7 -0.01620 0.01010 -0.02925
V8 0.00085 0.00151 0.00502
V9 -0.00110 0.00134 0.01673
V10 0.00733 -0.00483 0.00726
V11 -0.00617 0.00121 0.00298
V12 -0.00414 -0.00071 -0.00550
Nb1 0.01279 0.00061 0.00248
Nb2 -0.01025 -0.00657 -0.00510
Nb3 0.00544 0.00479 0.00311
Nb4 -0.00356 0.02427 0.00235
Sn1 0.00097 0.00151 -0.00406
Sn2 -0.01070 -0.01732 0.00406

O8 moved by -0.01500 0.00000 0.00001; energy -89164.363735
O1 -0.00841 -0.02610 0.00838
O2 -0.00339 -0.00038 -0.00267
O3 0.00484 0.01971 0.00489
O4 -0.00189 -0.00079 0.00037
O5 0.00783 -0.00320 -0.00048
O6 -0.02694 0.01004 0.03909
O7 -0.00535 0.00214 0.00028
O8 0.19791 -0.05163 -0.18884
O9 0.01529 -0.00455 0.00846
O10 -0.00160 0.00025 -0.00628
O11 -0.03642 0.01578 -0.00847
O12 -0.00182 -0.00223 -0.00543
O13 -0.00183 -0.00309 0.00220
O14 -0.00653 0.04829 0.00350
O15 -0.00067 -0.00139 -0.00097
O16 0.00423 0.00477 -0.00067
O17 -0.00415 -0.00533 -0.00364
O18 -0.03698 -0.02052 0.01112
O19 0.00671 -0.00597 0.00113
O20 -0.00211 -0.00014 -0.00074
O21 -0.01337 0.00454 -0.00264
O22 0.00143 -0.00132 -0.00307
O23 -0.00463 -0.00115 -0.00514
O24 -0.00222 0.00317 -0.00782
O25 -0.00467 0.00079 -0.00356
O26 0.02989 -0.01383 0.04156
O27 -0.00146 -0.00154 -0.00060
O28 -0.00090 0.00448 0.00151
O29 0.00083 0.00024 0.00076
O30 -0.00674 -0.00773 0.00229
O31 -0.00036 0.00166 0.00213
O32 0.00508 0.00753 0.00256
O33 0.01203 -0.00281 0.00335
O34 -0.00472 0.00266 0.00618
O35 -0.00960 0.00289 0.00178
O36 0.00069 0.00001 -0.00019
O37 0.00022 0.00021 0.00029
O38 0.00116 -0.00261 0.00970
O39 0.00267 -0.00037 0.00506
O40 0.00034 -0.00029 0.00282
O41 0.00740 0.00931 -0.00560
O42 -0.00122 0.00088 0.00005
V1 -0.00339 0.01618 0.00996
V2 0.01082 -0.00016 -0.01826
V3 0.00177 -0.00748 -0.00660
V4 -0.14063 0.03129 0.10805
V5 -0.00940 -0.00015 0.00298
V6 0.00803 -0.00129 0.00564
V7 0.01465 -0.01190 0.02673
V8 -0.00211 -0.00176 -0.00404
V9 -0.00145 -0.00256 -0.01842
V10 -0.00779 0.00469 -0.00981
V11 0.00719 -0.00026 -0.00325
V12 0.00311 0.00049 0.00270
Nb1 -0.01325 -0.00090 -0.00957
Nb2 0.01002 0.00421 0.00764
Nb3 -0.00459 -0.00411 -0.00283
Nb4 0.00647 -0.02458 -0.00244
Sn1 -0.00022 -0.00031 0.00265
Sn2 0.01019 0.01617 -0.00378

O8 moved by 0.00551 0.01395 0.00004; energy -89164.364751
O1 0.00923 0.00690 -0.01242
O2 -0.00143 -0.00053 -0.00090
O3 -0.00337 0.02086 0.01440
O4 0.00028 0.00056 0.00036
O5 -0.00240 0.00213 -0.00089
O6 -0.00399 0.00506 0.00810
O7 -0.00264 0.00127 0.00061
O8 -0.02556 -0.05592 -0.00297
O9 0.00167 -0.00377 0.00575
O10 0.00040 0.00017 -0.00146
O11 -0.00070 -0.00469 -0.00016
O12 0.00117 -0.00022 0.00057
O13 -0.00113 -0.00208 0.00106
O14 -0.00867 -0.00015 0.00942
O15 0.00103 0.00433 0.00123
O16 0.00088 0.00187 -0.00042
O17 0.00189 -0.00056 0.00020
O18 0.00209 -0.00917 -0.01181
O19 -0.00101 0.00266 -0.00184
O20 0.00075 -0.00021 -0.00066
O21 0.00062 0.00032 0.00023
O22 0.00007 0.00019 0.00088
O23 0.00538 0.00446 0.00045
O24 -0.00070 0.00109 -0.00090
O25 0.00089 -0.00010 0.00001
O26 0.00122 -0.00233 0.00109
O27 0.00753 0.00738 -0.00478
O28 -0.00025 0.00137 0.00056
O29 0.00025 0.00058 0.00045
O30 -0.00063 -0.00100 -0.00021
O31 -0.00019 0.00056 0.00012
O32 -0.00037 0.00032 0.00090
O33 0.00196 -0.00047 0.00038
O34 -0.00111 0.00092 0.00174
O35 -0.00080 0.00024 -0.00007
O36 0.00020 0.00025 -0.00015
O37 0.00029 0.00031 0.00010
O38 0.00038 -0.00004 0.00100
O39 0.00089 0.00029 0.00158
O40 -0.00066 -0.00012 -0.00005
O41 -0.00188 0.00047 -0.00013
O42 0.00084 -0.00185 0.00070
V1 -0.00537 -0.01332 0.00402
V2 0.00230 0.00040 -0.00284
V3 -0.00318 -0.01140 -0.00244
V4 0.02751 0.03373 -0.01243
V5 0.00197 -0.00481 0.00024
V6 0.00004 0.00209 0.00143
V7 0.00074 0.00361 -0.00081
V8 -0.00118 -0.00086 -0.00046
V9 -0.00130 0.00005 -0.00104
V10 -0.00066 0.00106 -0.00311
V11 0.00073 0.00123 -0.00053
V12 -0.00226 -0.00019 -0.00153
Nb1 -0.00055 0.01865 0.01119
Nb2 -0.00582 -0.00295 -0.00206
Nb3 0.00098 -0.00090 -0.00114
Nb4 0.00260 -0.00494 -0.00179
Sn1 0.00391 -0.00167 0.00099
Sn2 -0.00287 -0.00118 0.00028

O8 moved by -0.00551 -0.01395 -0.00004; energy -89164.364760
O1 -0.00819 -0.00728 0.01156
O2 0.00150 -0.00016 0.00023
O3 0.00334 -0.02255 -0.01463
O4 -0.00003 -0.00091 0.00068
O5 0.00138 -0.00249 0.00098
O6 0.00233 -0.00370 -0.00437
O7 0.00278 -0.00171 0.00119
O8 0.02354 0.05554 0.00630
O9 -0.00127 0.00374 -0.00477
O10 0.00033 -0.00005 -0.00037
O11 0.00211 0.00359 0.00193
O12 -0.00060 -0.00069 0.00047
O13 0.00103 0.00025 0.00014
O14 0.00753 0.00106 -0.01069
O15 -0.00036 -0.00196 -0.00030
O16 -0.00086 -0.00038 -0.00103
O17 -0.00187 0.00322 0.00014
O18 -0.00380 0.00862 0.01240
O19 0.00027 -0.00196 0.00128
O20 -0.00081 0.00006 0.00024
O21 0.00049 0.00056 0.00003
O22 0.00040 -0.00074 -0.00159
O23 -0.00607 -0.00397 0.00000
O24 0.00061 0.00011 0.00015
O25 -0.00080 0.00032 -0.00232
O26 -0.00170 0.00235 0.00088
O27 -0.00785 -0.00727 0.00248
O28 0.00039 -0.00141 -0.00019
O29 0.00015 0.00063 0.00037
O30 0.00099 0.00076 0.00000
O31 -0.00043 -0.00052 0.00022
O32 -0.00047 0.00027 0.00010
O33 -0.00016 0.00093 -0.00014
O34 0.00072 -0.00071 -0.00116
O35 -0.00075 0.00045 0.00005
O36 -0.00081 -0.00007 0.00018
O37 0.00082 -0.00030 0.00128
O38 -0.00035 0.00025 -0.00083
O39 -0.00137 -0.00013 -0.00218
O40 0.00011 -0.00051 0.00039
O41 0.00309 -0.00016 0.00123
O42 -0.00004 0.00124 0.00118
V1 0.00642 0.01330 -0.00227
V2 -0.00187 -0.00076 0.00108
V3 0.00317 0.01281 0.00342
V4 -0.02315 -0.03634 0.00959
V5 -0.00268 0.00294 -0.00232
V6 -0.00046 -0.00094 -0.00076
V7 -0.00229 -0.00538 -0.00157
V8 -0.00006 0.00065 0.00150
V9 -0.00090 -0.00111 -0.00017
V10 0.00109 -0.00190 0.00064
V11 -0.00042 0.00032 0.00036
V12 0.00130 0.00025 -0.00103
Nb1 -0.00058 -0.01745 -0.01424
Nb2 0.00557 0.00048 0.00392
Nb3 0.00009 0.00173 0.00150
Nb4 0.00024 0.00442 0.00135
Sn1 -0.00319 0.00268 -0.00223
Sn2 0.00244 -0.00004 -0.00022

O8 moved by 0.00576 -0.00137 0.01378; energy -89164.363855
O1 -0.01372 -0.03032 0.00366
O2 0.00023 -0.00144 -0.00202
O3 0.00068 0.03128 0.00618
O4 -0.00097 -0.00069 -0.00014
O5 0.00611 -0.00323 -0.00075
O6 -0.03465 0.01419 0.05713
O7 -0.00643 0.00274 0.00003
O8 0.09123 -0.04442 -0.24038
O9 0.02300 -0.00606 0.04853
O10 -0.00123 0.00030 -0.00709
O11 -0.00968 0.00287 -0.02011
O12 -0.00146 -0.00197 -0.00832
O13 -0.00638 -0.00754 0.00493
O14 -0.00770 0.04978 0.00021
O15 -0.00036 -0.00209 -0.00147
O16 0.00433 0.00438 -0.00031
O17 0.00472 0.00107 -0.00023
O18 -0.03211 -0.02837 -0.01042
O19 0.00399 -0.00567 0.00120
O20 0.00118 -0.00077 -0.00537
O21 -0.00574 0.00136 -0.00067
O22 -0.00001 -0.00022 -0.00004
O23 -0.00320 0.00428 -0.01077
O24 -0.00220 0.00232 -0.00909
O25 -0.00222 0.00046 -0.00013
O26 0.00093 -0.00231 0.05586
O27 0.00139 0.00117 -0.00234
O28 -0.00155 0.00726 0.00220
O29 0.00170 0.00456 0.00384
O30 -0.00808 -0.00907 0.00259
O31 -0.00033 0.00127 0.00237
O32 0.00513 0.00744 0.00321
O33 0.01852 -0.00560 0.00465
O34 -0.00467 0.00270 0.00770
O35 -0.01071 0.00298 0.00239
O36 0.00184 0.00057 -0.00058
O37 0.00159 -0.00066 0.00412
O38 0.00188 -0.00260 0.01313
O39 0.00315 -0.00002 0.00558
O40 0.00051 -0.00095 0.00395
O41 0.00506 -0.00170 0.00021
O42 0.00027 0.00232 -0.00033
V1 -0.00148 0.01487 0.01855
V2 0.01617 -0.00146 -0.02376
V3 0.00027 -0.01318 -0.00751
V4 -0.02967 0.00929 0.09517
V5 -0.00400 0.00625 -0.00150
V6 0.00134 -0.00233 0.00896
V7 -0.00624 -0.00009 0.01246
V8 -0.00455 -0.00346 -0.00666
V9 -0.00405 -0.00152 -0.02219
V10 -0.01387 0.00924 -0.02550
V11 0.00944 0.00260 -0.00684
V12 0.00007 -0.00225 0.00459
Nb1 -0.00210 0.00689 0.04405
Nb2 0.00300 -0.00300 0.00737
Nb3 -0.00339 -0.00508 -0.00663
Nb4 0.00684 -0.02390 -0.00278
Sn1 0.00082 0.00189 0.00390
Sn2 0.00738 0.01559 -0.00478

O8 moved by -0.00576 0.00137 -0.01378; energy -89164.363809
O1 0.01477 0.03025 -0.00409
O2 -0.00039 0.00050 0.00140
O3 -0.00088 -0.03277 -0.00591
O4 0.00135 0.00042 0.00122
O5 -0.00716 0.00280 0.00090
O6 0.03344 -0.01299 -0.05427
O7 0.00666 -0.00328 0.00181
O8 -0.09197 0.04521 0.24596
O9 -0.02305 0.00607 -0.04842
O10 0.00177 -0.00025 0.00361
O11 0.01098 -0.00386 0.02199
O12 0.00210 0.00109 0.00946
O13 0.00644 0.00586 -0.00380
O14 0.00691 -0.04947 -0.00188
O15 0.00101 0.00435 0.00234
O16 -0.00442 -0.00297 -0.00121
O17 -0.00471 0.00159 0.00052
O18 0.03074 0.02769 0.01050
O19 -0.00485 0.00654 -0.00187
O20 -0.00098 0.00049 0.00448
O21 0.00679 -0.00044 0.00086
O22 0.00060 -0.00038 -0.00094
O23 0.00230 -0.00401 0.01123
O24 0.00209 -0.00117 0.00826
O25 0.00220 -0.00019 -0.00249
O26 -0.00149 0.00240 -0.05123
O27 -0.00179 -0.00118 0.00010
O28 0.00172 -0.00752 -0.00186
O29 -0.00146 -0.00416 -0.00332
O30 0.00827 0.00823 -0.00270
O31 -0.00019 -0.00051 -0.00178
O32 -0.00570 -0.00614 -0.00228
O33 -0.01531 0.00576 -0.00421
O34 0.00443 -0.00255 -0.00744
O35 0.00779 -0.00185 -0.00253
O36 -0.00265 -0.00033 0.00092
O37 -0.00077 0.00083 -0.00320
O38 -0.00191 0.00281 -0.01337
O39 -0.00332 -0.00001 -0.00574
O40 -0.00103 0.00035 -0.00331
O41 -0.00382 0.00211 0.00083
O42 0.00047 -0.00241 0.00231
V1 0.00270 -0.01474 -0.01713
V2 -0.01572 0.00142 0.02232
V3 -0.00040 0.01477 0.00817
V4 0.02850 -0.00975 -0.09359
V5 0.00347 -0.00829 -0.00015
V6 -0.00128 0.00304 -0.00747
V7 0.00478 -0.00177 -0.01465
V8 0.00335 0.00328 0.00771
V9 0.00157 0.00027 0.02062
V10 0.01370 -0.00959 0.02340
V11 -0.00856 -0.00171 0.00667
V12 -0.00109 0.00207 -0.00749
Nb1 0.00485 -0.00851 -0.05378
Nb2 -0.00320 0.00071 -0.00489
Nb3 0.00428 0.00581 0.00699
Nb4 -0.00399 0.02377 0.00271
Sn1 -0.00009 -0.00071 -0.00536
Sn2 -0.00791 -0.01697 0.00512

O9 moved by 0.01500 0.00000 -0.00001; energy -89164.363486
O1 0.01752 0.03736 0.01048
O2 0.00199 -0.00559 -0.00346
O3 -0.00470 -0.03543 -0.00125
O4 0.00508 0.00268 0.00017
O5 -0.00946 0.00342 -0.00097
O6 0.04122 -0.01629 -0.03673
O7 0.00605 -0.00415 0.00068
O8 -0.01571 0.00751 0.03363
O9 -0.23233 0.04634 -0.11412
O10 0.00246 -0.00071 -0.00684
O11 0.03892 -0.01003 0.03866
O12 -0.00115 0.00116 -0.00546
O13 -0.03419 -0.02445 0.00507
O14 -0.00161 0.00406 0.00014
O15 0.00095 0.00094 0.00146
O16 -0.00074 -0.00047 -0.00087
O17 0.00206 0.00921 0.00475
O18 -0.00260 -0.00112 -0.00030
O19 0.00109 -0.00059 0.00006
O20 0.00501 -0.00118 -0.00545
O21 0.00664 -0.00248 0.00208
O22 0.00002 -0.00062 0.00219
O23 0.00437 -0.00051 0.00726
O24 0.00020 -0.00023 0.00025
O25 0.00366 -0.00163 0.00580
O26 0.00314 -0.00125 0.01437
O27 0.00159 0.00183 -0.00249
O28 0.00180 -0.00944 -0.00139
O29 -0.00002 0.03357 0.01618
O30 0.01021 0.00666 -0.00034
O31 -0.00083 -0.00319 -0.00155
O32 -0.00135 -0.00346 0.00116
O33 0.03345 -0.01537 0.02119
O34 -0.00312 0.00213 0.00527
O35 -0.00815 0.00366 -0.00093
O36 0.00664 0.00633 -0.00520
O37 0.00438 -0.00113 0.00740
O38 -0.00315 0.00155 -0.00610
O39 -0.00669 0.00338 -0.01023
O40 0.00081 -0.00350 0.00039
O41 -0.00513 -0.00622 0.00609
O42 0.00680 0.00109 -0.00200
V1 0.00449 -0.01943 -0.01024
V2 -0.01710 0.00359 0.02336
V3 -0.00027 0.01443 0.01623
V4 0.00911 -0.00340 -0.01780
V5 -0.00019 0.00278 -0.00930
V6 -0.00903 0.00377 0.01072
V7 -0.00538 0.00282 -0.02985
V8 -0.00153 -0.01333 -0.00100
V9 -0.01718 -0.00049 -0.00643
V10 0.03358 -0.00085 -0.02524
V11 0.01640 0.01186 -0.00637
V12 -0.01060 -0.00816 0.00880
Nb1 0.13038 -0.03076 0.07184
Nb2 -0.01094 -0.00246 -0.00415
Nb3 0.00054 0.01099 -0.00122
Nb4 0.00455 -0.00124 -0.00435
Sn1 0.00097 0.00399 0.00189
Sn2 -0.00293 0.00199 0.00408

O9 moved by -0.01500 0.00000 0.00001; energy -89164.363534
O1 -0.01637 -0.03698 -0.01083
O2 -0.00216 0.00464 0.00280
O3 0.00427 0.03368 0.00127
O4 -0.00467 -0.00295 0.00090
O5 0.00834 -0.00380 0.00108
O6 -0.04186 0.01720 0.03939
O7 -0.00580 0.00360 0.00114
O8 0.01429 -0.00728 -0.03042
O9 0.22209 -0.04308 0.10679
O10 -0.00194 0.00074 0.00316
O11 -0.03654 0.00875 -0.03626
O12 0.00175 -0.00204 0.00649
O13 0.03382 0.02232 -0.00351
O14 0.00072 -0.00373 -0.00168
O15 -0.00028 0.00130 -0.00057
O16 0.00065 0.00187 -0.00064
O17 -0.00203 -0.00640 -0.00440
O18 0.00124 0.00062 0.00072
O19 -0.00190 0.00141 -0.00069
O20 -0.00473 0.00089 0.00448
O21 -0.00544 0.00333 -0.00183
O22 0.00058 0.00001 -0.00312
O23 -0.00516 0.00084 -0.00677
O24 -0.00032 0.00137 -0.00109
O25 -0.00358 0.00184 -0.00821
O26 -0.00323 0.00122 -0.01027
O27 -0.00195 -0.00181 0.00021
O28 -0.00164 0.00913 0.00173
O29 0.00040 -0.03290 -0.01540
O30 -0.01000 -0.00751 0.00024
O31 0.00033 0.00377 0.00213
O32 0.00083 0.00482 -0.00024
O33 -0.02983 0.01547 -0.02123
O34 0.00282 -0.00197 -0.00491
O35 0.00520 -0.00252 0.00086
O36 -0.00734 -0.00609 0.00540
O37 -0.00350 0.00121 -0.00633
O38 0.00309 -0.00132 0.00586
O39 0.00645 -0.00328 0.00992
O40 -0.00129 0.00282 0.00027
O41 0.00626 0.00653 -0.00496
O42 -0.00614 -0.00113 0.00399
V1 -0.00329 0.01932 0.01173
V2 0.01752 -0.00364 -0.02458
V3 0.00014 -0.01277 -0.01539
V4 -0.00728 0.00175 0.01632
V5 -0.00037 -0.00471 0.00748
V6 0.00905 -0.00313 -0.00902
V7 0.00376 -0.00460 0.02706
V8 0.00026 0.01300 0.00198
V9 0.01458 -0.00073 0.00497
V10 -0.03469 0.00084 0.02299
V11 -0.01520 -0.01055 0.00597
V12 0.00951 0.00797 -0.01150
Nb1 -0.12073 0.02768 -0.06862
Nb2 0.01050 0.00013 0.00649
Nb3 0.00028 -0.01016 0.00149
Nb4 -0.00164 0.00101 0.00419
Sn1 -0.00023 -0.00275 -0.00327
Sn2 0.00240 -0.00326 -0.00376

O9 moved by 0.00551 0.01395 0.00004; energy -89164.364704
O1 0.01636 0.01513 0.00994
O2 -0.00392 -0.00053 0.00056
O3 -0.01035 0.01353 -0.00545
O4 0.00215 0.00175 0.00039
O5 -0.00349 0.00158 -0.00002
O6 -0.00177 -0.00377 0.00094
O7 -0.00243 0.00149 0.00112
O8 -0.00164 -0.00272 0.00451
O9 -0.04142 -0.05630 0.01320
O10 0.00068 -0.00008 -0.00069
O11 0.00486 0.00151 0.00349
O12 0.00031 0.00040 -0.00177
O13 -0.00155 0.00065 -0.01237
O14 -0.00063 0.00086 -0.00051
O15 0.00063 0.00241 0.00056
O16 0.00006 0.00105 -0.00083
O17 -0.00003 0.00046 0.00008
O18 -0.00137 -0.00107 -0.00019
O19 -0.00070 0.00050 -0.00060
O20 0.00087 -0.00035 -0.00098
O21 0.00147 -0.00009 0.00006
O22 0.00016 -0.00012 -0.00007
O23 0.00094 -0.00005 0.00293
O24 -0.00037 0.00094 -0.00068
O25 -0.00012 0.00049 -0.00209
O26 -0.00009 -0.00003 0.00141
O27 0.00492 0.00532 -0.00356
O28 -0.00008 0.00044 0.00032
O29 0.00308 -0.01076 0.01310
O30 0.00030 -0.00042 0.00028
O31 -0.00024 0.00183 0.00036
O32 -0.00071 0.00019 0.00057
O33 0.00007 -0.00163 -0.00007
O34 -0.00040 0.00044 0.00101
O35 0.00033 0.00005 -0.00012
O36 0.00563 0.00583 -0.00056
O37 0.00093 0.00005 0.00153
O38 -0.00001 -0.00014 0.00000
O39 0.00000 0.00057 0.00077
O40 -0.00133 0.00106 -0.00027
O41 -0.00021 -0.00070 0.00094
O42 0.00389 -0.00495 -0.00028
V1 -0.00038 -0.01244 -0.00476
V2 -0.00002 0.00018 -0.00101
V3 -0.00055 -0.00973 -0.00267
V4 0.00246 -0.00057 -0.00091
V5 0.00013 -0.00131 -0.00143
V6 0.00003 0.00605 0.00158
V7 -0.00102 0.00126 -0.00288
V8 -0.00125 -0.00341 -0.00349
V9 -0.00174 0.00014 -0.00117
V10 0.00461 0.04494 -0.03083
V11 -0.00287 -0.00232 0.00190
V12 -0.00813 -0.00132 0.00390
Nb1 0.02913 0.01010 0.01338
Nb2 -0.00154 -0.00142 0.00065
Nb3 0.00166 -0.00036 0.00028
Nb4 0.00181 -0.00098 -0.00071
Sn1 0.00357 -0.00344 -0.00061
Sn2 -0.00069 -0.00023 0.00184

O9 moved by -0.00551 -0.01395 -0.00004; energy -89164.364696
O1 -0.01511 -0.01531 -0.01028
O2 0.00397 -0.00015 -0.00122
O3 0.01036 -0.01507 0.00567
O4 -0.00194 -0.00212 0.00066
O5 0.00246 -0.00197 0.00013
O6 0.00019 0.00511 0.00252
O7 0.00255 -0.00192 0.00067
O8 0.00094 0.00260 -0.00230
O9 0.04295 0.05734 -0.01348
O10 0.00004 0.00019 -0.00116
O11 -0.00362 -0.00252 -0.00199
O12 0.00027 -0.00133 0.00283
O13 0.00148 -0.00247 0.01328
O14 -0.00032 -0.00004 -0.00094
O15 0.00004 -0.00004 0.00038
O16 -0.00005 0.00043 -0.00062
O17 0.00002 0.00217 0.00023
O18 -0.00026 0.00031 0.00062
O19 -0.00002 0.00022 0.00001
O20 -0.00095 0.00021 0.00059
O21 -0.00043 0.00099 0.00018
O22 0.00033 -0.00043 -0.00066
O23 -0.00177 0.00039 -0.00245
O24 0.00028 0.00026 -0.00005
O25 0.00019 -0.00025 -0.00025
O26 -0.00023 -0.00003 0.00073
O27 -0.00523 -0.00521 0.00125
O28 0.00022 -0.00052 0.00005
O29 -0.00265 0.01199 -0.01250
O30 0.00007 0.00018 -0.00048
O31 -0.00038 -0.00178 -0.00003
O32 -0.00014 0.00040 0.00043
O33 0.00191 0.00200 0.00032
O34 0.00003 -0.00024 -0.00046
O35 -0.00189 0.00064 0.00010
O36 -0.00639 -0.00584 0.00055
O37 0.00019 -0.00004 -0.00017
O38 0.00004 0.00034 0.00016
O39 -0.00048 -0.00041 -0.00135
O40 0.00076 -0.00168 0.00060
O41 0.00141 0.00105 0.00013
O42 -0.00315 0.00440 0.00217
V1 0.00151 0.01242 0.00636
V2 0.00042 -0.00052 -0.00074
V3 0.00052 0.01115 0.00367
V4 -0.00026 -0.00141 0.00065
V5 -0.00083 -0.00058 -0.00062
V6 -0.00042 -0.00494 -0.00092
V7 -0.00049 -0.00304 0.00062
V8 -0.00001 0.00322 0.00460
V9 -0.00051 -0.00121 -0.00011
V10 -0.00392 -0.04664 0.03097
V11 0.00317 0.00384 -0.00205
V12 0.00728 0.00140 -0.00652
Nb1 -0.03141 -0.00978 -0.01891
Nb2 0.00136 -0.00104 0.00123
Nb3 -0.00059 0.00121 0.00011
Nb4 0.00102 0.00052 0.00030
Sn1 -0.00284 0.00443 -0.00066
Sn2 0.00028 -0.00092 -0.00179

O9 moved by 0.00576 -0.00137 0.01378; energy -89164.362098
O1 0.02058 0.04532 0.00773
O2 -0.00390 -0.00421 -0.00332
O3 0.00193 -0.06193 -0.00420
O4 0.00374 0.00172 -0.00032
O5 -0.01088 0.00450 -0.00142
O6 0.02494 -0.00963 -0.04336
O7 0.00968 -0.00656 -0.00024
O8 -0.01389 0.01135 0.06742
O9 -0.19656 0.07806 -0.36065
O10 0.00162 -0.00042 -0.01825
O11 0.04885 -0.01392 0.05453
O12 -0.00268 0.00040 -0.00541
O13 -0.05954 -0.05178 0.02624
O14 -0.00252 0.00818 0.00155
O15 0.00125 0.00094 0.00261
O16 -0.00042 -0.00027 0.00001
O17 0.00323 0.01273 0.00772
O18 -0.00442 -0.00260 0.00132
O19 0.00254 -0.00158 0.00137
O20 0.00442 -0.00036 -0.00311
O21 0.00800 -0.00325 0.00366
O22 -0.00050 -0.00084 0.00485
O23 0.00728 -0.00102 0.01105
O24 0.00080 -0.00040 0.00274
O25 0.00711 -0.00391 0.01358
O26 0.00647 -0.00312 0.02947
O27 0.00086 0.00079 -0.00249
O28 0.00173 -0.00823 -0.00146
O29 0.00412 0.06254 0.03212
O30 0.01152 0.00711 0.00005
O31 -0.00117 -0.00831 -0.00363
O32 -0.00165 -0.00590 0.00160
O33 0.07581 -0.03118 0.01292
O34 -0.00553 0.00381 0.00907
O35 -0.01606 0.00566 -0.00114
O36 0.00644 0.00278 -0.01129
O37 0.00683 -0.00175 0.01162
O38 -0.00318 0.00142 -0.00285
O39 -0.01061 0.00603 -0.01906
O40 0.00078 -0.00477 -0.00308
O41 -0.00715 -0.00887 0.00910
O42 0.00109 0.00372 -0.00164
V1 0.00386 -0.02379 -0.01373
V2 -0.01617 0.00164 0.01964
V3 -0.00057 0.02676 0.03000
V4 0.01599 -0.00570 -0.04089
V5 -0.00134 0.00454 -0.01527
V6 0.00009 -0.00100 0.01748
V7 -0.00723 0.00373 -0.04090
V8 -0.00418 -0.02117 0.00348
V9 -0.02744 0.00214 -0.01075
V10 0.04290 -0.03434 0.19612
V11 0.03313 0.02708 -0.01427
V12 -0.00412 -0.00375 0.01150
Nb1 0.05532 -0.01337 0.05264
Nb2 -0.01717 -0.00307 -0.01286
Nb3 0.00192 0.01417 -0.00066
Nb4 0.00603 -0.00353 -0.00943
Sn1 0.00045 0.00405 0.00387
Sn2 -0.00240 0.00333 -0.00137

O9 moved by -0.00576 0.00137 -0.01378; energy -89164.362021
O1 -0.01990 -0.04571 -0.00859
O2 0.00394 0.00321 0.00259
O3 -0.00230 0.06048 0.00418
O4 -0.00328 -0.00196 0.00137
O5 0.00987 -0.00494 0.00152
O6 -0.02717 0.01117 0.04688
O7 -0.00931 0.00600 0.00208
O8 0.01284 -0.01113 -0.06380
O9 0.18960 -0.07927 0.37788
O10 -0.00110 0.00047 0.01506
O11 -0.04698 0.01274 -0.05234
O12 0.00333 -0.00127 0.00646
O13 0.06061 0.05083 -0.02509
O14 0.00162 -0.00773 -0.00309
O15 -0.00062 0.00110 -0.00181
O16 0.00035 0.00172 -0.00151
O17 -0.00321 -0.00994 -0.00744
O18 0.00294 0.00200 -0.00095
O19 -0.00358 0.00246 -0.00204
O20 -0.00416 0.00005 0.00212
O21 -0.00681 0.00412 -0.00345
O22 0.00102 0.00029 -0.00571
O23 -0.00820 0.00136 -0.01077
O24 -0.00095 0.00156 -0.00375
O25 -0.00708 0.00417 -0.01610
O26 -0.00665 0.00308 -0.02574
O27 -0.00140 -0.00092 0.00030
O28 -0.00160 0.00818 0.00185
O29 -0.00402 -0.06454 -0.03235
O30 -0.01139 -0.00784 -0.00016
O31 0.00078 0.00967 0.00438
O32 0.00099 0.00705 -0.00067
O33 -0.07449 0.03211 -0.01271
O34 0.00537 -0.00377 -0.00904
O35 0.01315 -0.00456 0.00099
O36 -0.00720 -0.00231 0.01189
O37 -0.00637 0.00203 -0.01111
O38 0.00325 -0.00125 0.00297
O39 0.01083 -0.00615 0.01937
O40 -0.00124 0.00412 0.00375
O41 0.00843 0.00933 -0.00812
O42 -0.00019 -0.00391 0.00356
V1 -0.00260 0.02418 0.01551
V2 0.01685 -0.00185 -0.02174
V3 0.00037 -0.02529 -0.02967
V4 -0.01397 0.00396 0.03975
V5 0.00094 -0.00648 0.01396
V6 -0.00036 0.00190 -0.01604
V7 0.00557 -0.00564 0.03868
V8 0.00315 0.02125 -0.00273
V9 0.02566 -0.00338 0.00942
V10 -0.04761 0.03891 -0.22055
V11 -0.03239 -0.02660 0.01389
V12 0.00283 0.00344 -0.01425
Nb1 -0.04304 0.01039 -0.05118
Nb2 0.01695 0.00080 0.01530
Nb3 -0.00102 -0.01358 0.00087
Nb4 -0.00318 0.00324 0.00948
Sn1 0.00015 -0.00276 -0.00517
Sn2 0.00198 -0.00462 0.00159

O10 moved by 0.01500 0.00000 -0.00001; energy -89164.363907
O1 0.00523 -0.00135 -0.00383
O2 0.01984 0.00664 0.01885
O3 0.00029 -0.00103 -0.00057
O4 -0.00206 -0.00186 0.00012
O5 0.00453 -0.00144 0.00017
O6 0.00139 0.00072 -0.00107
O7 -0.00452 0.00141 -0.00042
O8 0.00122 -0.00063 -0.00084
O9 0.00245 -0.00063 0.00127
O10 -0.17451 0.08017 -0.18191
O11 -0.00009 0.00011 -0.00140
O12 0.00128 -0.00176 0.00308
O13 0.00341 0.00165 -0.00028
O14 0.00003 0.00030 0.00040
O15 0.00022 0.00288 0.00122
O16 0.00058 0.00111 -0.00009
O17 -0.00070 0.00005 0.00064
O18 -0.00015 -0.00036 0.00137
O19 -0.00056 0.00045 0.00009
O20 -0.02942 0.01402 0.01510
O21 -0.00014 0.00055 0.00076
O22 -0.00224 0.00086 0.00291
O23 -0.00330 0.00133 -0.00199
O24 0.00074 0.00148 0.00202
O25 0.00317 -0.00106 0.00481
O26 -0.00226 -0.00077 0.00135
O27 0.00235 -0.00295 -0.00368
O28 -0.00037 0.00303 0.00051
O29 0.00059 0.00036 0.00057
O30 0.00323 0.00842 0.00350
O31 0.00003 -0.00241 -0.00014
O32 -0.00567 -0.00414 0.00065
O33 0.00610 -0.00299 -0.00928
O34 -0.00061 -0.00001 0.00137
O35 0.01139 -0.00285 0.01050
O36 0.00188 -0.00139 -0.00281
O37 0.00055 -0.00013 0.00121
O38 0.00077 0.00013 0.00319
O39 0.00049 -0.00098 -0.00027
O40 -0.00072 0.00116 -0.00440
O41 0.00061 0.00025 0.00047
O42 0.00093 -0.02686 -0.00094
V1 -0.00517 0.00354 0.00782
V2 -0.00524 -0.00538 -0.00282
V3 0.00225 0.00620 0.00216
V4 -0.00097 -0.00016 -0.00142
V5 -0.00010 -0.00163 -0.00178
V6 0.15985 -0.06897 0.18311
V7 0.00056 -0.00038 0.00032
V8 -0.00185 0.00199 0.00088
V9 0.01903 -0.00410 -0.02988
V10 -0.00511 -0.00015 -0.00133
V11 -0.01029 0.00463 -0.00459
V12 -0.00207 0.01145 0.00040
Nb1 -0.00574 -0.00137 0.00224
Nb2 0.00544 -0.00558 -0.01274
Nb3 0.00555 -0.00064 0.00145
Nb4 0.00026 -0.00055 -0.00345
Sn1 -0.00237 -0.00948 0.00147
Sn2 -0.00001 -0.00090 -0.00403

O10 moved by -0.01500 0.00000 0.00001; energy -89164.363898
O1 -0.00447 0.00094 0.00338
O2 -0.01969 -0.00766 -0.01885
O3 -0.00045 -0.00028 0.00069
O4 0.00241 0.00157 0.00094
O5 -0.00556 0.00103 -0.00005
O6 -0.00293 0.00059 0.00464
O7 0.00473 -0.00198 0.00224
O8 -0.00220 0.00067 0.00360
O9 -0.00207 0.00058 -0.00020
O10 0.17520 -0.07798 0.17165
O11 0.00161 -0.00122 0.00321
O12 -0.00067 0.00088 -0.00200
O13 -0.00349 -0.00346 0.00146
O14 -0.00091 0.00006 -0.00192
O15 0.00044 -0.00060 -0.00033
O16 -0.00065 0.00031 -0.00141
O17 0.00070 0.00264 -0.00035
O18 -0.00123 -0.00018 -0.00095
O19 -0.00025 0.00036 -0.00072
O20 0.02933 -0.01407 -0.01597
O21 0.00123 0.00034 -0.00053
O22 0.00281 -0.00145 -0.00384
O23 0.00247 -0.00100 0.00242
O24 -0.00085 -0.00032 -0.00285
O25 -0.00314 0.00130 -0.00732
O26 0.00210 0.00076 0.00238
O27 -0.00272 0.00306 0.00144
O28 0.00052 -0.00321 -0.00015
O29 -0.00031 0.00038 0.00005
O30 -0.00309 -0.00931 -0.00358
O31 -0.00055 0.00292 0.00068
O32 0.00513 0.00548 0.00028
O33 -0.00309 0.00315 0.00945
O34 0.00032 0.00018 -0.00101
O35 -0.01396 0.00385 -0.01068
O36 -0.00261 0.00163 0.00305
O37 0.00036 0.00024 -0.00014
O38 -0.00079 0.00007 -0.00330
O39 -0.00072 0.00103 0.00002
O40 0.00019 -0.00181 0.00502
O41 0.00060 0.00014 0.00059
O42 -0.00024 0.02667 0.00285
V1 0.00630 -0.00349 -0.00625
V2 0.00587 0.00529 0.00123
V3 -0.00247 -0.00470 -0.00145
V4 0.00279 -0.00149 0.00024
V5 -0.00049 -0.00033 -0.00002
V6 -0.15953 0.06747 -0.17554
V7 -0.00211 -0.00145 -0.00271
V8 0.00061 -0.00221 0.00015
V9 -0.02187 0.00302 0.02893
V10 0.00511 -0.00033 -0.00101
V11 0.01105 -0.00348 0.00438
V12 0.00107 -0.01162 -0.00317
Nb1 0.00530 0.00175 -0.00729
Nb2 -0.00573 0.00326 0.01511
Nb3 -0.00471 0.00138 -0.00119
Nb4 0.00261 0.00029 0.00329
Sn1 0.00316 0.01062 -0.00282
Sn2 -0.00048 -0.00037 0.00428

O10 moved by 0.00551 0.01395 0.00004; energy -89164.364660
O1 0.00190 -0.00194 -0.00146
O2 -0.00008 -0.01701 0.01836
O3 0.00015 0.00375 0.00109
O4 0.00213 0.00191 0.00047
O5 -0.00137 -0.00007 0.00002
O6 0.00118 0.00040 -0.00074
O7 0.00007 0.01184 0.00355
O8 -0.00016 0.00001 0.00110
O9 0.00030 -0.00010 0.00061
O10 0.00947 -0.08353 0.03981
O11 0.00148 -0.00007 0.00013
O12 -0.00032 0.00071 -0.00102
O13 0.00015 -0.00093 0.00052
O14 -0.00049 0.00008 -0.00067
O15 0.00039 0.00144 0.00079
O16 0.00043 0.00150 -0.00086
O17 -0.00013 0.00066 -0.00007
O18 -0.00150 -0.00096 0.00010
O19 -0.00089 0.00060 -0.00026
O20 0.00190 -0.00347 -0.00356
O21 0.00084 0.00049 0.00006
O22 0.00142 -0.00078 -0.00184
O23 0.00016 -0.00034 0.00072
O24 0.00029 0.00064 -0.00002
O25 0.00001 0.00019 -0.00174
O26 -0.00179 -0.00151 0.00197
O27 -0.00486 -0.00105 0.00160
O28 -0.00025 0.00448 0.00049
O29 0.00022 0.00046 0.00043
O30 0.00504 0.00904 0.00803
O31 -0.00047 -0.00025 -0.00023
O32 0.00295 0.00215 -0.00674
O33 0.00067 -0.00199 -0.00086
O34 -0.00032 0.00016 -0.00001
O35 -0.00010 -0.00136 0.00110
O36 -0.00175 0.00081 0.00145
O37 0.00029 0.00018 0.00059
O38 0.00053 -0.00003 0.00145
O39 -0.00140 0.00135 -0.00200
O40 0.00072 -0.00036 0.00059
O41 0.00096 0.00055 0.00040
O42 -0.00927 0.00907 -0.01201
V1 0.00331 0.00380 -0.00016
V2 -0.00576 -0.00478 -0.00158
V3 0.00788 -0.00754 -0.00119
V4 0.00151 -0.00038 -0.00023
V5 -0.00012 -0.00164 -0.00127
V6 -0.00791 0.07324 -0.06086
V7 -0.00122 -0.00099 -0.00017
V8 0.00118 -0.00096 0.00071
V9 0.00501 0.01742 0.01435
V10 -0.00027 0.00019 -0.00166
V11 0.00006 0.00142 0.00059
V12 0.00076 -0.00826 -0.00226
Nb1 -0.00357 -0.00218 -0.00021
Nb2 -0.00135 0.00029 0.00324
Nb3 -0.00412 -0.00366 0.00199
Nb4 0.00119 -0.00072 0.00006
Sn1 -0.00502 -0.00094 -0.00299
Sn2 -0.00007 -0.00105 0.00029

O10 moved by -0.00551 -0.01395 -0.00004; energy -89164.364666
O1 -0.00104 0.00157 0.00097
O2 0.00001 0.01582 -0.01884
O3 -0.00032 -0.00500 -0.00095
O4 -0.00179 -0.00221 0.00061
O5 0.00033 -0.00034 0.00011
O6 -0.00278 0.00096 0.00443
O7 0.00016 -0.01202 -0.00161
O8 -0.00082 0.00005 0.00166
O9 0.00005 0.00009 0.00042
O10 -0.00814 0.08125 -0.04076
O11 0.00005 -0.00104 0.00170
O12 0.00092 -0.00161 0.00210
O13 -0.00020 -0.00085 0.00065
O14 -0.00041 0.00030 -0.00087
O15 0.00027 0.00081 0.00008
O16 -0.00051 -0.00008 -0.00066
O17 0.00015 0.00206 0.00036
O18 0.00008 0.00042 0.00031
O19 0.00011 0.00020 -0.00036
O20 -0.00145 0.00307 0.00236
O21 0.00025 0.00041 0.00016
O22 -0.00072 0.00014 0.00076
O23 -0.00096 0.00065 -0.00029
O24 -0.00040 0.00051 -0.00081
O25 0.00004 0.00003 -0.00075
O26 0.00170 0.00153 0.00164
O27 0.00444 0.00106 -0.00383
O28 0.00040 -0.00466 -0.00013
O29 0.00007 0.00041 0.00021
O30 -0.00513 -0.01036 -0.00835
O31 -0.00006 0.00058 0.00073
O32 -0.00327 -0.00053 0.00746
O33 0.00197 0.00230 0.00118
O34 0.00001 0.00000 0.00040
O35 -0.00210 0.00230 -0.00104
O36 0.00103 -0.00059 -0.00124
O37 0.00066 -0.00011 0.00052
O38 -0.00057 0.00027 -0.00163
O39 0.00110 -0.00126 0.00167
O40 -0.00119 -0.00031 0.00011
O41 0.00024 -0.00018 0.00067
O42 0.01030 -0.00939 0.01427
V1 -0.00219 -0.00369 0.00174
V2 0.00662 0.00469 0.00000
V3 -0.00786 0.00896 0.00189
V4 0.00039 -0.00130 -0.00087
V5 -0.00050 -0.00030 -0.00055
V6 0.00646 -0.07012 0.05926
V7 -0.00031 -0.00085 -0.00225
V8 -0.00240 0.00075 0.00034
V9 -0.00757 -0.01840 -0.01506
V10 0.00037 -0.00081 -0.00066
V11 0.00050 -0.00010 -0.00081
V12 -0.00176 0.00817 -0.00049
Nb1 0.00316 0.00244 -0.00488
Nb2 0.00089 -0.00252 -0.00065
Nb3 0.00467 0.00433 -0.00169
Nb4 0.00171 0.00046 -0.00020
Sn1 0.00576 0.00218 0.00152
Sn2 -0.00042 -0.00021 -0.00001

O10 moved by 0.00576 -0.00137 0.01378; energy -89164.360980
O1 0.00147 -0.00609 -0.00621
O2 0.05506 0.04835 0.00385
O3 0.00070 0.00044 -0.00165
O4 -0.00749 -0.00644 -0.00140
O5 0.00858 -0.00142 -0.00047
O6 0.00567 -0.00139 -0.01103
O7 -0.00827 0.00382 -0.00478
O8 0.00539 -0.00293 -0.00855
O9 -0.00426 0.00189 -0.01433
O10 -0.24627 0.15509 -0.50022
O11 -0.00307 -0.00055 -0.00265
O12 0.00260 -0.00425 0.00819
O13 0.00040 -0.00099 0.00105
O14 -0.00016 0.00524 0.00343
O15 0.00020 0.00774 0.00441
O16 0.00218 0.00165 0.00250
O17 -0.00225 -0.00215 0.00382
O18 -0.00168 -0.00256 0.00388
O19 -0.00051 -0.00026 0.00143
O20 -0.04557 0.02106 0.07861
O21 -0.00022 -0.00007 0.00288
O22 -0.01055 0.00451 0.01801
O23 -0.00597 0.00263 -0.00119
O24 0.00269 0.00298 0.00906
O25 0.01229 -0.00430 0.02409
O26 -0.00246 0.00186 -0.01226
O27 0.00348 0.00081 -0.00557
O28 -0.00049 0.00562 0.00052
O29 0.00102 0.01230 0.00532
O30 0.01780 0.03732 0.00028
O31 0.00034 -0.01164 -0.00468
O32 -0.02485 -0.03525 0.01343
O33 -0.05293 0.01619 -0.00615
O34 -0.00236 0.00017 0.00596
O35 0.05460 -0.01517 0.01899
O36 0.00767 -0.00351 -0.01212
O37 0.00202 -0.00109 0.00562
O38 0.00213 0.00097 0.01349
O39 -0.00081 -0.00018 -0.00534
O40 -0.00321 0.00140 -0.02065
O41 -0.00027 -0.00097 0.00164
O42 0.00893 -0.08410 -0.01438
V1 -0.00409 0.00392 0.01224
V2 -0.01892 -0.01482 -0.00418
V3 0.00203 0.00252 0.00875
V4 0.00086 -0.00341 0.00544
V5 -0.00048 -0.00225 -0.00752
V6 0.22337 -0.14642 0.41834
V7 0.00243 0.00261 -0.00265
V8 -0.00387 0.00202 0.00378
V9 0.00832 0.00133 0.02324
V10 0.02331 -0.01733 0.00613
V11 -0.03069 0.01974 -0.01296
V12 -0.00659 0.03664 0.00796
Nb1 0.00024 0.00246 0.02020
Nb2 0.01515 -0.01686 -0.05973
Nb3 0.02454 0.00871 0.00300
Nb4 -0.00253 -0.00177 -0.01539
Sn1 -0.00581 -0.02378 0.01239
Sn2 0.00114 -0.00006 -0.01585

O10 moved by -0.00576 0.00137 -0.01378; energy -89164.361201
O1 -0.00045 0.00569 0.00553
O2 -0.05389 -0.04798 -0.00464
O3 -0.00085 -0.00187 0.00166
O4 0.00768 0.00606 0.00236
O5 -0.00944 0.00101 0.00054
O6 -0.00693 0.00249 0.01413
O7 0.00848 -0.00460 0.00649
O8 -0.00552 0.00263 0.00989
O9 0.00438 -0.00194 0.01491
O10 0.22680 -0.13938 0.46974
O11 0.00464 -0.00056 0.00429
O12 -0.00202 0.00330 -0.00720
O13 -0.00070 -0.00096 0.00023
O14 -0.00088 -0.00355 -0.00461
O15 0.00044 -0.00554 -0.00351
O16 -0.00211 -0.00020 -0.00387
O17 0.00228 0.00488 -0.00346
O18 -0.00043 0.00142 -0.00349
O19 -0.00027 0.00088 -0.00202
O20 0.04468 -0.02082 -0.07816
O21 0.00130 0.00092 -0.00260
O22 0.01085 -0.00484 -0.01839
O23 0.00504 -0.00223 0.00151
O24 -0.00281 -0.00174 -0.00989
O25 -0.01211 0.00462 -0.02621
O26 0.00180 -0.00192 0.01119
O27 -0.00370 -0.00082 0.00325
O28 0.00064 -0.00574 -0.00012
O29 -0.00067 -0.01158 -0.00448
O30 -0.01629 -0.03614 -0.00163
O31 -0.00097 0.01246 0.00515
O32 0.02334 0.03415 -0.01231
O33 0.05374 -0.01567 0.00662
O34 0.00203 -0.00005 -0.00542
O35 -0.05665 0.01564 -0.01935
O36 -0.00833 0.00377 0.01220
O37 -0.00113 0.00114 -0.00449
O38 -0.00203 -0.00078 -0.01261
O39 0.00066 0.00023 0.00518
O40 0.00255 -0.00212 0.02046
O41 0.00158 0.00133 -0.00062
O42 -0.00828 0.08236 0.01544
V1 0.00497 -0.00379 -0.01036
V2 0.01863 0.01446 0.00188
V3 -0.00239 -0.00080 -0.00812
V4 0.00208 0.00043 -0.00414
V5 -0.00021 0.00060 0.00574
V6 -0.20426 0.13315 -0.38379
V7 -0.00411 -0.00444 0.00032
V8 0.00255 -0.00231 -0.00278
V9 -0.00974 -0.00212 -0.02619
V10 -0.02246 0.01661 -0.00859
V11 0.03157 -0.01876 0.01264
V12 0.00567 -0.03649 -0.01038
Nb1 -0.00109 -0.00189 -0.02375
Nb2 -0.01512 0.01427 0.06115
Nb3 -0.02305 -0.00785 -0.00249
Nb4 0.00531 0.00108 0.01472
Sn1 0.00656 0.02467 -0.01321
Sn2 -0.00135 -0.00080 0.01564

O11 moved by 0.01500 0.00000 -0.00001; energy -89164.364066
O1 -0.00115 -0.02369 0.00010
O2 0.00371 0.00138 -0.00080
O3 0.01646 0.02991 0.01072
O4 0.00178 -0.00339 -0.00172
O5 0.00376 -0.00281 -0.00012
O6 -0.01155 0.00470 0.02471
O7 -0.00724 0.00297 -0.00003
O8 0.03661 -0.01603 -0.02689
O9 0.03725 -0.01030 0.03523
O10 -0.00049 0.00116 -0.00454
O11 -0.15272 0.02785 -0.08479
O12 0.00240 -0.00086 -0.00239
O13 -0.00466 -0.00581 0.00470
O14 0.00127 -0.00753 -0.00199
O15 0.00016 0.00205 -0.00103
O16 -0.00050 -0.00308 0.00008
O17 0.00140 0.04058 0.01064
O18 0.00773 0.00573 0.00000
O19 -0.00574 0.00308 -0.00120
O20 0.00421 0.00473 -0.00396
O21 0.02557 -0.01221 0.02396
O22 -0.00382 0.00288 0.00563
O23 -0.00690 0.00315 -0.00903
O24 0.00058 -0.00199 -0.00133
O25 0.00447 -0.00032 0.00521
O26 -0.00309 0.00178 -0.00384
O27 0.00198 0.00239 -0.00264
O28 -0.00112 0.00384 0.00127
O29 0.00122 0.00564 0.00477
O30 -0.00151 -0.00086 -0.00018
O31 0.00010 -0.00023 0.00110
O32 -0.00163 -0.00108 0.00078
O33 0.00502 -0.00209 0.00193
O34 0.00049 -0.00065 0.00173
O35 0.00044 -0.00047 0.00046
O36 0.00348 -0.00023 -0.00290
O37 0.00275 -0.00146 0.00652
O38 0.00309 -0.00039 0.00836
O39 0.00231 -0.00014 0.00443
O40 -0.00012 -0.00100 0.00114
O41 -0.03141 -0.02212 0.00202
O42 0.00593 0.00028 -0.00173
V1 0.00038 0.00932 0.01335
V2 0.00722 -0.00264 -0.01333
V3 0.00296 -0.01572 -0.00797
V4 -0.01213 0.00204 0.01947
V5 0.01119 0.00699 -0.00728
V6 -0.00826 -0.00543 0.00808
V7 0.05664 -0.01232 0.01106
V8 -0.00642 -0.00057 -0.00352
V9 -0.00265 0.00134 0.00105
V10 -0.00282 0.00249 -0.02413
V11 0.00030 0.00431 -0.00727
V12 -0.00764 0.00268 0.00572
Nb1 0.03191 -0.00449 0.00675
Nb2 -0.00191 -0.02336 0.00168
Nb3 0.00458 -0.00058 -0.00517
Nb4 0.00067 0.00871 -0.00042
Sn1 0.00134 0.00254 0.00193
Sn2 -0.01584 -0.00070 -0.00437

O11 moved by -0.01500 0.00000 0.00001; energy -89164.364013
O1 0.00216 0.02374 -0.00060
O2 -0.00368 -0.00206 0.00015
O3 -0.01707 -0.03224 -0.01090
O4 -0.00155 0.00304 0.00278
O5 -0.00482 0.00245 0.00024
O6 0.01044 -0.00355 -0.02179
O7 0.00750 -0.00346 0.00185
O8 -0.03840 0.01650 0.03016
O9 -0.03804 0.01052 -0.03506
O10 0.00123 -0.00105 0.00278
O11 0.16031 -0.03041 0.09113
O12 -0.00186 -0.00007 0.00351
O13 0.00468 0.00412 -0.00361
O14 -0.00226 0.00856 0.00057
O15 0.00052 0.00035 0.00198
O16 0.00053 0.00461 -0.00157
O17 -0.00154 -0.03867 -0.01066
O18 -0.00955 -0.00663 0.00043
O19 0.00516 -0.00242 0.00063
O20 -0.00439 -0.00486 0.00370
O21 -0.02508 0.01317 -0.02322
O22 0.00439 -0.00349 -0.00650
O23 0.00618 -0.00289 0.00966
O24 -0.00068 0.00325 0.00059
O25 -0.00450 0.00055 -0.00769
O26 0.00285 -0.00190 0.00611
O27 -0.00235 -0.00235 0.00038
O28 0.00129 -0.00404 -0.00093
O29 -0.00085 -0.00457 -0.00407
O30 0.00193 0.00064 -0.00002
O31 -0.00073 0.00030 -0.00078
O32 0.00081 0.00173 0.00022
O33 -0.00330 0.00261 -0.00173
O34 -0.00089 0.00087 -0.00120
O35 -0.00206 0.00120 -0.00049
O36 -0.00414 0.00040 0.00296
O37 -0.00167 0.00152 -0.00528
O38 -0.00312 0.00061 -0.00837
O39 -0.00283 0.00028 -0.00509
O40 -0.00043 0.00038 -0.00080
O41 0.03305 0.02282 -0.00127
O42 -0.00508 -0.00092 0.00360
V1 0.00071 -0.00941 -0.01196
V2 -0.00699 0.00239 0.01190
V3 -0.00307 0.01748 0.00908
V4 0.01461 -0.00408 -0.02021
V5 -0.01223 -0.00914 0.00539
V6 0.00795 0.00656 -0.00758
V7 -0.05807 0.01066 -0.01404
V8 0.00529 0.00040 0.00467
V9 0.00049 -0.00249 -0.00235
V10 0.00333 -0.00344 0.02224
V11 0.00002 -0.00289 0.00726
V12 0.00678 -0.00256 -0.00843
Nb1 -0.03646 0.00636 -0.01496
Nb2 0.00187 0.02136 0.00021
Nb3 -0.00362 0.00145 0.00566
Nb4 0.00219 -0.00935 0.00003
Sn1 -0.00064 -0.00159 -0.00326
Sn2 0.01568 -0.00040 0.00456

O11 moved by 0.00551 0.01395 0.00004; energy -89164.364714
O1 -0.00744 0.01339 -0.00463
O2 0.00135 0.00109 -0.00038
O3 0.01448 0.01183 0.00924
O4 -0.00321 -0.00029 0.00133
O5 -0.00291 0.00132 0.00026
O6 -0.00211 -0.00188 0.00485
O7 -0.00221 0.00134 0.00093
O8 -0.00177 -0.00417 0.00051
O9 0.00549 0.00156 0.00434
O10 0.00070 0.00071 -0.00221
O11 -0.02995 -0.05955 0.02615
O12 0.00046 -0.00060 0.00065
O13 -0.00100 -0.00190 0.00109
O14 -0.00064 0.00111 -0.00063
O15 0.00102 0.00527 0.00093
O16 -0.00029 0.00069 -0.00073
O17 0.00391 -0.00858 0.01504
O18 -0.00061 -0.00063 0.00052
O19 0.00040 0.00016 -0.00037
O20 0.00287 0.00584 0.00267
O21 -0.00135 -0.00122 0.00043
O22 -0.00073 0.00068 0.00140
O23 -0.00001 0.00050 0.00164
O24 -0.00111 0.00223 -0.00108
O25 0.00109 -0.00001 0.00027
O26 -0.00018 -0.00032 0.00096
O27 0.00427 0.00468 -0.00324
O28 -0.00008 0.00062 0.00040
O29 0.00015 0.00000 0.00029
O30 -0.00028 -0.00068 -0.00034
O31 -0.00015 0.00077 0.00023
O32 -0.00057 0.00043 0.00052
O33 0.00170 -0.00027 0.00023
O34 -0.00017 0.00028 0.00039
O35 -0.00079 0.00032 -0.00016
O36 0.00042 -0.00014 -0.00048
O37 0.00070 0.00073 -0.00017
O38 -0.00001 0.00005 0.00015
O39 0.00045 0.00010 0.00152
O40 -0.00052 -0.00007 0.00019
O41 -0.00108 0.00187 -0.01369
O42 0.00387 -0.00376 -0.00034
V1 0.00018 -0.00960 -0.00218
V2 0.00143 0.00014 -0.00153
V3 -0.00114 -0.00955 -0.00389
V4 0.00096 -0.00082 -0.00019
V5 -0.00419 -0.00592 0.00046
V6 -0.00669 -0.00188 0.00354
V7 0.00648 0.05061 -0.03956
V8 -0.00133 -0.00048 0.00037
V9 -0.00150 -0.00023 0.00027
V10 0.00015 0.00190 -0.00345
V11 0.00033 0.00082 -0.00077
V12 -0.00029 0.00468 -0.00024
Nb1 0.01593 0.00892 0.00535
Nb2 -0.00114 -0.00755 -0.00490
Nb3 0.00137 -0.00048 -0.00094
Nb4 0.00242 -0.00122 0.00038
Sn1 0.00334 -0.00305 -0.00098
Sn2 -0.00043 0.00014 -0.00037

O11 moved by -0.00551 -0.01395 -0.00004; energy -89164.364728
O1 0.00817 -0.01361 0.00398
O2 -0.00125 -0.00177 -0.00029
O3 -0.01505 -0.01346 -0.00934
O4 0.00350 -0.00006 -0.00030
O5 0.00189 -0.00170 -0.00015
O6 0.00070 0.00318 -0.00142
O7 0.00234 -0.00177 0.00087
O8 0.00119 0.00405 0.00175
O9 -0.00497 -0.00168 -0.00323
O10 0.00004 -0.00059 0.00038
O11 0.03129 0.05720 -0.02174
O12 0.00011 -0.00033 0.00043
O13 0.00089 0.00007 0.00010
O14 -0.00030 -0.00030 -0.00082
O15 -0.00036 -0.00289 0.00000
O16 0.00030 0.00081 -0.00074
O17 -0.00396 0.01116 -0.01448
O18 -0.00104 -0.00014 -0.00010
O19 -0.00114 0.00057 -0.00022
O20 -0.00288 -0.00583 -0.00297
O21 0.00211 0.00223 -0.00018
O22 0.00121 -0.00123 -0.00212
O23 -0.00082 -0.00019 -0.00117
O24 0.00105 -0.00105 0.00036
O25 -0.00100 0.00023 -0.00259
O26 -0.00016 0.00026 0.00115
O27 -0.00460 -0.00459 0.00095
O28 0.00023 -0.00071 -0.00004
O29 0.00025 0.00121 0.00052
O30 0.00066 0.00044 0.00014
O31 -0.00047 -0.00073 0.00011
O32 -0.00027 0.00018 0.00048
O33 0.00013 0.00072 0.00002
O34 -0.00020 -0.00008 0.00016
O35 -0.00080 0.00038 0.00014
O36 -0.00103 0.00032 0.00050
O37 0.00042 -0.00072 0.00156
O38 0.00001 0.00016 -0.00003
O39 -0.00093 0.00004 -0.00212
O40 -0.00003 -0.00057 0.00017
O41 0.00228 -0.00152 0.01510
O42 -0.00302 0.00311 0.00221
V1 0.00093 0.00961 0.00378
V2 -0.00104 -0.00046 -0.00013
V3 0.00110 0.01101 0.00489
V4 0.00125 -0.00115 -0.00002
V5 0.00351 0.00404 -0.00253
V6 0.00617 0.00298 -0.00288
V7 -0.00834 -0.05133 0.03353
V8 0.00008 0.00027 0.00070
V9 -0.00071 -0.00085 -0.00152
V10 0.00027 -0.00275 0.00094
V11 0.00000 0.00071 0.00060
V12 -0.00071 -0.00458 -0.00236
Nb1 -0.01559 -0.00829 -0.00946
Nb2 0.00101 0.00510 0.00674
Nb3 -0.00031 0.00133 0.00131
Nb4 0.00038 0.00075 -0.00081
Sn1 -0.00265 0.00407 -0.00027
Sn2 0.00012 -0.00130 0.00047

O11 moved by 0.00576 -0.00137 0.01378; energy -89164.361610
O1 0.00494 -0.04706 -0.00180
O2 0.00276 0.00025 -0.00166
O3 0.02137 0.03898 0.00973
O4 -0.00426 -0.00127 -0.00144
O5 0.00705 -0.00460 -0.00104
O6 -0.01061 0.00768 0.05624
O7 -0.00905 0.00446 -0.00050
O8 0.02439 -0.01090 -0.03582
O9 0.04945 -0.01541 0.05220
O10 -0.00210 0.00052 -0.00442
O11 -0.14381 0.07675 -0.46178
O12 0.00269 -0.00074 -0.01214
O13 -0.00633 -0.00815 0.00745
O14 0.00138 -0.00742 -0.00223
O15 -0.00042 -0.00194 -0.00358
O16 -0.00059 -0.00656 0.00095
O17 0.00817 0.08768 0.02683
O18 0.01020 0.00777 -0.00005
O19 -0.01255 0.00502 -0.00166
O20 0.00668 -0.00089 -0.01599
O21 0.07492 -0.02991 0.01363
O22 -0.00722 0.00554 0.01042
O23 -0.01224 0.00646 -0.01980
O24 0.00027 -0.00324 -0.00608
O25 0.00808 0.00006 0.01002
O26 -0.00350 0.00212 -0.00153
O27 0.00208 0.00236 -0.00310
O28 -0.00239 0.00933 0.00319
O29 0.00209 0.00866 0.00836
O30 -0.00384 -0.00277 0.00144
O31 0.00029 -0.00016 0.00240
O32 -0.00174 -0.00133 0.00171
O33 0.00608 -0.00289 0.00339
O34 0.00126 -0.00152 0.00343
O35 0.00185 -0.00152 0.00162
O36 0.00283 0.00056 -0.00081
O37 0.00483 -0.00415 0.01451
O38 0.00678 -0.00176 0.02028
O39 0.00439 -0.00043 0.00781
O40 0.00037 -0.00111 0.00380
O41 -0.06055 -0.05358 0.02533
O42 0.00006 0.00036 -0.00134
V1 -0.00010 0.02024 0.02741
V2 0.01487 -0.00567 -0.03477
V3 0.00230 -0.02181 -0.01167
V4 -0.01248 0.00047 0.01878
V5 0.02782 0.02365 -0.01597
V6 -0.00272 0.00241 0.01301
V7 0.08545 -0.06883 0.36493
V8 -0.01085 -0.00061 -0.01031
V9 -0.00213 0.00296 -0.00321
V10 -0.00459 0.00309 -0.03558
V11 -0.00080 0.00658 -0.01394
V12 0.00139 -0.00121 0.01159
Nb1 -0.04371 0.01343 -0.01693
Nb2 -0.00806 -0.04299 0.01367
Nb3 0.00737 -0.00332 -0.01198
Nb4 0.00121 0.01305 0.00143
Sn1 0.00119 0.00128 0.00450
Sn2 -0.03019 0.00202 -0.00889

O11 moved by -0.00576 0.00137 -0.01378; energy -89164.361719
O1 -0.00399 0.04735 0.00139
O2 -0.00274 -0.00099 0.00100
O3 -0.02170 -0.04102 -0.00952
O4 0.00433 0.00101 0.00257
O5 -0.00816 0.00426 0.00116
O6 0.00937 -0.00658 -0.05413
O7 0.00929 -0.00492 0.00233
O8 -0.02457 0.01068 0.03839
O9 -0.04989 0.01559 -0.05211
O10 0.00284 -0.00044 0.00271
O11 0.14439 -0.07305 0.43293
O12 -0.00212 -0.00017 0.01300
O13 0.00634 0.00644 -0.00631
O14 -0.00233 0.00822 0.00077
O15 0.00110 0.00437 0.00447
O16 0.00057 0.00792 -0.00243
O17 -0.00820 -0.08366 -0.02635
O18 -0.01177 -0.00846 0.00044
O19 0.01180 -0.00427 0.00105
O20 -0.00680 0.00050 0.01535
O21 -0.07257 0.03025 -0.01333
O22 0.00772 -0.00607 -0.01117
O23 0.01143 -0.00619 0.02031
O24 -0.00041 0.00451 0.00522
O25 -0.00799 0.00018 -0.01239
O26 0.00314 -0.00217 0.00358
O27 -0.00239 -0.00226 0.00081
O28 0.00257 -0.00958 -0.00283
O29 -0.00172 -0.00760 -0.00760
O30 0.00435 0.00263 -0.00161
O31 -0.00092 0.00027 -0.00204
O32 0.00089 0.00195 -0.00071
O33 -0.00442 0.00342 -0.00315
O34 -0.00162 0.00170 -0.00291
O35 -0.00339 0.00222 -0.00164
O36 -0.00353 -0.00036 0.00095
O37 -0.00369 0.00416 -0.01309
O38 -0.00678 0.00200 -0.02024
O39 -0.00487 0.00057 -0.00839
O40 -0.00091 0.00048 -0.00337
O41 0.06104 0.05339 -0.02445
O42 0.00057 -0.00100 0.00329
V1 0.00118 -0.02025 -0.02600
V2 -0.01482 0.00542 0.03330
V3 -0.00246 0.02338 0.01268
V4 0.01459 -0.00245 -0.01883
V5 -0.02853 -0.02556 0.01391
V6 0.00254 -0.00101 -0.01250
V7 -0.08099 0.06083 -0.33297
V8 0.00964 0.00044 0.01133
V9 -0.00004 -0.00411 0.00193
V10 0.00514 -0.00399 0.03337
V11 0.00106 -0.00515 0.01380
V12 -0.00198 0.00118 -0.01421
Nb1 0.03826 -0.01170 0.00975
Nb2 0.00771 0.04038 -0.01135
Nb3 -0.00634 0.00423 0.01234
Nb4 0.00170 -0.01344 -0.00170
Sn1 -0.00044 -0.00041 -0.00584
Sn2 0.02951 -0.00310 0.00908

O12 moved by 0.01500 0.00000 -0.00001; energy -89164.364112
O1 0.00083 -0.00012 -0.00067
O2 -0.00186 -0.00172 -0.00082
O3 0.00469 -0.00121 -0.00392
O4 0.01693 0.00548 0.01695
O5 -0.00516 0.00230 -0.00105
O6 0.00059 0.00023 0.00037
O7 0.00446 -0.00127 0.00107
O8 0.00173 0.00011 -0.00157
O9 -0.00119 0.00055 -0.00198
O10 0.00131 -0.00102 0.00097
O11 0.00289 -0.00120 0.00256
O12 -0.14724 0.06224 -0.12083
O13 -0.00030 -0.00100 0.00062
O14 -0.00104 0.00455 -0.00037
O15 0.00022 -0.00388 -0.00025
O16 -0.00418 -0.00106 -0.00131
O17 0.00019 -0.00046 -0.00023
O18 0.00252 0.01082 0.00489
O19 0.01751 -0.00431 0.01376
O20 0.00235 -0.00181 -0.00415
O21 0.01180 -0.00539 -0.00784
O22 -0.00023 -0.00054 0.00057
O23 0.00019 -0.00105 0.00007
O24 0.00004 0.00241 -0.00439
O25 0.00026 -0.00029 -0.00029
O26 0.00063 0.00005 0.00418
O27 0.00184 -0.00275 -0.00393
O28 0.00053 -0.00105 0.00112
O29 -0.00042 -0.00116 0.00049
O30 0.00108 -0.00006 0.00089
O31 -0.00028 0.00193 0.00102
O32 0.00018 0.00085 0.00090
O33 0.00102 0.00012 0.00069
O34 -0.00108 0.00061 0.00206
O35 -0.00150 0.00071 0.00028
O36 -0.02925 0.01153 0.01346
O37 0.00254 -0.00118 0.00638
O38 0.00019 -0.00019 0.00226
O39 -0.00256 0.00111 -0.00181
O40 0.00063 0.00043 0.00279
O41 0.00550 0.00421 -0.00134
O42 0.00128 -0.02191 0.00014
V1 0.00382 0.00461 0.00284
V2 -0.00206 0.00129 -0.00332
V3 -0.00423 0.00350 0.00731
V4 -0.00523 -0.00673 -0.00231
V5 -0.01343 0.00441 -0.00486
V6 -0.00173 0.01057 0.00264
V7 -0.00960 0.00072 -0.00138
V8 0.00198 -0.00253 -0.00924
V9 -0.00127 -0.00106 -0.00353
V10 0.00159 0.00100 0.00017
V11 0.00089 -0.00029 -0.00132
V12 0.13118 -0.05151 0.12960
Nb1 -0.00536 -0.00223 0.00214
Nb2 -0.00116 0.00437 0.00163
Nb3 -0.00055 0.00060 -0.00288
Nb4 0.00429 -0.00348 0.00201
Sn1 -0.00282 -0.00890 0.00062
Sn2 0.01608 -0.00999 -0.04179

O12 moved by -0.01500 0.00000 0.00001; energy -89164.364105
O1 0.00004 -0.00028 0.00012
O2 0.00188 0.00097 0.00016
O3 -0.00474 -0.00004 0.00398
O4 -0.01687 -0.00573 -0.01645
O5 0.00414 -0.00264 0.00117
O6 -0.00204 0.00107 0.00303
O7 -0.00426 0.00080 0.00074
O8 -0.00252 -0.00014 0.00400
O9 0.00149 -0.00056 0.00286
O10 -0.00063 0.00111 -0.00318
O11 -0.00137 0.00009 -0.00079
O12 0.14746 -0.06459 0.12752
O13 0.00023 -0.00080 0.00057
O14 0.00009 -0.00384 -0.00111
O15 0.00043 0.00611 0.00114
O16 0.00416 0.00249 -0.00016
O17 -0.00018 0.00317 0.00056
O18 -0.00421 -0.01158 -0.00453
O19 -0.01821 0.00505 -0.01420
O20 -0.00234 0.00162 0.00361
O21 -0.01085 0.00636 0.00826
O22 0.00074 -0.00003 -0.00134
O23 -0.00104 0.00139 0.00035
O24 -0.00014 -0.00123 0.00357
O25 -0.00013 0.00051 -0.00199
O26 -0.00093 -0.00009 -0.00164
O27 -0.00222 0.00271 0.00164
O28 -0.00039 0.00092 -0.00077
O29 0.00069 0.00195 0.00021
O30 -0.00077 -0.00033 -0.00108
O31 -0.00023 -0.00147 -0.00055
O32 -0.00093 -0.00006 0.00008
O33 0.00115 0.00026 -0.00042
O34 0.00079 -0.00045 -0.00166
O35 -0.00038 0.00009 -0.00030
O36 0.02885 -0.01148 -0.01331
O37 -0.00164 0.00127 -0.00523
O38 -0.00020 0.00040 -0.00221
O39 0.00233 -0.00108 0.00150
O40 -0.00116 -0.00107 -0.00236
O41 -0.00426 -0.00382 0.00240
O42 -0.00040 0.02140 0.00180
V1 -0.00260 -0.00453 -0.00119
V2 0.00252 -0.00157 0.00169
V3 0.00413 -0.00202 -0.00654
V4 0.00745 0.00482 0.00179
V5 0.01279 -0.00630 0.00300
V6 0.00142 -0.00949 -0.00175
V7 0.00801 -0.00254 -0.00103
V8 -0.00321 0.00229 0.01031
V9 -0.00101 -0.00007 0.00223
V10 -0.00133 -0.00161 -0.00247
V11 -0.00042 0.00156 0.00104
V12 -0.13261 0.05323 -0.13703
Nb1 0.00484 0.00255 -0.00675
Nb2 0.00090 -0.00675 0.00034
Nb3 0.00153 0.00026 0.00323
Nb4 -0.00144 0.00307 -0.00228
Sn1 0.00347 0.00997 -0.00192
Sn2 -0.01585 0.00863 0.04137

O12 moved by 0.00551 0.01395 0.00004; energy -89164.364676
O1 0.00081 0.00464 0.00082
O2 0.00219 0.00209 -0.00031
O3 0.00153 -0.00278 -0.00155
O4 0.00094 -0.01259 0.01629
O5 -0.00097 0.01174 0.00332
O6 -0.00031 0.00062 0.00134
O7 -0.00027 -0.00013 0.00097
O8 0.00213 -0.00042 -0.00224
O9 0.00113 0.00047 -0.00024
O10 -0.00051 0.00131 -0.00313
O11 0.00117 -0.00079 0.00135
O12 0.00454 -0.07810 0.01187
O13 0.00042 -0.00044 0.00045
O14 -0.00112 0.00780 -0.00006
O15 0.00010 0.00059 0.00000
O16 0.00704 0.00733 -0.01098
O17 -0.00001 0.00139 0.00012
O18 0.00788 0.01561 0.01054
O19 0.00169 -0.00259 0.00208
O20 -0.00188 0.00099 0.00195
O21 0.00121 -0.00285 -0.00016
O22 -0.00015 -0.00005 -0.00053
O23 -0.00245 0.00190 -0.00207
O24 0.00148 0.00090 0.00067
O25 -0.00050 0.00049 -0.00139
O26 0.00077 -0.00028 0.00378
O27 -0.00488 -0.00108 0.00183
O28 0.00007 -0.00094 0.00006
O29 0.00012 -0.00026 0.00001
O30 -0.00059 -0.00095 -0.00010
O31 -0.00022 0.00088 0.00071
O32 0.00010 0.00163 0.00024
O33 0.00181 0.00017 0.00012
O34 0.00144 -0.00040 -0.00155
O35 -0.00192 0.00082 0.00007
O36 0.00116 -0.00272 -0.00251
O37 0.00072 -0.00018 0.00060
O38 -0.00025 -0.00026 -0.00004
O39 0.00032 -0.00046 0.00020
O40 0.00014 -0.00019 0.00080
O41 0.00121 0.00044 0.00026
O42 -0.00905 0.01142 -0.01072
V1 0.00901 -0.00945 -0.00117
V2 0.00074 0.00115 -0.00075
V3 0.00253 0.00504 -0.00026
V4 -0.00878 -0.00794 -0.00191
V5 -0.00180 0.00046 -0.00055
V6 0.00143 -0.00898 -0.00032
V7 -0.00196 -0.00034 -0.00165
V8 -0.00196 0.00124 0.00236
V9 -0.00117 -0.00130 -0.00080
V10 -0.00057 -0.00031 -0.00017
V11 0.00070 -0.00052 -0.00053
V12 -0.00244 0.05421 -0.04439
Nb1 -0.00481 -0.00208 0.00053
Nb2 0.00348 -0.00287 0.00104
Nb3 0.00047 -0.00021 0.00059
Nb4 -0.00638 -0.00746 0.00099
Sn1 -0.00519 -0.00208 -0.00344
Sn2 -0.00035 0.01663 0.02760

O12 moved by -0.00551 -0.01395 -0.00004; energy -89164.364677
O1 0.00006 -0.00509 -0.00138
O2 -0.00217 -0.00284 -0.00037
O3 -0.00168 0.00144 0.00164
O4 -0.00063 0.01252 -0.01538
O5 -0.00011 -0.01243 -0.00333
O6 -0.00115 0.00067 0.00210
O7 0.00044 -0.00033 0.00084
O8 -0.00290 0.00037 0.00464
O9 -0.00080 -0.00050 0.00117
O10 0.00116 -0.00120 0.00076
O11 0.00036 -0.00034 0.00045
O12 -0.00451 0.07916 -0.01224
O13 -0.00049 -0.00136 0.00073
O14 0.00018 -0.00707 -0.00142
O15 0.00057 0.00172 0.00092
O16 -0.00710 -0.00594 0.00968
O17 0.00001 0.00129 0.00020
O18 -0.00937 -0.01592 -0.00987
O19 -0.00247 0.00332 -0.00268
O20 0.00190 -0.00118 -0.00251
O21 -0.00005 0.00370 0.00036
O22 0.00068 -0.00052 -0.00026
O23 0.00162 -0.00157 0.00251
O24 -0.00159 0.00028 -0.00150
O25 0.00058 -0.00026 -0.00096
O26 -0.00103 0.00022 -0.00107
O27 0.00460 0.00117 -0.00416
O28 0.00009 0.00080 0.00031
O29 0.00019 0.00115 0.00070
O30 0.00087 0.00047 -0.00007
O31 -0.00033 -0.00052 -0.00026
O32 -0.00080 -0.00074 0.00074
O33 0.00043 0.00020 0.00016
O34 -0.00180 0.00059 0.00206
O35 -0.00001 0.00000 -0.00009
O36 -0.00208 0.00303 0.00292
O37 0.00027 0.00024 0.00065
O38 0.00026 0.00046 0.00009
O39 -0.00067 0.00056 -0.00061
O40 -0.00067 -0.00044 -0.00032
O41 -0.00002 -0.00009 0.00081
O42 0.00962 -0.01174 0.01238
V1 -0.00799 0.00960 0.00287
V2 -0.00028 -0.00138 -0.00091
V3 -0.00259 -0.00362 0.00112
V4 0.01081 0.00604 0.00133
V5 0.00116 -0.00237 -0.00139
V6 -0.00170 0.00994 0.00127
V7 0.00037 -0.00143 -0.00077
V8 0.00077 -0.00149 -0.00147
V9 -0.00115 0.00017 -0.00052
V10 0.00081 -0.00032 -0.00218
V11 -0.00022 0.00184 0.00029
V12 0.00250 -0.05594 0.04394
Nb1 0.00426 0.00254 -0.00519
Nb2 -0.00374 0.00045 0.00099
Nb3 0.00047 0.00102 -0.00028
Nb4 0.00930 0.00706 -0.00132
Sn1 0.00590 0.00302 0.00219
Sn2 -0.00011 -0.01843 -0.02828

O12 moved by 0.00576 -0.00137 0.01378; energy -89164.361371
O1 0.00100 0.00125 -0.00132
O2 -0.00679 -0.00605 -0.00241
O3 0.00021 -0.00592 -0.00517
O4 0.05217 0.04148 0.00452
O5 -0.00809 0.00461 -0.00562
O6 -0.00021 -0.00007 0.00096
O7 0.00797 -0.00126 0.00082
O8 0.00561 -0.00195 -0.01085
O9 -0.00596 0.00005 -0.00399
O10 0.00308 -0.00304 0.00602
O11 -0.00114 0.00045 -0.00977
O12 -0.16845 0.08558 -0.47546
O13 -0.00144 -0.00175 0.00162
O14 -0.00084 0.00478 -0.00097
O15 -0.00043 -0.01093 -0.00256
O16 -0.02602 -0.02880 0.01758
O17 0.00167 0.00851 0.00172
O18 0.01914 0.03597 0.01014
O19 0.04217 -0.01038 0.02368
O20 0.00838 -0.00465 -0.01477
O21 -0.03057 0.01207 -0.00007
O22 -0.00096 -0.00045 0.00280
O23 -0.00056 -0.00095 -0.00424
O24 -0.00317 0.00396 -0.02004
O25 0.00109 -0.00070 0.00260
O26 0.00207 -0.00017 0.01108
O27 0.00249 0.00129 -0.00539
O28 0.00155 -0.00305 0.00349
O29 -0.00232 -0.00460 0.00231
O30 0.00437 0.00102 0.00327
O31 -0.00007 0.00740 0.00401
O32 0.00154 0.00092 0.00298
O33 0.00218 -0.00073 0.00245
O34 -0.00720 0.00295 0.01141
O35 -0.00348 0.00166 0.00117
O36 -0.03875 0.01359 0.06165
O37 0.00501 -0.00266 0.01666
O38 0.00200 -0.00033 0.01207
O39 -0.00418 0.00169 0.00029
O40 0.00281 0.00154 0.01023
O41 0.00325 0.00221 -0.00043
O42 0.01020 -0.07080 -0.01130
V1 0.00289 0.00123 0.00942
V2 -0.00751 0.00311 -0.01292
V3 -0.00186 0.00332 0.00944
V4 -0.02067 -0.01094 -0.00198
V5 -0.02347 0.01493 -0.00982
V6 -0.00621 0.03404 0.00897
V7 0.00758 -0.01124 0.00795
V8 0.00943 -0.01003 -0.03469
V9 -0.00167 -0.00202 -0.01095
V10 0.00408 0.00518 -0.00195
V11 0.00287 -0.00323 -0.00664
V12 0.15483 -0.10121 0.30875
Nb1 0.00331 0.00140 0.01300
Nb2 -0.00425 0.00503 0.00737
Nb3 -0.00471 0.00263 -0.01299
Nb4 0.02902 0.00526 0.00736
Sn1 -0.00660 -0.02288 0.01022
Sn2 -0.00639 0.01166 0.06825

O12 moved by -0.00576 0.00137 -0.01378; energy -89164.361237
O1 -0.00013 -0.00158 0.00083
O2 0.00672 0.00520 0.00177
O3 -0.00047 0.00476 0.00540
O4 -0.05296 -0.04278 -0.00335
O5 0.00717 -0.00481 0.00584
O6 -0.00138 0.00143 0.00269
O7 -0.00791 0.00076 0.00100
O8 -0.00661 0.00199 0.01361
O9 0.00639 -0.00010 0.00515
O10 -0.00258 0.00309 -0.00939
O11 0.00268 -0.00156 0.01168
O12 0.18557 -0.10007 0.49306
O13 0.00140 -0.00003 -0.00044
O14 -0.00004 -0.00450 -0.00059
O15 0.00107 0.01307 0.00339
O16 0.02584 0.03000 -0.01896
O17 -0.00168 -0.00593 -0.00144
O18 -0.02070 -0.03643 -0.00992
O19 -0.04256 0.01117 -0.02394
O20 -0.00826 0.00440 0.01400
O21 0.03212 -0.01137 0.00004
O22 0.00156 -0.00017 -0.00378
O23 -0.00033 0.00130 0.00460
O24 0.00306 -0.00279 0.01928
O25 -0.00102 0.00092 -0.00506
O26 -0.00224 0.00017 -0.00749
O27 -0.00305 -0.00129 0.00323
O28 -0.00143 0.00293 -0.00316
O29 0.00254 0.00517 -0.00177
O30 -0.00435 -0.00193 -0.00341
O31 -0.00036 -0.00673 -0.00342
O32 -0.00206 0.00041 -0.00207
O33 0.00081 0.00094 -0.00215
O34 0.00702 -0.00285 -0.01124
O35 0.00098 -0.00066 -0.00119
O36 0.03915 -0.01373 -0.06287
O37 -0.00430 0.00279 -0.01584
O38 -0.00203 0.00052 -0.01239
O39 0.00425 -0.00174 -0.00032
O40 -0.00333 -0.00222 -0.00971
O41 -0.00186 -0.00165 0.00140
O42 -0.00939 0.07169 0.01381
V1 -0.00160 -0.00136 -0.00780
V2 0.00830 -0.00329 0.01138
V3 0.00189 -0.00183 -0.00912
V4 0.02270 0.00938 0.00093
V5 0.02289 -0.01696 0.00828
V6 0.00626 -0.03351 -0.00753
V7 -0.00949 0.00951 -0.01043
V8 -0.01093 0.00999 0.03624
V9 -0.00083 0.00084 0.00964
V10 -0.00425 -0.00559 -0.00038
V11 -0.00215 0.00432 0.00637
V12 -0.17071 0.11228 -0.33850
Nb1 -0.00375 -0.00111 -0.01816
Nb2 0.00403 -0.00722 -0.00505
Nb3 0.00555 -0.00189 0.01339
Nb4 -0.02628 -0.00559 -0.00738
Sn1 0.00725 0.02432 -0.01176
Sn2 0.00385 -0.01012 -0.05694

O13 moved by 0.01500 0.00000 -0.00001; energy -89164.362857
O1 -0.00333 -0.00946 0.00209
O2 0.00224 -0.00063 -0.00199
O3 -0.00090 0.00792 0.00069
O4 0.00064 0.00058 0.00039
O5 -0.00190 -0.00020 0.00042
O6 -0.00772 0.00007 0.01005
O7 -0.00010 0.00038 0.00087
O8 0.00154 -0.00192 -0.00694
O9 -0.03368 0.01204 -0.04943
O10 0.00388 -0.00112 -0.00116
O11 -0.00390 0.00028 -0.00395
O12 0.00002 0.00013 -0.00088
O13 -0.31389 -0.23130 0.11209
O14 0.00145 -0.00184 -0.00240
O15 -0.00057 0.00998 0.00108
O16 0.00025 0.00136 -0.00087
O17 -0.00389 -0.00761 0.00283
O18 0.00138 -0.00047 -0.00120
O19 -0.00069 0.00109 -0.00044
O20 0.00229 -0.00249 -0.00904
O21 -0.00083 0.00043 0.00044
O22 -0.00633 -0.00067 0.00631
O23 -0.00538 0.00103 -0.00465
O24 -0.00020 0.00121 -0.00175
O25 -0.03069 0.01199 -0.05285
O26 0.00314 -0.00110 0.00150
O27 0.00288 0.00285 -0.00083
O28 -0.00025 -0.00104 0.00047
O29 -0.00549 0.04985 0.02347
O30 0.00458 -0.00286 0.00060
O31 -0.00944 0.04898 0.02470
O32 0.00532 -0.00210 0.00134
O33 0.05969 -0.01420 0.00103
O34 0.00204 0.00568 -0.00029
O35 0.05873 -0.01335 0.00141
O36 0.00171 0.00456 -0.00067
O37 0.00158 0.00336 0.00145
O38 0.00178 -0.00615 0.00119
O39 0.00095 0.00336 0.00071
O40 0.00027 -0.00683 0.00082
O41 0.00366 0.00313 0.00099
O42 0.00208 -0.00180 -0.00066
V1 0.00118 0.00203 0.00117
V2 0.00151 0.00814 -0.00799
V3 -0.00250 -0.00733 -0.00244
V4 -0.00580 0.00252 0.00623
V5 -0.00262 -0.00935 -0.00395
V6 -0.00757 0.00390 0.00828
V7 -0.00003 0.00091 -0.00082
V8 -0.00987 -0.03916 0.00143
V9 -0.05149 0.01124 -0.00878
V10 0.13294 0.07732 -0.04389
V11 0.13971 0.09145 -0.04018
V12 -0.00264 -0.00259 0.00052
Nb1 0.03600 -0.00380 0.01395
Nb2 0.03523 -0.00470 0.01928
Nb3 0.00186 0.00903 -0.00579
Nb4 -0.00158 -0.00370 0.00198
Sn1 0.00167 0.00100 0.00158
Sn2 0.00112 -0.00005 0.00247

O13 moved by -0.01500 0.00000 0.00001; energy -89164.362857
O1 0.00418 0.00904 -0.00273
O2 -0.00213 -0.00003 0.00132
O3 0.00074 -0.00925 -0.00060
O4 -0.00042 -0.00096 0.00065
O5 0.00092 -0.00021 -0.00033
O6 0.00625 0.00128 -0.00674
O7 0.00023 -0.00081 0.00092
O8 -0.00223 0.00185 0.00923
O9 0.03453 -0.01193 0.05077
O10 -0.00316 0.00123 -0.00066
O11 0.00546 -0.00141 0.00577
O12 0.00056 -0.00106 0.00192
O13 0.31394 0.22923 -0.11153
O14 -0.00239 0.00265 0.00094
O15 0.00122 -0.00766 -0.00016
O16 -0.00022 0.00013 -0.00059
O17 0.00390 0.01030 -0.00240
O18 -0.00304 -0.00031 0.00163
O19 -0.00006 -0.00036 -0.00015
O20 -0.00238 0.00235 0.00863
O21 0.00190 0.00047 -0.00018
O22 0.00685 0.00005 -0.00699
O23 0.00450 -0.00068 0.00503
O24 0.00011 -0.00001 0.00097
O25 0.03032 -0.01189 0.05009
O26 -0.00347 0.00104 0.00064
O27 -0.00324 -0.00279 -0.00144
O28 0.00039 0.00093 -0.00011
O29 0.00621 -0.04952 -0.02332
O30 -0.00435 0.00244 -0.00081
O31 0.00842 -0.04813 -0.02370
O32 -0.00601 0.00291 -0.00034
O33 -0.05901 0.01466 -0.00068
O34 -0.00238 -0.00552 0.00077
O35 -0.05921 0.01411 -0.00151
O36 -0.00235 -0.00434 0.00078
O37 -0.00051 -0.00334 -0.00016
O38 -0.00184 0.00643 -0.00108
O39 -0.00136 -0.00324 -0.00119
O40 -0.00073 0.00611 -0.00043
O41 -0.00244 -0.00278 0.00007
O42 -0.00129 0.00121 0.00256
V1 -0.00003 -0.00187 0.00055
V2 -0.00087 -0.00846 0.00635
V3 0.00247 0.00874 0.00330
V4 0.00802 -0.00448 -0.00647
V5 0.00196 0.00749 0.00199
V6 0.00716 -0.00281 -0.00768
V7 -0.00157 -0.00280 -0.00167
V8 0.00862 0.03898 -0.00038
V9 0.04928 -0.01234 0.00751
V10 -0.14084 -0.08625 0.04604
V11 -0.13115 -0.08160 0.03605
V12 0.00173 0.00267 -0.00315
Nb1 -0.03674 0.00419 -0.01839
Nb2 -0.03524 0.00230 -0.01748
Nb3 -0.00107 -0.00815 0.00612
Nb4 0.00437 0.00323 -0.00231
Sn1 -0.00100 0.00004 -0.00278
Sn2 -0.00151 -0.00110 -0.00244

O13 moved by 0.00551 0.01395 0.00004; energy -89164.362021
O1 -0.00401 -0.01327 0.00067
O2 0.00205 -0.00124 -0.00194
O3 -0.00068 0.01079 0.00075
O4 0.00119 0.00167 0.00058
O5 -0.00108 -0.00044 0.00101
O6 -0.01118 0.00349 0.00725
O7 -0.00162 0.00118 0.00107
O8 0.00240 -0.00268 -0.00969
O9 -0.03388 0.01468 -0.05937
O10 0.00405 -0.00136 -0.00179
O11 -0.00554 0.00061 -0.00622
O12 0.00010 0.00025 -0.00078
O13 -0.32960 -0.32711 0.13286
O14 0.00191 -0.00298 -0.00278
O15 -0.00038 0.01262 0.00110
O16 0.00064 0.00244 -0.00068
O17 -0.00456 -0.01139 0.00140
O18 0.00124 -0.00093 -0.00108
O19 -0.00203 0.00189 -0.00036
O20 0.00322 -0.00339 -0.01183
O21 0.00001 0.00024 0.00109
O22 -0.00948 0.00281 0.00358
O23 -0.00705 0.00131 -0.00689
O24 -0.00013 0.00135 -0.00174
O25 -0.03056 0.01455 -0.06307
O26 0.00333 -0.00135 0.00126
O27 0.00339 0.00337 -0.00081
O28 -0.00149 0.00599 0.00122
O29 0.00601 0.06035 0.01871
O30 0.00300 -0.00515 0.00064
O31 0.00207 0.06124 0.02099
O32 0.00427 -0.00401 0.00142
O33 0.06642 -0.03308 0.00812
O34 0.00279 0.00681 -0.00072
O35 0.06685 -0.03324 0.00836
O36 0.00229 0.00549 -0.00098
O37 0.00187 0.00436 0.00141
O38 -0.00285 -0.00208 0.00205
O39 0.00142 0.00428 0.00086
O40 -0.00416 -0.00252 0.00239
O41 0.00425 0.00379 0.00095
O42 0.00243 -0.00261 -0.00096
V1 0.00055 0.00408 0.00246
V2 0.00905 0.00290 -0.00775
V3 -0.00247 -0.01009 -0.00303
V4 -0.00662 0.00396 0.00795
V5 -0.00257 -0.01214 -0.00428
V6 -0.00827 0.00521 0.01031
V7 -0.00078 0.00286 0.00038
V8 -0.01131 -0.04753 0.00117
V9 -0.05779 0.01450 -0.00941
V10 0.11870 0.12520 -0.04685
V11 0.13704 0.14847 -0.04713
V12 -0.00365 -0.00315 0.00082
Nb1 0.04044 -0.00393 0.02338
Nb2 0.03938 -0.00444 0.02871
Nb3 0.00975 0.00307 -0.00605
Nb4 -0.00279 -0.00443 0.00246
Sn1 0.00248 -0.00003 -0.00108
Sn2 0.00192 -0.00127 -0.00008

O13 moved by -0.00551 -0.01395 -0.00004; energy -89164.362053
O1 0.00485 0.01284 -0.00139
O2 -0.00194 0.00057 0.00126
O3 0.00053 -0.01208 -0.00065
O4 -0.00098 -0.00207 0.00046
O5 0.00010 0.00002 -0.00093
O6 0.00973 -0.00211 -0.00397
O7 0.00180 -0.00164 0.00072
O8 -0.00311 0.00262 0.01203
O9 0.03477 -0.01460 0.06102
O10 -0.00335 0.00146 -0.00020
O11 0.00712 -0.00173 0.00806
O12 0.00049 -0.00118 0.00185
O13 0.32873 0.32414 -0.13217
O14 -0.00283 0.00371 0.00130
O15 0.00102 -0.01032 -0.00018
O16 -0.00059 -0.00094 -0.00078
O17 0.00458 0.01409 -0.00089
O18 -0.00289 0.00017 0.00151
O19 0.00123 -0.00114 -0.00024
O20 -0.00328 0.00322 0.01136
O21 0.00107 0.00067 -0.00082
O22 0.00997 -0.00346 -0.00422
O23 0.00614 -0.00097 0.00725
O24 0.00003 -0.00016 0.00094
O25 0.03013 -0.01441 0.05995
O26 -0.00363 0.00130 0.00105
O27 -0.00379 -0.00335 -0.00144
O28 0.00163 -0.00609 -0.00086
O29 -0.00590 -0.06064 -0.01833
O30 -0.00280 0.00464 -0.00083
O31 -0.00254 -0.05967 -0.02012
O32 -0.00493 0.00492 -0.00043
O33 -0.06562 0.03457 -0.00823
O34 -0.00307 -0.00666 0.00110
O35 -0.06726 0.03292 -0.00803
O36 -0.00300 -0.00526 0.00120
O37 -0.00087 -0.00432 -0.00023
O38 0.00270 0.00243 -0.00198
O39 -0.00175 -0.00418 -0.00123
O40 0.00378 0.00171 -0.00199
O41 -0.00300 -0.00339 0.00008
O42 -0.00165 0.00211 0.00287
V1 0.00063 -0.00384 -0.00072
V2 -0.00834 -0.00325 0.00618
V3 0.00240 0.01152 0.00379
V4 0.00880 -0.00588 -0.00829
V5 0.00193 0.01024 0.00242
V6 0.00790 -0.00418 -0.00960
V7 -0.00085 -0.00482 -0.00290
V8 0.01005 0.04731 -0.00013
V9 0.05551 -0.01560 0.00813
V10 -0.13134 -0.13652 0.05076
V11 -0.12293 -0.13536 0.04109
V12 0.00278 0.00319 -0.00353
Nb1 -0.04131 0.00426 -0.02782
Nb2 -0.03924 0.00211 -0.02689
Nb3 -0.00903 -0.00215 0.00632
Nb4 0.00552 0.00400 -0.00270
Sn1 -0.00183 0.00112 -0.00009
Sn2 -0.00230 0.00006 0.00009

O13 moved by 0.00576 -0.00137 0.01378; energy -89164.364813
O1 0.00132 0.00128 0.00445
O2 -0.00070 -0.00055 -0.00012
O3 0.00006 -0.00314 0.00028
O4 0.00017 -0.00009 0.00060
O5 -0.00119 0.00032 0.00038
O6 0.00289 -0.00272 0.00139
O7 0.00083 -0.00065 0.00097
O8 -0.00135 0.00047 0.00399
O9 -0.00689 -0.01085 0.00810
O10 0.00065 -0.00005 -0.00052
O11 0.00325 -0.00137 0.00473
O12 0.00022 -0.00043 0.00105
O13 0.00308 0.02501 -0.05729
O14 -0.00078 0.00079 -0.00055
O15 0.00041 -0.00127 0.00070
O16 0.00008 0.00081 -0.00068
O17 0.00091 0.00286 0.00555
O18 -0.00153 -0.00059 0.00039
O19 0.00047 -0.00012 -0.00017
O20 -0.00116 0.00055 0.00267
O21 -0.00023 0.00104 0.00042
O22 0.00346 -0.00372 -0.00030
O23 0.00203 -0.00063 0.00386
O24 -0.00016 0.00065 0.00016
O25 -0.00758 -0.01040 0.00488
O26 0.00012 -0.00012 0.00138
O27 0.00039 0.00048 -0.00117
O28 0.00046 -0.00176 -0.00030
O29 0.00483 0.00038 -0.00626
O30 0.00066 0.00034 -0.00030
O31 0.00386 0.00074 -0.00568
O32 -0.00001 0.00078 0.00031
O33 -0.00040 0.00878 -0.00563
O34 -0.00043 -0.00021 -0.00014
O35 -0.00206 0.00881 -0.00535
O36 -0.00057 -0.00011 -0.00020
O37 0.00014 -0.00006 -0.00005
O38 -0.00139 0.00147 -0.00238
O39 -0.00064 0.00001 -0.00089
O40 -0.00155 0.00118 -0.00200
O41 0.00128 0.00073 0.00044
O42 0.00013 0.00005 0.00110
V1 -0.00072 -0.00340 -0.00427
V2 -0.00262 0.00168 0.00425
V3 -0.00050 0.00185 0.00128
V4 0.00227 -0.00122 -0.00188
V5 -0.00094 0.00015 -0.00016
V6 0.00101 0.00035 -0.00147
V7 -0.00210 -0.00466 -0.00653
V8 0.00054 0.00038 0.00066
V9 0.00007 -0.00098 0.00007
V10 0.00146 -0.01451 0.03510
V11 0.00905 -0.00781 0.03247
V12 -0.00011 0.00003 -0.00174
Nb1 -0.00643 0.00469 -0.01087
Nb2 -0.00510 0.00315 -0.00795
Nb3 -0.00243 0.00268 0.00497
Nb4 0.00197 -0.00018 -0.00062
Sn1 0.00100 0.00002 -0.00099
Sn2 0.00050 -0.00098 -0.00013

O13 moved by -0.00576 0.00137 -0.01378; energy -89164.364794
O1 -0.00044 -0.00169 -0.00492
O2 0.00079 -0.00013 -0.00055
O3 -0.00022 0.00173 -0.00020
O4 0.00008 -0.00027 0.00044
O5 0.00018 -0.00071 -0.00027
O6 -0.00427 0.00394 0.00197
O7 -0.00074 0.00022 0.00082
O8 0.00063 -0.00054 -0.00167
O9 0.00703 0.01058 -0.00698
O10 0.00007 0.00017 -0.00133
O11 -0.00172 0.00023 -0.00295
O12 0.00036 -0.00049 -0.00004
O13 -0.00304 -0.02668 0.05875
O14 -0.00017 0.00004 -0.00090
O15 0.00025 0.00367 0.00023
O16 -0.00008 0.00065 -0.00078
O17 -0.00092 -0.00017 -0.00532
O18 -0.00011 -0.00018 0.00004
O19 -0.00120 0.00084 -0.00042
O20 0.00110 -0.00069 -0.00311
O21 0.00134 -0.00017 -0.00016
O22 -0.00301 0.00323 -0.00044
O23 -0.00288 0.00099 -0.00344
O24 0.00008 0.00054 -0.00091
O25 0.00786 0.01086 -0.00738
O26 -0.00045 0.00006 0.00077
O27 -0.00069 -0.00036 -0.00114
O28 -0.00031 0.00165 0.00066
O29 -0.00448 0.00088 0.00721
O30 -0.00025 -0.00055 0.00010
O31 -0.00442 -0.00076 0.00589
O32 -0.00086 -0.00019 0.00070
O33 0.00227 -0.00842 0.00598
O34 0.00005 0.00042 0.00073
O35 0.00041 -0.00798 0.00523
O36 -0.00003 0.00028 0.00020
O37 0.00099 0.00006 0.00145
O38 0.00140 -0.00125 0.00253
O39 0.00016 0.00013 0.00031
O40 0.00100 -0.00183 0.00237
O41 -0.00013 -0.00044 0.00066
O42 0.00067 -0.00066 0.00078
V1 0.00181 0.00340 0.00593
V2 0.00295 -0.00200 -0.00589
V3 0.00049 -0.00043 -0.00030
V4 -0.00003 -0.00078 0.00158
V5 0.00026 -0.00202 -0.00193
V6 -0.00144 0.00077 0.00215
V7 0.00057 0.00294 0.00411
V8 -0.00180 -0.00057 0.00038
V9 -0.00227 -0.00013 -0.00135
V10 0.00090 0.01546 -0.03878
V11 -0.01080 0.00739 -0.03167
V12 -0.00086 0.00004 -0.00081
Nb1 0.00582 -0.00417 0.00630
Nb2 0.00492 -0.00569 0.00989
Nb3 0.00351 -0.00181 -0.00464
Nb4 0.00087 -0.00028 0.00020
Sn1 -0.00028 0.00098 -0.00026
Sn2 -0.00095 -0.00013 0.00021

O14 moved by 0.01500 0.00000 -0.00001; energy -89164.364742
O1 0.00118 0.00058 -0.00109
O2 0.00211 0.00142 0.00317
O3 -0.00021 -0.00420 -0.00103
O4 -0.00066 -0.00082 0.00124
O5 -0.00247 0.00181 -0.00140
O6 0.00054 -0.00007 -0.00036
O7 0.00210 -0.00099 0.00193
O8 0.00570 -0.01122 -0.01046
O9 -0.00110 0.00033 -0.00149
O10 0.00082 -0.00020 -0.00022
O11 0.00252 -0.00144 0.00210
O12 -0.00028 -0.00092 0.00030
O13 0.00189 0.00090 -0.00037
O14 -0.06235 0.09743 0.00433
O15 0.00171 0.00083 0.00030
O16 -0.01866 0.00119 -0.00186
O17 0.00147 0.00182 0.00010
O18 -0.01821 0.00744 -0.00058
O19 -0.00050 -0.00133 -0.00030
O20 0.00148 -0.00015 -0.00078
O21 0.00076 -0.00122 0.00021
O22 0.00237 -0.00059 -0.00178
O23 0.00507 0.00158 -0.00212
O24 0.00138 -0.00723 0.00984
O25 0.00783 0.00163 -0.00341
O26 0.00039 -0.01141 0.01087
O27 0.00166 0.00171 -0.00209
O28 -0.00002 -0.00030 -0.00019
O29 0.00017 -0.00119 -0.00043
O30 -0.00055 -0.00108 0.00047
O31 0.00008 0.00037 -0.00040
O32 0.00154 0.00221 0.00404
O33 0.00341 -0.00043 0.00105
O34 0.00522 -0.00653 -0.00704
O35 -0.00318 0.00213 -0.00142
O36 -0.00010 -0.00016 -0.00069
O37 0.00164 -0.00070 0.00121
O38 -0.00061 -0.00047 -0.00078
O39 -0.00113 0.00030 -0.00205
O40 0.00004 -0.00040 0.00146
O41 0.00053 -0.00153 0.00085
O42 0.00016 0.00069 0.00089
V1 -0.00109 -0.00319 0.00492
V2 0.00053 0.00064 0.00053
V3 -0.00169 0.00197 0.00239
V4 0.04546 -0.04044 -0.00005
V5 -0.00222 0.00200 -0.00162
V6 -0.00313 -0.00205 -0.00102
V7 -0.00270 0.00161 -0.00243
V8 -0.00244 0.00196 0.00538
V9 0.00151 -0.00141 -0.00607
V10 -0.00171 0.00007 0.00053
V11 -0.00127 -0.00228 0.00442
V12 0.00039 -0.00001 -0.00078
Nb1 -0.00442 0.00489 0.00769
Nb2 -0.01131 -0.00102 -0.00080
Nb3 -0.00265 -0.00199 -0.00083
Nb4 0.03717 -0.03964 -0.00505
Sn1 0.00362 -0.00024 -0.00809
Sn2 0.00216 0.00932 -0.00113

O14 moved by -0.01500 0.00000 0.00001; energy -89164.364754
O1 -0.00031 -0.00099 0.00058
O2 -0.00219 -0.00225 -0.00384
O3 0.00004 0.00281 0.00114
O4 0.00094 0.00050 -0.00017
O5 0.00143 -0.00220 0.00152
O6 -0.00202 0.00137 0.00388
O7 -0.00199 0.00053 -0.00012
O8 -0.00671 0.01106 0.01319
O9 0.00158 -0.00041 0.00269
O10 -0.00024 0.00028 -0.00278
O11 -0.00101 0.00032 -0.00030
O12 0.00086 0.00002 0.00072
O13 -0.00197 -0.00270 0.00156
O14 0.06160 -0.09724 -0.00579
O15 -0.00104 0.00157 0.00062
O16 0.01866 0.00031 0.00038
O17 -0.00149 0.00084 0.00018
O18 0.01672 -0.00815 0.00096
O19 -0.00025 0.00211 -0.00030
O20 -0.00135 -0.00008 0.00000
O21 0.00036 0.00210 0.00002
O22 -0.00185 0.00003 0.00093
O23 -0.00586 -0.00121 0.00246
O24 -0.00139 0.00852 -0.01053
O25 -0.00799 -0.00138 0.00090
O26 -0.00071 0.01120 -0.00765
O27 -0.00195 -0.00161 -0.00022
O28 0.00017 0.00015 0.00055
O29 0.00022 0.00224 0.00114
O30 0.00076 0.00038 -0.00059
O31 -0.00071 -0.00019 0.00085
O32 -0.00221 -0.00111 -0.00307
O33 -0.00067 0.00068 -0.00070
O34 -0.00544 0.00684 0.00741
O35 0.00087 -0.00120 0.00135
O36 -0.00054 0.00036 0.00080
O37 -0.00052 0.00068 0.00014
O38 0.00062 0.00066 0.00072
O39 0.00066 -0.00014 0.00151
O40 -0.00058 -0.00021 -0.00090
O41 0.00061 0.00186 0.00024
O42 0.00060 -0.00097 0.00104
V1 0.00219 0.00322 -0.00325
V2 -0.00003 -0.00078 -0.00215
V3 0.00165 -0.00050 -0.00148
V4 -0.04434 0.04103 -0.00065
V5 0.00157 -0.00395 -0.00040
V6 0.00304 0.00290 0.00231
V7 0.00120 -0.00337 0.00005
V8 0.00118 -0.00213 -0.00434
V9 -0.00394 0.00027 0.00474
V10 0.00172 -0.00069 -0.00304
V11 0.00189 0.00363 -0.00456
V12 -0.00134 -0.00008 -0.00190
Nb1 0.00385 -0.00445 -0.01272
Nb2 0.01116 -0.00143 0.00313
Nb3 0.00365 0.00272 0.00113
Nb4 -0.03364 0.03743 0.00459
Sn1 -0.00285 0.00134 0.00668
Sn2 -0.00267 -0.01056 0.00137

O14 moved by 0.00551 0.01395 0.00004; energy -89164.361777
O1 -0.00370 -0.01415 -0.00063
O2 -0.00206 -0.00985 -0.00060
O3 0.00063 0.01472 0.00475
O4 0.00507 0.00568 -0.00241
O5 0.01271 -0.00466 -0.00598
O6 -0.00562 0.00287 0.00894
O7 -0.00683 0.00193 -0.00281
O8 -0.04240 0.01286 0.06706
O9 0.00331 -0.00094 0.00640
O10 0.00081 -0.00006 0.00229
O11 -0.00608 0.00272 -0.00320
O12 0.00396 0.00515 0.00399
O13 -0.00153 -0.00281 0.00131
O14 0.06709 -0.51861 -0.04282
O15 -0.00259 0.00084 0.00147
O16 0.04909 0.04114 0.00281
O17 -0.00247 -0.00027 0.00090
O18 0.04559 0.04544 0.00574
O19 -0.00362 0.01139 -0.00186
O20 -0.00010 -0.00141 0.00174
O21 -0.00100 0.01010 -0.00120
O22 0.00142 -0.00215 0.00067
O23 0.00210 -0.00239 -0.00075
O24 -0.01926 0.01355 -0.05860
O25 0.00204 -0.00427 0.00055
O26 -0.02191 0.01482 -0.06512
O27 0.00020 0.00032 -0.00153
O28 0.00009 0.00747 0.00272
O29 0.00046 0.01061 0.00454
O30 0.00525 0.00699 -0.00284
O31 -0.00205 -0.00960 -0.00084
O32 -0.00015 -0.01267 0.00611
O33 -0.01138 0.00244 -0.00373
O34 -0.04656 0.00853 0.06199
O35 0.01364 -0.00628 -0.00145
O36 -0.00221 0.00239 0.00400
O37 -0.00498 0.00335 -0.00265
O38 0.00326 0.00595 0.00213
O39 0.00223 0.00010 0.00589
O40 -0.00055 -0.00094 -0.00232
O41 -0.00114 0.00602 0.00032
O42 0.00129 0.00050 0.00236
V1 -0.00701 0.01363 0.00656
V2 -0.00310 -0.00975 -0.00507
V3 0.00297 -0.00821 -0.00575
V4 -0.01534 0.21988 0.01286
V5 0.00991 -0.01296 0.00287
V6 -0.00084 0.00625 -0.00416
V7 0.00706 -0.01001 0.00276
V8 0.01136 -0.01118 -0.02294
V9 -0.00251 0.00904 0.02459
V10 0.00604 -0.00660 -0.00655
V11 -0.00628 0.01579 0.00067
V12 -0.00534 -0.00513 -0.00514
Nb1 0.02076 -0.01318 -0.04263
Nb2 -0.00256 0.00751 -0.00174
Nb3 -0.00212 0.00302 -0.00391
Nb4 -0.02079 0.20886 0.01194
Sn1 -0.00344 0.00667 0.02960
Sn2 -0.02086 -0.06047 0.00871

O14 moved by -0.00551 -0.01395 -0.00004; energy -89164.361764
O1 0.00461 0.01392 0.00013
O2 0.00211 0.00896 0.00014
O3 -0.00079 -0.01599 -0.00463
O4 -0.00471 -0.00599 0.00345
O5 -0.01379 0.00416 0.00618
O6 0.00415 -0.00155 -0.00546
O7 0.00705 -0.00247 0.00461
O8 0.04199 -0.01253 -0.06519
O9 -0.00293 0.00091 -0.00531
O10 -0.00025 0.00015 -0.00562
O11 0.00760 -0.00381 0.00498
O12 -0.00338 -0.00606 -0.00307
O13 0.00158 0.00113 -0.00017
O14 -0.06848 0.52202 0.04064
O15 0.00322 0.00118 -0.00065
O16 -0.04858 -0.03928 -0.00423
O17 0.00249 0.00313 -0.00057
O18 -0.04794 -0.04683 -0.00546
O19 0.00292 -0.01065 0.00126
O20 0.00031 0.00116 -0.00260
O21 0.00195 -0.00917 0.00140
O22 -0.00091 0.00156 -0.00154
O23 -0.00306 0.00267 0.00128
O24 0.01878 -0.01248 0.05690
O25 -0.00179 0.00457 -0.00315
O26 0.02227 -0.01480 0.07052
O27 -0.00069 -0.00043 -0.00068
O28 0.00009 -0.00783 -0.00237
O29 -0.00018 -0.01014 -0.00392
O30 -0.00502 -0.00769 0.00273
O31 0.00151 0.01031 0.00139
O32 -0.00074 0.01377 -0.00537
O33 0.01472 -0.00233 0.00423
O34 0.04548 -0.00847 -0.06055
O35 -0.01650 0.00746 0.00121
O36 0.00141 -0.00215 -0.00366
O37 0.00577 -0.00314 0.00359
O38 -0.00324 -0.00576 -0.00200
O39 -0.00235 -0.00021 -0.00597
O40 0.00001 0.00033 0.00285
O41 0.00239 -0.00559 0.00071
O42 -0.00057 -0.00044 -0.00040
V1 0.00833 -0.01349 -0.00518
V2 0.00355 0.00973 0.00337
V3 -0.00310 0.00981 0.00635
V4 0.02186 -0.24153 -0.01630
V5 -0.01051 0.01118 -0.00450
V6 0.00072 -0.00573 0.00557
V7 -0.00858 0.00800 -0.00515
V8 -0.01254 0.01092 0.02377
V9 0.00020 -0.01049 -0.02637
V10 -0.00638 0.00628 0.00422
V11 0.00705 -0.01488 -0.00074
V12 0.00440 0.00490 0.00242
Nb1 -0.02136 0.01341 0.03785
Nb2 0.00223 -0.00980 0.00402
Nb3 0.00329 -0.00207 0.00434
Nb4 0.01977 -0.19199 -0.00974
Sn1 0.00408 -0.00525 -0.03099
Sn2 0.02046 0.05935 -0.00851

O14 moved by 0.00576 -0.00137 0.01378; energy -89164.364795
O1 0.00075 0.00165 -0.00001
O2 0.00629 0.00109 0.00571
O3 -0.00011 -0.00138 -0.00008
O4 0.00013 -0.00038 0.00095
O5 -0.00524 -0.00067 0.00311
O6 -0.00100 0.00084 0.00225
O7 0.00040 -0.00052 0.00145
O8 0.00237 0.00553 -0.00628
O9 0.00014 0.00010 0.00101
O10 0.00157 -0.00035 0.00217
O11 0.00099 -0.00070 0.00084
O12 0.00004 -0.00068 -0.00016
O13 -0.00064 -0.00138 0.00080
O14 -0.02857 0.04932 -0.04264
O15 0.00074 0.00091 -0.00009
O16 -0.00561 0.00236 -0.00197
O17 0.00039 0.00121 -0.00031
O18 -0.00770 0.00410 -0.00180
O19 -0.00041 -0.00043 -0.00053
O20 0.00152 -0.00067 -0.00244
O21 0.00034 -0.00018 -0.00015
O22 0.00227 -0.00105 -0.00301
O23 -0.00082 0.00078 -0.00221
O24 -0.00008 -0.01122 -0.00611
O25 0.00006 0.00093 -0.00370
O26 0.00137 -0.02053 -0.00479
O27 -0.00111 -0.00077 -0.00072
O28 -0.00025 0.00173 0.00049
O29 0.00019 -0.00002 0.00027
O30 0.00000 -0.00056 0.00030
O31 -0.00025 0.00117 0.00045
O32 0.00684 0.00109 0.00863
O33 0.00188 -0.00032 0.00072
O34 0.00389 0.00370 -0.00678
O35 -0.00415 0.00038 0.00159
O36 -0.00045 0.00006 0.00027
O37 0.00091 -0.00015 0.00073
O38 -0.00017 -0.00015 -0.00042
O39 -0.00035 0.00010 0.00011
O40 0.00074 -0.00077 0.00344
O41 0.00087 -0.00019 0.00029
O42 0.00019 0.00156 0.00121
V1 0.00570 -0.00183 0.00126
V2 0.00079 -0.00069 -0.00134
V3 0.00018 0.00162 -0.00019
V4 0.02037 -0.02255 0.03752
V5 -0.00128 0.00024 -0.00060
V6 -0.00664 -0.00273 -0.00201
V7 -0.00142 0.00000 -0.00070
V8 -0.00111 0.00026 0.00135
V9 -0.00118 0.00193 -0.00580
V10 -0.00013 0.00046 -0.00197
V11 0.00421 -0.00095 0.00061
V12 -0.00005 -0.00067 -0.00144
Nb1 -0.00095 -0.00030 -0.00128
Nb2 -0.00220 -0.00092 0.00563
Nb3 -0.00635 -0.00303 -0.00210
Nb4 0.01207 -0.01247 0.02505
Sn1 -0.00036 0.00360 -0.00706
Sn2 0.00037 0.00244 0.00051

O14 moved by -0.00576 0.00137 -0.01378; energy -89164.364821
O1 0.00011 -0.00209 -0.00054
O2 -0.00630 -0.00177 -0.00651
O3 -0.00005 0.00003 0.00018
O4 0.00012 0.00003 0.00010
O5 0.00430 0.00030 -0.00304
O6 -0.00043 0.00044 0.00113
O7 -0.00032 0.00011 0.00034
O8 -0.00312 -0.00563 0.00874
O9 0.00022 -0.00013 -0.00007
O10 -0.00086 0.00047 -0.00401
O11 0.00053 -0.00043 0.00095
O12 0.00055 -0.00024 0.00120
O13 0.00054 -0.00044 0.00039
O14 0.02761 -0.04859 0.04139
O15 -0.00007 0.00147 0.00102
O16 0.00551 -0.00090 0.00048
O17 -0.00039 0.00146 0.00064
O18 0.00618 -0.00486 0.00228
O19 -0.00033 0.00115 -0.00007
O20 -0.00160 0.00053 0.00204
O21 0.00077 0.00106 0.00040
O22 -0.00177 0.00050 0.00225
O23 -0.00004 -0.00042 0.00264
O24 -0.00002 0.01264 0.00547
O25 0.00004 -0.00070 0.00136
O26 -0.00162 0.01998 0.00688
O27 0.00080 0.00089 -0.00159
O28 0.00039 -0.00180 -0.00013
O29 0.00021 0.00119 0.00054
O30 0.00039 0.00032 -0.00050
O31 -0.00036 -0.00109 -0.00010
O32 -0.00755 -0.00047 -0.00743
O33 -0.00007 0.00078 -0.00047
O34 -0.00420 -0.00346 0.00721
O35 0.00255 0.00031 -0.00159
O36 -0.00015 0.00012 -0.00025
O37 0.00021 0.00016 0.00065
O38 0.00018 0.00035 0.00054
O39 -0.00012 0.00004 -0.00068
O40 -0.00128 0.00014 -0.00305
O41 0.00029 0.00049 0.00080
O42 0.00061 -0.00221 0.00067
V1 -0.00464 0.00190 0.00040
V2 -0.00042 0.00036 -0.00033
V3 -0.00018 -0.00024 0.00113
V4 -0.01878 0.02373 -0.03787
V5 0.00060 -0.00211 -0.00146
V6 0.00628 0.00390 0.00267
V7 -0.00011 -0.00176 -0.00173
V8 -0.00016 -0.00045 -0.00027
V9 -0.00102 -0.00300 0.00453
V10 0.00055 -0.00130 -0.00046
V11 -0.00388 0.00245 -0.00078
V12 -0.00094 0.00076 -0.00113
Nb1 0.00039 0.00078 -0.00336
Nb2 0.00202 -0.00159 -0.00372
Nb3 0.00734 0.00385 0.00247
Nb4 -0.00875 0.00921 -0.02573
Sn1 0.00108 -0.00264 0.00581
Sn2 -0.00082 -0.00358 -0.00042

O15 moved by 0.01500 0.00000 -0.00001; energy -89164.364609
O1 0.00095 0.00437 0.00149
O2 -0.00023 -0.00100 -0.00092
O3 -0.00013 0.00015 -0.00051
O4 0.00031 -0.00030 0.00000
O5 0.00400 -0.00202 0.00000
O6 -0.00074 0.00092 0.00189
O7 -0.00084 0.00013 -0.00057
O8 0.00065 0.00031 0.00000
O9 0.00074 0.00008 0.00114
O10 0.00027 0.00017 -0.00098
O11 0.00060 0.00024 0.00025
O12 0.00019 -0.00067 -0.00023
O13 -0.00094 -0.00130 0.00101
O14 0.00090 -0.00326 -0.00122
O15 -0.08089 -0.01692 0.02459
O16 0.00276 0.00183 -0.00046
O17 0.00653 0.01450 0.00137
O18 -0.00072 -0.00005 0.00015
O19 -0.01182 -0.01199 -0.01097
O20 -0.00505 -0.00156 0.00303
O21 -0.00017 0.00160 -0.00002
O22 0.01044 0.00675 -0.01943
O23 0.01560 0.00838 0.01633
O24 0.00752 0.00087 -0.00310
O25 -0.00457 -0.00972 0.00286
O26 0.00016 -0.00005 0.00171
O27 -0.00387 -0.00307 0.00101
O28 0.00054 -0.00399 -0.00011
O29 0.00036 0.00208 0.00108
O30 -0.00025 -0.00019 -0.00003
O31 -0.00048 -0.00039 0.00107
O32 0.00217 0.00165 0.00077
O33 0.00032 0.00090 -0.00007
O34 0.00578 -0.00016 0.00327
O35 0.00011 -0.00005 0.00027
O36 -0.00059 0.00028 0.00109
O37 0.00038 0.00341 0.00503
O38 0.00027 0.00005 0.00144
O39 0.00054 -0.00026 0.00129
O40 -0.00104 -0.00019 -0.00210
O41 0.00169 0.01175 0.00400
O42 0.00027 0.00049 0.00104
V1 -0.00173 0.00240 -0.01244
V2 -0.00002 0.00166 -0.00164
V3 0.00362 0.00220 0.00000
V4 -0.00073 0.00039 0.00039
V5 0.04584 -0.03364 -0.01645
V6 0.00100 0.00064 0.00026
V7 -0.00394 -0.01155 -0.00131
V8 -0.00216 -0.00175 -0.00481
V9 -0.00176 -0.00164 -0.00080
V10 0.00080 -0.00172 -0.00216
V11 0.00065 0.00183 -0.00265
V12 -0.00024 -0.00020 -0.00164
Nb1 -0.00161 -0.00342 -0.00143
Nb2 0.02632 0.03310 -0.00430
Nb3 -0.00575 0.00470 0.00819
Nb4 -0.00980 0.00252 -0.00025
Sn1 -0.00284 0.00234 0.00435
Sn2 0.00066 -0.00166 0.00022

O15 moved by -0.01500 0.00000 0.00001; energy -89164.364605
O1 -0.00009 -0.00486 -0.00206
O2 0.00030 0.00031 0.00024
O3 -0.00003 -0.00150 0.00061
O4 -0.00005 -0.00004 0.00104
O5 -0.00502 0.00163 0.00010
O6 -0.00067 0.00035 0.00147
O7 0.00092 -0.00054 0.00236
O8 -0.00136 -0.00040 0.00230
O9 -0.00040 -0.00011 -0.00023
O10 0.00046 -0.00006 -0.00084
O11 0.00096 -0.00139 0.00159
O12 0.00039 -0.00025 0.00125
O13 0.00084 -0.00051 0.00018
O14 -0.00184 0.00405 -0.00023
O15 0.08040 0.02126 -0.02227
O16 -0.00271 -0.00034 -0.00100
O17 -0.00650 -0.01153 -0.00102
O18 -0.00094 -0.00074 0.00027
O19 0.01118 0.01303 0.01055
O20 0.00495 0.00146 -0.00342
O21 0.00123 -0.00071 0.00027
O22 -0.01001 -0.00743 0.01894
O23 -0.01680 -0.00831 -0.01618
O24 -0.00741 0.00036 0.00228
O25 0.00461 0.00990 -0.00512
O26 -0.00049 -0.00001 0.00042
O27 0.00360 0.00321 -0.00334
O28 -0.00038 0.00391 0.00047
O29 0.00003 -0.00091 -0.00027
O30 0.00065 -0.00005 -0.00017
O31 -0.00016 0.00047 -0.00073
O32 -0.00301 -0.00104 0.00023
O33 0.00150 -0.00045 0.00032
O34 -0.00608 0.00038 -0.00258
O35 -0.00170 0.00075 -0.00030
O36 -0.00001 -0.00011 -0.00109
O37 0.00063 -0.00334 -0.00387
O38 -0.00025 0.00016 -0.00132
O39 -0.00102 0.00041 -0.00187
O40 0.00049 -0.00044 0.00247
O41 -0.00063 -0.01137 -0.00285
O42 0.00053 -0.00111 0.00084
V1 0.00280 -0.00238 0.01423
V2 0.00038 -0.00199 -0.00002
V3 -0.00363 -0.00085 0.00096
V4 0.00297 -0.00233 -0.00066
V5 -0.04587 0.02924 0.01297
V6 -0.00141 0.00051 0.00039
V7 0.00244 0.00972 -0.00123
V8 0.00102 0.00153 0.00587
V9 -0.00044 0.00055 -0.00047
V10 -0.00037 0.00088 -0.00026
V11 -0.00032 -0.00033 0.00247
V12 -0.00074 0.00027 -0.00091
Nb1 0.00101 0.00395 -0.00316
Nb2 -0.02567 -0.03526 0.00615
Nb3 0.00679 -0.00387 -0.00784
Nb4 0.01251 -0.00297 -0.00020
Sn1 0.00356 -0.00133 -0.00557
Sn2 -0.00114 0.00052 -0.00015

O15 moved by 0.00551 0.01395 0.00004; energy -89164.362514
O1 0.00286 0.01168 0.00291
O2 -0.00562 -0.00458 -0.00047
O3 0.00039 -0.00019 -0.00469
O4 -0.00175 -0.00276 0.00018
O5 0.00693 -0.00415 0.00015
O6 -0.00210 0.00229 0.00406
O7 0.00100 -0.00254 -0.00014
O8 0.00217 0.00236 -0.00299
O9 0.00035 0.00130 0.00096
O10 0.00181 -0.00025 0.00406
O11 0.00149 0.00345 -0.00246
O12 -0.00454 0.00074 -0.00986
O13 0.00777 0.00714 -0.00434
O14 -0.00021 -0.00120 -0.00104
O15 -0.04404 -0.37003 -0.09053
O16 -0.00466 -0.00457 -0.00047
O17 0.02453 0.09131 0.00905
O18 -0.00134 0.00751 -0.00073
O19 -0.06857 0.02757 -0.00918
O20 -0.02015 0.02935 0.04301
O21 0.00044 0.00369 -0.00050
O22 0.03310 -0.00434 -0.04964
O23 0.03405 0.00391 0.03307
O24 0.00247 -0.00180 -0.00664
O25 -0.03196 0.02308 -0.04733
O26 -0.00041 0.00495 0.00398
O27 -0.00857 -0.00949 0.00222
O28 -0.00053 -0.01306 0.00070
O29 0.00347 0.01228 0.00532
O30 -0.00117 0.00297 0.00188
O31 -0.00095 -0.01718 -0.00413
O32 0.00437 0.00333 0.00121
O33 -0.00101 0.00296 0.00021
O34 0.00846 -0.00507 0.00002
O35 -0.00590 0.00328 -0.00088
O36 -0.00110 0.00112 0.00642
O37 0.02315 -0.02214 0.06484
O38 -0.00173 0.00144 0.00811
O39 0.00243 -0.00120 0.00352
O40 -0.00219 -0.00096 -0.00332
O41 0.06431 0.06754 -0.02449
O42 -0.00284 0.01709 0.00305
V1 -0.00520 0.00671 -0.02644
V2 0.00217 0.00259 -0.00954
V3 0.00383 0.01100 0.00146
V4 -0.00152 -0.01071 0.00211
V5 -0.00449 0.16771 0.07452
V6 0.01790 -0.01209 -0.02186
V7 -0.03125 -0.06569 -0.00103
V8 -0.02441 0.00725 -0.01784
V9 0.00098 -0.00843 -0.00529
V10 -0.00318 -0.01467 -0.00374
V11 0.00461 0.00226 0.03282
V12 0.00671 -0.00908 -0.00112
Nb1 -0.00302 -0.01193 0.00204
Nb2 0.00572 0.04278 0.00547
Nb3 -0.01124 0.01829 0.01811
Nb4 -0.00140 0.00862 0.00575
Sn1 -0.00242 0.00993 0.00391
Sn2 0.03201 -0.01142 0.00560

O15 moved by -0.00551 -0.01395 -0.00004; energy -89164.362463
O1 -0.00200 -0.01210 -0.00343
O2 0.00553 0.00373 -0.00017
O3 -0.00056 -0.00108 0.00493
O4 0.00214 0.00245 0.00090
O5 -0.00797 0.00376 0.00000
O6 0.00049 -0.00094 -0.00039
O7 -0.00072 0.00199 0.00209
O8 -0.00325 -0.00228 0.00587
O9 -0.00003 -0.00132 0.00003
O10 -0.00139 0.00029 -0.00794
O11 -0.00012 -0.00453 0.00408
O12 0.00522 -0.00166 0.01106
O13 -0.00787 -0.00898 0.00555
O14 -0.00071 0.00159 -0.00052
O15 0.05042 0.37363 0.08017
O16 0.00445 0.00587 -0.00104
O17 -0.02504 -0.08998 -0.00870
O18 0.00009 -0.00792 0.00115
O19 0.06684 -0.02683 0.00820
O20 0.02100 -0.03020 -0.04515
O21 0.00082 -0.00291 0.00077
O22 -0.03290 0.00416 0.04939
O23 -0.03551 -0.00346 -0.03312
O24 -0.00287 0.00296 0.00577
O25 0.03291 -0.02287 0.04574
O26 0.00032 -0.00496 0.00015
O27 0.00829 0.00955 -0.00436
O28 0.00066 0.01296 -0.00034
O29 -0.00340 -0.01232 -0.00489
O30 0.00111 -0.00412 -0.00196
O31 0.00062 0.01855 0.00488
O32 -0.00478 -0.00176 -0.00035
O33 0.00446 -0.00290 0.00017
O34 -0.00880 0.00514 -0.00005
O35 0.00305 -0.00217 0.00083
O36 0.00025 -0.00084 -0.00593
O37 -0.02222 0.02157 -0.06342
O38 0.00169 -0.00123 -0.00828
O39 -0.00220 0.00105 -0.00324
O40 0.00174 0.00031 0.00406
O41 -0.06307 -0.06679 0.02571
O42 0.00364 -0.01731 -0.00109
V1 0.00624 -0.00675 0.02823
V2 -0.00134 -0.00267 0.00798
V3 -0.00413 -0.00933 -0.00142
V4 0.00323 0.00906 -0.00353
V5 0.00290 -0.15479 -0.06717
V6 -0.01810 0.01279 0.02394
V7 0.02972 0.06420 -0.00118
V8 0.02295 -0.00745 0.01893
V9 -0.00359 0.00723 0.00394
V10 0.00291 0.01471 0.00162
V11 -0.00374 -0.00154 -0.03367
V12 -0.00780 0.00903 -0.00180
Nb1 0.00280 0.01221 -0.00711
Nb2 -0.00983 -0.05957 -0.00139
Nb3 0.01203 -0.01768 -0.01794
Nb4 0.00473 -0.00897 -0.00567
Sn1 0.00322 -0.00881 -0.00550
Sn2 -0.03253 0.01021 -0.00537

O15 moved by 0.00576 -0.00137 0.01378; energy -89164.364350
O1 0.00117 0.00578 0.00183
O2 -0.00093 -0.00068 -0.00025
O3 -0.00064 -0.00478 0.00133
O4 -0.00024 -0.00091 0.00071
O5 0.00387 -0.00198 0.00057
O6 -0.00236 0.00132 0.00425
O7 -0.00145 -0.00058 0.00280
O8 0.00099 0.00017 -0.00116
O9 0.00134 -0.00039 0.00253
O10 0.00082 0.00018 0.00153
O11 -0.00075 0.00039 -0.00237
O12 0.00006 -0.00086 -0.00148
O13 -0.00061 -0.00145 0.00128
O14 -0.00005 -0.00005 -0.00130
O15 -0.00701 -0.06442 -0.12886
O16 -0.00087 -0.00049 -0.00127
O17 0.00230 0.00660 0.00351
O18 -0.00055 0.00112 -0.00034
O19 -0.02098 -0.00183 -0.01311
O20 -0.00377 0.01160 0.00483
O21 0.00133 0.00057 -0.00021
O22 -0.00747 -0.00624 0.00351
O23 0.01267 0.00799 0.00953
O24 -0.00226 0.00055 -0.00465
O25 0.00010 -0.01218 0.00063
O26 -0.00047 0.00082 0.00063
O27 0.00067 -0.00075 0.00320
O28 -0.00075 0.00031 0.00080
O29 0.00083 0.00222 0.00156
O30 -0.00027 0.00045 0.00049
O31 0.00044 -0.00063 0.00160
O32 -0.00132 -0.00003 0.00092
O33 0.00046 0.00049 0.00050
O34 0.00594 -0.00107 0.00015
O35 0.00014 0.00007 0.00052
O36 -0.00075 0.00045 0.00268
O37 0.00212 0.01389 0.01744
O38 -0.00010 0.00017 0.00171
O39 0.00206 -0.00107 0.00405
O40 0.00002 -0.00070 0.00270
O41 0.01473 0.01125 -0.00952
O42 -0.00027 0.00343 0.00149
V1 -0.00518 -0.00153 -0.00974
V2 0.00176 -0.00065 -0.00413
V3 0.00083 0.00628 -0.01001
V4 -0.00034 -0.00279 0.00234
V5 0.01323 0.09256 0.10077
V6 0.00388 -0.00328 -0.00559
V7 -0.00530 -0.00832 0.00347
V8 -0.00832 -0.00011 -0.00711
V9 -0.00106 -0.00116 -0.00257
V10 0.00027 -0.00123 -0.00407
V11 -0.00069 0.00228 -0.00339
V12 0.00065 -0.00131 -0.00249
Nb1 0.00007 -0.00092 -0.00219
Nb2 -0.00689 -0.05075 0.02633
Nb3 0.00372 0.00078 -0.00390
Nb4 -0.00084 0.00114 0.00682
Sn1 0.00096 0.00203 -0.00187
Sn2 0.00505 -0.00181 0.00259

O15 moved by -0.00576 0.00137 -0.01378; energy -89164.364330
O1 -0.00030 -0.00623 -0.00238
O2 0.00097 -0.00004 -0.00041
O3 0.00048 0.00351 -0.00126
O4 0.00050 0.00057 0.00033
O5 -0.00490 0.00159 -0.00047
O6 0.00092 -0.00003 -0.00086
O7 0.00160 0.00014 -0.00103
O8 -0.00174 -0.00022 0.00354
O9 -0.00100 0.00036 -0.00160
O10 -0.00012 -0.00009 -0.00360
O11 0.00231 -0.00152 0.00421
O12 0.00050 -0.00005 0.00250
O13 0.00055 -0.00033 -0.00011
O14 -0.00089 0.00080 -0.00016
O15 0.00858 0.06358 0.13053
O16 0.00084 0.00193 -0.00020
O17 -0.00217 -0.00349 -0.00318
O18 -0.00106 -0.00184 0.00077
O19 0.02004 0.00252 0.01250
O20 0.00374 -0.01179 -0.00522
O21 -0.00027 0.00033 0.00045
O22 0.00798 0.00564 -0.00442
O23 -0.01361 -0.00778 -0.00907
O24 0.00215 0.00063 0.00390
O25 0.00000 0.01222 -0.00303
O26 0.00016 -0.00086 0.00176
O27 -0.00109 0.00079 -0.00560
O28 0.00091 -0.00048 -0.00045
O29 -0.00047 -0.00115 -0.00079
O30 0.00060 -0.00080 -0.00068
O31 -0.00104 0.00081 -0.00123
O32 0.00055 0.00078 0.00007
O33 0.00153 -0.00006 -0.00025
O34 -0.00624 0.00125 0.00041
O35 -0.00188 0.00069 -0.00054
O36 0.00011 -0.00026 -0.00260
O37 -0.00111 -0.01337 -0.01573
O38 0.00011 0.00005 -0.00160
O39 -0.00248 0.00119 -0.00455
O40 -0.00057 0.00006 -0.00233
O41 -0.01346 -0.01089 0.01055
O42 0.00106 -0.00395 0.00041
V1 0.00630 0.00164 0.01137
V2 -0.00135 0.00039 0.00247
V3 -0.00086 -0.00492 0.01104
V4 0.00252 0.00084 -0.00277
V5 -0.01452 -0.09254 -0.10315
V6 -0.00421 0.00435 0.00635
V7 0.00375 0.00638 -0.00601
V8 0.00706 -0.00008 0.00814
V9 -0.00119 0.00003 0.00129
V10 0.00007 0.00044 0.00169
V11 0.00110 -0.00087 0.00325
V12 -0.00161 0.00133 -0.00011
Nb1 -0.00066 0.00135 -0.00245
Nb2 0.00660 0.04924 -0.02499
Nb3 -0.00278 0.00011 0.00436
Nb4 0.00370 -0.00156 -0.00716
Sn1 -0.00026 -0.00099 0.00060
Sn2 -0.00544 0.00063 -0.00249

O16 moved by 0.01500 0.00000 -0.00001; energy -89164.362688
O1 -0.00011 -0.00136 -0.00039
O2 0.00387 0.00465 0.00225
O3 -0.00014 -0.00240 -0.00036
O4 -0.00647 -0.00665 0.00337
O5 -0.00700 0.00054 0.00053
O6 -0.00568 0.00238 0.00902
O7 0.00314 -0.00123 0.00376
O8 -0.00478 0.00263 0.00820
O9 -0.00066 0.00038 0.00020
O10 0.00083 0.00027 0.00001
O11 0.00026 -0.00068 0.00049
O12 -0.00390 0.00882 -0.02475
O13 0.00019 -0.00034 0.00064
O14 -0.01885 0.05946 0.00688
O15 0.00304 -0.00514 -0.00225
O16 -0.33364 -0.18542 -0.03184
O17 0.00020 0.00048 0.00006
O18 0.00739 0.00791 0.00046
O19 0.04249 0.00581 0.00265
O20 0.00206 -0.00104 -0.00265
O21 -0.00381 -0.00536 0.00072
O22 0.00502 -0.00477 -0.00116
O23 0.00067 -0.00330 -0.00533
O24 0.01274 -0.00917 0.04781
O25 0.00480 0.00022 0.00077
O26 -0.00195 0.00298 -0.00471
O27 0.00222 0.00153 -0.00271
O28 0.00163 -0.00070 0.00787
O29 0.00029 -0.00241 -0.00090
O30 0.00411 0.00376 0.00024
O31 0.00117 0.00272 -0.00062
O32 -0.00493 -0.00280 0.00045
O33 0.00181 -0.00007 0.00009
O34 0.03360 -0.01073 -0.04298
O35 -0.00136 0.00223 -0.00088
O36 0.00363 -0.00170 -0.00643
O37 0.00710 -0.00257 0.00793
O38 0.00137 0.00717 0.01720
O39 -0.00173 0.00011 -0.00375
O40 0.00040 -0.00134 0.00385
O41 0.00715 0.00328 -0.00177
O42 -0.00016 0.00456 0.00163
V1 0.00299 0.00111 0.00806
V2 -0.00280 -0.00303 -0.01389
V3 -0.00316 0.00156 0.00336
V4 0.00195 -0.03052 -0.00317
V5 -0.02835 0.00940 -0.00636
V6 -0.00479 -0.00374 -0.00065
V7 -0.00457 0.00082 0.00048
V8 -0.01356 0.00682 0.01853
V9 -0.00155 -0.00261 0.00198
V10 0.00010 0.00098 -0.00008
V11 -0.00198 -0.00417 -0.00001
V12 0.00834 -0.00224 0.01002
Nb1 0.00511 -0.00111 -0.01079
Nb2 -0.00931 0.00622 0.00393
Nb3 -0.00129 0.01453 -0.01359
Nb4 0.28061 0.14020 0.02941
Sn1 0.00690 -0.00290 -0.02273
Sn2 0.00935 -0.00404 0.00190

O16 moved by -0.01500 0.00000 0.00001; energy -89164.362598
O1 0.00098 0.00096 -0.00016
O2 -0.00405 -0.00563 -0.00294
O3 -0.00001 0.00129 0.00051
O4 0.00697 0.00646 -0.00234
O5 0.00602 -0.00093 -0.00036
O6 0.00413 -0.00104 -0.00545
O7 -0.00291 0.00071 -0.00197
O8 0.00387 -0.00261 -0.00558
O9 0.00093 -0.00037 0.00068
O10 -0.00033 -0.00025 -0.00330
O11 0.00127 -0.00042 0.00134
O12 0.00452 -0.00985 0.02617
O13 -0.00025 -0.00146 0.00054
O14 0.01849 -0.06005 -0.00854
O15 -0.00244 0.00721 0.00310
O16 0.35165 0.19879 0.03369
O17 -0.00020 0.00215 0.00024
O18 -0.00894 -0.00856 -0.00004
O19 -0.04301 -0.00473 -0.00330
O20 -0.00190 0.00076 0.00182
O21 0.00528 0.00603 -0.00040
O22 -0.00439 0.00412 0.00021
O23 -0.00154 0.00362 0.00577
O24 -0.01308 0.01062 -0.04971
O25 -0.00467 -0.00006 -0.00303
O26 0.00187 -0.00298 0.00843
O27 -0.00270 -0.00161 0.00049
O28 -0.00156 0.00060 -0.00750
O29 -0.00016 0.00275 0.00142
O30 -0.00423 -0.00483 -0.00035
O31 -0.00156 -0.00183 0.00127
O32 0.00455 0.00438 0.00036
O33 0.00099 0.00032 0.00021
O34 -0.03442 0.01108 0.04405
O35 -0.00097 -0.00129 0.00090
O36 -0.00451 0.00198 0.00690
O37 -0.00654 0.00282 -0.00715
O38 -0.00160 -0.00703 -0.01754
O39 0.00184 -0.00021 0.00382
O40 -0.00088 0.00067 -0.00324
O41 -0.00574 -0.00266 0.00273
O42 0.00094 -0.00476 0.00033
V1 -0.00177 -0.00097 -0.00648
V2 0.00379 0.00290 0.01255
V3 0.00302 -0.00004 -0.00291
V4 -0.00006 0.02913 0.00209
V5 0.02784 -0.01147 0.00488
V6 0.00481 0.00457 0.00212
V7 0.00269 -0.00269 -0.00290
V8 0.01243 -0.00715 -0.01779
V9 -0.00095 0.00136 -0.00335
V10 -0.00010 -0.00129 -0.00206
V11 0.00264 0.00529 -0.00047
V12 -0.00956 0.00214 -0.01307
Nb1 -0.00553 0.00131 0.00595
Nb2 0.00901 -0.00832 -0.00170
Nb3 0.00209 -0.01386 0.01394
Nb4 -0.29607 -0.15326 -0.03255
Sn1 -0.00635 0.00411 0.02163
Sn2 -0.00965 0.00404 -0.00192

O16 moved by 0.00551 0.01395 0.00004; energy -89164.361960
O1 0.00024 0.00316 0.00093
O2 0.00508 0.00580 0.00232
O3 -0.00054 -0.00414 -0.00098
O4 -0.00876 -0.00964 0.00290
O5 -0.00745 0.00099 0.00288
O6 -0.00767 0.00304 0.01166
O7 0.00351 -0.00158 0.00374
O8 -0.00584 0.00359 0.00944
O9 -0.00124 0.00088 -0.00009
O10 0.00083 0.00077 -0.00033
O11 -0.00301 0.00077 -0.00496
O12 -0.00290 0.01026 -0.03718
O13 0.00062 0.00077 0.00060
O14 -0.00700 0.06194 0.00748
O15 0.00233 -0.00686 -0.00276
O16 -0.29901 -0.34976 0.00149
O17 0.00080 0.00922 0.00225
O18 0.01013 0.01074 0.00052
O19 0.04261 0.00061 0.00335
O20 0.00113 0.00020 -0.00165
O21 -0.03128 0.02065 -0.00955
O22 -0.00030 -0.00071 -0.00029
O23 -0.00329 0.00031 -0.00097
O24 0.01111 -0.01730 0.05599
O25 0.00392 0.00119 0.00022
O26 -0.00183 0.00364 -0.00472
O27 0.00029 -0.00037 -0.00162
O28 0.00188 -0.01307 0.00183
O29 -0.00009 -0.00205 -0.00015
O30 0.00663 0.00575 0.00057
O31 0.00099 0.00307 -0.00032
O32 -0.00613 0.00191 -0.00419
O33 0.00090 0.00095 -0.00009
O34 0.03401 -0.02110 -0.05319
O35 -0.00127 0.00342 -0.00091
O36 0.00477 -0.00235 -0.00880
O37 0.00741 -0.00341 0.00879
O38 0.01031 0.01536 0.04152
O39 -0.00147 -0.00039 -0.00406
O40 -0.00019 -0.00140 0.00176
O41 0.00082 -0.00285 0.00116
O42 -0.00029 0.00751 0.00167
V1 0.00506 -0.00100 0.00095
V2 -0.01059 0.00834 -0.02561
V3 -0.00271 0.00418 0.00359
V4 0.00125 -0.03752 -0.00454
V5 -0.02338 0.01476 -0.00775
V6 -0.00527 -0.00666 -0.00101
V7 0.01410 -0.00662 0.00146
V8 -0.01537 0.00872 0.02085
V9 -0.00290 -0.00715 0.00247
V10 0.00085 -0.00085 -0.00055
V11 -0.00170 -0.00617 0.00025
V12 0.01187 -0.00363 0.01676
Nb1 0.00945 -0.00481 -0.01092
Nb2 -0.00299 -0.00211 0.00149
Nb3 0.00773 0.01319 0.00222
Nb4 0.21637 0.16290 0.02663
Sn1 0.00545 -0.00148 -0.02414
Sn2 0.03202 0.12635 -0.02836

O16 moved by -0.00551 -0.01395 -0.00004; energy -89164.361965
O1 0.00063 -0.00351 -0.00145
O2 -0.00513 -0.00664 -0.00299
O3 0.00038 0.00287 0.00110
O4 0.00912 0.00935 -0.00187
O5 0.00647 -0.00138 -0.00271
O6 0.00613 -0.00172 -0.00812
O7 -0.00336 0.00110 -0.00195
O8 0.00501 -0.00359 -0.00694
O9 0.00156 -0.00089 0.00104
O10 -0.00025 -0.00070 -0.00240
O11 0.00452 -0.00187 0.00673
O12 0.00354 -0.01128 0.03800
O13 -0.00068 -0.00256 0.00058
O14 0.00592 -0.06184 -0.00908
O15 -0.00170 0.00904 0.00363
O16 0.31020 0.34155 0.00359
O17 -0.00079 -0.00648 -0.00192
O18 -0.01173 -0.01156 -0.00007
O19 -0.04289 0.00020 -0.00393
O20 -0.00107 -0.00041 0.00099
O21 0.03214 -0.01978 0.00974
O22 0.00080 0.00016 -0.00059
O23 0.00240 0.00007 0.00146
O24 -0.01126 0.01886 -0.05770
O25 -0.00383 -0.00097 -0.00257
O26 0.00165 -0.00367 0.00785
O27 -0.00071 0.00036 -0.00063
O28 -0.00179 0.01274 -0.00158
O29 0.00036 0.00281 0.00080
O30 -0.00647 -0.00644 -0.00071
O31 -0.00149 -0.00261 0.00082
O32 0.00557 -0.00070 0.00509
O33 0.00154 -0.00061 0.00037
O34 -0.03452 0.02169 0.05436
O35 -0.00080 -0.00255 0.00091
O36 -0.00549 0.00257 0.00901
O37 -0.00655 0.00350 -0.00766
O38 -0.01035 -0.01484 -0.04096
O39 0.00128 0.00042 0.00378
O40 -0.00033 0.00075 -0.00127
O41 0.00045 0.00329 -0.00012
O42 0.00107 -0.00782 0.00027
V1 -0.00389 0.00105 0.00057
V2 0.01121 -0.00835 0.02398
V3 0.00265 -0.00268 -0.00287
V4 0.00072 0.03584 0.00375
V5 0.02278 -0.01668 0.00596
V6 0.00512 0.00755 0.00215
V7 -0.01579 0.00477 -0.00387
V8 0.01414 -0.00896 -0.01992
V9 0.00050 0.00592 -0.00381
V10 -0.00070 0.00027 -0.00175
V11 0.00224 0.00744 -0.00054
V12 -0.01293 0.00358 -0.01952
Nb1 -0.00992 0.00511 0.00614
Nb2 0.00282 -0.00026 0.00063
Nb3 -0.00674 -0.01252 -0.00165
Nb4 -0.22868 -0.16985 -0.02928
Sn1 -0.00482 0.00264 0.02292
Sn2 -0.02826 -0.11182 0.02422

O16 moved by 0.00576 -0.00137 0.01378; energy -89164.364265
O1 0.00042 0.00160 0.00057
O2 0.00133 0.00140 0.00095
O3 -0.00051 -0.00134 0.00046
O4 0.00141 0.00010 0.00296
O5 -0.00503 0.00259 0.00324
O6 -0.00538 0.00263 0.00922
O7 0.00124 -0.00058 0.00263
O8 -0.00192 0.00113 0.00410
O9 -0.00006 -0.00004 0.00141
O10 0.00101 -0.00029 0.00148
O11 0.00168 -0.00104 0.00264
O12 -0.00160 -0.00759 0.01093
O13 -0.00013 -0.00073 0.00073
O14 -0.00869 0.02306 0.00124
O15 0.00153 -0.00040 -0.00097
O16 -0.14311 -0.03392 -0.08051
O17 -0.00015 -0.00147 -0.00095
O18 0.00134 0.00173 -0.00031
O19 0.01285 0.00295 -0.00230
O20 0.00099 -0.00084 -0.00207
O21 0.00790 -0.00973 0.00085
O22 0.00608 -0.00448 -0.00419
O23 -0.00177 0.00031 -0.00281
O24 0.01259 0.00525 0.01151
O25 0.00124 0.00006 -0.00157
O26 -0.00111 0.00093 -0.00250
O27 -0.00102 -0.00047 -0.00077
O28 0.00447 0.00350 0.01126
O29 -0.00021 -0.00088 0.00002
O30 0.00426 0.00299 0.00042
O31 0.00027 0.00178 0.00035
O32 -0.00124 -0.00517 0.00376
O33 0.00208 -0.00048 0.00042
O34 0.00569 -0.01232 -0.02472
O35 -0.00207 0.00170 -0.00038
O36 -0.00080 0.00016 0.00137
O37 0.00288 -0.00038 0.00257
O38 0.00326 0.00971 0.01042
O39 -0.00133 -0.00012 0.00017
O40 0.00131 -0.00116 0.00561
O41 0.00461 0.00283 -0.00121
O42 0.00096 -0.00312 0.00107
V1 0.00568 -0.00281 0.00185
V2 -0.00278 -0.00660 -0.01220
V3 0.00030 0.00178 -0.00082
V4 0.00243 -0.01142 0.00027
V5 -0.01094 0.00083 -0.00127
V6 -0.00273 0.00166 -0.00101
V7 -0.00726 0.00203 -0.00061
V8 -0.00305 0.00100 0.00399
V9 -0.00097 -0.00029 -0.00010
V10 0.00010 0.00072 -0.00166
V11 0.00024 -0.00199 -0.00004
V12 -0.00369 0.00303 -0.00784
Nb1 0.00168 -0.00173 -0.00975
Nb2 -0.00337 0.00325 0.00773
Nb3 -0.01091 0.01428 -0.01432
Nb4 0.13824 0.06953 0.05621
Sn1 0.00026 -0.00303 -0.01298
Sn2 -0.00851 -0.05012 0.02549

O16 moved by -0.00576 0.00137 -0.01378; energy -89164.364295
O1 0.00045 -0.00200 -0.00109
O2 -0.00139 -0.00223 -0.00161
O3 0.00034 0.00002 -0.00034
O4 -0.00110 -0.00040 -0.00189
O5 0.00405 -0.00302 -0.00314
O6 0.00382 -0.00129 -0.00561
O7 -0.00113 0.00011 -0.00082
O8 0.00102 -0.00112 -0.00147
O9 0.00044 0.00001 -0.00038
O10 -0.00044 0.00034 -0.00428
O11 -0.00015 -0.00008 -0.00082
O12 0.00230 0.00681 -0.01002
O13 0.00007 -0.00107 0.00045
O14 0.00778 -0.02241 -0.00275
O15 -0.00087 0.00275 0.00188
O16 0.14520 0.03749 0.07673
O17 0.00015 0.00413 0.00125
O18 -0.00283 -0.00236 0.00073
O19 -0.01369 -0.00215 0.00164
O20 -0.00089 0.00062 0.00136
O21 -0.00677 0.01063 -0.00059
O22 -0.00541 0.00383 0.00322
O23 0.00091 0.00005 0.00325
O24 -0.01298 -0.00429 -0.01227
O25 -0.00116 0.00017 -0.00085
O26 0.00093 -0.00093 0.00562
O27 0.00068 0.00053 -0.00151
O28 -0.00420 -0.00350 -0.01056
O29 0.00054 0.00185 0.00067
O30 -0.00416 -0.00378 -0.00056
O31 -0.00083 -0.00154 0.00011
O32 0.00070 0.00636 -0.00282
O33 0.00031 0.00084 -0.00016
O34 -0.00597 0.01264 0.02522
O35 0.00009 -0.00086 0.00041
O36 0.00014 0.00004 -0.00125
O37 -0.00185 0.00041 -0.00133
O38 -0.00333 -0.00939 -0.01058
O39 0.00095 0.00023 -0.00062
O40 -0.00181 0.00049 -0.00500
O41 -0.00342 -0.00248 0.00229
O42 -0.00018 0.00280 0.00086
V1 -0.00460 0.00288 -0.00025
V2 0.00353 0.00631 0.01067
V3 -0.00032 -0.00030 0.00164
V4 -0.00041 0.00958 -0.00111
V5 0.01033 -0.00281 -0.00065
V6 0.00256 -0.00077 0.00218
V7 0.00566 -0.00378 -0.00182
V8 0.00179 -0.00118 -0.00290
V9 -0.00144 -0.00090 -0.00120
V10 0.00009 -0.00140 -0.00071
V11 0.00022 0.00337 -0.00017
V12 0.00268 -0.00313 0.00516
Nb1 -0.00216 0.00209 0.00479
Nb2 0.00307 -0.00561 -0.00544
Nb3 0.01156 -0.01334 0.01445
Nb4 -0.13760 -0.07198 -0.05505
Sn1 0.00048 0.00413 0.01161
Sn2 0.00830 0.04851 -0.02454

O17 moved by 0.01500 0.00000 -0.00001; energy -89164.364601
O1 0.00043 -0.00116 0.00098
O2 0.00268 0.00120 -0.00047
O3 0.00052 0.00180 0.00088
O4 -0.00051 -0.00030 0.00071
O5 0.00081 -0.00069 0.00038
O6 -0.00176 0.00106 0.00443
O7 -0.00083 0.00066 0.00071
O8 0.00379 0.00032 0.00459
O9 0.00232 -0.00090 0.00319
O10 -0.00036 0.00020 -0.00342
O11 0.00235 0.00300 0.00969
O12 0.00047 -0.00055 0.00224
O13 -0.00397 -0.00431 0.00289
O14 0.00101 -0.00290 -0.00125
O15 0.00690 0.02534 0.00256
O16 0.00021 0.00153 -0.00091
O17 -0.08136 -0.02497 0.01742
O18 0.00146 0.00048 0.00035
O19 -0.00141 0.00161 -0.00054
O20 0.00989 0.00588 -0.02058
O21 -0.01601 -0.01248 -0.01067
O22 -0.00605 -0.00166 0.00296
O23 -0.00239 -0.00777 0.00487
O24 0.00043 0.00098 0.00014
O25 0.01644 0.01017 0.01502
O26 0.00407 -0.00018 0.00043
O27 -0.00127 -0.00044 -0.00060
O28 -0.00015 0.00127 0.00037
O29 0.00021 0.00085 -0.00021
O30 -0.00022 -0.00076 -0.00031
O31 -0.00022 0.00269 0.00212
O32 -0.00058 -0.00011 0.00006
O33 0.00082 0.00034 -0.00121
O34 0.00116 0.00096 -0.00059
O35 0.00253 -0.00118 0.00050
O36 -0.00021 0.00019 0.00027
O37 0.00083 0.00073 0.00075
O38 -0.00021 -0.00016 -0.00081
O39 0.00021 0.00015 0.00042
O40 -0.00025 -0.00020 0.00034
O41 0.00504 0.01608 0.00308
O42 0.00114 -0.00525 0.00052
V1 0.00077 0.00153 -0.00230
V2 0.00142 -0.00042 -0.00190
V3 0.00066 -0.00119 -0.00057
V4 -0.00757 0.00116 -0.00050
V5 -0.00471 -0.01513 -0.00292
V6 -0.00692 0.00539 0.00939
V7 0.04892 -0.02692 -0.01274
V8 -0.00165 -0.00207 0.00032
V9 -0.00363 0.00094 0.00235
V10 0.00348 0.00158 -0.00166
V11 -0.00115 0.00371 -0.01293
V12 -0.00081 0.00262 -0.00229
Nb1 -0.00494 -0.00064 -0.01169
Nb2 0.02598 0.02059 -0.00384
Nb3 0.00205 0.00022 -0.00034
Nb4 -0.00135 0.00024 0.00073
Sn1 -0.00065 -0.00122 -0.00095
Sn2 0.00213 -0.00190 0.00056

O17 moved by -0.01500 0.00000 0.00001; energy -89164.364598
O1 0.00046 0.00070 -0.00151
O2 -0.00258 -0.00186 -0.00020
O3 -0.00066 -0.00314 -0.00078
O4 0.00074 -0.00006 0.00034
O5 -0.00180 0.00030 -0.00027
O6 0.00034 0.00022 -0.00104
O7 0.00091 -0.00107 0.00109
O8 -0.00450 -0.00043 -0.00241
O9 -0.00194 0.00086 -0.00223
O10 0.00108 -0.00008 0.00160
O11 -0.00061 -0.00421 -0.00760
O12 0.00010 -0.00037 -0.00119
O13 0.00383 0.00246 -0.00167
O14 -0.00196 0.00376 -0.00020
O15 -0.00614 -0.02295 -0.00165
O16 -0.00020 -0.00002 -0.00056
O17 0.08201 0.02446 -0.01853
O18 -0.00315 -0.00128 0.00007
O19 0.00070 -0.00089 -0.00006
O20 -0.00988 -0.00592 0.01985
O21 0.01696 0.01310 0.01078
O22 0.00654 0.00109 -0.00369
O23 0.00156 0.00816 -0.00451
O24 -0.00052 0.00023 -0.00090
O25 -0.01595 -0.00960 -0.01699
O26 -0.00450 0.00009 0.00169
O27 0.00096 0.00056 -0.00170
O28 0.00030 -0.00136 0.00000
O29 0.00019 0.00032 0.00101
O30 0.00059 0.00051 0.00011
O31 -0.00040 -0.00258 -0.00174
O32 -0.00025 0.00074 0.00095
O33 0.00100 0.00012 0.00147
O34 -0.00152 -0.00074 0.00115
O35 -0.00408 0.00187 -0.00052
O36 -0.00040 -0.00001 -0.00023
O37 0.00028 -0.00070 0.00058
O38 0.00022 0.00036 0.00093
O39 -0.00067 -0.00001 -0.00097
O40 -0.00030 -0.00043 0.00004
O41 -0.00362 -0.01572 -0.00213
O42 -0.00033 0.00458 0.00136
V1 0.00032 -0.00146 0.00399
V2 -0.00103 0.00011 0.00022
V3 -0.00067 0.00256 0.00150
V4 0.00988 -0.00314 0.00030
V5 0.00394 0.01315 0.00093
V6 0.00644 -0.00419 -0.00868
V7 -0.05111 0.02791 0.01178
V8 0.00040 0.00185 0.00073
V9 0.00141 -0.00202 -0.00364
V10 -0.00305 -0.00238 -0.00079
V11 0.00148 -0.00215 0.01258
V12 -0.00015 -0.00252 -0.00030
Nb1 0.00413 0.00119 0.00706
Nb2 -0.02685 -0.02278 0.00582
Nb3 -0.00100 0.00061 0.00068
Nb4 0.00416 -0.00077 -0.00111
Sn1 0.00136 0.00220 -0.00032
Sn2 -0.00246 0.00078 -0.00046

O17 moved by 0.00551 0.01395 0.00004; energy -89164.362394
O1 -0.00021 -0.02181 -0.00266
O2 0.00514 0.00263 -0.00044
O3 0.00473 0.01029 0.00544
O4 -0.00152 0.00270 0.00272
O5 -0.00547 0.00212 -0.00005
O6 -0.00234 0.00095 0.01095
O7 -0.00188 0.00259 0.00135
O8 0.00742 -0.00421 -0.00066
O9 0.00836 -0.00414 0.00978
O10 -0.00115 -0.00011 -0.00532
O11 0.03813 -0.02346 0.07272
O12 -0.00134 0.00021 0.00915
O13 -0.00995 -0.01174 0.00549
O14 0.00057 -0.00286 -0.00145
O15 0.01504 0.09701 0.00985
O16 -0.00071 0.00919 -0.00251
O17 -0.05586 -0.38233 -0.10926
O18 -0.00523 -0.00540 -0.00022
O19 -0.00042 0.00371 -0.00041
O20 0.02845 -0.00244 -0.04985
O21 -0.06933 0.02685 -0.00798
O22 -0.02169 0.03060 0.03767
O23 -0.02499 0.02099 -0.03546
O24 0.00054 0.00624 0.00243
O25 0.03892 0.00614 0.03648
O26 0.00068 -0.00148 -0.00385
O27 0.00590 0.00688 -0.00501
O28 -0.00215 0.01439 0.00195
O29 0.00077 -0.00173 -0.00424
O30 -0.00210 -0.00338 -0.00023
O31 0.00064 0.00688 0.00407
O32 -0.00543 -0.00333 -0.00028
O33 0.00362 -0.00247 -0.00003
O34 0.00287 0.00402 -0.00265
O35 0.00624 -0.00380 0.00123
O36 -0.00126 0.00105 0.00226
O37 0.00165 0.00469 -0.00233
O38 -0.00400 0.00043 -0.00887
O39 0.00002 0.00141 0.00024
O40 0.00135 -0.00037 0.00568
O41 0.06497 0.06752 -0.02601
O42 0.00133 -0.01600 0.00082
V1 0.00696 0.00424 0.02885
V2 0.00728 -0.00629 -0.00193
V3 -0.00247 -0.01271 -0.00189
V4 -0.00139 0.00640 0.00649
V5 -0.03048 -0.06439 -0.00445
V6 -0.01470 0.01719 0.02090
V7 0.00269 0.21563 0.08631
V8 -0.00189 -0.00714 0.00171
V9 -0.00436 0.00699 0.00268
V10 0.00294 0.01216 -0.00396
V11 -0.00392 0.00972 -0.02977
V12 0.00060 0.00601 -0.00989
Nb1 -0.04041 0.01795 -0.03290
Nb2 0.01144 -0.00320 0.00432
Nb3 0.01713 -0.01077 -0.01948
Nb4 -0.00328 -0.01168 0.00290
Sn1 0.00238 -0.00892 -0.00606
Sn2 0.03119 -0.00964 0.00567

O17 moved by -0.00551 -0.01395 -0.00004; energy -89164.362333
O1 0.00108 0.02124 0.00212
O2 -0.00498 -0.00327 -0.00023
O3 -0.00487 -0.01157 -0.00531
O4 0.00176 -0.00302 -0.00166
O5 0.00445 -0.00251 0.00017
O6 0.00087 0.00034 -0.00750
O7 0.00194 -0.00298 0.00044
O8 -0.00802 0.00418 0.00316
O9 -0.00805 0.00413 -0.00889
O10 0.00186 0.00022 0.00339
O11 -0.03687 0.02312 -0.07141
O12 0.00191 -0.00112 -0.00811
O13 0.00954 0.00967 -0.00436
O14 -0.00145 0.00351 -0.00003
O15 -0.01394 -0.09279 -0.00891
O16 0.00068 -0.00771 0.00103
O17 0.05010 0.39235 0.12240
O18 0.00365 0.00471 0.00064
O19 -0.00048 -0.00286 -0.00022
O20 -0.02801 0.00187 0.04834
O21 0.07107 -0.02569 0.00856
O22 0.02151 -0.03049 -0.03733
O23 0.02366 -0.02060 0.03545
O24 -0.00061 -0.00500 -0.00316
O25 -0.03769 -0.00603 -0.03775
O26 -0.00083 0.00140 0.00601
O27 -0.00619 -0.00673 0.00269
O28 0.00226 -0.01430 -0.00156
O29 -0.00037 0.00294 0.00492
O30 0.00248 0.00313 0.00001
O31 -0.00125 -0.00671 -0.00365
O32 0.00448 0.00385 0.00124
O33 -0.00175 0.00293 0.00016
O34 -0.00319 -0.00377 0.00319
O35 -0.00771 0.00443 -0.00123
O36 0.00066 -0.00086 -0.00222
O37 -0.00043 -0.00466 0.00384
O38 0.00397 -0.00019 0.00897
O39 -0.00048 -0.00124 -0.00079
O40 -0.00186 -0.00029 -0.00522
O41 -0.06351 -0.06723 0.02681
O42 -0.00052 0.01522 0.00106
V1 -0.00584 -0.00406 -0.02704
V2 -0.00684 0.00587 0.00025
V3 0.00246 0.01399 0.00283
V4 0.00328 -0.00827 -0.00686
V5 0.02963 0.06179 0.00220
V6 0.01409 -0.01586 -0.01997
V7 -0.00340 -0.23713 -0.09999
V8 0.00054 0.00682 -0.00068
V9 0.00201 -0.00798 -0.00384
V10 -0.00242 -0.01297 0.00190
V11 0.00437 -0.00789 0.02902
V12 -0.00157 -0.00590 0.00729
Nb1 0.03986 -0.01752 0.02802
Nb2 -0.00828 0.01044 -0.00370
Nb3 -0.01576 0.01160 0.01955
Nb4 0.00604 0.01122 -0.00325
Sn1 -0.00166 0.00985 0.00474
Sn2 -0.03140 0.00835 -0.00553

O17 moved by 0.00576 -0.00137 0.01378; energy -89164.364342
O1 0.00165 -0.00097 0.00152
O2 -0.00062 -0.00056 0.00014
O3 0.00133 0.00151 0.00141
O4 -0.00024 0.00050 0.00115
O5 0.00080 -0.00063 0.00060
O6 -0.00175 0.00102 0.00575
O7 -0.00071 0.00023 0.00129
O8 0.00398 -0.00076 0.00108
O9 0.00467 -0.00181 0.00671
O10 0.00059 -0.00027 0.00095
O11 0.00749 0.01364 0.02078
O12 0.00017 -0.00046 0.00206
O13 0.00174 -0.00108 0.00557
O14 0.00003 -0.00016 -0.00129
O15 0.00271 0.01032 0.00415
O16 0.00007 0.00232 -0.00150
O17 -0.01308 -0.09014 -0.13001
O18 -0.00163 -0.00160 -0.00040
O19 0.00012 0.00069 -0.00067
O20 -0.00675 -0.00642 0.00231
O21 -0.02041 -0.00207 -0.01191
O22 -0.00516 0.01266 0.00628
O23 0.00175 -0.01017 0.00397
O24 -0.00017 0.00145 -0.00095
O25 0.01210 0.01002 0.00581
O26 -0.00138 0.00001 -0.00202
O27 -0.00098 -0.00064 -0.00032
O28 -0.00050 0.00349 0.00076
O29 -0.00007 -0.00171 0.00235
O30 -0.00029 -0.00097 0.00011
O31 -0.00015 0.00371 0.00220
O32 -0.00172 -0.00006 0.00038
O33 -0.00048 -0.00021 0.00218
O34 0.00101 0.00091 -0.00112
O35 0.00282 -0.00126 0.00069
O36 -0.00125 0.00042 0.00176
O37 0.00018 0.00096 -0.00148
O38 0.00004 -0.00047 -0.00135
O39 0.00046 -0.00017 0.00138
O40 0.00032 -0.00019 0.00324
O41 0.01573 0.01096 -0.01074
O42 -0.00014 -0.00060 0.00131
V1 -0.00083 0.00162 -0.00342
V2 0.00154 -0.00112 -0.00299
V3 0.00037 -0.00052 -0.00207
V4 -0.00052 0.00015 0.00516
V5 -0.00500 -0.00968 0.00194
V6 0.00176 0.00098 -0.00266
V7 0.01760 0.10377 0.10278
V8 -0.00073 -0.00098 0.00011
V9 -0.00063 0.00080 -0.00138
V10 0.00101 0.00406 -0.01331
V11 -0.00519 -0.00086 -0.00909
V12 0.00050 0.00010 -0.00396
Nb1 -0.01401 0.00224 -0.01412
Nb2 -0.00824 -0.04380 0.02316
Nb3 0.00523 -0.00393 -0.00636
Nb4 -0.00021 -0.00251 0.00239
Sn1 0.00036 -0.00043 -0.00305
Sn2 0.00470 -0.00142 0.00275

O17 moved by -0.00576 0.00137 -0.01378; energy -89164.364350
O1 -0.00075 0.00060 -0.00202
O2 0.00059 -0.00021 -0.00080
O3 -0.00152 -0.00294 -0.00132
O4 0.00051 -0.00084 -0.00009
O5 -0.00180 0.00023 -0.00048
O6 0.00030 0.00027 -0.00231
O7 0.00081 -0.00068 0.00052
O8 -0.00482 0.00073 0.00141
O9 -0.00423 0.00175 -0.00559
O10 0.00007 0.00036 -0.00338
O11 -0.00600 -0.01528 -0.01946
O12 0.00041 -0.00045 -0.00105
O13 -0.00171 -0.00067 -0.00428
O14 -0.00094 0.00081 -0.00019
O15 -0.00211 -0.00827 -0.00324
O16 -0.00007 -0.00087 0.00001
O17 0.01229 0.09558 0.12920
O18 0.00010 0.00092 0.00081
O19 -0.00081 0.00004 0.00008
O20 0.00681 0.00627 -0.00282
O21 0.02165 0.00301 0.01212
O22 0.00567 -0.01319 -0.00719
O23 -0.00264 0.01068 -0.00355
O24 0.00009 -0.00027 0.00019
O25 -0.01197 -0.00959 -0.00835
O26 0.00112 -0.00006 0.00481
O27 0.00067 0.00073 -0.00198
O28 0.00066 -0.00365 -0.00041
O29 0.00047 0.00283 -0.00156
O30 0.00058 0.00046 -0.00027
O31 -0.00050 -0.00362 -0.00180
O32 0.00101 0.00099 0.00059
O33 0.00276 0.00058 -0.00185
O34 -0.00137 -0.00072 0.00166
O35 -0.00477 0.00207 -0.00073
O36 0.00062 -0.00023 -0.00169
O37 0.00096 -0.00099 0.00284
O38 -0.00002 0.00065 0.00138
O39 -0.00096 0.00034 -0.00196
O40 -0.00087 -0.00042 -0.00276
O41 -0.01462 -0.01062 0.01184
O42 0.00091 0.00021 0.00060
V1 0.00189 -0.00158 0.00502
V2 -0.00112 0.00093 0.00135
V3 -0.00038 0.00200 0.00302
V4 0.00257 -0.00200 -0.00580
V5 0.00429 0.00787 -0.00391
V6 -0.00193 -0.00006 0.00356
V7 -0.01847 -0.10717 -0.10420
V8 -0.00051 0.00080 0.00094
V9 -0.00169 -0.00193 0.00005
V10 -0.00080 -0.00479 0.01069
V11 0.00564 0.00225 0.00901
V12 -0.00144 -0.00014 0.00133
Nb1 0.01345 -0.00182 0.00932
Nb2 0.00798 0.04049 -0.02047
Nb3 -0.00425 0.00470 0.00674
Nb4 0.00302 0.00213 -0.00270
Sn1 0.00039 0.00149 0.00170
Sn2 -0.00520 0.00027 -0.00256

O18 moved by 0.01500 0.00000 -0.00001; energy -89164.362305
O1 0.00304 0.00437 -0.00151
O2 -0.00478 -0.00488 -0.00021
O3 -0.00023 -0.00675 -0.00171
O4 0.00501 0.00451 0.00096
O5 -0.00132 0.00184 -0.00101
O6 0.00670 -0.00250 -0.00905
O7 0.00179 -0.00107 0.00099
O8 0.03565 -0.01093 -0.04929
O9 -0.00174 0.00019 -0.00277
O10 0.00062 -0.00115 -0.00225
O11 0.00944 -0.00372 0.00900
O12 0.00380 0.00756 0.02171
O13 0.00231 0.00054 -0.00104
O14 -0.01812 0.05777 0.00459
O15 0.00045 0.00038 0.00053
O16 0.00812 0.00924 -0.00117
O17 0.00227 -0.00438 -0.00242
O18 -0.39078 -0.19898 -0.04727
O19 -0.00853 -0.00222 -0.00110
O20 0.00406 -0.00368 -0.00229
O21 0.04005 0.00429 0.00312
O22 0.00330 -0.00139 -0.00378
O23 0.00330 0.00006 0.00155
O24 -0.00178 0.00346 -0.00679
O25 0.00137 -0.00430 -0.00662
O26 0.01652 -0.00922 0.05540
O27 0.00002 0.00060 -0.00108
O28 -0.00044 0.00502 0.00086
O29 0.00012 -0.00242 -0.00106
O30 -0.00747 -0.00890 0.00238
O31 -0.00062 0.00072 0.00057
O32 0.00478 0.00754 0.00267
O33 0.00968 -0.00202 0.00330
O34 -0.00413 0.00210 0.00489
O35 -0.01043 0.00214 -0.00091
O36 -0.00470 0.00150 0.00678
O37 -0.00047 0.00029 -0.00116
O38 -0.00380 0.01013 -0.03288
O39 -0.00079 0.00023 -0.00021
O40 0.00027 0.00021 0.00268
O41 0.00593 0.00243 -0.00156
O42 0.00239 -0.00322 0.00674
V1 -0.00134 -0.00520 -0.00014
V2 0.00977 -0.00107 0.01516
V3 0.00003 0.00353 0.00139
V4 0.33632 0.15734 0.03946
V5 -0.00127 0.00016 0.00161
V6 0.00022 0.01070 -0.00534
V7 -0.02716 0.00937 -0.00598
V8 0.00316 -0.00156 -0.00406
V9 0.00228 -0.00344 -0.01923
V10 -0.00516 0.00220 0.00128
V11 0.00402 0.00068 0.00651
V12 -0.00612 -0.00036 -0.01685
Nb1 -0.02011 0.01285 0.02931
Nb2 -0.00885 0.00666 0.00513
Nb3 -0.00552 -0.00527 -0.00157
Nb4 0.00302 -0.02870 -0.00292
Sn1 -0.00001 -0.00137 0.00173
Sn2 0.00584 -0.01193 0.00497

O18 moved by -0.01500 0.00000 0.00001; energy -89164.362437
O1 -0.00213 -0.00467 0.00098
O2 0.00457 0.00386 -0.00041
O3 0.00005 0.00539 0.00183
O4 -0.00456 -0.00473 0.00011
O5 0.00029 -0.00223 0.00113
O6 -0.00816 0.00379 0.01252
O7 -0.00157 0.00054 0.00084
O8 -0.03606 0.01076 0.05114
O9 0.00211 -0.00023 0.00386
O10 -0.00011 0.00117 -0.00128
O11 -0.00788 0.00260 -0.00719
O12 -0.00298 -0.00833 -0.02039
O13 -0.00232 -0.00229 0.00220
O14 0.01652 -0.05653 -0.00610
O15 0.00022 0.00198 0.00037
O16 -0.00807 -0.00768 -0.00036
O17 -0.00223 0.00710 0.00271
O18 0.36724 0.18515 0.04335
O19 0.00724 0.00337 0.00034
O20 -0.00379 0.00340 0.00131
O21 -0.03928 -0.00358 -0.00292
O22 -0.00266 0.00079 0.00276
O23 -0.00410 0.00028 -0.00114
O24 0.00164 -0.00228 0.00586
O25 -0.00132 0.00457 0.00409
O26 -0.01633 0.00883 -0.04998
O27 -0.00039 -0.00058 -0.00118
O28 0.00058 -0.00513 -0.00050
O29 0.00010 0.00295 0.00160
O30 0.00741 0.00779 -0.00246
O31 0.00014 -0.00005 0.00004
O32 -0.00518 -0.00600 -0.00173
O33 -0.00636 0.00215 -0.00288
O34 0.00380 -0.00193 -0.00451
O35 0.00764 -0.00108 0.00082
O36 0.00388 -0.00123 -0.00641
O37 0.00126 -0.00017 0.00205
O38 0.00382 -0.00978 0.03243
O39 0.00062 -0.00019 0.00004
O40 -0.00076 -0.00084 -0.00198
O41 -0.00483 -0.00217 0.00266
O42 -0.00158 0.00309 -0.00477
V1 0.00245 0.00522 0.00175
V2 -0.00895 0.00097 -0.01647
V3 -0.00016 -0.00197 -0.00074
V4 -0.31185 -0.14447 -0.03697
V5 0.00105 -0.00219 -0.00327
V6 -0.00024 -0.00991 0.00687
V7 0.02559 -0.01113 0.00355
V8 -0.00431 0.00132 0.00504
V9 -0.00472 0.00216 0.01744
V10 0.00489 -0.00249 -0.00360
V11 -0.00324 0.00038 -0.00672
V12 0.00494 0.00018 0.01378
Nb1 0.01951 -0.01239 -0.03398
Nb2 0.00841 -0.00905 -0.00265
Nb3 0.00621 0.00587 0.00184
Nb4 -0.00014 0.02817 0.00278
Sn1 0.00075 0.00254 -0.00313
Sn2 -0.00669 0.00891 -0.00438

O18 moved by 0.00551 0.01395 0.00004; energy -89164.361980
O1 0.00279 0.00381 -0.00123
O2 -0.00578 -0.00285 -0.00257
O3 -0.00055 -0.00680 -0.00118
O4 0.00723 0.00618 0.00120
O5 -0.00100 0.00269 -0.00115
O6 0.00795 -0.00311 -0.01108
O7 0.00122 -0.00036 0.00086
O8 0.03129 -0.02027 -0.05503
O9 -0.00132 -0.00029 -0.00274
O10 0.00017 -0.00115 -0.00364
O11 0.00968 -0.00419 0.00945
O12 0.01204 0.01396 0.04145
O13 0.00086 -0.00083 -0.00029
O14 0.00072 0.06481 0.00699
O15 0.00068 0.00840 0.00250
O16 0.01056 0.01198 -0.00133
O17 0.00163 -0.00613 -0.00300
O18 -0.32487 -0.33401 -0.01138
O19 -0.03317 0.02172 -0.01019
O20 0.00139 -0.00153 -0.00230
O21 0.03918 0.00043 0.00331
O22 0.00247 -0.00036 -0.00308
O23 0.00261 0.00078 0.00090
O24 -0.00189 0.00436 -0.00764
O25 -0.00370 -0.00001 -0.00475
O26 0.01063 -0.02031 0.06497
O27 0.00019 0.00136 -0.00105
O28 -0.00041 0.00705 0.00087
O29 -0.00015 -0.00413 -0.00163
O30 -0.00922 -0.01152 0.00226
O31 -0.00061 0.00354 0.00167
O32 0.00608 0.00880 0.00280
O33 0.01096 -0.00253 0.00352
O34 -0.00530 0.00312 0.00607
O35 -0.01165 0.00266 0.00071
O36 -0.00610 0.00172 0.00900
O37 -0.00246 0.00164 -0.00567
O38 -0.00233 0.01028 -0.04375
O39 -0.00089 0.00036 -0.00002
O40 0.00047 0.00072 0.00271
O41 0.00034 -0.00287 0.00096
O42 0.00247 -0.01182 0.00279
V1 -0.00130 -0.00628 0.00043
V2 0.01246 -0.00130 0.02050
V3 0.00062 0.00236 0.00079
V4 0.24518 0.17260 0.02300
V5 0.01509 -0.00628 0.00286
V6 0.00475 0.01143 0.00267
V7 -0.02257 0.01359 -0.00686
V8 0.00575 -0.00336 -0.00441
V9 0.00083 -0.00299 -0.02117
V10 -0.00515 0.00459 0.00132
V11 0.00668 -0.00127 0.00166
V12 -0.01282 0.00879 -0.02578
Nb1 -0.02140 0.01467 0.02981
Nb2 -0.00249 -0.00087 0.00524
Nb3 -0.00652 -0.00791 -0.00213
Nb4 0.00300 -0.03716 -0.00425
Sn1 -0.00115 -0.00494 0.00251
Sn2 0.02686 0.09898 -0.01646

O18 moved by -0.00551 -0.01395 -0.00004; energy -89164.361975
O1 -0.00191 -0.00420 0.00073
O2 0.00559 0.00185 0.00195
O3 0.00038 0.00555 0.00133
O4 -0.00686 -0.00647 -0.00014
O5 0.00000 -0.00311 0.00128
O6 -0.00949 0.00444 0.01466
O7 -0.00101 -0.00016 0.00097
O8 -0.03235 0.02007 0.05741
O9 0.00172 0.00023 0.00389
O10 0.00034 0.00119 0.00009
O11 -0.00818 0.00310 -0.00769
O12 -0.01142 -0.01514 -0.04094
O13 -0.00086 -0.00092 0.00144
O14 -0.00125 -0.06370 -0.00839
O15 -0.00003 -0.00623 -0.00165
O16 -0.01055 -0.01035 -0.00022
O17 -0.00160 0.00889 0.00330
O18 0.31100 0.34269 0.00570
O19 0.03263 -0.02095 0.00962
O20 -0.00111 0.00121 0.00137
O21 -0.03860 0.00044 -0.00314
O22 -0.00185 -0.00025 0.00210
O23 -0.00343 -0.00046 -0.00050
O24 0.00175 -0.00320 0.00672
O25 0.00382 0.00021 0.00218
O26 -0.01085 0.01976 -0.05973
O27 -0.00057 -0.00136 -0.00120
O28 0.00055 -0.00724 -0.00051
O29 0.00040 0.00463 0.00220
O30 0.00930 0.01059 -0.00236
O31 0.00012 -0.00284 -0.00109
O32 -0.00660 -0.00744 -0.00186
O33 -0.00758 0.00263 -0.00307
O34 0.00501 -0.00297 -0.00573
O35 0.00876 -0.00156 -0.00087
O36 0.00533 -0.00147 -0.00870
O37 0.00328 -0.00149 0.00662
O38 0.00228 -0.00997 0.04395
O39 0.00075 -0.00039 -0.00011
O40 -0.00097 -0.00134 -0.00207
O41 0.00086 0.00326 0.00009
O42 -0.00168 0.01191 -0.00073
V1 0.00240 0.00641 0.00119
V2 -0.01180 0.00121 -0.02208
V3 -0.00077 -0.00083 -0.00018
V4 -0.22674 -0.16790 -0.02224
V5 -0.01556 0.00434 -0.00454
V6 -0.00476 -0.01070 -0.00124
V7 0.02104 -0.01550 0.00450
V8 -0.00699 0.00315 0.00542
V9 -0.00329 0.00171 0.01950
V10 0.00483 -0.00487 -0.00366
V11 -0.00583 0.00228 -0.00181
V12 0.01182 -0.00912 0.02297
Nb1 0.02097 -0.01441 -0.03492
Nb2 0.00205 -0.00137 -0.00281
Nb3 0.00735 0.00862 0.00244
Nb4 -0.00005 0.03677 0.00413
Sn1 0.00191 0.00617 -0.00390
Sn2 -0.03170 -0.11545 0.02034

O18 moved by 0.00576 -0.00137 0.01378; energy -89164.364124
O1 0.00127 0.00159 -0.00025
O2 -0.00125 -0.00423 0.00118
O3 -0.00063 -0.00300 -0.00039
O4 0.00426 0.00323 0.00105
O5 -0.00145 0.00106 -0.00043
O6 -0.00085 0.00060 0.00261
O7 0.00120 -0.00087 0.00119
O8 0.00177 -0.01076 -0.02168
O9 -0.00100 -0.00011 0.00063
O10 0.00164 -0.00084 0.00257
O11 0.00332 -0.00115 0.00332
O12 0.00493 0.00972 0.01437
O13 -0.00045 -0.00109 0.00064
O14 -0.00862 0.02403 -0.00038
O15 0.00029 -0.00077 -0.00032
O16 0.00261 0.00340 -0.00143
O17 0.00093 -0.00079 -0.00130
O18 -0.17216 -0.04104 -0.08990
O19 0.00352 -0.00673 -0.00052
O20 0.00382 -0.00303 -0.00350
O21 0.01494 0.00248 -0.00093
O22 0.00166 -0.00097 -0.00228
O23 0.00053 0.00017 -0.00021
O24 -0.00093 0.00162 -0.00418
O25 -0.00135 -0.00005 -0.00428
O26 0.02306 0.00915 0.01455
O27 -0.00025 0.00030 -0.00104
O28 0.00045 -0.00204 0.00033
O29 -0.00011 -0.00040 0.00032
O30 0.00084 -0.00056 0.00196
O31 -0.00048 0.00146 0.00085
O32 0.00139 0.00290 0.00152
O33 0.00358 -0.00047 0.00170
O34 -0.00167 0.00103 0.00223
O35 -0.00500 0.00235 0.00135
O36 -0.00350 0.00138 0.00538
O37 0.00065 -0.00020 0.00117
O38 -0.00300 -0.00642 0.00885
O39 -0.00045 0.00005 0.00049
O40 0.00024 -0.00044 0.00297
O41 0.00407 0.00235 -0.00108
O42 0.00419 -0.00172 0.00776
V1 0.00048 -0.00235 0.00077
V2 -0.00146 0.00212 -0.00586
V3 0.00022 0.00185 0.00013
V4 0.15870 0.06415 0.06759
V5 -0.00428 0.00092 -0.00004
V6 -0.00608 0.01009 -0.00664
V7 -0.01121 0.00187 -0.00118
V8 0.00070 -0.00138 -0.00335
V9 -0.00170 -0.00393 -0.01064
V10 -0.00056 0.00104 -0.00224
V11 0.00452 -0.00162 0.00125
V12 -0.00561 -0.00190 -0.01310
Nb1 -0.00369 0.00285 0.00255
Nb2 -0.00275 0.00312 0.00687
Nb3 -0.00250 0.00049 -0.00133
Nb4 0.00268 -0.01125 0.00001
Sn1 0.00014 0.00000 -0.00010
Sn2 -0.00959 -0.04733 0.02046

O18 moved by -0.00576 0.00137 -0.01378; energy -89164.364120
O1 -0.00040 -0.00200 -0.00027
O2 0.00118 0.00344 -0.00186
O3 0.00047 0.00168 0.00051
O4 -0.00397 -0.00356 0.00002
O5 0.00045 -0.00146 0.00056
O6 -0.00063 0.00071 0.00088
O7 -0.00106 0.00040 0.00062
O8 -0.00274 0.01064 0.02427
O9 0.00145 0.00004 0.00050
O10 -0.00106 0.00094 -0.00551
O11 -0.00180 0.00004 -0.00151
O12 -0.00429 -0.01076 -0.01329
O13 0.00041 -0.00069 0.00053
O14 0.00765 -0.02354 -0.00112
O15 0.00038 0.00312 0.00123
O16 -0.00264 -0.00194 -0.00006
O17 -0.00093 0.00346 0.00159
O18 0.16738 0.03763 0.09255
O19 -0.00439 0.00754 -0.00014
O20 -0.00376 0.00284 0.00281
O21 -0.01381 -0.00163 0.00120
O22 -0.00112 0.00040 0.00141
O23 -0.00138 0.00017 0.00063
O24 0.00084 -0.00046 0.00341
O25 0.00138 0.00029 0.00177
O26 -0.02251 -0.00886 -0.01108
O27 -0.00009 -0.00023 -0.00125
O28 -0.00030 0.00190 0.00002
O29 0.00045 0.00126 0.00035
O30 -0.00062 -0.00012 -0.00209
O31 -0.00009 -0.00111 -0.00036
O32 -0.00203 -0.00182 -0.00057
O33 -0.00081 0.00072 -0.00134
O34 0.00136 -0.00085 -0.00181
O35 0.00263 -0.00140 -0.00143
O36 0.00283 -0.00118 -0.00523
O37 0.00034 0.00026 0.00001
O38 0.00288 0.00649 -0.00877
O39 0.00011 0.00005 -0.00089
O40 -0.00078 -0.00018 -0.00244
O41 -0.00292 -0.00202 0.00216
O42 -0.00354 0.00140 -0.00604
V1 0.00062 0.00243 0.00086
V2 0.00198 -0.00229 0.00427
V3 -0.00028 -0.00037 0.00067
V4 -0.15369 -0.06359 -0.06998
V5 0.00376 -0.00290 -0.00185
V6 0.00605 -0.00934 0.00794
V7 0.00966 -0.00362 -0.00122
V8 -0.00194 0.00118 0.00440
V9 -0.00071 0.00277 0.00922
V10 0.00053 -0.00158 -0.00019
V11 -0.00387 0.00287 -0.00139
V12 0.00461 0.00187 0.01035
Nb1 0.00314 -0.00247 -0.00753
Nb2 0.00252 -0.00556 -0.00466
Nb3 0.00345 0.00025 0.00167
Nb4 0.00014 0.01094 -0.00024
Sn1 0.00061 0.00109 -0.00128
Sn2 0.00892 0.04669 -0.02097

O19 moved by 0.01500 0.00000 -0.00001; energy -89164.361021
O1 -0.00039 -0.00185 -0.00073
O2 0.00133 -0.00022 0.00018
O3 -0.00115 0.00087 -0.00097
O4 0.00394 0.00284 0.00120
O5 -0.00366 0.00203 0.00067
O6 0.00484 -0.00151 -0.00811
O7 0.00173 -0.00022 0.00042
O8 -0.00765 0.00208 0.00943
O9 0.00166 -0.00094 0.00305
O10 0.00012 -0.00045 -0.00212
O11 -0.00470 0.00242 -0.00976
O12 0.01813 -0.00543 0.03854
O13 -0.00037 -0.00255 0.00147
O14 -0.00052 -0.00345 -0.00108
O15 -0.01140 -0.06770 -0.02413
O16 0.04254 0.02951 -0.00126
O17 -0.00108 0.00172 0.00109
O18 -0.00847 -0.03232 0.00452
O19 -0.56105 0.19207 -0.08527
O20 0.00570 -0.00560 -0.01059
O21 0.02354 -0.00707 0.00274
O22 -0.00918 0.00093 0.00882
O23 -0.00809 0.00104 -0.00648
O24 0.00454 -0.00171 0.00545
O25 0.00559 -0.00481 0.00625
O26 -0.00465 0.00092 -0.00556
O27 -0.00086 0.00081 -0.00148
O28 -0.00231 0.01180 -0.00167
O29 0.00314 0.00673 0.00388
O30 -0.00631 -0.00508 -0.00193
O31 0.00033 -0.00591 0.00024
O32 -0.00168 0.00019 -0.00062
O33 -0.00295 0.00141 -0.00017
O34 0.01407 -0.00512 -0.01089
O35 0.00561 -0.00353 0.00033
O36 -0.00568 0.00328 0.01332
O37 0.01182 -0.01264 0.06809
O38 0.00921 -0.00430 -0.03605
O39 0.00184 0.00020 0.00155
O40 -0.00081 0.00011 0.00068
O41 0.05696 0.04658 -0.02313
O42 0.00240 -0.00932 0.00003
V1 0.00511 -0.00274 0.00443
V2 0.00964 -0.00598 0.02835
V3 0.00042 -0.00046 0.00159
V4 0.02558 0.01301 0.00171
V5 0.39494 -0.14631 0.04594
V6 -0.00656 0.00693 0.00580
V7 -0.03328 -0.01909 0.01556
V8 -0.02503 0.00393 -0.01689
V9 0.00037 0.00343 0.00245
V10 0.00086 -0.00405 -0.00668
V11 -0.00598 0.00905 -0.00401
V12 -0.00645 0.00636 -0.02188
Nb1 0.00490 -0.00079 0.00197
Nb2 0.01275 0.03435 -0.00287
Nb3 0.01129 -0.00779 -0.00285
Nb4 -0.02734 -0.00107 0.00072
Sn1 -0.00114 -0.00275 -0.00236
Sn2 0.06388 -0.01187 0.00910

O19 moved by -0.01500 0.00000 0.00001; energy -89164.361104
O1 0.00125 0.00141 0.00020
O2 -0.00151 -0.00074 -0.00085
O3 0.00097 -0.00197 0.00123
O4 -0.00353 -0.00314 -0.00015
O5 0.00267 -0.00246 -0.00054
O6 -0.00640 0.00286 0.01172
O7 -0.00143 -0.00033 0.00141
O8 0.00655 -0.00207 -0.00651
O9 -0.00133 0.00091 -0.00203
O10 0.00039 0.00048 -0.00145
O11 0.00612 -0.00349 0.01143
O12 -0.01742 0.00448 -0.03771
O13 0.00033 0.00077 -0.00030
O14 -0.00033 0.00352 -0.00049
O15 0.01148 0.06898 0.02437
O16 -0.04316 -0.02873 -0.00014
O17 0.00107 0.00103 -0.00075
O18 0.00731 0.03220 -0.00419
O19 0.54632 -0.18076 0.08222
O20 -0.00545 0.00529 0.00963
O21 -0.02215 0.00790 -0.00246
O22 0.00973 -0.00150 -0.00972
O23 0.00721 -0.00071 0.00689
O24 -0.00472 0.00287 -0.00643
O25 -0.00542 0.00501 -0.00857
O26 0.00454 -0.00124 0.00948
O27 0.00040 -0.00088 -0.00073
O28 0.00245 -0.01195 0.00200
O29 -0.00306 -0.00662 -0.00341
O30 0.00644 0.00417 0.00177
O31 -0.00065 0.00706 0.00048
O32 0.00118 0.00113 0.00155
O33 0.00628 -0.00131 0.00053
O34 -0.01423 0.00521 0.01100
O35 -0.00844 0.00462 -0.00040
O36 0.00479 -0.00296 -0.01278
O37 -0.01160 0.01287 -0.06600
O38 -0.00941 0.00469 0.03643
O39 -0.00158 -0.00034 -0.00129
O40 0.00032 -0.00075 -0.00008
O41 -0.05493 -0.04554 0.02386
O42 -0.00163 0.00928 0.00195
V1 -0.00398 0.00290 -0.00282
V2 -0.00911 0.00586 -0.02992
V3 -0.00065 0.00196 -0.00134
V4 -0.02398 -0.01415 -0.00318
V5 -0.36703 0.13038 -0.04278
V6 0.00662 -0.00622 -0.00417
V7 0.03154 0.01702 -0.01781
V8 0.02348 -0.00414 0.01769
V9 -0.00290 -0.00457 -0.00375
V10 -0.00114 0.00395 0.00449
V11 0.00687 -0.00822 0.00356
V12 0.00539 -0.00654 0.01891
Nb1 -0.00515 0.00101 -0.00707
Nb2 -0.01303 -0.03640 0.00510
Nb3 -0.01045 0.00851 0.00320
Nb4 0.03031 0.00096 -0.00068
Sn1 0.00182 0.00398 0.00103
Sn2 -0.07806 0.01441 -0.01166

O19 moved by 0.00551 0.01395 0.00004; energy -89164.364763
O1 0.00100 0.00194 -0.00011
O2 -0.00019 0.00002 -0.00047
O3 -0.00008 -0.00271 -0.00123
O4 0.00047 -0.00009 0.00060
O5 -0.00069 0.00025 0.00021
O6 0.00001 0.00035 0.00057
O7 0.00066 -0.00048 0.00099
O8 0.00301 0.00073 -0.00467
O9 -0.00027 0.00017 -0.00031
O10 0.00034 0.00004 -0.00118
O11 0.00132 -0.00068 0.00050
O12 0.00254 -0.00347 0.00537
O13 0.00053 -0.00024 0.00026
O14 -0.00211 0.01087 0.00017
O15 -0.01540 0.00784 -0.00268
O16 0.02039 0.00960 -0.00059
O17 0.00077 0.00432 0.00064
O18 -0.00649 0.01017 -0.00208
O19 -0.02977 -0.05315 -0.00517
O20 -0.00042 0.00059 0.00059
O21 0.00257 -0.00035 0.00023
O22 0.00005 0.00171 -0.00106
O23 0.00001 0.00080 0.00137
O24 0.00044 0.00014 0.00142
O25 -0.00138 0.00150 -0.00311
O26 0.00018 0.01335 0.00481
O27 -0.00072 -0.00027 -0.00059
O28 0.00094 -0.00197 -0.00170
O29 0.00014 -0.00022 0.00022
O30 -0.00130 -0.00112 0.00077
O31 -0.00037 0.00057 0.00036
O32 0.00095 0.00253 0.00059
O33 0.00226 0.00017 0.00060
O34 0.00107 -0.00053 -0.00151
O35 -0.00264 0.00115 0.00011
O36 -0.00085 0.00010 0.00075
O37 -0.00357 -0.00164 0.00070
O38 -0.00149 -0.00175 0.00027
O39 -0.00049 0.00016 -0.00086
O40 -0.00036 -0.00007 -0.00017
O41 0.01270 -0.00743 0.00283
O42 0.00040 -0.00119 0.00064
V1 0.00024 -0.00212 -0.00149
V2 0.00110 0.00370 -0.00013
V3 0.00030 0.00273 0.00105
V4 -0.00033 -0.01800 0.00468
V5 0.00828 0.04241 -0.00463
V6 0.00056 0.00023 0.00065
V7 -0.00535 -0.00478 -0.00001
V8 -0.00097 -0.00003 0.00139
V9 -0.00098 -0.00254 -0.00429
V10 -0.00075 -0.00037 -0.00081
V11 0.00136 -0.00075 0.00099
V12 -0.00087 0.00121 -0.00267
Nb1 -0.00259 0.00058 0.00328
Nb2 0.00030 -0.00995 0.00055
Nb3 -0.00150 -0.00225 0.00368
Nb4 -0.00457 -0.00699 -0.00196
Sn1 0.00007 -0.00013 -0.00132
Sn2 0.02155 0.00531 0.00297

O19 moved by -0.00551 -0.01395 -0.00004; energy -89164.364760
O1 -0.00012 -0.00234 -0.00042
O2 0.00013 -0.00082 -0.00019
O3 -0.00008 0.00132 0.00133
O4 -0.00017 -0.00023 0.00046
O5 -0.00031 -0.00065 -0.00009
O6 -0.00149 0.00096 0.00292
O7 -0.00055 0.00001 0.00081
O8 -0.00380 -0.00071 0.00711
O9 0.00068 -0.00022 0.00138
O10 0.00027 0.00004 -0.00150
O11 0.00022 -0.00045 0.00132
O12 -0.00195 0.00259 -0.00437
O13 -0.00059 -0.00155 0.00092
O14 0.00119 -0.01027 -0.00167
O15 0.01637 -0.00539 0.00361
O16 -0.02086 -0.00832 -0.00089
O17 -0.00077 -0.00165 -0.00034
O18 0.00475 -0.01063 0.00244
O19 0.03109 0.05211 0.00500
O20 0.00049 -0.00079 -0.00125
O21 -0.00149 0.00124 0.00001
O22 0.00053 -0.00230 0.00018
O23 -0.00083 -0.00045 -0.00095
O24 -0.00055 0.00105 -0.00224
O25 0.00140 -0.00124 0.00062
O26 -0.00033 -0.01302 -0.00161
O27 0.00041 0.00035 -0.00171
O28 -0.00079 0.00183 0.00209
O29 0.00024 0.00120 0.00046
O30 0.00152 0.00049 -0.00091
O31 -0.00026 -0.00035 0.00010
O32 -0.00160 -0.00149 0.00038
O33 0.00022 0.00015 -0.00029
O34 -0.00146 0.00076 0.00206
O35 0.00052 -0.00027 -0.00015
O36 0.00019 0.00008 -0.00069
O37 0.00458 0.00170 0.00036
O38 0.00150 0.00195 -0.00031
O39 0.00007 -0.00002 0.00030
O40 -0.00017 -0.00056 0.00069
O41 -0.01148 0.00750 -0.00167
O42 0.00036 0.00083 0.00128
V1 0.00083 0.00218 0.00313
V2 -0.00057 -0.00391 -0.00147
V3 -0.00035 -0.00125 -0.00014
V4 0.00236 0.01597 -0.00537
V5 -0.01223 -0.04273 0.00209
V6 -0.00071 0.00068 0.00046
V7 0.00393 0.00306 -0.00245
V8 -0.00015 -0.00017 -0.00030
V9 -0.00139 0.00139 0.00291
V10 0.00087 -0.00028 -0.00162
V11 -0.00080 0.00210 -0.00114
V12 -0.00012 -0.00126 0.00005
Nb1 0.00198 -0.00012 -0.00809
Nb2 -0.00054 0.00744 0.00168
Nb3 0.00242 0.00304 -0.00337
Nb4 0.00751 0.00663 0.00167
Sn1 0.00067 0.00121 -0.00002
Sn2 -0.02077 -0.00644 -0.00259

O19 moved by 0.00576 -0.00137 0.01378; energy -89164.363592
O1 -0.00020 -0.00082 -0.00003
O2 0.00056 -0.00056 0.00007
O3 -0.00202 -0.00024 0.00247
O4 0.00440 0.00305 0.00141
O5 -0.00196 0.00127 0.00048
O6 -0.00090 0.00052 0.00162
O7 0.00035 0.00003 0.00094
O8 -0.00515 -0.00018 0.00728
O9 0.00110 -0.00084 0.00303
O10 0.00059 -0.00026 -0.00038
O11 -0.00242 0.00096 -0.00451
O12 0.02025 -0.00501 0.03404
O13 -0.00037 -0.00166 0.00118
O14 -0.00034 -0.00390 -0.00136
O15 -0.01297 -0.03318 -0.01868
O16 0.01865 0.01454 -0.00379
O17 -0.00075 0.00122 0.00023
O18 -0.00410 -0.02420 0.00140
O19 -0.30878 0.11069 -0.09462
O20 0.00341 -0.00336 -0.00657
O21 0.01265 -0.00357 0.00132
O22 -0.00388 -0.00110 0.00336
O23 -0.00492 0.00089 -0.00411
O24 0.00204 -0.00033 0.00129
O25 0.00259 -0.00205 0.00156
O26 -0.00320 0.00279 -0.00647
O27 -0.00046 0.00103 -0.00097
O28 -0.00211 0.00274 0.00151
O29 0.00159 0.00379 0.00254
O30 -0.00258 -0.00050 0.00078
O31 0.00028 -0.00285 0.00059
O32 -0.00198 -0.00051 -0.00008
O33 -0.00064 0.00076 0.00020
O34 0.00866 -0.00309 -0.00628
O35 0.00199 -0.00110 0.00004
O36 -0.00511 0.00267 0.01043
O37 0.03017 -0.01492 0.03563
O38 -0.00154 0.00048 -0.01231
O39 0.00188 -0.00029 0.00287
O40 -0.00010 -0.00028 0.00222
O41 0.02612 0.03076 -0.01681
O42 0.00213 -0.00823 0.00036
V1 0.00266 -0.00289 0.00261
V2 0.00764 -0.00387 0.00326
V3 0.00124 -0.00146 -0.00246
V4 0.01782 0.01276 0.00511
V5 0.20343 -0.08417 0.06986
V6 -0.00432 0.00577 0.00270
V7 -0.01716 -0.00957 0.00784
V8 -0.01587 0.00195 -0.01326
V9 -0.00080 -0.00018 0.00087
V10 0.00048 -0.00204 -0.00524
V11 -0.00261 0.00445 -0.00159
V12 -0.00693 0.00562 -0.01921
Nb1 0.00541 0.00087 -0.00599
Nb2 0.00613 0.01717 0.00219
Nb3 0.00665 0.00087 -0.00302
Nb4 -0.01301 0.00061 0.00226
Sn1 -0.00083 -0.00231 -0.00203
Sn2 0.03714 -0.00879 0.01424

O19 moved by -0.00576 0.00137 -0.01378; energy -89164.363610
O1 0.00106 0.00039 -0.00051
O2 -0.00070 -0.00036 -0.00073
O3 0.00189 -0.00085 -0.00232
O4 -0.00406 -0.00339 -0.00037
O5 0.00096 -0.00170 -0.00036
O6 -0.00060 0.00081 0.00188
O7 -0.00003 -0.00058 0.00089
O8 0.00418 0.00024 -0.00456
O9 -0.00080 0.00083 -0.00209
O10 -0.00005 0.00030 -0.00294
O11 0.00392 -0.00206 0.00629
O12 -0.02001 0.00413 -0.03353
O13 0.00033 -0.00011 -0.00001
O14 -0.00056 0.00424 -0.00018
O15 0.01333 0.03515 0.01937
O16 -0.01873 -0.01322 0.00240
O17 0.00075 0.00150 0.00009
O18 0.00270 0.02396 -0.00096
O19 0.30436 -0.10730 0.09514
O20 -0.00324 0.00310 0.00576
O21 -0.01149 0.00444 -0.00106
O22 0.00446 0.00052 -0.00425
O23 0.00410 -0.00058 0.00457
O24 -0.00221 0.00149 -0.00219
O25 -0.00244 0.00228 -0.00389
O26 0.00305 -0.00292 0.01015
O27 0.00000 -0.00111 -0.00125
O28 0.00226 -0.00287 -0.00118
O29 -0.00150 -0.00361 -0.00205
O30 0.00269 -0.00035 -0.00092
O31 -0.00062 0.00393 0.00009
O32 0.00146 0.00176 0.00102
O33 0.00374 -0.00060 0.00015
O34 -0.00882 0.00318 0.00640
O35 -0.00464 0.00214 -0.00010
O36 0.00429 -0.00240 -0.01008
O37 -0.02872 0.01477 -0.03460
O38 0.00153 -0.00026 0.01224
O39 -0.00171 0.00016 -0.00272
O40 -0.00040 -0.00036 -0.00168
O41 -0.02492 -0.03010 0.01777
O42 -0.00138 0.00820 0.00162
V1 -0.00150 0.00310 -0.00100
V2 -0.00703 0.00372 -0.00470
V3 -0.00149 0.00300 0.00285
V4 -0.01606 -0.01444 -0.00638
V5 -0.19691 0.07903 -0.07244
V6 0.00435 -0.00505 -0.00125
V7 0.01561 0.00771 -0.01026
V8 0.01454 -0.00220 0.01425
V9 -0.00168 -0.00097 -0.00221
V10 -0.00066 0.00187 0.00309
V11 0.00343 -0.00358 0.00117
V12 0.00594 -0.00581 0.01649
Nb1 -0.00584 -0.00067 0.00112
Nb2 -0.00652 -0.01944 -0.00003
Nb3 -0.00583 -0.00016 0.00338
Nb4 0.01594 -0.00087 -0.00232
Sn1 0.00152 0.00352 0.00070
Sn2 -0.04123 0.00840 -0.01375

O20 moved by 0.01500 0.00000 -0.00001; energy -89164.363788
O1 0.00376 0.00614 0.00333
O2 0.03561 0.01934 -0.01389
O3 0.00095 0.00160 0.00138
O4 -0.00428 -0.00466 0.00054
O5 0.01327 -0.00398 0.00219
O6 -0.00185 0.00152 0.00438
O7 -0.00625 0.00508 -0.00023
O8 0.00172 0.00000 0.00163
O9 0.00507 -0.00092 0.00293
O10 -0.02960 0.01363 -0.03683
O11 0.00509 0.00086 0.00667
O12 0.00267 -0.00337 0.00837
O13 0.00244 0.00177 -0.00144
O14 0.00110 -0.00058 0.00019
O15 -0.00463 -0.01913 -0.00371
O16 0.00188 0.00105 -0.00062
O17 0.00987 0.02773 -0.00874
O18 0.00318 -0.00052 0.00283
O19 0.00521 -0.00221 0.00070
O20 -0.19028 0.05351 0.19047
O21 -0.00767 0.00373 0.00017
O22 0.02734 -0.01130 -0.03542
O23 0.03437 -0.01544 0.01022
O24 0.00168 0.00264 0.00558
O25 -0.01566 0.00490 -0.00997
O26 0.00165 -0.00053 0.00638
O27 -0.00645 -0.00793 0.00436
O28 0.00073 -0.00506 -0.00093
O29 0.00024 -0.00118 -0.00155
O30 -0.00503 -0.00661 -0.00151
O31 -0.00090 -0.00011 -0.00044
O32 0.00595 0.00803 -0.00186
O33 0.01044 -0.00221 -0.00162
O34 -0.00147 0.00008 0.00012
O35 -0.01055 0.00350 -0.00281
O36 0.00381 -0.00290 -0.00570
O37 -0.00203 0.00022 -0.00478
O38 -0.00072 0.00006 -0.00267
O39 0.00008 -0.00028 0.00018
O40 -0.00140 0.00265 -0.00884
O41 0.00201 0.00190 -0.00015
O42 0.00560 -0.04752 -0.00265
V1 -0.01406 0.00989 -0.02495
V2 0.00565 0.00422 0.00156
V3 0.00813 0.00007 -0.00388
V4 -0.00701 0.00056 -0.00535
V5 -0.00258 0.00755 0.00578
V6 0.12989 -0.02916 -0.09845
V7 0.00287 -0.01765 -0.01033
V8 0.00062 0.00199 0.00561
V9 -0.00225 0.00003 0.01522
V10 -0.00790 0.00100 0.00224
V11 0.00679 -0.00402 0.00948
V12 -0.00489 0.02511 0.00008
Nb1 -0.01026 -0.00457 -0.00910
Nb2 0.01787 -0.00405 -0.00540
Nb3 -0.00914 0.00138 0.01703
Nb4 -0.00177 -0.00130 -0.00421
Sn1 -0.00923 -0.01515 0.00231
Sn2 0.00031 0.00060 -0.00387

O20 moved by -0.01500 0.00000 0.00001; energy -89164.363797
O1 -0.00295 -0.00659 -0.00386
O2 -0.03504 -0.02006 0.01269
O3 -0.00110 -0.00286 -0.00123
O4 0.00462 0.00437 0.00053
O5 -0.01429 0.00359 -0.00207
O6 0.00031 -0.00019 -0.00077
O7 0.00643 -0.00560 0.00208
O8 -0.00276 0.00006 0.00125
O9 -0.00461 0.00085 -0.00176
O10 0.02949 -0.01322 0.03268
O11 -0.00352 -0.00197 -0.00483
O12 -0.00204 0.00248 -0.00721
O13 -0.00243 -0.00350 0.00257
O14 -0.00198 0.00082 -0.00173
O15 0.00536 0.02119 0.00443
O16 -0.00197 0.00037 -0.00089
O17 -0.00983 -0.02520 0.00916
O18 -0.00451 0.00003 -0.00240
O19 -0.00600 0.00302 -0.00133
O20 0.18811 -0.05269 -0.18679
O21 0.00876 -0.00280 0.00003
O22 -0.02676 0.01061 0.03418
O23 -0.03584 0.01610 -0.00965
O24 -0.00182 -0.00148 -0.00637
O25 0.01558 -0.00464 0.00707
O26 -0.00177 0.00050 -0.00231
O27 0.00612 0.00799 -0.00663
O28 -0.00058 0.00488 0.00128
O29 0.00001 0.00171 0.00211
O30 0.00506 0.00556 0.00141
O31 0.00039 0.00076 0.00100
O32 -0.00638 -0.00655 0.00276
O33 -0.00702 0.00230 0.00203
O34 0.00120 0.00007 0.00018
O35 0.00757 -0.00236 0.00267
O36 -0.00454 0.00313 0.00594
O37 0.00286 -0.00007 0.00573
O38 0.00070 0.00014 0.00249
O39 -0.00026 0.00028 -0.00037
O40 0.00089 -0.00324 0.00941
O41 -0.00082 -0.00152 0.00121
O42 -0.00485 0.04708 0.00463
V1 0.01515 -0.00981 0.02669
V2 -0.00496 -0.00426 -0.00312
V3 -0.00828 0.00146 0.00450
V4 0.00876 -0.00213 0.00396
V5 0.00202 -0.00942 -0.00746
V6 -0.12676 0.02785 0.09425
V7 -0.00447 0.01574 0.00800
V8 -0.00183 -0.00218 -0.00453
V9 -0.00031 -0.00117 -0.01639
V10 0.00755 -0.00129 -0.00454
V11 -0.00583 0.00495 -0.00954
V12 0.00385 -0.02518 -0.00288
Nb1 0.00972 0.00492 0.00391
Nb2 -0.01817 0.00251 0.01000
Nb3 0.00990 -0.00070 -0.01663
Nb4 0.00468 0.00110 0.00409
Sn1 0.00999 0.01617 -0.00374
Sn2 -0.00080 -0.00192 0.00412

O20 moved by 0.00551 0.01395 0.00004; energy -89164.364757
O1 0.00195 -0.00236 -0.00044
O2 0.00268 -0.01145 -0.01352
O3 0.00062 0.00211 0.00064
O4 0.00115 0.00121 0.00077
O5 -0.00104 -0.00012 0.00003
O6 -0.00091 0.00098 0.00290
O7 -0.00008 0.00101 -0.00010
O8 0.00040 -0.00016 0.00067
O9 0.00098 -0.00026 0.00161
O10 0.00268 -0.00352 0.00084
O11 0.00670 0.00396 0.00076
O12 -0.00045 0.00018 -0.00039
O13 -0.00145 -0.00239 0.00121
O14 0.00002 -0.00124 -0.00108
O15 -0.00296 0.02430 0.01459
O16 -0.00012 0.00151 -0.00097
O17 0.00897 0.00668 -0.01207
O18 -0.00261 -0.00047 -0.00050
O19 -0.00345 0.00210 -0.00082
O20 -0.01914 -0.05738 -0.01287
O21 -0.00100 0.00273 -0.00097
O22 -0.00451 0.00580 0.00796
O23 -0.00302 -0.00312 -0.00171
O24 0.00095 0.00087 -0.00076
O25 0.00257 -0.00385 0.00593
O26 -0.00017 0.00014 0.00052
O27 -0.00214 0.00060 -0.00199
O28 -0.00028 0.00185 0.00057
O29 0.00033 0.00111 0.00044
O30 0.00042 0.00007 0.00029
O31 -0.00019 0.00024 0.00041
O32 -0.00147 -0.00093 0.00049
O33 0.00057 0.00018 0.00020
O34 0.00045 0.00039 0.00021
O35 0.00083 -0.00054 0.00046
O36 -0.00140 0.00108 0.00182
O37 0.00165 0.00028 0.00291
O38 -0.00028 0.00024 -0.00005
O39 -0.00042 0.00033 -0.00054
O40 0.00023 -0.00067 0.00175
O41 0.00840 0.00771 -0.00309
O42 -0.00731 0.00180 0.01062
V1 0.00246 0.00367 0.00231
V2 0.00043 -0.00153 -0.00207
V3 0.00132 -0.00275 0.00167
V4 0.00160 0.00046 0.00117
V5 -0.00306 -0.01402 -0.00430
V6 0.02110 0.03779 -0.00664
V7 -0.00708 -0.01386 0.00302
V8 -0.00134 -0.00105 -0.00099
V9 -0.00146 0.00000 -0.00211
V10 0.00112 0.00016 -0.00197
V11 -0.00107 0.00263 -0.00311
V12 0.00071 -0.00575 -0.00256
Nb1 -0.00566 -0.00093 -0.00523
Nb2 -0.00159 0.01653 0.01596
Nb3 0.00315 0.00061 -0.00288
Nb4 -0.00068 -0.00088 -0.00026
Sn1 -0.00165 0.00071 -0.00050
Sn2 0.00351 -0.00282 0.00177

O20 moved by -0.00551 -0.01395 -0.00004; energy -89164.364756
O1 -0.00109 0.00197 -0.00011
O2 -0.00249 0.01056 0.01269
O3 -0.00080 -0.00349 -0.00057
O4 -0.00092 -0.00159 0.00026
O5 0.00004 -0.00028 0.00007
O6 -0.00050 0.00029 0.00044
O7 0.00019 -0.00143 0.00187
O8 -0.00112 0.00010 0.00163
O9 -0.00065 0.00024 -0.00071
O10 -0.00183 0.00355 -0.00250
O11 -0.00535 -0.00523 0.00099
O12 0.00103 -0.00111 0.00141
O13 0.00137 0.00060 -0.00003
O14 -0.00097 0.00208 -0.00036
O15 0.00349 -0.02162 -0.01336
O16 0.00014 -0.00006 -0.00049
O17 -0.00915 -0.00398 0.01271
O18 0.00098 -0.00028 0.00093
O19 0.00268 -0.00137 0.00022
O20 0.02023 0.05762 0.01148
O21 0.00212 -0.00190 0.00125
O22 0.00523 -0.00645 -0.00904
O23 0.00226 0.00345 0.00215
O24 -0.00102 0.00031 -0.00001
O25 -0.00255 0.00407 -0.00830
O26 -0.00016 -0.00020 0.00163
O27 0.00179 -0.00050 -0.00032
O28 0.00043 -0.00203 -0.00022
O29 0.00007 0.00009 0.00038
O30 -0.00003 -0.00028 -0.00049
O31 -0.00044 -0.00020 -0.00008
O32 0.00066 0.00157 0.00052
O33 0.00121 0.00030 0.00005
O34 -0.00082 -0.00020 0.00035
O35 -0.00240 0.00124 -0.00048
O36 0.00081 -0.00091 -0.00182
O37 -0.00052 -0.00029 -0.00149
O38 0.00030 -0.00004 0.00022
O39 -0.00005 -0.00020 -0.00003
O40 -0.00080 0.00002 -0.00140
O41 -0.00722 -0.00741 0.00418
O42 0.00830 -0.00249 -0.00893
V1 -0.00135 -0.00362 -0.00069
V2 -0.00009 0.00124 0.00040
V3 -0.00132 0.00417 -0.00070
V4 0.00063 -0.00248 -0.00145
V5 0.00239 0.01214 0.00221
V6 -0.02352 -0.03598 0.00984
V7 0.00561 0.01216 -0.00554
V8 0.00007 0.00088 0.00204
V9 -0.00074 -0.00114 0.00077
V10 -0.00069 -0.00106 -0.00046
V11 0.00139 -0.00112 0.00297
V12 -0.00169 0.00590 0.00003
Nb1 0.00515 0.00139 0.00074
Nb2 0.00199 -0.01988 -0.01557
Nb3 -0.00216 0.00030 0.00333
Nb4 0.00349 0.00044 -0.00015
Sn1 0.00235 0.00041 -0.00072
Sn2 -0.00396 0.00170 -0.00171

O20 moved by 0.00576 -0.00137 0.01378; energy -89164.363761
O1 0.00442 -0.00071 -0.00083
O2 -0.03049 -0.02840 -0.00907
O3 -0.00084 -0.00343 -0.00170
O4 0.00475 0.00421 0.00069
O5 -0.00707 0.00082 -0.00066
O6 -0.00102 0.00079 0.00222
O7 0.00409 -0.00547 0.00235
O8 0.00061 -0.00053 -0.00352
O9 -0.00233 0.00054 0.00117
O10 0.00233 -0.00263 0.05340
O11 -0.00153 0.00378 -0.01059
O12 -0.00219 0.00183 -0.00863
O13 -0.00717 -0.00803 0.00524
O14 -0.00042 0.00223 -0.00210
O15 0.00151 0.03286 0.00539
O16 -0.00120 0.00038 -0.00141
O17 -0.01532 -0.02929 0.00393
O18 -0.00046 -0.00143 -0.00146
O19 -0.00709 0.00359 -0.00166
O20 0.09566 -0.05219 -0.25588
O21 0.00700 -0.00283 -0.00028
O22 -0.03413 0.01579 0.05272
O23 -0.01074 0.00325 -0.02037
O24 -0.00125 -0.00121 -0.00936
O25 0.02196 -0.00526 0.04778
O26 -0.00146 0.00057 -0.00320
O27 0.00395 -0.00114 -0.00181
O28 -0.00118 0.00764 0.00193
O29 0.00004 0.00154 0.00246
O30 0.00543 0.00601 0.00194
O31 0.00102 0.00497 0.00416
O32 -0.00790 -0.00828 0.00319
O33 -0.00911 0.00265 0.00281
O34 0.00228 0.00086 0.00016
O35 0.01440 -0.00513 0.00427
O36 -0.00477 0.00336 0.00746
O37 0.00336 0.00035 0.00637
O38 0.00097 -0.00049 0.00403
O39 0.00127 -0.00060 0.00306
O40 0.00162 -0.00338 0.01292
O41 0.00220 0.00136 -0.00055
O42 -0.00639 0.05017 0.00161
V1 -0.00305 0.00021 0.01341
V2 -0.00430 -0.00536 -0.00676
V3 -0.00377 0.00723 0.00032
V4 0.00204 -0.00312 0.00719
V5 0.00055 -0.01542 -0.00842
V6 -0.02665 0.00879 0.09159
V7 -0.00263 0.01447 0.01689
V8 -0.00413 -0.00406 -0.00734
V9 -0.00263 -0.00015 -0.02091
V10 0.01036 0.00118 -0.00805
V11 -0.01113 0.00961 -0.02567
V12 0.00473 -0.02576 -0.00305
Nb1 0.00292 -0.00176 0.00369
Nb2 -0.01101 0.01234 0.06490
Nb3 0.01502 -0.00217 -0.02231
Nb4 0.00082 -0.00214 0.00587
Sn1 0.00760 0.01640 -0.00459
Sn2 0.00043 0.00055 0.00509

O20 moved by -0.00576 0.00137 -0.01378; energy -89164.363784
O1 -0.00354 0.00037 0.00033
O2 0.03035 0.02769 0.00876
O3 0.00069 0.00217 0.00185
O4 -0.00438 -0.00449 0.00039
O5 0.00614 -0.00126 0.00081
O6 -0.00052 0.00054 0.00141
O7 -0.00389 0.00493 -0.00050
O8 -0.00162 0.00059 0.00634
O9 0.00282 -0.00063 0.00008
O10 -0.00153 0.00262 -0.05805
O11 0.00312 -0.00482 0.01237
O12 0.00281 -0.00271 0.00974
O13 0.00704 0.00618 -0.00404
O14 -0.00045 -0.00196 0.00053
O15 -0.00080 -0.03048 -0.00467
O16 0.00110 0.00103 -0.00010
O17 0.01517 0.03173 -0.00373
O18 -0.00091 0.00094 0.00184
O19 0.00623 -0.00275 0.00102
O20 -0.09541 0.05095 0.25231
O21 -0.00588 0.00374 0.00048
O22 0.03444 -0.01626 -0.05305
O23 0.01013 -0.00305 0.02073
O24 0.00111 0.00237 0.00849
O25 -0.02157 0.00550 -0.04939
O26 0.00130 -0.00062 0.00712
O27 -0.00435 0.00112 -0.00042
O28 0.00132 -0.00775 -0.00157
O29 0.00022 -0.00107 -0.00190
O30 -0.00531 -0.00696 -0.00204
O31 -0.00152 -0.00414 -0.00351
O32 0.00734 0.00959 -0.00227
O33 0.01258 -0.00260 -0.00235
O34 -0.00251 -0.00069 0.00009
O35 -0.01726 0.00620 -0.00442
O36 0.00398 -0.00311 -0.00714
O37 -0.00252 -0.00018 -0.00543
O38 -0.00098 0.00067 -0.00417
O39 -0.00142 0.00058 -0.00318
O40 -0.00212 0.00276 -0.01220
O41 -0.00096 -0.00094 0.00158
O42 0.00707 -0.05035 0.00048
V1 0.00405 -0.00006 -0.01202
V2 0.00492 0.00527 0.00513
V3 0.00362 -0.00565 0.00025
V4 -0.00026 0.00150 -0.00842
V5 -0.00112 0.01340 0.00671
V6 0.02973 -0.00944 -0.09273
V7 0.00099 -0.01636 -0.01911
V8 0.00287 0.00380 0.00836
V9 0.00008 -0.00090 0.01974
V10 -0.01068 -0.00135 0.00563
V11 0.01199 -0.00859 0.02522
V12 -0.00573 0.02553 0.00023
Nb1 -0.00353 0.00204 -0.00889
Nb2 0.00726 -0.01236 -0.05767
Nb3 -0.01403 0.00282 0.02252
Nb4 0.00205 0.00192 -0.00589
Sn1 -0.00683 -0.01518 0.00312
Sn2 -0.00089 -0.00187 -0.00478

O21 moved by 0.01500 0.00000 -0.00001; energy -89164.361251
O1 0.00174 -0.00533 0.00017
O2 -0.00059 -0.00048 -0.00085
O3 0.00402 0.00527 0.00363
O4 -0.00658 -0.00513 -0.00170
O5 0.00525 -0.00403 -0.00037
O6 -0.00726 0.00390 0.01830
O7 -0.00320 0.00081 0.00085
O8 0.01358 -0.00544 -0.01208
O9 0.00609 -0.00135 0.00566
O10 -0.00031 0.00063 -0.00098
O11 0.02611 -0.01261 0.06866
O12 0.01169 -0.00424 -0.03897
O13 -0.00142 -0.00095 0.00030
O14 -0.00030 -0.00105 -0.00119
O15 -0.00035 0.00125 0.00162
O16 -0.00461 -0.03175 0.00599
O17 -0.01612 -0.06701 -0.02235
O18 0.03898 0.02598 0.00187
O19 0.02234 -0.00647 0.00259
O20 -0.00824 0.00146 0.01041
O21 -0.52679 0.17707 -0.06448
O22 0.00645 -0.00591 -0.00912
O23 0.00410 -0.00426 0.00618
O24 -0.00494 0.00196 -0.00623
O25 -0.00815 0.00023 -0.00851
O26 0.00428 -0.00270 0.00755
O27 -0.00036 -0.00149 -0.00054
O28 0.00183 -0.00778 -0.00023
O29 -0.00041 0.00195 -0.00076
O30 0.00412 0.00298 0.00052
O31 -0.00069 -0.00116 -0.00058
O32 0.00119 0.00037 0.00164
O33 0.00370 -0.00028 -0.00026
O34 -0.00737 0.00189 0.00655
O35 -0.00421 0.00261 0.00016
O36 0.00489 -0.00153 -0.01019
O37 -0.00220 0.00269 -0.00797
O38 0.01637 -0.00261 0.03774
O39 0.00069 -0.00038 0.00165
O40 -0.00054 -0.00107 -0.00089
O41 0.05503 0.04497 -0.02304
O42 -0.00180 0.01372 -0.00083
V1 -0.00478 0.00776 -0.00180
V2 -0.00450 0.00415 -0.02304
V3 -0.00026 -0.00279 -0.00436
V4 -0.02626 -0.00254 -0.00007
V5 -0.03288 -0.02009 0.01195
V6 0.00802 -0.00912 -0.00397
V7 0.35077 -0.12773 0.02402
V8 0.00207 -0.00083 0.00500
V9 -0.00263 -0.00314 -0.00210
V10 -0.00091 -0.00085 -0.00115
V11 0.00518 -0.00121 0.00434
V12 0.01042 -0.00886 0.03006
Nb1 -0.03747 0.00819 -0.02605
Nb2 0.01474 0.03167 -0.00390
Nb3 -0.00697 0.00658 0.00412
Nb4 0.02595 0.01407 0.00093
Sn1 0.00234 0.00554 0.00228
Sn2 0.07122 -0.01559 0.01385

O21 moved by -0.01500 0.00000 0.00001; energy -89164.361168
O1 -0.00087 0.00500 -0.00072
O2 0.00070 -0.00016 0.00020
O3 -0.00422 -0.00674 -0.00357
O4 0.00676 0.00476 0.00283
O5 -0.00632 0.00367 0.00049
O6 0.00586 -0.00265 -0.01505
O7 0.00334 -0.00124 0.00096
O8 -0.01432 0.00538 0.01441
O9 -0.00585 0.00135 -0.00485
O10 0.00105 -0.00052 -0.00081
O11 -0.02462 0.01152 -0.06823
O12 -0.01090 0.00313 0.03943
O13 0.00131 -0.00089 0.00088
O14 -0.00069 0.00211 -0.00024
O15 0.00104 0.00112 -0.00071
O16 0.00445 0.03286 -0.00735
O17 0.01685 0.07079 0.02331
O18 -0.04022 -0.02621 -0.00149
O19 -0.02336 0.00726 -0.00323
O20 0.00824 -0.00166 -0.01091
O21 0.54121 -0.18681 0.06520
O22 -0.00601 0.00540 0.00844
O23 -0.00498 0.00465 -0.00580
O24 0.00486 -0.00046 0.00553
O25 0.00832 0.00000 0.00624
O26 -0.00459 0.00262 -0.00535
O27 0.00005 0.00160 -0.00176
O28 -0.00168 0.00763 0.00059
O29 0.00084 -0.00083 0.00147
O30 -0.00371 -0.00319 -0.00071
O31 0.00008 0.00123 0.00093
O32 -0.00205 0.00025 -0.00064
O33 -0.00186 0.00073 0.00052
O34 0.00705 -0.00162 -0.00606
O35 0.00261 -0.00190 -0.00019
O36 -0.00550 0.00171 0.01022
O37 0.00337 -0.00271 0.00944
O38 -0.01643 0.00289 -0.03731
O39 -0.00117 0.00052 -0.00224
O40 0.00000 0.00043 0.00130
O41 -0.05457 -0.04519 0.02443
O42 0.00258 -0.01436 0.00275
V1 0.00591 -0.00779 0.00348
V2 0.00483 -0.00445 0.02146
V3 0.00023 0.00424 0.00534
V4 0.02848 0.00042 -0.00028
V5 0.03235 0.01838 -0.01411
V6 -0.00848 0.01033 0.00460
V7 -0.37977 0.13965 -0.02967
V8 -0.00340 0.00063 -0.00391
V9 0.00042 0.00202 0.00079
V10 0.00133 0.00009 -0.00117
V11 -0.00484 0.00275 -0.00453
V12 -0.01118 0.00892 -0.03268
Nb1 0.03732 -0.00779 0.02176
Nb2 -0.01511 -0.03442 0.00591
Nb3 0.00805 -0.00571 -0.00379
Nb4 -0.02296 -0.01513 -0.00118
Sn1 -0.00161 -0.00462 -0.00370
Sn2 -0.05824 0.01095 -0.01065

O21 moved by 0.00551 0.01395 0.00004; energy -89164.364783
O1 0.00046 0.00045 -0.00014
O2 0.00172 0.00207 0.00019
O3 -0.00021 -0.00207 -0.00020
O4 -0.00181 -0.00135 0.00187
O5 -0.00239 0.00064 0.00048
O6 -0.00115 0.00058 0.00230
O7 0.00110 -0.00033 0.00154
O8 0.00105 -0.00068 -0.00119
O9 -0.00030 0.00001 -0.00011
O10 0.00024 0.00028 -0.00124
O11 -0.00162 -0.00205 0.00103
O12 -0.00104 -0.00297 0.00013
O13 -0.00057 -0.00113 0.00109
O14 -0.00195 0.01013 0.00015
O15 0.00115 0.00413 0.00086
O16 -0.00683 0.01107 -0.00410
O17 -0.01816 0.00694 -0.00278
O18 0.01756 0.00780 0.00124
O19 0.00113 -0.00022 -0.00017
O20 -0.00009 0.00165 -0.00069
O21 -0.02770 -0.05101 -0.00709
O22 -0.00043 0.00051 0.00039
O23 -0.00146 0.00132 -0.00100
O24 0.00158 0.01325 0.00467
O25 0.00034 0.00084 -0.00036
O26 0.00044 -0.00054 0.00294
O27 0.00015 0.00043 -0.00131
O28 0.00013 -0.00162 -0.00033
O29 0.00031 -0.00098 -0.00068
O30 0.00051 0.00002 -0.00005
O31 -0.00013 0.00121 0.00037
O32 -0.00052 0.00110 0.00017
O33 0.00152 0.00009 0.00027
O34 0.00230 0.00147 -0.00322
O35 -0.00102 0.00075 0.00008
O36 -0.00006 -0.00017 -0.00052
O37 0.00098 -0.00010 0.00028
O38 0.00243 -0.00253 0.00499
O39 -0.00042 0.00011 -0.00085
O40 -0.00020 -0.00025 0.00052
O41 0.01163 -0.00829 0.00294
O42 0.00132 -0.00088 -0.00112
V1 0.00180 -0.00132 0.00141
V2 -0.00035 0.00140 -0.00220
V3 -0.00086 0.00115 0.00093
V4 -0.00526 -0.00745 -0.00180
V5 -0.00429 -0.00436 -0.00010
V6 -0.00219 -0.00209 0.00265
V7 0.00942 0.04500 -0.00297
V8 -0.00181 0.00023 0.00326
V9 -0.00144 -0.00135 -0.00121
V10 0.00042 0.00120 -0.00070
V11 0.00004 -0.00104 -0.00165
V12 0.00104 0.00378 0.00000
Nb1 -0.00042 0.00126 -0.00106
Nb2 -0.00035 -0.00976 0.00009
Nb3 0.00132 0.00002 0.00076
Nb4 0.00006 -0.02050 0.00413
Sn1 0.00108 -0.00187 -0.00611
Sn2 0.02183 0.00599 0.00324

O21 moved by -0.00551 -0.01395 -0.00004; energy -89164.364760
O1 0.00041 -0.00089 -0.00041
O2 -0.00165 -0.00277 -0.00087
O3 0.00006 0.00073 0.00031
O4 0.00207 0.00101 -0.00084
O5 0.00143 -0.00105 -0.00038
O6 -0.00028 0.00070 0.00112
O7 -0.00104 -0.00008 0.00025
O8 -0.00167 0.00057 0.00340
O9 0.00067 -0.00005 0.00107
O10 0.00048 -0.00017 -0.00057
O11 0.00325 0.00085 0.00111
O12 0.00160 0.00204 0.00093
O13 0.00047 -0.00069 0.00010
O14 0.00100 -0.00933 -0.00159
O15 -0.00048 -0.00175 0.00007
O16 0.00709 -0.00978 0.00273
O17 0.01781 -0.00430 0.00310
O18 -0.01883 -0.00841 -0.00081
O19 -0.00182 0.00094 -0.00042
O20 -0.00001 -0.00178 0.00031
O21 0.02692 0.05364 0.00709
O22 0.00093 -0.00108 -0.00115
O23 0.00061 -0.00097 0.00142
O24 -0.00179 -0.01241 -0.00563
O25 -0.00029 -0.00061 -0.00199
O26 -0.00075 0.00046 -0.00077
O27 -0.00047 -0.00032 -0.00099
O28 0.00002 0.00151 0.00070
O29 0.00009 0.00217 0.00148
O30 -0.00013 -0.00026 -0.00015
O31 -0.00049 -0.00115 -0.00003
O32 -0.00031 -0.00048 0.00084
O33 0.00030 0.00037 -0.00001
O34 -0.00272 -0.00130 0.00385
O35 -0.00057 -0.00004 -0.00010
O36 -0.00054 0.00035 0.00056
O37 0.00013 0.00012 0.00107
O38 -0.00240 0.00272 -0.00481
O39 -0.00004 0.00003 0.00030
O40 -0.00035 -0.00039 -0.00015
O41 -0.01048 0.00889 -0.00193
O42 -0.00052 0.00026 0.00297
V1 -0.00073 0.00139 0.00027
V2 0.00072 -0.00172 0.00048
V3 0.00087 0.00023 -0.00001
V4 0.00739 0.00548 0.00155
V5 0.00350 0.00242 -0.00191
V6 0.00180 0.00322 -0.00198
V7 -0.00785 -0.04840 0.00084
V8 0.00058 -0.00044 -0.00225
V9 -0.00077 0.00025 -0.00008
V10 0.00000 -0.00205 -0.00175
V11 0.00030 0.00255 0.00148
V12 -0.00204 -0.00368 -0.00258
Nb1 -0.00036 -0.00071 -0.00357
Nb2 0.00021 0.00731 0.00181
Nb3 -0.00029 0.00084 -0.00040
Nb4 0.00276 0.02037 -0.00461
Sn1 -0.00038 0.00288 0.00493
Sn2 -0.02344 -0.00726 -0.00334

O21 moved by 0.00576 -0.00137 0.01378; energy -89164.363761
O1 0.00133 -0.00290 0.00035
O2 -0.00133 -0.00139 -0.00066
O3 0.00190 0.00237 0.00231
O4 -0.00247 -0.00005 0.00199
O5 0.00191 -0.00153 -0.00035
O6 -0.00646 0.00326 0.01407
O7 -0.00116 0.00021 0.00107
O8 0.00781 -0.00311 -0.00592
O9 0.00459 -0.00138 0.00562
O10 0.00063 -0.00002 0.00099
O11 0.03298 -0.01360 0.03321
O12 -0.00225 0.00090 -0.01266
O13 -0.00028 -0.00005 0.00068
O14 -0.00015 -0.00267 -0.00148
O15 -0.00017 0.00042 0.00058
O16 -0.00068 -0.02376 0.00193
O17 -0.01488 -0.03232 -0.01740
O18 0.01690 0.01200 -0.00126
O19 0.01150 -0.00330 0.00100
O20 -0.00334 -0.00075 0.00364
O21 -0.27988 0.09775 -0.08434
O22 0.00405 -0.00361 -0.00579
O23 0.00160 -0.00176 0.00213
O24 -0.00312 0.00386 -0.00783
O25 -0.00473 0.00038 -0.00592
O26 0.00187 -0.00118 0.00342
O27 -0.00038 -0.00055 -0.00076
O28 0.00165 -0.00725 -0.00001
O29 -0.00128 0.00252 0.00287
O30 0.00459 0.00310 0.00082
O31 -0.00063 0.00005 0.00026
O32 0.00043 0.00024 0.00134
O33 0.00136 0.00037 0.00018
O34 -0.00459 -0.00053 0.00450
O35 -0.00248 0.00189 0.00024
O36 0.00007 0.00000 -0.00109
O37 -0.00101 0.00133 -0.00336
O38 0.01876 -0.00270 0.03327
O39 0.00024 -0.00035 0.00175
O40 -0.00002 -0.00059 0.00134
O41 0.02343 0.02915 -0.01617
O42 -0.00160 0.00176 0.00252
V1 -0.00185 0.00337 0.00016
V2 -0.00568 0.00418 -0.02006
V3 0.00005 -0.00097 -0.00296
V4 -0.01241 -0.00047 0.00151
V5 -0.01616 -0.00940 0.00566
V6 0.00385 0.00078 -0.00299
V7 0.17591 -0.07253 0.05827
V8 0.00227 -0.00050 -0.00078
V9 -0.00207 -0.00294 -0.00202
V10 0.00078 -0.00294 -0.00511
V11 0.00248 -0.00200 0.00200
V12 0.00781 -0.00415 0.00269
Nb1 -0.02199 0.00493 -0.02002
Nb2 0.00666 0.01608 0.00201
Nb3 -0.00453 0.00542 0.00115
Nb4 0.01791 0.01524 0.00550
Sn1 0.00064 0.00078 0.00068
Sn2 0.04163 -0.01115 0.01725

O21 moved by -0.00576 0.00137 -0.01378; energy -89164.363756
O1 -0.00046 0.00253 -0.00089
O2 0.00141 0.00071 0.00000
O3 -0.00207 -0.00378 -0.00221
O4 0.00272 -0.00030 -0.00094
O5 -0.00292 0.00115 0.00046
O6 0.00499 -0.00196 -0.01060
O7 0.00126 -0.00063 0.00073
O8 -0.00854 0.00305 0.00826
O9 -0.00429 0.00137 -0.00471
O10 0.00011 0.00013 -0.00279
O11 -0.03220 0.01281 -0.03152
O12 0.00280 -0.00183 0.01366
O13 0.00020 -0.00175 0.00051
O14 -0.00080 0.00351 0.00002
O15 0.00084 0.00196 0.00034
O16 0.00074 0.02492 -0.00340
O17 0.01518 0.03519 0.01786
O18 -0.01853 -0.01267 0.00161
O19 -0.01226 0.00403 -0.00161
O20 0.00328 0.00059 -0.00408
O21 0.28239 -0.09863 0.08298
O22 -0.00355 0.00305 0.00503
O23 -0.00245 0.00211 -0.00170
O24 0.00303 -0.00257 0.00706
O25 0.00480 -0.00014 0.00356
O26 -0.00219 0.00112 -0.00128
O27 0.00006 0.00066 -0.00154
O28 -0.00148 0.00703 0.00036
O29 0.00166 -0.00135 -0.00206
O30 -0.00413 -0.00328 -0.00101
O31 0.00001 0.00003 0.00009
O32 -0.00127 0.00038 -0.00034
O33 0.00044 0.00010 0.00007
O34 0.00421 0.00071 -0.00392
O35 0.00089 -0.00117 -0.00026
O36 -0.00069 0.00018 0.00116
O37 0.00213 -0.00132 0.00473
O38 -0.01836 0.00292 -0.03248
O39 -0.00071 0.00048 -0.00231
O40 -0.00053 -0.00005 -0.00094
O41 -0.02213 -0.02898 0.01729
O42 0.00240 -0.00240 -0.00063
V1 0.00295 -0.00334 0.00149
V2 0.00596 -0.00443 0.01822
V3 -0.00005 0.00239 0.00390
V4 0.01465 -0.00153 -0.00180
V5 0.01541 0.00748 -0.00768
V6 -0.00427 0.00040 0.00361
V7 -0.18283 0.07316 -0.05948
V8 -0.00351 0.00030 0.00181
V9 -0.00014 0.00181 0.00074
V10 -0.00034 0.00208 0.00269
V11 -0.00216 0.00347 -0.00216
V12 -0.00874 0.00423 -0.00539
Nb1 0.02148 -0.00448 0.01541
Nb2 -0.00684 -0.01856 -0.00004
Nb3 0.00556 -0.00451 -0.00078
Nb4 -0.01499 -0.01570 -0.00578
Sn1 0.00007 0.00019 -0.00200
Sn2 -0.03818 0.00911 -0.01733

O22 moved by 0.01500 0.00000 -0.00001; energy -89164.363638
O1 -0.00058 -0.00171 -0.00111
O2 0.00719 0.00622 -0.00277
O3 -0.00016 -0.00194 -0.00182
O4 -0.00442 -0.00553 -0.00204
O5 -0.00606 0.00157 -0.00267
O6 0.00474 -0.00246 -0.00683
O7 0.00642 -0.00189 -0.00226
O8 -0.00147 0.00025 0.00130
O9 0.00000 0.00002 -0.00010
O10 -0.00218 0.00217 -0.01169
O11 -0.00338 0.00006 -0.00543
O12 -0.00019 -0.00069 -0.00067
O13 -0.00664 -0.00877 0.00607
O14 0.00167 0.00079 0.00058
O15 0.01058 0.03289 -0.00920
O16 0.00468 -0.00177 0.00324
O17 -0.00634 -0.01933 -0.00511
O18 0.00215 0.00073 0.00062
O19 -0.00987 0.00388 -0.00051
O20 0.02709 -0.01593 -0.05050
O21 0.00675 -0.00273 0.00130
O22 -0.20973 0.05938 0.20576
O23 -0.01187 0.00319 -0.00384
O24 0.00161 0.00050 0.00007
O25 0.04067 -0.01769 0.00906
O26 0.00171 0.00140 0.00719
O27 0.00177 0.00248 -0.00290
O28 0.00495 -0.05451 -0.00384
O29 0.00056 0.00202 0.00135
O30 -0.00477 -0.00472 -0.00063
O31 0.00205 0.00313 0.00411
O32 0.03801 0.02627 -0.00728
O33 -0.00504 0.00593 -0.00149
O34 0.00412 -0.00014 -0.00093
O35 0.01256 -0.00350 0.00279
O36 -0.00089 0.00035 0.00134
O37 0.00294 0.00210 0.00573
O38 0.00219 -0.00277 0.00731
O39 0.00219 -0.00037 -0.00012
O40 -0.02751 0.01327 -0.03798
O41 0.00261 0.00246 -0.00014
O42 0.00159 -0.00673 -0.00029
V1 0.00585 -0.00292 0.00746
V2 -0.00388 0.02668 0.00273
V3 -0.00568 0.00094 0.00467
V4 -0.00336 -0.00289 -0.00506
V5 0.00482 -0.01860 -0.01144
V6 -0.01218 0.00254 0.01987
V7 -0.00290 0.00783 0.00601
V8 -0.00616 -0.00227 -0.00289
V9 -0.00995 -0.01543 0.00436
V10 0.00948 -0.00189 -0.00412
V11 -0.01311 0.01186 -0.02664
V12 0.00343 0.00500 0.00063
Nb1 0.00203 0.00261 0.00591
Nb2 0.02749 -0.00300 -0.00114
Nb3 0.12562 -0.03219 -0.10868
Nb4 -0.00983 0.00036 -0.00361
Sn1 -0.00258 0.00199 0.02100
Sn2 0.00120 0.00145 -0.00469

O22 moved by -0.01500 0.00000 0.00001; energy -89164.363622
O1 0.00146 0.00136 0.00061
O2 -0.00723 -0.00704 0.00211
O3 -0.00001 0.00066 0.00194
O4 0.00474 0.00523 0.00311
O5 0.00514 -0.00199 0.00282
O6 -0.00630 0.00379 0.01043
O7 -0.00629 0.00142 0.00409
O8 0.00059 -0.00024 0.00131
O9 0.00038 -0.00006 0.00114
O10 0.00276 -0.00212 0.00885
O11 0.00491 -0.00118 0.00725
O12 0.00079 -0.00022 0.00174
O13 0.00649 0.00695 -0.00489
O14 -0.00256 -0.00026 -0.00209
O15 -0.00992 -0.03022 0.00995
O16 -0.00471 0.00322 -0.00475
O17 0.00624 0.02217 0.00555
O18 -0.00362 -0.00135 -0.00021
O19 0.00906 -0.00312 -0.00008
O20 -0.02677 0.01565 0.04961
O21 -0.00567 0.00362 -0.00108
O22 0.21183 -0.06111 -0.21074
O23 0.01111 -0.00286 0.00455
O24 -0.00172 0.00067 -0.00088
O25 -0.03963 0.01745 -0.01153
O26 -0.00190 -0.00142 -0.00402
O27 -0.00218 -0.00248 0.00064
O28 -0.00481 0.05460 0.00417
O29 -0.00028 -0.00118 -0.00070
O30 0.00489 0.00392 0.00048
O31 -0.00257 -0.00264 -0.00355
O32 -0.03903 -0.02520 0.00861
O33 0.00757 -0.00558 0.00172
O34 -0.00444 0.00031 0.00134
O35 -0.01462 0.00434 -0.00274
O36 0.00020 -0.00012 -0.00117
O37 -0.00206 -0.00212 -0.00451
O38 -0.00221 0.00299 -0.00741
O39 -0.00248 0.00048 -0.00023
O40 0.02742 -0.01420 0.03878
O41 -0.00138 -0.00207 0.00120
O42 -0.00081 0.00637 0.00222
V1 -0.00480 0.00305 -0.00598
V2 0.00455 -0.02686 -0.00434
V3 0.00565 0.00054 -0.00395
V4 0.00530 0.00112 0.00420
V5 -0.00536 0.01670 0.00939
V6 0.01206 -0.00164 -0.01866
V7 0.00136 -0.00971 -0.00845
V8 0.00495 0.00203 0.00395
V9 0.00750 0.01441 -0.00569
V10 -0.00934 0.00127 0.00180
V11 0.01373 -0.01056 0.02610
V12 -0.00444 -0.00505 -0.00334
Nb1 -0.00255 -0.00230 -0.01084
Nb2 -0.02720 -0.00037 0.00055
Nb3 -0.12810 0.03520 0.11571
Nb4 0.01269 -0.00072 0.00343
Sn1 0.00330 -0.00091 -0.02243
Sn2 -0.00168 -0.00265 0.00491

O22 moved by 0.00551 0.01395 0.00004; energy -89164.364791
O1 0.00055 -0.00012 -0.00021
O2 -0.00075 -0.00120 -0.00017
O3 0.00021 0.00046 0.00004
O4 0.00000 -0.00025 0.00071
O5 0.00084 -0.00092 0.00015
O6 -0.00150 0.00124 0.00303
O7 -0.00023 -0.00022 0.00072
O8 0.00018 0.00016 0.00091
O9 -0.00024 0.00027 -0.00024
O10 0.00052 -0.00005 -0.00059
O11 0.00222 -0.00056 0.00316
O12 -0.00012 -0.00023 0.00009
O13 -0.00276 -0.00051 -0.00044
O14 0.00001 -0.00120 -0.00107
O15 0.01074 0.00576 -0.01267
O16 -0.00242 0.00103 -0.00161
O17 -0.00351 0.02465 0.01477
O18 -0.00073 0.00040 0.00011
O19 -0.00275 0.00324 -0.00153
O20 -0.00046 0.00433 0.00321
O21 -0.00242 0.00214 -0.00031
O22 -0.02130 -0.05179 -0.00521
O23 0.00032 -0.00356 0.00601
O24 0.00017 0.00071 -0.00115
O25 -0.00218 -0.00410 -0.00223
O26 0.00068 0.00030 0.00135
O27 -0.00112 -0.00093 -0.00086
O28 -0.00352 -0.00480 0.00538
O29 0.00059 0.00270 0.00102
O30 0.00030 0.00032 0.00018
O31 0.00113 -0.00264 -0.00014
O32 -0.00029 -0.00971 -0.01204
O33 0.00085 0.00213 -0.00135
O34 0.00058 -0.00004 0.00004
O35 -0.00071 0.00027 0.00005
O36 -0.00040 0.00046 0.00098
O37 0.00756 0.00753 -0.00102
O38 -0.00047 0.00047 0.00028
O39 0.00023 -0.00009 0.00041
O40 0.00209 -0.00224 0.00148
O41 0.00938 0.00843 -0.00362
O42 0.00007 0.00071 0.00123
V1 -0.00027 0.00156 -0.00041
V2 0.00121 -0.00265 -0.00212
V3 0.00052 0.00062 0.00021
V4 -0.00078 -0.00142 -0.00058
V5 -0.00660 -0.01393 0.00490
V6 0.00169 0.00111 -0.00135
V7 -0.00422 -0.01371 -0.00381
V8 -0.00434 -0.00057 -0.00197
V9 -0.00319 -0.00065 -0.00049
V10 0.00187 -0.00402 0.00041
V11 0.00263 0.00516 0.00105
V12 0.00004 -0.00093 -0.00200
Nb1 -0.00130 -0.00088 -0.00340
Nb2 0.00117 0.01380 0.00584
Nb3 0.01432 0.03501 0.00423
Nb4 0.00188 0.00129 0.00100
Sn1 0.00008 0.00090 -0.00162
Sn2 0.00396 -0.00330 0.00129

O22 moved by -0.00551 -0.01395 -0.00004; energy -89164.364798
O1 0.00032 -0.00026 -0.00033
O2 0.00082 0.00051 -0.00051
O3 -0.00038 -0.00185 0.00004
O4 0.00024 -0.00012 0.00033
O5 -0.00185 0.00052 -0.00005
O6 0.00008 0.00003 0.00034
O7 0.00035 -0.00021 0.00107
O8 -0.00088 -0.00023 0.00137
O9 0.00058 -0.00030 0.00118
O10 0.00022 0.00016 -0.00118
O11 -0.00072 -0.00054 -0.00144
O12 0.00069 -0.00069 0.00090
O13 0.00272 -0.00128 0.00164
O14 -0.00096 0.00203 -0.00038
O15 -0.00984 -0.00340 0.01321
O16 0.00241 0.00042 0.00015
O17 0.00364 -0.02232 -0.01476
O18 -0.00091 -0.00116 0.00031
O19 0.00199 -0.00246 0.00092
O20 0.00017 -0.00434 -0.00318
O21 0.00357 -0.00128 0.00057
O22 0.02066 0.05126 0.00564
O23 -0.00111 0.00394 -0.00550
O24 -0.00025 0.00047 0.00037
O25 0.00213 0.00437 -0.00014
O26 -0.00102 -0.00035 0.00078
O27 0.00079 0.00102 -0.00144
O28 0.00358 0.00457 -0.00490
O29 -0.00019 -0.00151 -0.00020
O30 0.00009 -0.00054 -0.00037
O31 -0.00175 0.00268 0.00049
O32 -0.00058 0.01053 0.01318
O33 0.00094 -0.00169 0.00164
O34 -0.00094 0.00023 0.00052
O35 -0.00087 0.00045 -0.00007
O36 -0.00021 -0.00028 -0.00092
O37 -0.00623 -0.00729 0.00242
O38 0.00049 -0.00027 -0.00011
O39 -0.00068 0.00022 -0.00096
O40 -0.00278 0.00170 -0.00128
O41 -0.00821 -0.00811 0.00470
O42 0.00072 -0.00125 0.00065
V1 0.00136 -0.00151 0.00205
V2 -0.00085 0.00235 0.00042
V3 -0.00053 0.00082 0.00073
V4 0.00304 -0.00059 0.00032
V5 0.00585 0.01200 -0.00683
V6 -0.00204 -0.00003 0.00190
V7 0.00266 0.01194 0.00142
V8 0.00304 0.00040 0.00297
V9 0.00101 -0.00050 -0.00081
V10 -0.00148 0.00315 -0.00287
V11 -0.00233 -0.00366 -0.00117
V12 -0.00098 0.00097 -0.00055
Nb1 0.00074 0.00134 -0.00114
Nb2 -0.00225 -0.01564 -0.00250
Nb3 -0.01124 -0.03503 -0.00648
Nb4 0.00096 -0.00173 -0.00139
Sn1 0.00062 0.00016 0.00044
Sn2 -0.00439 0.00217 -0.00119

O22 moved by 0.00576 -0.00137 0.01378; energy -89164.363961
O1 0.00238 0.00821 0.00352
O2 -0.00601 -0.00615 0.00254
O3 0.00007 0.00057 0.00174
O4 0.00411 0.00412 0.00327
O5 0.01143 -0.00419 0.00302
O6 -0.00610 0.00372 0.01111
O7 -0.00748 0.00188 0.00417
O8 0.00123 0.00043 0.00122
O9 0.00260 -0.00079 0.00468
O10 0.00225 -0.00156 0.00982
O11 0.00448 -0.00081 0.00638
O12 0.00103 -0.00109 0.00293
O13 0.00355 -0.00282 0.00068
O14 -0.00089 0.00191 -0.00209
O15 -0.01394 -0.02784 0.00493
O16 0.00158 0.00008 -0.00230
O17 0.00076 0.02616 0.00556
O18 -0.00231 -0.00111 -0.00043
O19 0.00439 -0.00245 -0.00047
O20 -0.02034 0.01363 0.04611
O21 -0.00460 0.00285 -0.00092
O22 0.10557 -0.05018 -0.23033
O23 0.01719 -0.00266 0.04689
O24 -0.00078 0.00059 -0.00069
O25 -0.01359 0.00489 -0.02548
O26 -0.00137 -0.00089 -0.00591
O27 -0.00726 -0.00694 0.00330
O28 -0.00431 0.04882 0.00222
O29 -0.00018 -0.00234 -0.00102
O30 0.00374 0.00280 0.00056
O31 0.00433 -0.00211 -0.00034
O32 -0.03273 -0.03079 -0.01046
O33 0.00440 -0.00468 0.00163
O34 -0.00094 0.00008 -0.00195
O35 -0.00611 0.00114 -0.00122
O36 -0.00052 0.00035 0.00090
O37 0.00090 0.00548 -0.01003
O38 -0.00192 0.00169 -0.00730
O39 -0.00082 -0.00007 0.00181
O40 0.00579 -0.00358 0.04276
O41 0.00162 0.00067 -0.00058
O42 -0.00074 0.00528 0.00223
V1 -0.00898 0.00560 -0.02007
V2 0.00523 -0.02221 -0.00426
V3 0.00747 0.00282 -0.00589
V4 0.00209 -0.00219 0.00488
V5 -0.00154 0.01325 0.01653
V6 0.01275 -0.00204 -0.01831
V7 -0.00050 -0.01133 -0.00697
V8 0.00022 -0.00100 0.00244
V9 0.00437 0.01214 -0.00551
V10 -0.00342 0.00655 -0.00272
V11 -0.00365 0.00158 0.01484
V12 -0.00360 -0.00367 -0.00536
Nb1 -0.00540 -0.00596 -0.01241
Nb2 -0.00740 0.00097 0.02973
Nb3 -0.05013 0.02478 0.11397
Nb4 0.00276 -0.00249 0.00498
Sn1 -0.00059 -0.00017 -0.02288
Sn2 -0.00014 0.00105 0.00454

O22 moved by -0.00576 0.00137 -0.01378; energy -89164.363964
O1 -0.00152 -0.00874 -0.00408
O2 0.00593 0.00530 -0.00319
O3 -0.00023 -0.00185 -0.00162
O4 -0.00378 -0.00439 -0.00221
O5 -0.01255 0.00383 -0.00288
O6 0.00458 -0.00241 -0.00757
O7 0.00761 -0.00235 -0.00235
O8 -0.00216 -0.00041 0.00147
O9 -0.00224 0.00076 -0.00366
O10 -0.00168 0.00162 -0.01285
O11 -0.00296 -0.00030 -0.00457
O12 -0.00043 0.00019 -0.00185
O13 -0.00361 0.00101 0.00050
O14 -0.00001 -0.00141 0.00059
O15 0.01478 0.03045 -0.00397
O16 -0.00159 0.00134 0.00082
O17 -0.00078 -0.02353 -0.00516
O18 0.00085 0.00052 0.00085
O19 -0.00521 0.00323 -0.00013
O20 0.02045 -0.01389 -0.04716
O21 0.00571 -0.00198 0.00115
O22 -0.10373 0.04932 0.22988
O23 -0.01839 0.00297 -0.04748
O24 0.00068 0.00058 -0.00008
O25 0.01360 -0.00461 0.02318
O26 0.00121 0.00088 0.00923
O27 0.00699 0.00706 -0.00562
O28 0.00452 -0.04900 -0.00191
O29 0.00047 0.00320 0.00167
O30 -0.00367 -0.00367 -0.00071
O31 -0.00482 0.00248 0.00088
O32 0.03213 0.03185 0.01119
O33 -0.00185 0.00503 -0.00139
O34 0.00062 0.00008 0.00237
O35 0.00399 -0.00027 0.00124
O36 -0.00017 -0.00012 -0.00074
O37 0.00001 -0.00551 0.01125
O38 0.00190 -0.00148 0.00721
O39 0.00051 0.00020 -0.00223
O40 -0.00654 0.00302 -0.04183
O41 -0.00042 -0.00031 0.00166
O42 0.00152 -0.00560 -0.00030
V1 0.01014 -0.00554 0.02181
V2 -0.00456 0.02217 0.00271
V3 -0.00756 -0.00138 0.00671
V4 -0.00014 0.00043 -0.00586
V5 0.00100 -0.01520 -0.01856
V6 -0.01291 0.00292 0.01967
V7 -0.00103 0.00951 0.00454
V8 -0.00144 0.00079 -0.00137
V9 -0.00685 -0.01333 0.00420
V10 0.00355 -0.00718 0.00041
V11 0.00419 -0.00025 -0.01500
V12 0.00259 0.00358 0.00265
Nb1 0.00494 0.00638 0.00747
Nb2 0.00954 -0.00461 -0.02951
Nb3 0.04777 -0.02257 -0.11131
Nb4 0.00006 0.00218 -0.00525
Sn1 0.00134 0.00125 0.02148
Sn2 -0.00035 -0.00226 -0.00435

O23 moved by 0.01500 0.00000 -0.00001; energy -89164.363935
O1 0.00144 0.04223 0.01188
O2 0.00853 0.00602 -0.00073
O3 -0.00044 0.00002 -0.00161
O4 -0.00099 -0.00432 0.00103
O5 0.02973 -0.01426 0.02427
O6 -0.00503 0.00389 0.00856
O7 -0.00540 0.00230 0.00040
O8 0.00388 0.00448 -0.00321
O9 0.00508 -0.00049 0.00706
O10 -0.00255 0.00186 -0.00561
O11 -0.00585 0.00253 -0.00905
O12 0.00091 -0.00292 -0.00016
O13 -0.00504 -0.00612 0.00487
O14 0.00497 0.00106 -0.00338
O15 0.01674 0.03272 0.01121
O16 0.00113 -0.00276 -0.00301
O17 -0.00206 -0.02424 0.00082
O18 0.00291 0.00139 -0.00013
O19 -0.00805 0.00385 -0.00168
O20 0.03555 -0.01698 -0.02834
O21 0.00512 -0.00249 0.00014
O22 -0.01143 0.00504 0.02450
O23 -0.17111 0.03491 -0.10779
O24 0.00267 0.00007 -0.00392
O25 0.03781 -0.01008 0.03893
O26 -0.00097 0.00101 -0.00239
O27 -0.03371 -0.02161 -0.00012
O28 -0.00110 0.00371 0.00118
O29 0.00063 0.00048 0.00144
O30 -0.00123 -0.00147 0.00010
O31 0.00046 0.00529 0.00505
O32 -0.00203 -0.00032 0.00027
O33 0.00207 -0.00052 0.00056
O34 0.00389 0.00020 -0.00178
O35 0.00366 -0.00211 0.00228
O36 0.00016 -0.00060 0.00144
O37 0.00269 -0.00017 0.00549
O38 0.00034 -0.00059 0.00134
O39 0.00248 -0.00167 0.00563
O40 0.00324 -0.00111 0.00899
O41 0.00262 0.00248 -0.00086
O42 0.00197 -0.00857 -0.00025
V1 0.06228 -0.01537 0.02422
V2 0.00429 -0.00112 -0.00620
V3 0.01189 0.00908 -0.00647
V4 -0.00673 -0.00695 0.00739
V5 0.00345 -0.01792 -0.00940
V6 -0.01328 0.00440 0.02026
V7 -0.00079 0.00941 0.01205
V8 -0.00641 -0.00077 -0.00428
V9 -0.00279 0.00125 0.00081
V10 0.00033 0.00319 -0.00889
V11 -0.00181 0.00385 -0.02461
V12 -0.00040 0.00833 -0.00161
Nb1 -0.00233 -0.02355 -0.00137
Nb2 0.04390 -0.00926 0.01215
Nb3 0.00797 -0.00249 -0.01255
Nb4 -0.00768 0.00270 0.00833
Sn1 -0.01639 0.00147 -0.00532
Sn2 0.00080 0.00156 0.00204

O23 moved by -0.01500 0.00000 0.00001; energy -89164.363981
O1 -0.00043 -0.04183 -0.01204
O2 -0.00825 -0.00655 0.00005
O3 0.00026 -0.00144 0.00166
O4 0.00121 0.00390 0.00002
O5 -0.03020 0.01384 -0.02476
O6 0.00352 -0.00256 -0.00505
O7 0.00534 -0.00266 0.00138
O8 -0.00447 -0.00455 0.00534
O9 -0.00461 0.00047 -0.00598
O10 0.00319 -0.00168 0.00366
O11 0.00723 -0.00356 0.01060
O12 -0.00031 0.00193 0.00118
O13 0.00482 0.00418 -0.00357
O14 -0.00596 -0.00022 0.00192
O15 -0.01563 -0.02937 -0.01001
O16 -0.00110 0.00422 0.00152
O17 0.00189 0.02643 -0.00055
O18 -0.00449 -0.00215 0.00054
O19 0.00714 -0.00306 0.00105
O20 -0.03457 0.01627 0.02696
O21 -0.00396 0.00332 0.00011
O22 0.01157 -0.00545 -0.02481
O23 0.16363 -0.03311 0.10384
O24 -0.00270 0.00112 0.00306
O25 -0.03656 0.01006 -0.04035
O26 0.00062 -0.00106 0.00446
O27 0.03289 0.02131 -0.00180
O28 0.00123 -0.00375 -0.00080
O29 -0.00022 0.00070 -0.00061
O30 0.00158 0.00120 -0.00029
O31 -0.00106 -0.00510 -0.00458
O32 0.00117 0.00093 0.00074
O33 -0.00022 0.00096 -0.00030
O34 -0.00419 0.00001 0.00232
O35 -0.00514 0.00276 -0.00225
O36 -0.00074 0.00076 -0.00139
O37 -0.00153 0.00017 -0.00401
O38 -0.00031 0.00078 -0.00116
O39 -0.00289 0.00175 -0.00604
O40 -0.00374 0.00046 -0.00847
O41 -0.00140 -0.00211 0.00191
O42 -0.00114 0.00776 0.00210
V1 -0.06117 0.01534 -0.02241
V2 -0.00384 0.00079 0.00439
V3 -0.01151 -0.00738 0.00724
V4 0.00883 0.00494 -0.00751
V5 -0.00401 0.01569 0.00717
V6 0.01260 -0.00320 -0.01912
V7 -0.00074 -0.01103 -0.01418
V8 0.00502 0.00056 0.00520
V9 0.00055 -0.00231 -0.00206
V10 0.00010 -0.00396 0.00628
V11 0.00207 -0.00225 0.02384
V12 -0.00058 -0.00808 -0.00097
Nb1 0.00162 0.02350 -0.00316
Nb2 -0.03957 0.00525 -0.00649
Nb3 -0.00679 0.00329 0.01268
Nb4 0.01037 -0.00320 -0.00855
Sn1 0.01682 -0.00047 0.00395
Sn2 -0.00122 -0.00263 -0.00190

O23 moved by 0.00551 0.01395 0.00004; energy -89164.364726
O1 0.00498 -0.00914 0.01500
O2 0.00021 -0.00061 0.00000
O3 0.00064 0.00361 0.00059
O4 -0.00017 -0.00032 0.00055
O5 -0.00217 -0.00238 0.00075
O6 -0.00172 0.00153 0.00357
O7 0.00092 -0.00045 0.00081
O8 0.00235 0.00529 0.00361
O9 0.00131 -0.00014 0.00190
O10 0.00035 -0.00022 -0.00098
O11 0.00114 -0.00019 0.00236
O12 -0.00063 0.00083 -0.00017
O13 -0.00106 -0.00197 0.00109
O14 0.00280 -0.00246 -0.00195
O15 0.01428 0.01331 0.00926
O16 -0.00285 0.00083 0.00005
O17 -0.00806 0.01556 -0.00462
O18 0.00048 0.00098 0.00019
O19 -0.00243 0.00198 -0.00037
O20 -0.00178 -0.00371 -0.00094
O21 -0.00189 0.00213 0.00017
O22 -0.00117 -0.00320 0.00427
O23 -0.03046 -0.05746 0.02610
O24 0.00025 0.00053 -0.00023
O25 0.00555 0.00182 0.00338
O26 0.00008 0.00061 -0.00027
O27 -0.00151 0.00306 -0.01746
O28 -0.00011 0.00101 0.00044
O29 0.00037 0.00134 0.00047
O30 0.00005 -0.00006 -0.00010
O31 -0.00034 -0.00054 0.00012
O32 -0.00087 -0.00033 0.00017
O33 0.00089 0.00018 -0.00003
O34 0.00074 0.00004 -0.00020
O35 0.00004 -0.00019 0.00018
O36 -0.00036 0.00028 0.00017
O37 0.00101 -0.00002 0.00237
O38 -0.00017 0.00033 0.00008
O39 -0.00016 0.00089 -0.00122
O40 -0.00017 -0.00042 0.00044
O41 0.00504 0.00488 -0.00155
O42 0.00023 0.00046 0.00103
V1 0.00668 0.05054 -0.03779
V2 0.00100 -0.00110 -0.00189
V3 -0.00421 -0.00457 0.00201
V4 -0.00490 -0.00370 0.00296
V5 -0.00141 -0.01100 -0.00529
V6 -0.00029 0.00065 0.00011
V7 -0.00112 -0.01078 -0.00413
V8 -0.00114 -0.00056 0.00037
V9 -0.00151 -0.00013 0.00024
V10 0.00035 -0.00033 -0.00200
V11 0.00017 0.00320 -0.00259
V12 0.00046 -0.00084 -0.00075
Nb1 -0.00165 -0.00642 -0.00788
Nb2 0.01663 0.00582 0.00882
Nb3 0.00194 0.00063 -0.00086
Nb4 0.00086 0.00382 0.00108
Sn1 -0.00017 0.00118 -0.00115
Sn2 0.00269 -0.00412 -0.00027

O23 moved by -0.00551 -0.01395 -0.00004; energy -89164.364719
O1 -0.00406 0.00885 -0.01578
O2 -0.00011 -0.00005 -0.00067
O3 -0.00081 -0.00500 -0.00051
O4 0.00041 -0.00007 0.00050
O5 0.00152 0.00186 -0.00066
O6 0.00031 -0.00026 -0.00022
O7 -0.00081 0.00002 0.00098
O8 -0.00310 -0.00550 -0.00142
O9 -0.00097 0.00012 -0.00098
O10 0.00038 0.00034 -0.00081
O11 0.00037 -0.00090 -0.00062
O12 0.00119 -0.00175 0.00115
O13 0.00100 0.00018 0.00010
O14 -0.00381 0.00333 0.00051
O15 -0.01324 -0.01069 -0.00815
O16 0.00283 0.00063 -0.00151
O17 0.00820 -0.01308 0.00507
O18 -0.00213 -0.00175 0.00024
O19 0.00167 -0.00125 -0.00022
O20 0.00161 0.00362 0.00055
O21 0.00302 -0.00128 0.00007
O22 0.00164 0.00261 -0.00508
O23 0.02975 0.05921 -0.02827
O24 -0.00032 0.00065 -0.00057
O25 -0.00563 -0.00149 -0.00591
O26 -0.00042 -0.00067 0.00241
O27 0.00116 -0.00298 0.01481
O28 0.00026 -0.00114 -0.00007
O29 0.00003 -0.00015 0.00035
O30 0.00034 -0.00017 -0.00010
O31 -0.00029 0.00058 0.00022
O32 0.00004 0.00095 0.00083
O33 0.00092 0.00029 0.00028
O34 -0.00111 0.00015 0.00077
O35 -0.00165 0.00091 -0.00021
O36 -0.00025 -0.00010 -0.00013
O37 0.00012 0.00002 -0.00095
O38 0.00019 -0.00012 0.00008
O39 -0.00031 -0.00075 0.00066
O40 -0.00036 -0.00022 -0.00004
O41 -0.00386 -0.00456 0.00263
O42 0.00056 -0.00104 0.00086
V1 -0.00518 -0.05170 0.04307
V2 -0.00064 0.00080 0.00020
V3 0.00421 0.00599 -0.00106
V4 0.00721 0.00173 -0.00324
V5 0.00076 0.00907 0.00318
V6 -0.00012 0.00046 0.00050
V7 -0.00044 0.00905 0.00177
V8 -0.00013 0.00038 0.00066
V9 -0.00068 -0.00098 -0.00154
V10 0.00006 -0.00055 -0.00044
V11 0.00015 -0.00170 0.00249
V12 -0.00140 0.00092 -0.00179
Nb1 0.00102 0.00685 0.00340
Nb2 -0.01782 -0.00849 -0.00734
Nb3 -0.00092 0.00024 0.00121
Nb4 0.00199 -0.00430 -0.00144
Sn1 0.00075 -0.00013 -0.00014
Sn2 -0.00311 0.00298 0.00035

O23 moved by 0.00576 -0.00137 0.01378; energy -89164.361552
O1 0.00789 0.08525 0.02821
O2 0.01068 0.00782 -0.00065
O3 -0.00123 -0.00414 -0.00408
O4 -0.00148 -0.00717 0.00147
O5 0.07390 -0.02846 0.00944
O6 -0.00843 0.00647 0.01368
O7 -0.01195 0.00411 0.00052
O8 0.00600 -0.00021 -0.01391
O9 0.00865 -0.00016 0.01149
O10 -0.00289 0.00211 -0.00348
O11 -0.01065 0.00555 -0.01941
O12 0.00052 -0.00383 -0.00431
O13 -0.00650 -0.00825 0.00733
O14 -0.00052 0.00074 -0.00332
O15 0.02079 0.04029 0.00975
O16 -0.00426 0.00002 -0.00262
O17 0.00424 -0.04780 -0.00084
O18 0.00192 0.00049 -0.00086
O19 -0.00951 0.00522 -0.00231
O20 0.02380 -0.01211 -0.03692
O21 0.00826 -0.00436 -0.00060
O22 -0.00832 0.00940 0.05968
O23 -0.16470 0.08407 -0.44876
O24 0.00365 -0.00023 -0.01224
O25 0.04632 -0.01417 0.05448
O26 -0.00237 0.00050 -0.00223
O27 -0.06054 -0.05209 0.02402
O28 -0.00229 0.00899 0.00287
O29 0.00084 0.00051 0.00264
O30 -0.00141 -0.00156 0.00079
O31 0.00131 0.00792 0.00841
O32 -0.00461 -0.00251 0.00209
O33 0.00334 -0.00147 0.00168
O34 0.00349 0.00086 0.00032
O35 0.00453 -0.00278 0.00358
O36 0.00084 -0.00122 0.00253
O37 0.00456 -0.00031 0.00857
O38 0.00093 -0.00059 0.00409
O39 0.00483 -0.00448 0.01290
O40 0.00678 -0.00274 0.01980
O41 0.00245 0.00209 -0.00109
O42 0.00205 -0.00841 -0.00045
V1 0.09251 -0.07165 0.34345
V2 0.00682 -0.00373 -0.01220
V3 0.02813 0.02485 -0.01513
V4 -0.00197 0.00011 0.01174
V5 0.00286 -0.02304 -0.01238
V6 -0.01337 0.00281 0.01936
V7 -0.00116 0.02047 0.02551
V8 -0.01087 -0.00059 -0.01050
V9 -0.00218 0.00283 -0.00323
V10 -0.00081 0.00535 -0.01512
V11 -0.00345 0.00440 -0.03435
V12 0.00056 0.01098 0.00019
Nb1 -0.00731 -0.04220 0.00911
Nb2 -0.02936 0.00857 -0.01313
Nb3 0.01595 -0.00624 -0.03414
Nb4 0.00096 -0.00094 0.01439
Sn1 -0.02865 0.00463 -0.01024
Sn2 0.00043 0.00002 0.00443

O23 moved by -0.00576 0.00137 -0.01378; energy -89164.361403
O1 -0.00698 -0.08702 -0.02895
O2 -0.01066 -0.00857 0.00001
O3 0.00105 0.00270 0.00420
O4 0.00178 0.00692 -0.00042
O5 -0.07626 0.02860 -0.00922
O6 0.00701 -0.00522 -0.01031
O7 0.01205 -0.00455 0.00129
O8 -0.00665 0.00037 0.01640
O9 -0.00832 0.00013 -0.01054
O10 0.00364 -0.00201 0.00173
O11 0.01213 -0.00660 0.02111
O12 0.00011 0.00285 0.00543
O13 0.00632 0.00635 -0.00610
O14 -0.00026 0.00011 0.00181
O15 -0.01999 -0.03730 -0.00893
O16 0.00443 0.00134 0.00108
O17 -0.00434 0.04981 0.00104
O18 -0.00349 -0.00120 0.00128
O19 0.00863 -0.00447 0.00167
O20 -0.02430 0.01207 0.03619
O21 -0.00706 0.00517 0.00085
O22 0.00866 -0.00971 -0.05905
O23 0.16562 -0.08929 0.48035
O24 -0.00375 0.00142 0.01162
O25 -0.04561 0.01424 -0.05599
O26 0.00203 -0.00054 0.00426
O27 0.06094 0.05267 -0.02608
O28 0.00243 -0.00900 -0.00251
O29 -0.00045 0.00064 -0.00184
O30 0.00181 0.00133 -0.00100
O31 -0.00190 -0.00775 -0.00802
O32 0.00367 0.00305 -0.00113
O33 -0.00157 0.00194 -0.00144
O34 -0.00378 -0.00068 0.00016
O35 -0.00598 0.00344 -0.00360
O36 -0.00147 0.00141 -0.00246
O37 -0.00343 0.00031 -0.00719
O38 -0.00092 0.00079 -0.00401
O39 -0.00532 0.00461 -0.01350
O40 -0.00732 0.00208 -0.01938
O41 -0.00130 -0.00177 0.00218
O42 -0.00125 0.00783 0.00235
V1 -0.09852 0.07873 -0.37685
V2 -0.00645 0.00339 0.01054
V3 -0.02810 -0.02341 0.01610
V4 0.00397 -0.00235 -0.01187
V5 -0.00337 0.02103 0.01029
V6 0.01305 -0.00171 -0.01890
V7 -0.00035 -0.02220 -0.02771
V8 0.00958 0.00037 0.01157
V9 -0.00005 -0.00389 0.00197
V10 0.00130 -0.00613 0.01267
V11 0.00367 -0.00284 0.03401
V12 -0.00161 -0.01095 -0.00287
Nb1 0.00689 0.04283 -0.01404
Nb2 0.03450 -0.01235 0.01748
Nb3 -0.01464 0.00706 0.03440
Nb4 0.00150 0.00060 -0.01476
Sn1 0.02961 -0.00367 0.00894
Sn2 -0.00092 -0.00101 -0.00429

O24 moved by 0.01500 0.00000 -0.00001; energy -89164.364140
O1 0.00053 -0.00287 -0.00089
O2 0.00218 0.00957 0.00394
O3 -0.00013 -0.00545 -0.00023
O4 -0.00186 0.00080 -0.00244
O5 0.01541 -0.00799 -0.00943
O6 -0.00122 0.00042 0.00261
O7 0.01582 -0.00449 0.01415
O8 0.00174 -0.00156 -0.00217
O9 0.00032 -0.00042 0.00109
O10 0.00114 0.00010 0.00147
O11 0.00140 -0.00198 0.00087
O12 0.00039 0.00117 -0.00262
O13 -0.00020 -0.00092 0.00053
O14 0.00087 -0.02057 -0.00342
O15 0.00771 0.00090 -0.00504
O16 0.01283 0.00750 0.00862
O17 0.00047 0.00176 -0.00014
O18 -0.00248 -0.00160 -0.00016
O19 0.00412 -0.00088 -0.00005
O20 0.00175 0.00028 -0.00223
O21 -0.00434 0.00415 -0.00080
O22 0.00192 -0.00071 -0.00189
O23 0.00227 -0.00059 0.00306
O24 -0.14288 0.06814 -0.10834
O25 -0.00113 0.00071 -0.00375
O26 0.00068 -0.00098 0.00314
O27 0.00527 0.00451 -0.00323
O28 0.00038 -0.00080 0.00110
O29 0.00017 0.00199 0.00103
O30 0.00063 0.00025 0.00016
O31 -0.00076 -0.00133 0.00027
O32 0.00045 0.00043 0.00172
O33 0.00053 0.00049 0.00043
O34 -0.02908 0.01253 0.01565
O35 -0.00104 0.00035 0.00037
O36 -0.00077 0.00049 0.00123
O37 -0.00204 0.00117 -0.00154
O38 0.00069 0.00063 0.00226
O39 0.00258 -0.00118 0.00517
O40 -0.00044 -0.00058 0.00197
O41 0.00199 -0.00319 -0.00209
O42 -0.00019 0.00441 0.00130
V1 -0.01047 0.00234 0.00018
V2 -0.00046 -0.00002 -0.00306
V3 -0.01416 0.00549 -0.00286
V4 -0.00055 0.00815 0.00159
V5 -0.00415 0.00273 0.00670
V6 -0.00545 -0.00562 -0.00176
V7 0.00361 0.00346 0.00067
V8 0.00187 -0.00222 -0.00854
V9 -0.00113 -0.00101 -0.00313
V10 0.00066 -0.00126 -0.00209
V11 0.00144 0.00194 0.00147
V12 0.00052 -0.00378 0.00030
Nb1 -0.00103 0.00622 -0.00207
Nb2 -0.00641 -0.00509 0.00510
Nb3 -0.00174 0.00190 -0.00288
Nb4 0.12321 -0.05811 0.14079
Sn1 0.02185 -0.01131 -0.05290
Sn2 -0.00326 -0.00849 0.00083

O24 moved by -0.01500 0.00000 0.00001; energy -89164.364138
O1 0.00033 0.00243 0.00033
O2 -0.00204 -0.01021 -0.00454
O3 -0.00003 0.00419 0.00033
O4 0.00211 -0.00109 0.00345
O5 -0.01614 0.00743 0.00933
O6 -0.00023 0.00088 0.00080
O7 -0.01569 0.00405 -0.01249
O8 -0.00252 0.00152 0.00459
O9 -0.00001 0.00041 -0.00019
O10 -0.00045 -0.00001 -0.00364
O11 0.00013 0.00086 0.00092
O12 0.00021 -0.00208 0.00370
O13 0.00012 -0.00088 0.00066
O14 -0.00188 0.02134 0.00194
O15 -0.00721 0.00136 0.00603
O16 -0.01287 -0.00621 -0.00981
O17 -0.00047 0.00091 0.00046
O18 0.00090 0.00090 0.00059
O19 -0.00494 0.00165 -0.00056
O20 -0.00173 -0.00048 0.00168
O21 0.00546 -0.00334 0.00104
O22 -0.00141 0.00014 0.00114
O23 -0.00311 0.00093 -0.00261
O24 0.14354 -0.06550 0.10267
O25 0.00126 -0.00049 0.00145
O26 -0.00098 0.00094 -0.00064
O27 -0.00563 -0.00446 0.00095
O28 -0.00023 0.00068 -0.00073
O29 0.00013 -0.00113 -0.00032
O30 -0.00032 -0.00064 -0.00034
O31 0.00023 0.00173 0.00018
O32 -0.00121 0.00035 -0.00072
O33 0.00160 -0.00010 -0.00016
O34 0.02852 -0.01223 -0.01517
O35 -0.00080 0.00044 -0.00039
O36 0.00007 -0.00028 -0.00107
O37 0.00297 -0.00109 0.00271
O38 -0.00069 -0.00041 -0.00219
O39 -0.00285 0.00125 -0.00555
O40 -0.00009 -0.00006 -0.00153
O41 -0.00077 0.00363 0.00317
O42 0.00099 -0.00490 0.00060
V1 0.01157 -0.00223 0.00145
V2 0.00090 -0.00026 0.00140
V3 0.01410 -0.00406 0.00368
V4 0.00270 -0.01012 -0.00209
V5 0.00353 -0.00468 -0.00859
V6 0.00503 0.00665 0.00263
V7 -0.00527 -0.00523 -0.00309
V8 -0.00312 0.00202 0.00957
V9 -0.00115 -0.00011 0.00184
V10 -0.00038 0.00061 -0.00025
V11 -0.00100 -0.00063 -0.00173
V12 -0.00149 0.00379 -0.00295
Nb1 0.00051 -0.00583 -0.00257
Nb2 0.00616 0.00274 -0.00314
Nb3 0.00271 -0.00105 0.00320
Nb4 -0.12000 0.05612 -0.13664
Sn1 -0.02197 0.01250 0.05196
Sn2 0.00287 0.00732 -0.00072

O24 moved by 0.00551 0.01395 0.00004; energy -89164.364737
O1 0.00049 0.00016 -0.00029
O2 0.00897 0.01657 0.01011
O3 -0.00040 -0.00157 -0.00057
O4 0.01080 0.00904 -0.01103
O5 -0.00046 -0.00350 -0.00027
O6 -0.00097 0.00080 0.00140
O7 0.00263 -0.00347 0.00345
O8 -0.00205 0.00086 0.00295
O9 -0.00050 0.00046 0.00015
O10 0.00143 -0.00020 0.00142
O11 -0.00146 0.00154 -0.00179
O12 0.00202 -0.00022 0.00202
O13 0.00046 -0.00038 0.00045
O14 -0.00720 0.00831 -0.00911
O15 0.00329 -0.00143 -0.00197
O16 -0.00439 -0.01121 0.00991
O17 0.00052 0.00701 0.00133
O18 0.00131 0.00195 0.00026
O19 -0.00088 0.00031 -0.00020
O20 0.00261 -0.00043 -0.00374
O21 -0.00010 0.01434 0.00386
O22 0.00080 -0.00029 -0.00092
O23 0.00005 0.00005 0.00059
O24 0.00954 -0.07288 0.01394
O25 0.00106 0.00082 -0.00222
O26 -0.00070 0.00098 -0.00007
O27 0.00059 0.00033 -0.00144
O28 0.00005 -0.00068 0.00012
O29 0.00027 0.00121 0.00082
O30 0.00060 0.00072 -0.00023
O31 -0.00032 -0.00064 -0.00014
O32 -0.00098 -0.00023 0.00048
O33 0.00004 0.00067 0.00028
O34 0.00291 -0.00190 -0.00233
O35 -0.00040 0.00041 -0.00001
O36 0.00192 -0.00045 -0.00260
O37 0.00095 -0.00051 0.00089
O38 0.00041 0.00010 0.00058
O39 0.00027 -0.00025 -0.00012
O40 -0.00061 -0.00079 0.00014
O41 -0.00492 -0.00126 0.00407
O42 -0.00038 0.00896 0.00162
V1 -0.00065 0.00033 0.00047
V2 -0.00009 -0.00050 -0.00062
V3 -0.00223 0.00270 0.00097
V4 0.00231 -0.00870 -0.00104
V5 0.00274 0.00468 -0.00142
V6 -0.01083 -0.00861 -0.00138
V7 0.00873 -0.01165 -0.00312
V8 -0.00234 0.00130 0.00304
V9 -0.00101 -0.00130 -0.00107
V10 0.00062 -0.00172 -0.00155
V11 -0.00038 0.00060 0.00110
V12 -0.00976 -0.00832 -0.00075
Nb1 0.00348 -0.00149 -0.00160
Nb2 -0.00541 -0.00448 0.00434
Nb3 0.00092 0.00159 0.00015
Nb4 -0.00610 0.04588 -0.04379
Sn1 -0.00101 0.01855 0.02803
Sn2 -0.00624 -0.00218 -0.00352

O24 moved by -0.00551 -0.01395 -0.00004; energy -89164.364729
O1 0.00038 -0.00055 -0.00025
O2 -0.00898 -0.01763 -0.01101
O3 0.00023 0.00021 0.00065
O4 -0.01046 -0.00932 0.01187
O5 -0.00062 0.00314 0.00043
O6 -0.00047 0.00049 0.00200
O7 -0.00247 0.00305 -0.00163
O8 0.00129 -0.00091 -0.00056
O9 0.00085 -0.00049 0.00079
O10 -0.00075 0.00032 -0.00355
O11 0.00296 -0.00264 0.00355
O12 -0.00142 -0.00071 -0.00095
O13 -0.00054 -0.00142 0.00074
O14 0.00639 -0.00753 0.00783
O15 -0.00265 0.00380 0.00290
O16 0.00430 0.01244 -0.01130
O17 -0.00052 -0.00427 -0.00099
O18 -0.00290 -0.00268 0.00017
O19 0.00010 0.00043 -0.00039
O20 -0.00266 0.00029 0.00330
O21 0.00128 -0.01319 -0.00348
O22 -0.00031 -0.00026 0.00017
O23 -0.00092 0.00032 -0.00020
O24 -0.00897 0.07198 -0.01347
O25 -0.00097 -0.00059 -0.00009
O26 0.00039 -0.00104 0.00249
O27 -0.00092 -0.00025 -0.00085
O28 0.00009 0.00056 0.00024
O29 0.00008 -0.00020 -0.00007
O30 -0.00028 -0.00109 0.00003
O31 -0.00025 0.00088 0.00054
O32 0.00020 0.00099 0.00051
O33 0.00200 -0.00025 -0.00002
O34 -0.00298 0.00195 0.00259
O35 -0.00136 0.00036 -0.00001
O36 -0.00252 0.00063 0.00263
O37 0.00013 0.00053 0.00041
O38 -0.00040 0.00010 -0.00049
O39 -0.00066 0.00036 -0.00038
O40 0.00007 0.00016 0.00027
O41 0.00603 0.00157 -0.00293
O42 0.00118 -0.00953 0.00027
V1 0.00181 -0.00030 0.00120
V2 0.00052 0.00023 -0.00102
V3 0.00217 -0.00125 -0.00006
V4 -0.00015 0.00678 0.00060
V5 -0.00339 -0.00654 -0.00060
V6 0.01056 0.00970 0.00219
V7 -0.01018 0.00978 0.00064
V8 0.00102 -0.00146 -0.00186
V9 -0.00125 0.00018 -0.00020
V10 -0.00031 0.00099 -0.00084
V11 0.00076 0.00079 -0.00132
V12 0.00873 0.00838 -0.00183
Nb1 -0.00401 0.00192 -0.00302
Nb2 0.00524 0.00197 -0.00240
Nb3 0.00011 -0.00077 0.00021
Nb4 0.00796 -0.04467 0.04135
Sn1 0.00166 -0.01686 -0.02833
Sn2 0.00578 0.00111 0.00358

O24 moved by 0.00576 -0.00137 0.01378; energy -89164.361258
O1 0.00193 0.00650 0.00130
O2 0.01753 0.03413 0.00880
O3 -0.00108 -0.01246 -0.00251
O4 -0.03008 -0.03127 0.01571
O5 -0.02818 0.00995 -0.00131
O6 -0.00256 0.00087 0.00546
O7 0.04042 -0.01054 0.02399
O8 0.00738 -0.00390 -0.01211
O9 0.00092 -0.00077 0.00370
O10 0.00277 -0.00044 0.00758
O11 0.00041 -0.00175 -0.00409
O12 -0.00357 0.00276 -0.01880
O13 -0.00141 -0.00180 0.00156
O14 0.01019 -0.07076 -0.01705
O15 0.00080 -0.00404 -0.00544
O16 0.05115 0.04369 -0.00099
O17 0.00061 0.00347 -0.00065
O18 -0.00748 -0.00584 -0.00182
O19 0.00703 -0.00046 -0.00073
O20 0.00606 -0.00243 -0.01238
O21 -0.00689 0.00779 -0.00517
O22 0.00139 -0.00139 -0.00166
O23 -0.00261 0.00137 -0.00918
O24 -0.16676 0.09557 -0.49811
O25 -0.00549 -0.00027 -0.00508
O26 0.00216 -0.00266 0.00872
O27 0.00275 0.00230 -0.00221
O28 0.00107 -0.00231 0.00338
O29 0.00030 0.00608 0.00366
O30 0.00184 0.00047 0.00171
O31 -0.00223 -0.00343 0.00246
O32 0.00405 0.00119 0.00484
O33 -0.00037 0.00108 0.00160
O34 -0.04510 0.01771 0.05920
O35 -0.00083 -0.00026 0.00190
O36 -0.00727 0.00292 0.01138
O37 -0.00362 0.00162 0.00095
O38 0.00248 0.00150 0.00932
O39 0.00618 -0.00287 0.01528
O40 0.00149 -0.00103 0.01073
O41 0.00258 0.00168 -0.00336
O42 0.00009 0.00256 0.00051
V1 0.00725 -0.00918 0.00757
V2 -0.00302 0.00122 -0.01124
V3 -0.02502 0.01603 -0.00626
V4 -0.00492 0.03068 0.00729
V5 -0.00065 0.00149 0.00786
V6 -0.02049 -0.00884 -0.00025
V7 0.00270 -0.00105 0.00780
V8 0.00855 -0.00907 -0.03322
V9 -0.00137 -0.00170 -0.01044
V10 0.00207 -0.00328 -0.00715
V11 0.00392 0.00532 -0.00153
V12 0.02752 0.00563 0.00663
Nb1 -0.00295 0.00607 0.00321
Nb2 0.00239 0.00012 0.01673
Nb3 -0.00769 0.00372 -0.01407
Nb4 0.16919 -0.11947 0.33462
Sn1 -0.00982 0.01819 0.07963
Sn2 -0.00575 -0.02045 0.01179

O24 moved by -0.00576 0.00137 -0.01378; energy -89164.361374
O1 -0.00104 -0.00678 -0.00179
O2 -0.01750 -0.03507 -0.00927
O3 0.00095 0.01134 0.00268
O4 0.03057 0.03119 -0.01471
O5 0.02667 -0.01016 0.00172
O6 0.00102 0.00048 -0.00186
O7 -0.04069 0.01008 -0.02261
O8 -0.00826 0.00392 0.01471
O9 -0.00057 0.00076 -0.00267
O10 -0.00220 0.00047 -0.01072
O11 0.00116 0.00062 0.00595
O12 0.00417 -0.00368 0.01988
O13 0.00136 0.00003 -0.00039
O14 -0.01107 0.07002 0.01498
O15 0.00000 0.00618 0.00621
O16 -0.05026 -0.04144 -0.00061
O17 -0.00060 -0.00082 0.00093
O18 0.00597 0.00523 0.00222
O19 -0.00775 0.00125 0.00011
O20 -0.00586 0.00217 0.01153
O21 0.00792 -0.00709 0.00530
O22 -0.00074 0.00075 0.00065
O23 0.00174 -0.00103 0.00949
O24 0.15042 -0.08146 0.48314
O25 0.00554 0.00052 0.00258
O26 -0.00229 0.00262 -0.00509
O27 -0.00332 -0.00247 0.00003
O28 -0.00091 0.00215 -0.00300
O29 -0.00013 -0.00556 -0.00310
O30 -0.00173 -0.00132 -0.00183
O31 0.00178 0.00416 -0.00183
O32 -0.00450 0.00009 -0.00386
O33 0.00330 -0.00086 -0.00127
O34 0.04378 -0.01718 -0.05774
O35 -0.00168 0.00125 -0.00190
O36 0.00641 -0.00262 -0.01095
O37 0.00422 -0.00142 -0.00016
O38 -0.00249 -0.00126 -0.00933
O39 -0.00619 0.00286 -0.01530
O40 -0.00198 0.00040 -0.00992
O41 -0.00119 -0.00128 0.00430
O42 0.00066 -0.00266 0.00146
V1 -0.00576 0.00920 -0.00589
V2 0.00365 -0.00138 0.00956
V3 0.02495 -0.01449 0.00670
V4 0.00675 -0.03211 -0.00833
V5 -0.00006 -0.00342 -0.00924
V6 0.02029 0.00950 0.00159
V7 -0.00441 -0.00058 -0.01020
V8 -0.00954 0.00869 0.03386
V9 -0.00111 0.00053 0.00901
V10 -0.00215 0.00291 0.00487
V11 -0.00313 -0.00423 0.00125
V12 -0.02840 -0.00570 -0.00952
Nb1 0.00239 -0.00591 -0.00815
Nb2 -0.00275 -0.00243 -0.01429
Nb3 0.00835 -0.00293 0.01431
Nb4 -0.15262 0.10900 -0.30996
Sn1 0.01350 -0.02008 -0.09210
Sn2 0.00539 0.01901 -0.01143

O25 moved by 0.01500 0.00000 -0.00001; energy -89164.363583
O1 0.00228 0.00713 0.00422
O2 -0.00214 -0.00152 -0.00046
O3 0.00048 -0.00063 0.00106
O4 -0.00036 -0.00099 0.00051
O5 0.00545 -0.00282 0.00165
O6 -0.00130 0.00036 0.00465
O7 0.00152 -0.00112 0.00119
O8 0.00416 -0.00088 -0.00305
O9 0.00381 -0.00163 0.00672
O10 0.00343 -0.00129 0.00932
O11 0.00514 -0.00118 0.00754
O12 0.00060 -0.00111 0.00151
O13 -0.03031 -0.02126 0.00271
O14 0.00739 -0.00097 -0.00421
O15 -0.00418 -0.03149 -0.00081
O16 0.00458 0.00298 -0.00115
O17 0.01612 0.03585 0.00999
O18 0.00066 -0.00481 -0.00238
O19 0.00506 -0.00333 -0.00032
O20 -0.01529 0.00859 0.03038
O21 -0.00769 0.00405 -0.00118
O22 0.04006 -0.01823 -0.03341
O23 0.03643 -0.00857 0.03361
O24 -0.00134 0.00216 -0.00575
O25 -0.21584 0.04204 -0.10583
O26 0.00194 -0.00075 -0.00213
O27 -0.00551 -0.00585 0.00400
O28 0.00129 -0.00836 -0.00088
O29 -0.00068 -0.00263 -0.00109
O30 -0.00119 -0.00384 0.00010
O31 -0.00217 0.03063 0.01381
O32 0.00919 0.00791 0.00010
O33 -0.00422 0.00268 -0.00047
O34 0.00679 0.00950 -0.00355
O35 0.02506 -0.01343 0.02383
O36 -0.00333 0.00202 0.00500
O37 -0.00533 0.00289 -0.00910
O38 0.00087 -0.00268 0.00023
O39 0.00391 -0.00123 0.00649
O40 -0.00371 0.00128 -0.00425
O41 0.00221 0.00199 -0.00084
O42 -0.00073 0.00396 0.00180
V1 -0.00436 0.00369 -0.02597
V2 0.00082 0.00860 -0.00269
V3 -0.00011 0.00423 -0.00762
V4 -0.00709 0.00424 0.00779
V5 -0.00088 0.01172 0.01384
V6 0.00774 -0.00247 -0.01562
V7 0.00251 -0.01944 -0.01104
V8 -0.00016 -0.01236 -0.00202
V9 -0.01516 -0.00015 -0.00508
V10 0.01371 0.00930 -0.00744
V11 0.03762 -0.00046 -0.03392
V12 0.00212 -0.00171 -0.00528
Nb1 -0.00999 -0.00125 -0.00765
Nb2 0.11921 -0.02846 0.07588
Nb3 -0.01511 0.00389 0.02170
Nb4 -0.01231 -0.01088 0.01149
Sn1 -0.00213 0.00311 0.00176
Sn2 0.00048 0.00289 0.00235

O25 moved by -0.01500 0.00000 0.00001; energy -89164.363534
O1 -0.00143 -0.00763 -0.00480
O2 0.00197 0.00058 -0.00020
O3 -0.00065 -0.00064 -0.00094
O4 0.00073 0.00072 0.00056
O5 -0.00654 0.00245 -0.00154
O6 -0.00024 0.00097 -0.00109
O7 -0.00135 0.00062 0.00063
O8 -0.00520 0.00093 0.00587
O9 -0.00345 0.00162 -0.00571
O10 -0.00297 0.00134 -0.01302
O11 -0.00367 0.00008 -0.00582
O12 0.00000 0.00024 -0.00045
O13 0.03064 0.01984 -0.00189
O14 -0.00813 0.00121 0.00262
O15 0.00509 0.03420 0.00180
O16 -0.00469 -0.00156 -0.00036
O17 -0.01640 -0.03388 -0.00985
O18 -0.00204 0.00430 0.00280
O19 -0.00594 0.00418 -0.00031
O20 0.01593 -0.00908 -0.03171
O21 0.00890 -0.00319 0.00143
O22 -0.04033 0.01807 0.03326
O23 -0.03808 0.00905 -0.03370
O24 0.00124 -0.00101 0.00495
O25 0.22553 -0.04488 0.11235
O26 -0.00209 0.00073 0.00611
O27 0.00522 0.00595 -0.00634
O28 -0.00116 0.00833 0.00125
O29 0.00094 0.00329 0.00168
O30 0.00129 0.00291 -0.00020
O31 0.00158 -0.03019 -0.01347
O32 -0.00980 -0.00664 0.00082
O33 0.00759 -0.00258 0.00084
O34 -0.00714 -0.00931 0.00401
O35 -0.02816 0.01450 -0.02348
O36 0.00261 -0.00179 -0.00477
O37 0.00624 -0.00285 0.01024
O38 -0.00090 0.00292 -0.00036
O39 -0.00413 0.00130 -0.00678
O40 0.00328 -0.00195 0.00498
O41 -0.00101 -0.00161 0.00191
O42 0.00149 -0.00412 0.00015
V1 0.00555 -0.00364 0.02796
V2 -0.00016 -0.00880 0.00114
V3 -0.00001 -0.00275 0.00838
V4 0.00893 -0.00580 -0.00912
V5 0.00031 -0.01382 -0.01577
V6 -0.00772 0.00322 0.01743
V7 -0.00413 0.01782 0.00877
V8 -0.00103 0.01228 0.00307
V9 0.01270 -0.00100 0.00374
V10 -0.01426 -0.00989 0.00526
V11 -0.03596 0.00139 0.03319
V12 -0.00315 0.00157 0.00254
Nb1 0.00965 0.00158 0.00267
Nb2 -0.12874 0.02923 -0.08197
Nb3 0.01612 -0.00322 -0.02173
Nb4 0.01522 0.01059 -0.01169
Sn1 0.00291 -0.00197 -0.00319
Sn2 -0.00096 -0.00424 -0.00212

O25 moved by 0.00551 0.01395 0.00004; energy -89164.364693
O1 0.00043 -0.00101 -0.00038
O2 -0.00052 -0.00111 -0.00075
O3 0.00022 0.00059 0.00010
O4 0.00023 0.00014 0.00039
O5 0.00057 -0.00076 -0.00010
O6 -0.00076 0.00078 0.00186
O7 -0.00021 -0.00012 0.00060
O8 0.00072 -0.00033 0.00017
O9 -0.00007 0.00039 -0.00055
O10 0.00039 0.00008 -0.00066
O11 0.00201 -0.00077 0.00350
O12 -0.00002 -0.00018 0.00023
O13 -0.00030 0.00155 -0.01274
O14 0.00387 -0.00503 -0.00225
O15 -0.01057 0.01567 -0.00599
O16 0.00189 0.00261 -0.00092
O17 0.01500 0.01653 0.00999
O18 -0.00442 -0.00053 0.00098
O19 -0.00285 0.00216 -0.00025
O20 -0.00132 -0.00248 0.00346
O21 -0.00237 0.00245 -0.00010
O22 -0.00118 -0.00481 -0.00099
O23 0.00412 0.00225 0.00288
O24 0.00008 0.00166 -0.00294
O25 -0.04154 -0.05851 0.01707
O26 0.00014 -0.00013 0.00154
O27 -0.00108 -0.00088 -0.00077
O28 -0.00013 0.00080 0.00038
O29 0.00025 0.00275 0.00083
O30 -0.00009 -0.00017 -0.00006
O31 0.00211 -0.01189 0.01150
O32 -0.00017 -0.00022 0.00103
O33 0.00197 -0.00009 0.00003
O34 0.00695 0.00920 0.00125
O35 -0.00323 -0.00148 0.00000
O36 -0.00057 0.00039 0.00077
O37 0.00049 0.00046 0.00189
O38 -0.00096 0.00137 -0.00046
O39 0.00023 0.00004 0.00077
O40 -0.00029 -0.00059 0.00010
O41 0.00564 0.00556 -0.00188
O42 0.00023 0.00036 0.00114
V1 0.00014 0.00222 -0.00102
V2 0.00112 -0.00117 -0.00045
V3 0.00043 0.00043 -0.00003
V4 0.00121 0.00440 0.00107
V5 -0.00032 -0.01150 -0.00418
V6 0.00125 0.00081 -0.00044
V7 -0.00187 -0.01356 -0.00649
V8 -0.00038 -0.00311 -0.00443
V9 -0.00127 0.00023 -0.00122
V10 -0.00309 -0.00394 0.00072
V11 0.00563 0.04692 -0.03751
V12 -0.00015 -0.00072 -0.00166
Nb1 -0.00166 -0.00002 -0.00225
Nb2 0.03067 0.00836 0.01979
Nb3 0.00039 0.00088 -0.00023
Nb4 -0.00983 -0.00360 0.00643
Sn1 -0.00026 0.00096 0.00130
Sn2 0.00309 -0.00431 -0.00005

O25 moved by -0.00551 -0.01395 -0.00004; energy -89164.364697
O1 0.00045 0.00066 -0.00015
O2 0.00060 0.00042 0.00008
O3 -0.00039 -0.00197 -0.00002
O4 0.00001 -0.00050 0.00064
O5 -0.00151 0.00034 0.00021
O6 -0.00067 0.00050 0.00151
O7 0.00030 -0.00030 0.00119
O8 -0.00141 0.00025 0.00210
O9 0.00042 -0.00042 0.00148
O10 0.00033 0.00004 -0.00116
O11 -0.00051 -0.00034 -0.00177
O12 0.00059 -0.00075 0.00077
O13 0.00018 -0.00337 0.01423
O14 -0.00474 0.00580 0.00078
O15 0.01106 -0.01314 0.00676
O16 -0.00185 -0.00114 -0.00055
O17 -0.01537 -0.01406 -0.00986
O18 0.00281 -0.00024 -0.00057
O19 0.00210 -0.00143 -0.00034
O20 0.00123 0.00238 -0.00378
O21 0.00350 -0.00158 0.00035
O22 0.00182 0.00418 0.00015
O23 -0.00468 -0.00201 -0.00217
O24 -0.00015 -0.00046 0.00214
O25 0.04035 0.05756 -0.01838
O26 -0.00047 0.00007 0.00062
O27 0.00071 0.00094 -0.00151
O28 0.00028 -0.00095 -0.00002
O29 0.00015 -0.00155 -0.00001
O30 0.00049 -0.00004 -0.00014
O31 -0.00277 0.01191 -0.01098
O32 -0.00066 0.00084 -0.00003
O33 -0.00018 0.00057 0.00022
O34 -0.00714 -0.00872 -0.00059
O35 0.00147 0.00227 -0.00005
O36 -0.00004 -0.00022 -0.00073
O37 0.00063 -0.00048 -0.00049
O38 0.00099 -0.00117 0.00065
O39 -0.00069 0.00009 -0.00131
O40 -0.00027 -0.00004 0.00025
O41 -0.00449 -0.00526 0.00298
O42 0.00057 -0.00095 0.00074
V1 0.00093 -0.00215 0.00251
V2 -0.00078 0.00087 -0.00126
V3 -0.00041 0.00100 0.00097
V4 0.00099 -0.00636 -0.00134
V5 -0.00033 0.00962 0.00207
V6 -0.00164 0.00030 0.00108
V7 0.00030 0.01186 0.00413
V8 -0.00087 0.00293 0.00540
V9 -0.00088 -0.00137 -0.00005
V10 0.00353 0.00307 -0.00318
V11 -0.00541 -0.04451 0.03487
V12 -0.00081 0.00079 -0.00088
Nb1 0.00108 0.00046 -0.00226
Nb2 -0.02923 -0.01067 -0.01682
Nb3 0.00062 0.00002 0.00067
Nb4 0.01246 0.00309 -0.00673
Sn1 0.00094 0.00008 -0.00252
Sn2 -0.00355 0.00320 0.00014

O25 moved by 0.00576 -0.00137 0.01378; energy -89164.361941
O1 0.00351 0.01137 0.00783
O2 -0.00383 -0.00277 0.00144
O3 0.00087 -0.00028 0.00246
O4 -0.00017 -0.00086 0.00134
O5 0.00719 -0.00377 0.00353
O6 -0.00184 -0.00001 0.00761
O7 0.00297 -0.00196 0.00254
O8 0.00359 -0.00001 -0.00025
O9 0.00805 -0.00421 0.01508
O10 0.00738 -0.00325 0.02510
O11 0.00832 -0.00171 0.01193
O12 0.00144 -0.00134 0.00456
O13 -0.06072 -0.05238 0.02463
O14 -0.00001 0.00309 -0.00344
O15 0.00314 -0.06131 -0.00379
O16 0.00328 0.00214 -0.00177
O17 0.02028 0.04560 0.00780
O18 -0.00489 -0.00366 -0.00221
O19 0.00879 -0.00603 -0.00103
O20 -0.01423 0.01376 0.06492
O21 -0.00955 0.00529 -0.00179
O22 0.02718 -0.01235 -0.04295
O23 0.05116 -0.01366 0.05307
O24 -0.00317 0.00107 -0.00528
O25 -0.18457 0.08280 -0.39025
O26 0.00119 -0.00044 -0.01452
O27 -0.00817 -0.00911 0.00761
O28 0.00128 -0.00777 -0.00099
O29 -0.00146 -0.00896 -0.00335
O30 -0.00184 -0.00600 -0.00007
O31 -0.00007 0.06583 0.03284
O32 0.01108 0.00905 -0.00027
O33 -0.01310 0.00482 -0.00062
O34 0.00673 0.00450 -0.01203
O35 0.07240 -0.03019 0.01653
O36 -0.00629 0.00402 0.00967
O37 -0.00930 0.00611 -0.01983
O38 0.00076 -0.00405 -0.00335
O39 0.00736 -0.00222 0.01155
O40 -0.00434 0.00122 -0.00136
O41 0.00144 0.00086 -0.00090
O42 -0.00166 0.00814 0.00316
V1 -0.00635 0.00502 -0.04053
V2 0.00239 0.01195 -0.00223
V3 -0.00139 0.00609 -0.01455
V4 0.00173 -0.00148 0.01452
V5 -0.00198 0.02549 0.02965
V6 0.01415 -0.00517 -0.03984
V7 0.00201 -0.02471 -0.01508
V8 -0.00329 -0.02231 0.00288
V9 -0.02592 0.00295 -0.00790
V10 0.03268 0.02602 -0.01699
V11 0.04165 -0.04218 0.21742
V12 0.00369 -0.00409 -0.01066
Nb1 -0.01706 -0.00207 -0.01742
Nb2 0.04554 -0.01241 0.06101
Nb3 -0.01460 0.00146 0.02002
Nb4 -0.00170 -0.00335 0.01461
Sn1 -0.00167 0.00449 -0.00439
Sn2 -0.00008 0.00291 0.00433

O25 moved by -0.00576 0.00137 -0.01378; energy -89164.362026
O1 -0.00265 -0.01188 -0.00834
O2 0.00374 0.00192 -0.00206
O3 -0.00099 -0.00077 -0.00225
O4 0.00052 0.00054 -0.00027
O5 -0.00831 0.00339 -0.00338
O6 0.00038 0.00129 -0.00411
O7 -0.00256 0.00140 -0.00069
O8 -0.00464 0.00010 0.00316
O9 -0.00761 0.00415 -0.01394
O10 -0.00687 0.00334 -0.02862
O11 -0.00674 0.00060 -0.01001
O12 -0.00079 0.00044 -0.00328
O13 0.05960 0.04980 -0.02349
O14 -0.00107 -0.00266 0.00196
O15 -0.00228 0.06382 0.00484
O16 -0.00345 -0.00077 0.00029
O17 -0.02010 -0.04294 -0.00718
O18 0.00334 0.00323 0.00269
O19 -0.00981 0.00691 0.00037
O20 0.01456 -0.01427 -0.06673
O21 0.01066 -0.00437 0.00204
O22 -0.02595 0.01155 0.04213
O23 -0.05252 0.01411 -0.05316
O24 0.00302 0.00006 0.00452
O25 0.19385 -0.08150 0.37296
O26 -0.00136 0.00041 0.01814
O27 0.00776 0.00908 -0.00981
O28 -0.00112 0.00752 0.00132
O29 0.00158 0.00886 0.00378
O30 0.00207 0.00521 -0.00007
O31 -0.00040 -0.06258 -0.03146
O32 -0.01163 -0.00792 0.00115
O33 0.01650 -0.00476 0.00109
O34 -0.00706 -0.00465 0.01197
O35 -0.07344 0.03049 -0.01635
O36 0.00539 -0.00367 -0.00910
O37 0.00980 -0.00582 0.02030
O38 -0.00082 0.00428 0.00317
O39 -0.00712 0.00208 -0.01128
O40 0.00375 -0.00181 0.00177
O41 -0.00005 -0.00031 0.00188
O42 0.00242 -0.00835 -0.00119
V1 0.00757 -0.00484 0.04203
V2 -0.00182 -0.01195 0.00074
V3 0.00106 -0.00460 0.01481
V4 0.00037 -0.00037 -0.01570
V5 0.00145 -0.02743 -0.03105
V6 -0.01427 0.00597 0.04142
V7 -0.00371 0.02261 0.01255
V8 0.00187 0.02170 -0.00154
V9 0.02288 -0.00392 0.00658
V10 -0.03280 -0.02581 0.01474
V11 -0.03754 0.03833 -0.19583
V12 -0.00467 0.00399 0.00767
Nb1 0.01650 0.00234 0.01228
Nb2 -0.05899 0.01337 -0.06614
Nb3 0.01543 -0.00064 -0.01924
Nb4 0.00500 0.00335 -0.01484
Sn1 0.00237 -0.00333 0.00299
Sn2 -0.00026 -0.00434 -0.00418

O26 moved by 0.01500 0.00000 -0.00001; energy -89164.364048
O1 -0.00015 -0.00135 0.00021
O2 0.00042 -0.00050 0.00069
O3 -0.00016 0.00103 0.00083
O4 0.00071 0.00027 0.00094
O5 -0.00124 -0.00017 0.00067
O6 -0.00293 0.00158 0.00497
O7 -0.00017 -0.00014 0.00135
O8 -0.02978 0.01311 0.01594
O9 0.00335 -0.00114 0.00604
O10 -0.00185 -0.00106 -0.00202
O11 -0.00223 0.00064 -0.00132
O12 0.00107 0.00023 0.00260
O13 0.00335 0.00158 -0.00027
O14 0.00016 -0.02341 -0.00174
O15 0.00067 0.00066 -0.00012
O16 -0.00195 -0.00044 -0.00124
O17 0.00433 0.00045 -0.00314
O18 0.01537 0.00456 0.01842
O19 -0.00499 0.00256 -0.00156
O20 0.00162 -0.00078 -0.00238
O21 0.00498 -0.00064 0.00031
O22 0.00213 -0.00010 -0.00263
O23 -0.00119 0.00073 -0.00184
O24 0.00078 -0.00038 0.00159
O25 0.00207 -0.00043 -0.00054
O26 -0.15552 0.06955 -0.16244
O27 -0.00024 0.00000 -0.00119
O28 -0.00040 0.00222 0.00046
O29 0.00033 -0.00179 0.00023
O30 -0.00482 -0.00389 -0.00125
O31 0.00018 -0.00020 0.00043
O32 0.00175 0.00883 0.00347
O33 0.01238 -0.00214 0.01046
O34 0.00197 -0.00104 -0.00245
O35 0.00323 -0.00209 -0.00658
O36 -0.00089 0.00014 0.00130
O37 0.00103 -0.00105 0.00046
O38 -0.00036 0.00147 -0.00435
O39 0.00000 -0.00012 0.00049
O40 0.00041 -0.00030 0.00284
O41 0.00323 -0.00298 -0.00220
O42 0.00077 0.00000 0.00198
V1 0.00185 0.00056 0.00223
V2 0.00506 -0.00096 0.00080
V3 0.00017 0.00010 -0.00048
V4 0.14708 -0.05987 0.16427
V5 0.00224 0.00454 0.00120
V6 -0.00164 0.00099 -0.00036
V7 -0.00591 0.00201 0.00569
V8 -0.00160 0.00183 0.00040
V9 0.01865 -0.00556 -0.02927
V10 -0.01000 0.00344 -0.00548
V11 -0.00513 0.00107 -0.00021
V12 -0.00133 -0.00043 -0.00391
Nb1 0.00464 -0.00350 -0.01599
Nb2 -0.00504 -0.00250 0.00511
Nb3 -0.00382 -0.00471 -0.00197
Nb4 -0.00012 0.00932 0.00241
Sn1 0.00055 0.00034 -0.00378
Sn2 -0.00308 -0.01018 0.00193

O26 moved by -0.01500 0.00000 0.00001; energy -89164.364056
O1 0.00102 0.00096 -0.00072
O2 -0.00053 -0.00036 -0.00136
O3 0.00000 -0.00234 -0.00072
O4 -0.00037 -0.00057 0.00012
O5 0.00023 -0.00024 -0.00055
O6 0.00142 -0.00027 -0.00142
O7 0.00033 -0.00035 0.00047
O8 0.02908 -0.01326 -0.01333
O9 -0.00296 0.00111 -0.00497
O10 0.00241 0.00110 -0.00106
O11 0.00374 -0.00175 0.00311
O12 -0.00047 -0.00112 -0.00153
O13 -0.00337 -0.00334 0.00144
O14 -0.00099 0.02383 0.00024
O15 -0.00001 0.00165 0.00102
O16 0.00189 0.00187 -0.00025
O17 -0.00423 0.00224 0.00338
O18 -0.01701 -0.00499 -0.01864
O19 0.00416 -0.00169 0.00093
O20 -0.00146 0.00053 0.00157
O21 -0.00386 0.00152 -0.00008
O22 -0.00153 -0.00049 0.00171
O23 0.00034 -0.00038 0.00223
O24 -0.00089 0.00154 -0.00240
O25 -0.00199 0.00066 -0.00188
O26 0.15424 -0.07090 0.17121
O27 -0.00012 0.00004 -0.00108
O28 0.00055 -0.00235 -0.00010
O29 -0.00004 0.00261 0.00042
O30 0.00494 0.00303 0.00110
O31 -0.00070 0.00059 0.00008
O32 -0.00232 -0.00757 -0.00256
O33 -0.00962 0.00241 -0.01000
O34 -0.00227 0.00120 0.00284
O35 -0.00554 0.00305 0.00670
O36 0.00017 0.00009 -0.00108
O37 -0.00010 0.00112 0.00065
O38 0.00036 -0.00125 0.00426
O39 -0.00026 0.00018 -0.00079
O40 -0.00092 -0.00034 -0.00226
O41 -0.00201 0.00326 0.00324
O42 -0.00001 -0.00024 -0.00005
V1 -0.00074 -0.00047 -0.00059
V2 -0.00443 0.00081 -0.00237
V3 -0.00026 0.00140 0.00122
V4 -0.14459 0.05960 -0.16972
V5 -0.00275 -0.00648 -0.00302
V6 0.00158 -0.00018 0.00172
V7 0.00433 -0.00377 -0.00804
V8 0.00036 -0.00203 0.00062
V9 -0.02076 0.00426 0.02754
V10 0.00999 -0.00398 0.00310
V11 0.00567 0.00020 -0.00004
V12 0.00033 0.00033 0.00118
Nb1 -0.00512 0.00384 0.01103
Nb2 0.00470 0.00010 -0.00280
Nb3 0.00464 0.00541 0.00225
Nb4 0.00298 -0.00957 -0.00260
Sn1 0.00019 0.00078 0.00240
Sn2 0.00256 0.00893 -0.00173

O26 moved by 0.00551 0.01395 0.00004; energy -89164.364662
O1 0.00028 -0.00093 -0.00047
O2 -0.00053 -0.00088 -0.00044
O3 0.00001 -0.00021 0.00045
O4 0.00062 0.00051 0.00047
O5 -0.00012 -0.00016 -0.00004
O6 0.00051 0.00018 0.00008
O7 -0.00047 0.00008 0.00103
O8 0.00117 -0.00236 -0.00140
O9 0.00032 0.00001 0.00013
O10 -0.00118 -0.00163 0.00030
O11 0.00132 -0.00106 0.00143
O12 0.00065 -0.00046 0.00109
O13 0.00021 -0.00092 0.00051
O14 -0.01091 0.01049 -0.01555
O15 0.00045 0.00593 0.00158
O16 0.00202 0.00284 -0.00092
O17 0.00146 -0.00040 -0.00111
O18 -0.00304 -0.01505 0.01787
O19 -0.00114 0.01380 0.00290
O20 0.00012 0.00000 -0.00022
O21 -0.00029 0.00054 0.00010
O22 0.00228 -0.00042 -0.00273
O23 0.00026 0.00062 -0.00042
O24 -0.00064 0.00160 -0.00183
O25 0.00002 0.00008 -0.00124
O26 0.00755 -0.08156 0.04071
O27 0.00013 0.00037 -0.00122
O28 -0.00030 0.00443 0.00047
O29 -0.00012 -0.00017 -0.00021
O30 0.00401 0.00110 -0.00742
O31 -0.00015 0.00025 0.00033
O32 0.00419 0.01061 0.00792
O33 0.00252 -0.00153 0.00179
O34 -0.00180 0.00080 0.00151
O35 -0.00153 -0.00088 -0.00059
O36 -0.00046 0.00015 -0.00013
O37 -0.00069 0.00156 -0.00150
O38 0.00088 0.00020 -0.00015
O39 -0.00036 0.00023 -0.00013
O40 0.00029 -0.00051 0.00158
O41 -0.00440 -0.00119 0.00345
O42 0.00046 -0.00064 0.00111
V1 0.00007 -0.00002 0.00174
V2 -0.00375 -0.00358 0.00113
V3 0.00024 -0.00007 -0.00013
V4 -0.00156 0.06377 -0.05870
V5 0.00859 -0.00970 -0.00204
V6 -0.00002 0.00119 -0.00006
V7 0.00194 0.00318 -0.00218
V8 0.00130 -0.00097 0.00090
V9 0.00422 0.01723 0.01476
V10 -0.00049 0.00079 -0.00054
V11 -0.00016 0.00120 -0.00046
V12 -0.00093 -0.00021 -0.00140
Nb1 -0.00150 0.00154 -0.00037
Nb2 -0.00320 -0.00386 0.00305
Nb3 -0.00579 -0.00498 -0.00102
Nb4 0.00317 -0.00856 -0.00089
Sn1 0.00039 -0.00006 -0.00044
Sn2 -0.00616 -0.00235 -0.00246

O26 moved by -0.00551 -0.01395 -0.00004; energy -89164.364654
O1 0.00057 0.00050 -0.00005
O2 0.00046 0.00003 -0.00022
O3 -0.00018 -0.00105 -0.00032
O4 -0.00028 -0.00081 0.00060
O5 -0.00088 -0.00025 0.00016
O6 -0.00212 0.00117 0.00359
O7 0.00061 -0.00055 0.00079
O8 -0.00238 0.00253 0.00437
O9 0.00005 -0.00004 0.00091
O10 0.00173 0.00166 -0.00317
O11 0.00014 -0.00003 0.00033
O12 -0.00005 -0.00042 -0.00002
O13 -0.00027 -0.00087 0.00067
O14 0.00970 -0.00980 0.01371
O15 0.00022 -0.00370 -0.00070
O16 -0.00207 -0.00140 -0.00059
O17 -0.00145 0.00307 0.00140
O18 0.00156 0.01475 -0.01761
O19 0.00028 -0.01335 -0.00367
O20 0.00001 -0.00024 -0.00055
O21 0.00142 0.00035 0.00013
O22 -0.00166 -0.00019 0.00177
O23 -0.00111 -0.00029 0.00081
O24 0.00052 -0.00042 0.00099
O25 0.00009 0.00012 -0.00113
O26 -0.00841 0.08385 -0.04006
O27 -0.00049 -0.00033 -0.00107
O28 0.00044 -0.00456 -0.00011
O29 0.00041 0.00108 0.00089
O30 -0.00403 -0.00205 0.00742
O31 -0.00037 0.00006 0.00016
O32 -0.00465 -0.00905 -0.00682
O33 -0.00008 0.00186 -0.00156
O34 0.00148 -0.00064 -0.00108
O35 -0.00046 0.00173 0.00061
O36 -0.00024 0.00007 0.00034
O37 0.00165 -0.00153 0.00267
O38 -0.00093 0.00004 0.00002
O39 0.00007 -0.00015 -0.00020
O40 -0.00078 -0.00015 -0.00097
O41 0.00567 0.00159 -0.00244
O42 0.00031 0.00035 0.00084
V1 0.00104 0.00013 -0.00007
V2 0.00457 0.00345 -0.00276
V3 -0.00030 0.00154 0.00087
V4 0.00489 -0.06788 0.06099
V5 -0.00933 0.00784 0.00023
V6 -0.00013 -0.00032 0.00130
V7 -0.00350 -0.00501 -0.00017
V8 -0.00256 0.00076 0.00010
V9 -0.00663 -0.01867 -0.01657
V10 0.00064 -0.00144 -0.00182
V11 0.00062 0.00016 0.00018
V12 -0.00008 0.00012 -0.00133
Nb1 0.00116 -0.00127 -0.00479
Nb2 0.00286 0.00156 -0.00077
Nb3 0.00649 0.00570 0.00130
Nb4 -0.00028 0.00818 0.00068
Sn1 0.00034 0.00116 -0.00093
Sn2 0.00571 0.00101 0.00274

O26 moved by 0.00576 -0.00137 0.01378; energy -89164.361204
O1 -0.00151 -0.00311 0.00367
O2 -0.00068 -0.00228 0.00342
O3 -0.00018 0.00592 0.00430
O4 0.00234 0.00129 0.00285
O5 -0.00175 -0.00074 0.00278
O6 -0.01207 0.00509 0.02173
O7 -0.00047 -0.00059 0.00288
O8 -0.04917 0.02009 0.07823
O9 0.01339 -0.00477 0.02553
O10 -0.00172 -0.00038 -0.01156
O11 -0.00501 0.00197 -0.00007
O12 0.00336 0.00154 0.00983
O13 0.00242 0.00052 0.00002
O14 0.01039 -0.08121 -0.01626
O15 0.00105 0.00218 -0.00101
O16 -0.00744 -0.00423 -0.00343
O17 0.00068 -0.00386 -0.00529
O18 0.05454 0.04545 0.00399
O19 -0.00938 0.00688 -0.00606
O20 0.00515 -0.00303 -0.00886
O21 0.00871 -0.00029 -0.00055
O22 0.00605 -0.00200 -0.01189
O23 -0.00399 -0.00002 -0.00276
O24 0.00202 -0.00236 0.00642
O25 -0.00341 0.00197 -0.01564
O26 -0.20987 0.13205 -0.47670
O27 -0.00137 -0.00138 0.00006
O28 -0.00063 0.00037 0.00011
O29 0.00029 -0.01233 -0.00429
O30 -0.02628 -0.03364 0.01301
O31 0.00004 0.01097 0.00513
O32 0.01454 0.03784 0.00101
O33 0.06101 -0.01365 0.02153
O34 0.00778 -0.00237 -0.01198
O35 -0.04723 0.01656 -0.00459
O36 -0.00323 0.00072 0.00629
O37 -0.00015 -0.00030 -0.00547
O38 -0.00303 0.00153 -0.02108
O39 0.00173 -0.00108 0.00485
O40 0.00171 0.00055 0.01207
O41 0.00406 0.00109 -0.00406
O42 0.00073 0.00381 0.00457
V1 0.00403 0.00339 -0.00097
V2 0.02779 0.01046 0.00270
V3 -0.00007 -0.00060 -0.00629
V4 0.19023 -0.12854 0.39745
V5 0.00259 0.00066 0.00902
V6 0.00038 -0.00181 0.00382
V7 -0.00398 0.00196 0.00994
V8 -0.00272 0.00209 0.00227
V9 -0.00394 -0.00057 0.01295
V10 -0.03445 0.02056 -0.01357
V11 0.01960 -0.01432 0.00735
V12 -0.00354 -0.00177 -0.01391
Nb1 0.01416 -0.01384 -0.06569
Nb2 0.00038 0.00144 0.02120
Nb3 -0.01417 -0.01212 -0.00192
Nb4 -0.00465 0.03273 0.01312
Sn1 0.00153 0.00085 -0.01448
Sn2 -0.00659 -0.02543 0.01432

O26 moved by -0.00576 0.00137 -0.01378; energy -89164.360973
O1 0.00234 0.00268 -0.00427
O2 0.00127 0.00203 -0.00406
O3 0.00003 -0.00717 -0.00421
O4 -0.00215 -0.00169 -0.00188
O5 0.00076 0.00036 -0.00271
O6 0.01073 -0.00400 -0.01862
O7 0.00064 0.00026 -0.00110
O8 0.04956 -0.02063 -0.07714
O9 -0.01335 0.00475 -0.02511
O10 0.00284 0.00043 0.01331
O11 0.00663 -0.00315 0.00196
O12 -0.00276 -0.00252 -0.00875
O13 -0.00250 -0.00228 0.00115
O14 -0.01128 0.08351 0.01578
O15 -0.00041 0.00023 0.00202
O16 0.00754 0.00569 0.00208
O17 -0.00080 0.00658 0.00577
O18 -0.05751 -0.04732 -0.00348
O19 0.00861 -0.00585 0.00556
O20 -0.00579 0.00316 0.00946
O21 -0.00777 0.00117 0.00084
O22 -0.00569 0.00164 0.01145
O23 0.00312 0.00036 0.00332
O24 -0.00210 0.00359 -0.00712
O25 0.00378 -0.00175 0.01387
O26 0.22788 -0.14692 0.50903
O27 0.00092 0.00145 -0.00230
O28 0.00081 -0.00058 0.00025
O29 0.00004 0.01312 0.00513
O30 0.02702 0.03478 -0.01422
O31 -0.00068 -0.01053 -0.00486
O32 -0.01657 -0.03900 0.00044
O33 -0.06044 0.01444 -0.02112
O34 -0.00817 0.00249 0.01258
O35 0.04707 -0.01642 0.00469
O36 0.00262 -0.00052 -0.00634
O37 0.00104 0.00037 0.00653
O38 0.00309 -0.00118 0.02180
O39 -0.00203 0.00120 -0.00523
O40 -0.00235 -0.00124 -0.01245
O41 -0.00299 -0.00070 0.00521
O42 0.00017 -0.00533 -0.00290
V1 -0.00280 -0.00330 0.00256
V2 -0.02770 -0.01081 -0.00459
V3 0.00006 0.00180 0.00703
V4 -0.20535 0.13974 -0.43287
V5 -0.00299 -0.00278 -0.01082
V6 -0.00172 0.00396 -0.00472
V7 0.00263 -0.00379 -0.01266
V8 0.00154 -0.00230 -0.00111
V9 0.00218 0.00082 -0.01172
V10 0.03533 -0.02143 0.01136
V11 -0.01966 0.01580 -0.00764
V12 0.00255 0.00221 0.01155
Nb1 -0.01484 0.01440 0.06196
Nb2 -0.00040 -0.00407 -0.02042
Nb3 0.01551 0.01302 0.00285
Nb4 0.00742 -0.03329 -0.01393
Sn1 -0.00105 -0.00008 0.01355
Sn2 0.00613 0.02455 -0.01473

O27 moved by 0.01500 0.00000 -0.00001; energy -89164.363045
O1 0.00428 0.06722 0.02174
O2 0.00469 -0.00275 0.00118
O3 0.00349 0.06849 0.02114
O4 0.00485 -0.00265 0.00201
O5 0.05170 -0.01036 0.00010
O6 0.00089 0.00845 0.00294
O7 0.05435 -0.00983 0.00154
O8 0.00079 0.00778 0.00335
O9 0.00184 0.00479 0.00126
O10 0.00278 -0.00595 0.00074
O11 0.00298 0.00332 0.00289
O12 0.00233 -0.00640 0.00219
O13 0.00305 0.00178 0.00015
O14 0.00138 -0.00002 -0.00255
O15 -0.00337 -0.00668 0.00216
O16 0.00249 0.00033 -0.00276
O17 -0.00113 0.00824 0.00036
O18 -0.00054 0.00004 0.00006
O19 -0.00111 0.00009 -0.00029
O20 -0.00622 0.00027 0.00675
O21 0.00036 0.00084 -0.00002
O22 0.00226 -0.00205 -0.00922
O23 -0.03344 0.01216 -0.05054
O24 0.00543 -0.00074 0.00047
O25 -0.00525 0.00124 -0.00730
O26 -0.00015 0.00034 0.00049
O27 -0.28864 -0.21784 0.12414
O28 0.00223 0.00035 -0.00187
O29 -0.00013 0.00663 0.00106
O30 0.00073 0.00026 -0.00012
O31 -0.00258 -0.00455 0.00371
O32 0.00233 -0.00021 -0.00171
O33 0.00088 0.00046 -0.00007
O34 0.00138 -0.00177 -0.00743
O35 -0.00309 0.00054 0.00001
O36 -0.00527 -0.00058 0.00533
O37 -0.00190 0.00071 -0.00296
O38 -0.00011 0.00062 -0.00177
O39 -0.02673 0.01320 -0.04664
O40 0.00541 -0.00185 0.00037
O41 0.00227 0.00177 0.00054
O42 0.00037 -0.00254 0.00108
V1 0.12769 0.06979 -0.04601
V2 -0.00169 -0.00443 0.00029
V3 0.12658 0.07397 -0.04777
V4 -0.00019 -0.00428 0.00001
V5 -0.00008 0.00094 0.00021
V6 0.00030 0.00751 -0.00650
V7 -0.00211 -0.00657 -0.00431
V8 0.02032 -0.00442 0.01124
V9 -0.00021 0.00081 0.00120
V10 -0.00161 -0.00657 -0.00303
V11 0.00120 0.00049 0.00073
V12 -0.00015 0.00722 -0.00727
Nb1 -0.02423 -0.08216 0.00272
Nb2 0.03392 -0.00533 0.01737
Nb3 -0.00842 0.00345 0.01076
Nb4 -0.00619 0.00282 0.00892
Sn1 -0.05131 0.01288 -0.01379
Sn2 0.00027 0.00070 0.00273

O27 moved by -0.01500 0.00000 0.00001; energy -89164.363050
O1 -0.00320 -0.06820 -0.02274
O2 -0.00494 0.00172 -0.00184
O3 -0.00385 -0.06924 -0.02060
O4 -0.00433 0.00249 -0.00096
O5 -0.05355 0.00981 0.00017
O6 -0.00236 -0.00717 0.00051
O7 -0.05321 0.00944 0.00014
O8 -0.00181 -0.00770 -0.00053
O9 -0.00161 -0.00479 -0.00039
O10 -0.00233 0.00606 -0.00394
O11 -0.00143 -0.00443 -0.00105
O12 -0.00161 0.00543 -0.00105
O13 -0.00304 -0.00350 0.00100
O14 -0.00230 0.00042 0.00102
O15 0.00402 0.00887 -0.00138
O16 -0.00255 0.00112 0.00126
O17 0.00116 -0.00552 -0.00005
O18 -0.00092 -0.00061 0.00035
O19 0.00022 0.00073 -0.00037
O20 0.00638 -0.00049 -0.00767
O21 0.00076 0.00005 0.00025
O22 -0.00162 0.00144 0.00828
O23 0.03335 -0.01170 0.05161
O24 -0.00558 0.00191 -0.00130
O25 0.00543 -0.00103 0.00504
O26 -0.00001 -0.00035 0.00304
O27 0.28847 0.21807 -0.12660
O28 -0.00207 -0.00050 0.00221
O29 0.00026 -0.00624 -0.00052
O30 -0.00063 -0.00109 -0.00001
O31 0.00221 0.00547 -0.00296
O32 -0.00285 0.00147 0.00264
O33 0.00200 -0.00024 0.00038
O34 -0.00165 0.00190 0.00767
O35 0.00060 0.00047 -0.00001
O36 0.00451 0.00079 -0.00494
O37 0.00254 -0.00052 0.00372
O38 0.00008 -0.00040 0.00167
O39 0.02597 -0.01330 0.04585
O40 -0.00588 0.00118 0.00016
O41 -0.00103 -0.00135 0.00050
O42 0.00041 0.00234 0.00088
V1 -0.13406 -0.07746 0.05182
V2 0.00230 0.00424 -0.00182
V3 -0.11957 -0.06487 0.04449
V4 0.00215 0.00260 -0.00114
V5 -0.00040 -0.00285 -0.00171
V6 -0.00014 -0.00673 0.00796
V7 0.00052 0.00470 0.00186
V8 -0.02131 0.00418 -0.01025
V9 -0.00222 -0.00202 -0.00261
V10 0.00155 0.00624 0.00089
V11 -0.00052 0.00038 -0.00123
V12 -0.00112 -0.00730 0.00444
Nb1 0.02388 0.08248 -0.00764
Nb2 -0.03458 0.00303 -0.01506
Nb3 0.00916 -0.00267 -0.01038
Nb4 0.00913 -0.00312 -0.00909
Sn1 0.05199 -0.01172 0.01245
Sn2 -0.00075 -0.00196 -0.00245

O27 moved by 0.00551 0.01395 0.00004; energy -89164.362171
O1 0.01567 0.08520 0.01917
O2 0.00358 -0.00487 0.00145
O3 0.01400 0.08785 0.01946
O4 0.00306 -0.00533 0.00226
O5 0.06198 -0.02787 0.00754
O6 0.00165 0.01012 0.00252
O7 0.06411 -0.02782 0.00932
O8 0.00137 0.00962 0.00346
O9 0.00240 0.00638 0.00127
O10 -0.00166 -0.00204 0.00106
O11 0.00386 0.00457 0.00352
O12 -0.00150 -0.00283 0.00352
O13 0.00375 0.00245 -0.00003
O14 0.00178 -0.00015 -0.00289
O15 -0.00391 -0.01023 0.00064
O16 0.00243 -0.00032 -0.00271
O17 -0.00089 0.01081 0.00038
O18 -0.00011 0.00098 0.00028
O19 0.00008 -0.00032 0.00043
O20 -0.00959 0.00352 0.00442
O21 -0.00093 0.00150 0.00013
O22 0.00331 -0.00277 -0.01189
O23 -0.03235 0.01561 -0.06158
O24 0.00618 -0.00123 0.00047
O25 -0.00734 0.00177 -0.01011
O26 -0.00015 0.00046 0.00012
O27 -0.30836 -0.31466 0.15390
O28 0.00275 -0.00014 -0.00235
O29 0.00006 0.00893 0.00130
O30 0.00123 0.00121 -0.00011
O31 -0.00287 -0.00800 0.00204
O32 0.00225 -0.00091 -0.00179
O33 -0.00052 0.00111 -0.00013
O34 0.00178 -0.00236 -0.00917
O35 -0.00197 0.00031 0.00062
O36 -0.01016 0.00377 0.00525
O37 -0.00247 0.00073 -0.00430
O38 -0.00006 0.00077 -0.00182
O39 -0.02490 0.01695 -0.05729
O40 0.00614 -0.00234 -0.00008
O41 0.00257 0.00203 0.00058
O42 -0.00108 0.00545 0.00182
V1 0.11761 0.11793 -0.05556
V2 -0.00271 -0.00543 0.00066
V3 0.12403 0.12320 -0.06170
V4 -0.00089 -0.00542 0.00030
V5 -0.00131 0.00322 0.00092
V6 0.00735 0.00117 -0.00650
V7 -0.00199 -0.00891 -0.00514
V8 0.02379 -0.00500 0.01776
V9 0.00059 0.00002 -0.00043
V10 -0.00144 -0.00917 -0.00326
V11 -0.00005 0.00219 0.00210
V12 0.00777 0.00130 -0.00887
Nb1 -0.03133 -0.10359 0.00424
Nb2 0.03872 -0.00560 0.02714
Nb3 -0.00953 0.00488 0.01333
Nb4 -0.00693 0.00401 0.01078
Sn1 -0.05983 0.01745 -0.01652
Sn2 0.00095 -0.00016 0.00011

O27 moved by -0.00551 -0.01395 -0.00004; energy -89164.362171
O1 -0.01502 -0.08672 -0.01999
O2 -0.00388 0.00376 -0.00210
O3 -0.01399 -0.08806 -0.01902
O4 -0.00252 0.00523 -0.00121
O5 -0.06390 0.02826 -0.00770
O6 -0.00306 -0.00885 0.00083
O7 -0.06289 0.02648 -0.00719
O8 -0.00249 -0.00950 -0.00045
O9 -0.00224 -0.00635 -0.00047
O10 0.00201 0.00222 -0.00448
O11 -0.00224 -0.00571 -0.00158
O12 0.00228 0.00178 -0.00238
O13 -0.00368 -0.00411 0.00115
O14 -0.00270 0.00051 0.00136
O15 0.00456 0.01242 0.00005
O16 -0.00249 0.00177 0.00119
O17 0.00092 -0.00806 -0.00007
O18 -0.00134 -0.00155 0.00012
O19 -0.00098 0.00114 -0.00111
O20 0.00982 -0.00372 -0.00547
O21 0.00208 -0.00062 0.00010
O22 -0.00264 0.00215 0.01091
O23 0.03228 -0.01522 0.06305
O24 -0.00633 0.00240 -0.00128
O25 0.00755 -0.00156 0.00785
O26 0.00001 -0.00047 0.00365
O27 0.30832 0.31487 -0.15645
O28 -0.00258 -0.00005 0.00269
O29 0.00006 -0.00858 -0.00078
O30 -0.00113 -0.00211 0.00001
O31 0.00251 0.00899 -0.00114
O32 -0.00274 0.00226 0.00271
O33 0.00353 -0.00090 0.00045
O34 -0.00205 0.00248 0.00938
O35 -0.00067 0.00076 -0.00060
O36 0.00936 -0.00359 -0.00480
O37 0.00308 -0.00055 0.00503
O38 0.00003 -0.00054 0.00166
O39 0.02414 -0.01696 0.05604
O40 -0.00660 0.00168 0.00061
O41 -0.00137 -0.00164 0.00048
O42 0.00185 -0.00558 0.00015
V1 -0.12970 -0.12884 0.06400
V2 0.00328 0.00528 -0.00212
V3 -0.11139 -0.11080 0.05582
V4 0.00286 0.00376 -0.00160
V5 0.00085 -0.00508 -0.00236
V6 -0.00705 -0.00052 0.00813
V7 0.00038 0.00706 0.00263
V8 -0.02463 0.00478 -0.01676
V9 -0.00302 -0.00128 -0.00103
V10 0.00133 0.00883 0.00120
V11 0.00075 -0.00145 -0.00266
V12 -0.00910 -0.00134 0.00597
Nb1 0.03098 0.10389 -0.00922
Nb2 -0.03958 0.00325 -0.02470
Nb3 0.01025 -0.00410 -0.01295
Nb4 0.00986 -0.00430 -0.01091
Sn1 0.06050 -0.01627 0.01515
Sn2 -0.00145 -0.00108 0.00026

O27 moved by 0.00576 -0.00137 0.01378; energy -89164.364726
O1 0.00305 -0.00697 -0.00804
O2 -0.00003 0.00029 -0.00072
O3 0.00237 -0.00759 -0.00776
O4 0.00025 0.00066 0.00017
O5 -0.00714 0.00880 -0.00576
O6 -0.00082 -0.00044 0.00098
O7 -0.00695 0.00885 -0.00509
O8 -0.00044 -0.00113 0.00035
O9 -0.00055 -0.00053 -0.00029
O10 -0.00072 0.00137 -0.00295
O11 -0.00001 -0.00095 -0.00008
O12 -0.00125 0.00125 -0.00200
O13 0.00115 0.00007 0.00036
O14 -0.00080 0.00036 -0.00047
O15 0.00120 0.00160 0.00503
O16 -0.00065 0.00075 -0.00039
O17 0.00012 -0.00069 0.00046
O18 -0.00080 -0.00036 0.00024
O19 -0.00098 0.00095 -0.00001
O20 0.00330 -0.00310 -0.00069
O21 0.00117 0.00012 0.00019
O22 -0.00086 0.00014 0.00232
O23 -0.01064 -0.01281 0.00808
O24 -0.00027 0.00068 -0.00034
O25 0.00326 -0.00108 0.00365
O26 -0.00025 0.00002 0.00157
O27 0.02397 0.04754 -0.07460
O28 -0.00032 -0.00005 0.00050
O29 0.00028 -0.00016 0.00060
O30 0.00021 0.00002 -0.00006
O31 0.00101 0.00315 0.00694
O32 -0.00125 0.00020 0.00091
O33 0.00130 0.00006 0.00020
O34 -0.00073 0.00034 0.00217
O35 -0.00205 0.00101 0.00027
O36 0.00362 -0.00327 -0.00155
O37 0.00166 -0.00042 0.00315
O38 -0.00002 0.00017 0.00072
O39 -0.01260 -0.01224 0.00439
O40 -0.00050 -0.00024 0.00053
O41 0.00121 0.00073 0.00037
O42 0.00082 -0.00215 0.00049
V1 0.00137 -0.01695 0.04390
V2 0.00044 0.00028 -0.00116
V3 0.00340 -0.01557 0.04460
V4 0.00139 -0.00048 -0.00036
V5 -0.00125 -0.00394 -0.00490
V6 -0.00258 0.00211 0.00484
V7 -0.00116 0.00002 -0.00017
V8 -0.00406 0.00276 -0.00494
V9 -0.00018 -0.00129 -0.00084
V10 -0.00040 -0.00022 -0.00065
V11 -0.00063 -0.00386 -0.00627
V12 -0.00307 0.00142 0.00409
Nb1 0.00340 0.00987 -0.00155
Nb2 -0.00692 0.00360 -0.00795
Nb3 0.00209 0.00024 -0.00233
Nb4 0.00252 -0.00038 -0.00209
Sn1 0.00590 -0.00133 0.00212
Sn2 0.00042 -0.00128 -0.00017

O27 moved by -0.00576 0.00137 -0.01378; energy -89164.364760
O1 -0.00218 0.00661 0.00756
O2 0.00013 -0.00095 0.00005
O3 -0.00254 0.00618 0.00779
O4 -0.00002 -0.00103 0.00088
O5 0.00621 -0.00924 0.00593
O6 -0.00061 0.00172 0.00241
O7 0.00698 -0.00923 0.00682
O8 -0.00025 0.00105 0.00193
O9 0.00090 0.00049 0.00124
O10 0.00144 -0.00124 0.00113
O11 0.00153 -0.00018 0.00185
O12 0.00183 -0.00219 0.00302
O13 -0.00126 -0.00190 0.00084
O14 -0.00015 0.00047 -0.00098
O15 -0.00052 0.00076 -0.00402
O16 0.00066 0.00072 -0.00108
O17 -0.00013 0.00337 -0.00014
O18 -0.00084 -0.00040 0.00018
O19 0.00025 -0.00023 -0.00058
O20 -0.00334 0.00291 0.00028
O21 -0.00007 0.00075 0.00006
O22 0.00133 -0.00069 -0.00305
O23 0.00946 0.01287 -0.00751
O24 0.00019 0.00051 -0.00043
O25 -0.00319 0.00132 -0.00599
O26 -0.00008 -0.00008 0.00056
O27 -0.02429 -0.04744 0.07236
O28 0.00047 -0.00006 -0.00013
O29 0.00011 0.00134 0.00021
O30 0.00017 -0.00025 -0.00014
O31 -0.00166 -0.00309 -0.00671
O32 0.00041 0.00042 0.00009
O33 0.00051 0.00041 0.00005
O34 0.00036 -0.00014 -0.00161
O35 0.00049 -0.00032 -0.00029
O36 -0.00425 0.00349 0.00157
O37 -0.00053 0.00043 -0.00177
O38 0.00005 0.00003 -0.00057
O39 0.01248 0.01267 -0.00506
O40 -0.00005 -0.00040 -0.00014
O41 -0.00004 -0.00042 0.00071
O42 -0.00002 0.00154 0.00139
V1 0.00142 0.01868 -0.04338
V2 -0.00008 -0.00059 -0.00053
V3 -0.00510 0.01530 -0.04261
V4 0.00084 -0.00151 0.00010
V5 0.00056 0.00205 0.00282
V6 0.00213 -0.00098 -0.00416
V7 -0.00037 -0.00179 -0.00224
V8 0.00280 -0.00297 0.00600
V9 -0.00204 0.00020 -0.00044
V10 0.00083 -0.00062 -0.00180
V11 0.00094 0.00541 0.00612
V12 0.00212 -0.00134 -0.00667
Nb1 -0.00399 -0.00939 -0.00302
Nb2 0.00676 -0.00608 0.00987
Nb3 -0.00104 0.00061 0.00267
Nb4 0.00031 -0.00008 0.00171
Sn1 -0.00520 0.00234 -0.00338
Sn2 -0.00085 0.00016 0.00026

O28 moved by 0.01500 0.00000 -0.00001; energy -89164.364749
O1 0.00022 -0.00305 -0.00131
O2 -0.00041 -0.00071 0.00018
O3 0.00049 -0.00066 -0.00112
O4 0.00229 0.00125 0.00400
O5 0.00131 -0.00087 0.00088
O6 0.00490 -0.00979 -0.00812
O7 -0.00188 0.00193 -0.00079
O8 0.00061 -0.00075 -0.00109
O9 0.00188 -0.00085 0.00145
O10 -0.00010 -0.00012 -0.00139
O11 -0.00045 -0.00025 -0.00128
O12 0.00075 -0.00066 0.00193
O13 -0.00036 -0.00246 0.00100
O14 -0.00057 0.00044 -0.00103
O15 0.00079 0.00033 -0.00072
O16 0.00161 0.00207 0.00344
O17 -0.00023 -0.00093 -0.00060
O18 -0.00132 -0.00069 0.00080
O19 -0.00276 0.00225 -0.00150
O20 0.00063 -0.00071 -0.00192
O21 0.00231 -0.00020 0.00104
O22 0.00508 -0.00604 -0.00773
O23 -0.00159 0.00044 -0.00184
O24 0.00027 0.00045 0.00055
O25 0.00128 -0.00060 -0.00042
O26 -0.00062 -0.00022 0.00050
O27 0.00198 0.00206 -0.00227
O28 -0.06191 0.08442 0.00404
O29 0.00115 0.00015 0.00030
O30 -0.01929 0.00878 -0.00051
O31 0.00061 -0.00067 -0.00001
O32 -0.02066 0.00097 -0.00038
O33 0.00119 -0.00114 0.00010
O34 0.00124 0.00018 -0.00007
O35 -0.00100 -0.00101 -0.00013
O36 0.00091 0.00016 -0.00023
O37 0.00695 0.00239 -0.00491
O38 -0.00002 -0.01053 0.00828
O39 0.00427 0.00196 -0.00415
O40 0.00050 -0.00759 0.00759
O41 0.00312 0.00257 -0.00074
O42 0.00027 0.00027 0.00080
V1 -0.00104 0.00070 0.00287
V2 0.04806 -0.03627 -0.00077
V3 -0.00154 -0.00261 0.00583
V4 0.00124 -0.00061 0.00119
V5 -0.00174 -0.00408 0.00574
V6 0.00009 0.00069 0.00140
V7 -0.00248 -0.00066 0.00082
V8 -0.00638 0.00009 -0.00063
V9 0.00098 0.00779 -0.00184
V10 -0.00132 0.00209 -0.00214
V11 -0.00088 0.00340 -0.00069
V12 -0.00364 -0.00205 -0.00286
Nb1 -0.00428 0.00446 0.00696
Nb2 -0.00286 0.00279 0.00784
Nb3 0.03728 -0.03433 -0.00211
Nb4 -0.00144 -0.00246 -0.00142
Sn1 0.00344 -0.00001 -0.00654
Sn2 0.00313 -0.00153 -0.00624

O28 moved by -0.01500 0.00000 0.00001; energy -89164.364747
O1 0.00064 0.00264 0.00076
O2 0.00050 0.00004 -0.00085
O3 -0.00065 -0.00069 0.00121
O4 -0.00206 -0.00161 -0.00293
O5 -0.00231 0.00047 -0.00077
O6 -0.00622 0.01121 0.01143
O7 0.00200 -0.00236 0.00259
O8 -0.00131 0.00068 0.00338
O9 -0.00152 0.00082 -0.00052
O10 0.00082 0.00024 -0.00043
O11 0.00197 -0.00088 0.00305
O12 -0.00017 -0.00027 -0.00090
O13 0.00028 0.00065 0.00019
O14 -0.00038 0.00039 -0.00042
O15 -0.00013 0.00200 0.00164
O16 -0.00157 -0.00058 -0.00491
O17 0.00023 0.00362 0.00092
O18 -0.00033 -0.00008 -0.00037
O19 0.00200 -0.00150 0.00091
O20 -0.00070 0.00057 0.00151
O21 -0.00120 0.00107 -0.00078
O22 -0.00468 0.00543 0.00711
O23 0.00074 -0.00009 0.00226
O24 -0.00035 0.00074 -0.00130
O25 -0.00121 0.00083 -0.00191
O26 0.00029 0.00017 0.00163
O27 -0.00231 -0.00197 -0.00002
O28 0.06197 -0.08436 -0.00377
O29 -0.00075 0.00105 0.00052
O30 0.01968 -0.00891 0.00034
O31 -0.00123 0.00071 0.00035
O32 0.01981 -0.00043 0.00136
O33 0.00060 0.00161 0.00015
O34 -0.00160 0.00001 0.00062
O35 -0.00057 0.00171 0.00010
O36 -0.00152 0.00002 0.00028
O37 -0.00570 -0.00234 0.00617
O38 0.00013 0.01088 -0.00806
O39 -0.00481 -0.00186 0.00367
O40 -0.00112 0.00684 -0.00732
O41 -0.00193 -0.00224 0.00181
O42 0.00053 -0.00087 0.00108
V1 0.00215 -0.00064 -0.00121
V2 -0.04697 0.03364 -0.00112
V3 0.00151 0.00403 -0.00493
V4 0.00100 -0.00139 -0.00146
V5 0.00109 0.00218 -0.00772
V6 -0.00051 0.00044 -0.00075
V7 0.00093 -0.00111 -0.00324
V8 0.00511 -0.00028 0.00167
V9 -0.00318 -0.00888 0.00056
V10 0.00175 -0.00296 -0.00030
V11 0.00119 -0.00186 0.00053
V12 0.00268 0.00212 0.00028
Nb1 0.00368 -0.00398 -0.01149
Nb2 0.00269 -0.00528 -0.00594
Nb3 -0.03694 0.03718 0.00276
Nb4 0.00424 0.00200 0.00104
Sn1 -0.00273 0.00102 0.00530
Sn2 -0.00355 0.00040 0.00627

O28 moved by 0.00551 0.01395 0.00004; energy -89164.361823
O1 0.00152 0.01458 0.00490
O2 0.00475 0.00580 -0.00281
O3 -0.00418 -0.01605 -0.00007
O4 -0.00348 -0.01086 0.00044
O5 -0.00721 0.00159 -0.00344
O6 -0.04809 0.01351 0.07062
O7 0.01382 -0.00485 -0.00580
O8 -0.00440 0.00280 0.01018
O9 -0.00773 0.00353 -0.00321
O10 0.00302 0.00340 0.00281
O11 0.00400 -0.00127 0.00808
O12 -0.00047 -0.00104 -0.00168
O13 -0.00108 0.00493 0.00004
O14 -0.00072 0.00798 0.00178
O15 -0.00315 -0.01055 0.00083
O16 0.00012 -0.01148 0.00348
O17 0.00114 0.01434 0.00434
O18 0.00388 0.00492 -0.00306
O19 0.00979 -0.00524 -0.00310
O20 -0.00425 0.00338 0.00897
O21 -0.00600 0.00147 -0.00367
O22 -0.04828 0.01283 0.06854
O23 0.00260 -0.00002 0.00706
O24 -0.00061 0.00020 -0.00202
O25 -0.00736 0.00386 -0.00526
O26 0.00185 0.00355 0.00184
O27 0.00109 0.00064 -0.00177
O28 0.05620 -0.50854 -0.04228
O29 -0.00170 0.00112 0.00103
O30 0.05149 0.05184 0.00422
O31 -0.00261 0.00260 0.00153
O32 0.05306 0.04649 0.00420
O33 -0.00021 0.00893 -0.00048
O34 0.00079 -0.00154 0.00128
O35 -0.00331 0.01044 -0.00095
O36 0.00007 -0.00133 0.00128
O37 0.00161 -0.00355 0.00033
O38 -0.02084 0.01533 -0.05991
O39 0.00223 -0.00243 -0.00182
O40 -0.02111 0.01313 -0.05698
O41 -0.00004 -0.00121 0.00080
O42 0.00076 0.00367 0.00286
V1 0.00257 -0.00858 -0.00514
V2 -0.01859 0.22646 0.00630
V3 -0.00843 0.01500 0.00684
V4 -0.00139 -0.01040 -0.00422
V5 -0.00527 0.01263 0.00188
V6 -0.00380 -0.00732 -0.00580
V7 0.00178 -0.00736 -0.00696
V8 -0.00298 0.00439 -0.00007
V9 -0.02110 -0.05886 0.00844
V10 0.00742 -0.01029 0.00255
V11 0.00818 -0.01196 0.00336
V12 0.00155 0.00367 -0.00370
Nb1 0.02392 -0.01210 -0.04620
Nb2 0.02286 -0.01625 -0.03779
Nb3 -0.01887 0.18426 0.01112
Nb4 0.00016 0.00148 -0.00486
Sn1 -0.00208 0.00694 0.02877
Sn2 -0.00286 0.01137 0.03240

O28 moved by -0.00551 -0.01395 -0.00004; energy -89164.361835
O1 -0.00065 -0.01494 -0.00542
O2 -0.00470 -0.00650 0.00216
O3 0.00398 0.01447 0.00014
O4 0.00351 0.01051 0.00040
O5 0.00623 -0.00197 0.00359
O6 0.04603 -0.01249 -0.06627
O7 -0.01366 0.00451 0.00752
O8 0.00362 -0.00286 -0.00772
O9 0.00809 -0.00359 0.00423
O10 -0.00230 -0.00330 -0.00481
O11 -0.00245 0.00012 -0.00626
O12 0.00102 0.00010 0.00266
O13 0.00099 -0.00674 0.00115
O14 -0.00025 -0.00706 -0.00323
O15 0.00385 0.01313 0.00012
O16 0.00013 0.01291 -0.00469
O17 -0.00115 -0.01169 -0.00405
O18 -0.00546 -0.00565 0.00344
O19 -0.01053 0.00589 0.00258
O20 0.00426 -0.00354 -0.00954
O21 0.00705 -0.00062 0.00387
O22 0.04945 -0.01328 -0.07030
O23 -0.00349 0.00040 -0.00669
O24 0.00055 0.00100 0.00128
O25 0.00743 -0.00359 0.00283
O26 -0.00217 -0.00360 0.00049
O27 -0.00130 -0.00043 -0.00057
O28 -0.05576 0.50597 0.04334
O29 0.00207 -0.00015 -0.00030
O30 -0.05004 -0.05111 -0.00427
O31 0.00200 -0.00232 -0.00110
O32 -0.05457 -0.04632 -0.00329
O33 0.00245 -0.00856 0.00077
O34 -0.00113 0.00174 -0.00076
O35 0.00134 -0.00960 0.00090
O36 -0.00073 0.00151 -0.00121
O37 -0.00069 0.00349 0.00123
O38 0.02038 -0.01520 0.05876
O39 -0.00257 0.00263 0.00115
O40 0.02099 -0.01372 0.05833
O41 0.00108 0.00140 0.00034
O42 0.00006 -0.00438 -0.00097
V1 -0.00151 0.00853 0.00681
V2 0.01473 -0.20702 -0.00582
V3 0.00822 -0.01360 -0.00566
V4 0.00358 0.00840 0.00383
V5 0.00478 -0.01448 -0.00421
V6 0.00341 0.00844 0.00655
V7 -0.00325 0.00569 0.00452
V8 0.00175 -0.00459 0.00112
V9 0.01876 0.05756 -0.00970
V10 -0.00718 0.00967 -0.00497
V11 -0.00767 0.01323 -0.00355
V12 -0.00231 -0.00341 0.00117
Nb1 -0.02440 0.01267 0.04127
Nb2 -0.02314 0.01367 0.04008
Nb3 0.02362 -0.20086 -0.01348
Nb4 0.00249 -0.00213 0.00444
Sn1 0.00291 -0.00620 -0.03008
Sn2 0.00227 -0.01215 -0.03216

O28 moved by 0.00576 -0.00137 0.01378; energy -89164.364807
O1 0.00042 -0.00050 -0.00026
O2 0.00019 -0.00042 0.00004
O3 0.00012 0.00097 0.00041
O4 0.00669 0.00082 0.00686
O5 -0.00024 -0.00050 0.00055
O6 0.00074 0.00707 -0.00386
O7 -0.00488 -0.00098 0.00430
O8 -0.00078 0.00023 0.00197
O9 0.00025 -0.00002 0.00029
O10 0.00021 -0.00016 -0.00140
O11 0.00095 -0.00055 0.00184
O12 0.00143 -0.00096 0.00425
O13 0.00019 -0.00121 0.00032
O14 -0.00083 0.00230 -0.00039
O15 0.00060 0.00261 0.00073
O16 0.00768 0.00136 0.00836
O17 -0.00003 0.00078 0.00012
O18 -0.00085 -0.00059 0.00072
O19 -0.00404 0.00049 0.00140
O20 -0.00035 0.00010 0.00041
O21 0.00154 -0.00029 0.00081
O22 0.00337 0.00254 -0.00597
O23 -0.00030 0.00019 0.00097
O24 0.00098 0.00017 0.00297
O25 0.00029 0.00004 -0.00118
O26 -0.00030 -0.00028 0.00073
O27 -0.00125 -0.00091 -0.00064
O28 -0.02788 0.04169 -0.04320
O29 0.00048 0.00022 -0.00006
O30 -0.00708 0.00511 -0.00171
O31 -0.00003 -0.00047 -0.00031
O32 -0.00628 0.00193 -0.00004
O33 0.00075 -0.00030 -0.00016
O34 0.00127 -0.00027 -0.00137
O35 -0.00094 -0.00024 -0.00035
O36 0.00094 -0.00019 -0.00131
O37 0.00049 0.00074 -0.00179
O38 0.00149 -0.01946 -0.00504
O39 -0.00050 0.00070 -0.00288
O40 -0.00098 -0.01189 -0.00699
O41 -0.00007 -0.00045 0.00089
O42 0.00017 0.00170 0.00129
V1 0.00081 0.00086 -0.00017
V2 0.02069 -0.02394 0.03507
V3 0.00536 -0.00094 0.00108
V4 0.00173 -0.00163 -0.00079
V5 0.00361 -0.00256 -0.00050
V6 0.00017 -0.00026 -0.00016
V7 -0.00115 0.00008 -0.00231
V8 -0.00164 0.00001 0.00345
V9 -0.00072 0.00163 -0.00063
V10 -0.00029 0.00035 -0.00044
V11 -0.00049 0.00180 0.00064
V12 -0.00696 -0.00319 -0.00410
Nb1 -0.00050 -0.00078 -0.00260
Nb2 -0.00073 -0.00159 0.00118
Nb3 0.01280 -0.00436 0.02570
Nb4 -0.00535 -0.00380 -0.00291
Sn1 -0.00056 0.00398 -0.00656
Sn2 -0.00043 0.00319 -0.00725

O28 moved by -0.00576 0.00137 -0.01378; energy -89164.364802
O1 0.00044 0.00007 -0.00030
O2 -0.00010 -0.00026 -0.00072
O3 -0.00028 -0.00231 -0.00033
O4 -0.00634 -0.00117 -0.00568
O5 -0.00074 0.00009 -0.00044
O6 -0.00213 -0.00574 0.00708
O7 0.00491 0.00053 -0.00247
O8 0.00009 -0.00031 0.00032
O9 0.00010 -0.00001 0.00063
O10 0.00051 0.00027 -0.00044
O11 0.00057 -0.00057 -0.00007
O12 -0.00084 0.00004 -0.00321
O13 -0.00028 -0.00060 0.00087
O14 -0.00012 -0.00150 -0.00106
O15 0.00006 -0.00026 0.00019
O16 -0.00781 0.00011 -0.01004
O17 0.00004 0.00192 0.00022
O18 -0.00079 -0.00018 -0.00028
O19 0.00334 0.00025 -0.00201
O20 0.00027 -0.00024 -0.00081
O21 -0.00046 0.00118 -0.00056
O22 -0.00296 -0.00313 0.00538
O23 -0.00055 0.00016 -0.00055
O24 -0.00107 0.00102 -0.00374
O25 -0.00022 0.00019 -0.00115
O26 -0.00003 0.00022 0.00142
O27 0.00092 0.00100 -0.00166
O28 0.02805 -0.04176 0.04339
O29 -0.00008 0.00098 0.00088
O30 0.00731 -0.00533 0.00145
O31 -0.00059 0.00051 0.00065
O32 0.00559 -0.00131 0.00107
O33 0.00104 0.00076 0.00041
O34 -0.00166 0.00047 0.00195
O35 -0.00062 0.00095 0.00033
O36 -0.00153 0.00037 0.00132
O37 0.00062 -0.00074 0.00317
O38 -0.00156 0.02016 0.00521
O39 0.00004 -0.00056 0.00231
O40 0.00044 0.01103 0.00726
O41 0.00124 0.00076 0.00020
O42 0.00063 -0.00227 0.00059
V1 0.00028 -0.00079 0.00184
V2 -0.01971 0.02050 -0.03670
V3 -0.00533 0.00233 -0.00012
V4 0.00050 -0.00035 0.00052
V5 -0.00432 0.00071 -0.00156
V6 -0.00058 0.00137 0.00082
V7 -0.00037 -0.00186 -0.00012
V8 0.00038 -0.00020 -0.00241
V9 -0.00148 -0.00272 -0.00065
V10 0.00072 -0.00121 -0.00200
V11 0.00080 -0.00028 -0.00081
V12 0.00594 0.00322 0.00153
Nb1 -0.00011 0.00127 -0.00189
Nb2 0.00057 -0.00092 0.00069
Nb3 -0.01223 0.00801 -0.02501
Nb4 0.00823 0.00339 0.00250
Sn1 0.00126 -0.00292 0.00528
Sn2 -0.00001 -0.00437 0.00732

O29 moved by 0.01500 0.00000 -0.00001; energy -89164.364688
O1 0.00076 0.00122 0.00031
O2 -0.00053 -0.00062 -0.00035
O3 -0.00019 -0.00190 0.00078
O4 0.00137 0.00085 0.00063
O5 -0.00104 0.00027 0.00004
O6 0.00183 0.00093 0.00465
O7 0.00041 -0.00053 0.00105
O8 -0.00120 0.00031 0.00344
O9 -0.00001 0.00318 0.00522
O10 0.00071 -0.00005 -0.00115
O11 0.00186 -0.00110 0.00261
O12 -0.00043 -0.00028 -0.00192
O13 -0.00604 0.00779 0.00904
O14 -0.00034 0.00045 -0.00068
O15 0.00059 0.00463 0.00149
O16 0.00036 0.00044 -0.00136
O17 -0.00006 0.00179 -0.00026
O18 -0.00064 -0.00056 -0.00013
O19 0.00276 -0.00078 0.00009
O20 0.00023 -0.00001 -0.00062
O21 -0.00007 0.00078 -0.00128
O22 0.00067 0.00002 -0.00102
O23 -0.00010 0.00028 0.00059
O24 0.00012 0.00071 -0.00010
O25 -0.00090 0.00047 -0.00254
O26 0.00011 -0.00042 0.00208
O27 -0.00027 0.00015 -0.00106
O28 0.00104 -0.00254 -0.00016
O29 -0.07016 -0.00010 0.01514
O30 0.00281 0.00084 0.00020
O31 -0.00214 0.00266 0.00017
O32 -0.00033 0.00024 0.00059
O33 -0.01051 -0.01918 -0.01301
O34 -0.00288 -0.00154 0.00225
O35 -0.00147 0.00088 -0.00012
O36 0.00484 0.00369 -0.00999
O37 0.00869 0.00427 0.01017
O38 0.00415 -0.00001 -0.00065
O39 -0.00303 -0.00418 0.00047
O40 -0.00038 -0.00054 0.00068
O41 -0.00227 -0.00220 0.00316
O42 0.00070 -0.00272 0.00059
V1 0.00062 -0.00122 0.00001
V2 -0.00772 0.00135 -0.00191
V3 0.00032 0.00180 -0.00007
V4 0.00117 -0.00064 -0.00158
V5 -0.00156 -0.00024 -0.01005
V6 -0.00018 0.00180 0.00072
V7 0.00257 0.00046 -0.00180
V8 0.02204 0.01649 -0.00392
V9 -0.00352 -0.00058 -0.00121
V10 0.06660 -0.01577 -0.01113
V11 -0.00170 -0.00132 0.00152
V12 -0.00360 0.00150 0.00410
Nb1 -0.00215 0.00004 -0.00940
Nb2 -0.00036 -0.00387 0.00234
Nb3 -0.00011 0.00185 0.00044
Nb4 0.00135 0.00050 0.00019
Sn1 0.00017 -0.00026 -0.00102
Sn2 -0.00294 0.00049 0.00375

O29 moved by -0.01500 0.00000 0.00001; energy -89164.364688
O1 0.00009 -0.00166 -0.00085
O2 0.00032 -0.00038 -0.00032
O3 0.00003 0.00084 -0.00061
O4 -0.00098 -0.00115 0.00044
O5 0.00005 -0.00070 0.00008
O6 -0.00340 0.00046 -0.00091
O7 -0.00012 -0.00001 0.00080
O8 0.00015 -0.00023 -0.00062
O9 0.00012 -0.00306 -0.00457
O10 -0.00024 0.00008 -0.00264
O11 -0.00039 0.00002 -0.00086
O12 0.00107 -0.00061 0.00308
O13 0.00576 -0.00951 -0.00774
O14 -0.00053 -0.00023 -0.00089
O15 0.00005 -0.00257 -0.00067
O16 -0.00049 0.00097 -0.00015
O17 0.00006 0.00093 0.00057
O18 -0.00065 0.00012 0.00055
O19 -0.00371 0.00165 -0.00076
O20 0.00003 -0.00030 -0.00036
O21 0.00116 0.00014 0.00149
O22 -0.00005 -0.00066 0.00005
O23 -0.00074 0.00004 -0.00018
O24 -0.00026 0.00044 -0.00081
O25 0.00102 -0.00026 0.00018
O26 -0.00020 0.00041 0.00208
O27 -0.00019 -0.00022 -0.00117
O28 -0.00089 0.00235 0.00052
O29 0.06986 0.00372 -0.01266
O30 -0.00278 -0.00188 -0.00026
O31 0.00173 -0.00165 0.00049
O32 -0.00009 0.00124 0.00029
O33 0.01408 0.01971 0.01359
O34 0.00265 0.00166 -0.00214
O35 -0.00147 0.00027 0.00002
O36 -0.00572 -0.00346 0.01060
O37 -0.00826 -0.00416 -0.00968
O38 -0.00409 0.00024 0.00049
O39 0.00311 0.00400 -0.00025
O40 -0.00009 -0.00012 -0.00002
O41 0.00358 0.00270 -0.00217
O42 0.00005 0.00274 0.00139
V1 0.00053 0.00143 0.00163
V2 0.00839 -0.00145 0.00027
V3 -0.00052 -0.00027 0.00044
V4 0.00053 -0.00094 0.00021
V5 0.00103 -0.00177 0.00866
V6 0.00032 -0.00116 0.00100
V7 -0.00414 -0.00241 -0.00053
V8 -0.02299 -0.01670 0.00491
V9 0.00092 -0.00063 -0.00020
V10 -0.06641 0.01181 0.00699
V11 0.00269 0.00224 -0.00201
V12 0.00259 -0.00171 -0.00702
Nb1 0.00201 0.00006 0.00442
Nb2 -0.00003 0.00171 0.00003
Nb3 0.00086 -0.00109 -0.00017
Nb4 0.00157 -0.00069 -0.00019
Sn1 0.00053 0.00151 -0.00037
Sn2 0.00249 -0.00185 -0.00347

O29 moved by 0.00551 0.01395 0.00004; energy -89164.361960
O1 0.00308 0.00657 0.00342
O2 -0.00001 0.00256 0.00139
O3 -0.00089 -0.01782 -0.00202
O4 0.00242 0.00239 0.00131
O5 -0.00178 0.00165 0.00084
O6 0.00316 -0.00269 -0.00121
O7 -0.00594 0.00237 0.00063
O8 -0.00050 -0.00009 0.00619
O9 0.03109 -0.02262 0.05104
O10 0.00063 0.00003 0.01026
O11 0.00611 -0.00350 0.00782
O12 -0.00185 -0.00065 -0.00463
O13 0.04403 0.04470 -0.01166
O14 -0.00197 0.01135 0.00063
O15 0.00206 0.01346 0.00324
O16 -0.00180 -0.00058 -0.00159
O17 0.00014 -0.00134 -0.00281
O18 -0.00337 -0.00388 -0.00020
O19 0.00682 -0.00312 0.00107
O20 -0.00143 0.00114 0.00185
O21 0.00154 -0.00165 0.00078
O22 0.00190 0.00152 -0.00391
O23 -0.00058 0.00122 0.00013
O24 0.00186 0.00096 0.00509
O25 -0.00298 0.00321 -0.00877
O26 -0.00222 0.00010 -0.00964
O27 0.00579 0.00640 -0.00398
O28 0.00000 -0.00006 -0.00004
O29 -0.02523 -0.45940 -0.19112
O30 -0.00329 -0.00434 -0.00060
O31 0.00102 0.02261 0.00350
O32 0.00008 0.00672 -0.00054
O33 -0.06682 0.01716 -0.01140
O34 -0.01092 0.01543 0.02195
O35 0.00562 -0.00089 0.00052
O36 0.01674 -0.00040 -0.02650
O37 0.02093 0.00014 0.02470
O38 -0.00104 -0.00126 -0.00409
O39 -0.01754 0.01474 -0.02619
O40 -0.00104 0.00330 0.00251
O41 -0.00519 -0.00749 0.00658
O42 0.00093 -0.01308 0.00055
V1 -0.00198 -0.00925 -0.00140
V2 0.00249 0.00456 0.00443
V3 0.00561 0.00075 0.02302
V4 0.00734 -0.00543 0.00278
V5 -0.00679 0.00034 -0.02446
V6 -0.00114 0.00611 -0.00904
V7 0.00147 0.01032 -0.00736
V8 0.01092 0.02560 -0.00543
V9 0.01821 -0.00494 0.00282
V10 0.01506 0.36773 0.17965
V11 -0.02296 -0.02589 0.00669
V12 -0.00811 0.00894 0.01232
Nb1 -0.02970 0.01632 -0.02179
Nb2 0.00147 -0.01079 0.00667
Nb3 -0.00138 -0.00924 0.00205
Nb4 0.00928 -0.00902 -0.01345
Sn1 0.00304 -0.00697 -0.00576
Sn2 -0.00240 0.00595 0.00319

O29 moved by -0.00551 -0.01395 -0.00004; energy -89164.362041
O1 -0.00229 -0.00724 -0.00419
O2 -0.00041 -0.00392 -0.00212
O3 0.00090 0.01828 0.00247
O4 -0.00170 -0.00267 -0.00028
O5 0.00075 -0.00214 -0.00080
O6 -0.00484 0.00414 0.00462
O7 0.00739 -0.00325 0.00134
O8 -0.00074 0.00032 -0.00317
O9 -0.03146 0.02240 -0.05099
O10 -0.00034 -0.00006 -0.01528
O11 -0.00469 0.00253 -0.00618
O12 0.00276 -0.00026 0.00653
O13 -0.04374 -0.04596 0.01286
O14 0.00103 -0.01154 -0.00229
O15 -0.00158 -0.01293 -0.00273
O16 0.00142 0.00207 0.00014
O17 -0.00010 0.00414 0.00341
O18 0.00226 0.00378 0.00068
O19 -0.00890 0.00437 -0.00198
O20 0.00188 -0.00161 -0.00302
O21 -0.00044 0.00261 -0.00038
O22 -0.00124 -0.00230 0.00304
O23 -0.00013 -0.00107 0.00049
O24 -0.00222 0.00023 -0.00657
O25 0.00390 -0.00331 0.00766
O26 0.00227 -0.00007 0.01506
O27 -0.00710 -0.00729 0.00212
O28 0.00010 0.00001 0.00041
O29 0.02926 0.43935 0.17414
O30 0.00321 0.00323 0.00057
O31 -0.00045 -0.01694 -0.00203
O32 -0.00040 -0.00530 0.00138
O33 0.07109 -0.01782 0.01169
O34 0.01134 -0.01605 -0.02405
O35 -0.01050 0.00269 -0.00086
O36 -0.01881 0.00127 0.02894
O37 -0.02351 0.00180 -0.02828
O38 0.00068 0.00161 0.00399
O39 0.02092 -0.01636 0.03031
O40 0.00078 -0.00407 -0.00195
O41 0.00749 0.00892 -0.00583
O42 -0.00011 0.01344 0.00149
V1 0.00356 0.01013 0.00304
V2 -0.00132 -0.00495 -0.00589
V3 -0.00671 0.00103 -0.02544
V4 -0.00597 0.00396 -0.00493
V5 0.00678 -0.00281 0.02611
V6 0.00162 -0.00557 0.01149
V7 -0.00355 -0.01284 0.00469
V8 -0.01339 -0.03225 0.00769
V9 -0.02070 0.00377 -0.00427
V10 -0.01870 -0.34318 -0.16422
V11 0.02486 0.02430 -0.00888
V12 0.00672 -0.00913 -0.01606
Nb1 0.03013 -0.01726 0.01762
Nb2 -0.00262 0.00993 -0.00504
Nb3 0.00188 0.01022 -0.00181
Nb4 -0.00608 0.00873 0.01422
Sn1 -0.00286 0.00866 0.00471
Sn2 0.00258 -0.00781 -0.00339

O29 moved by 0.00576 -0.00137 0.01378; energy -89164.364269
O1 0.00215 0.00303 0.00121
O2 -0.00016 0.00040 0.00019
O3 0.00072 -0.00392 0.00109
O4 -0.00056 -0.00036 0.00093
O5 -0.00127 0.00028 0.00039
O6 0.00314 -0.00042 0.00036
O7 0.00068 -0.00040 0.00123
O8 -0.00118 0.00032 0.00551
O9 0.01163 0.01060 0.02462
O10 0.00073 0.00003 0.00178
O11 0.00480 -0.00229 0.00707
O12 0.00027 -0.00078 0.00202
O13 0.01456 0.00802 -0.00937
O14 -0.00101 0.00362 -0.00021
O15 0.00092 0.00595 0.00201
O16 -0.00068 0.00074 -0.00078
O17 -0.00059 -0.00254 0.00201
O18 -0.00164 -0.00144 0.00039
O19 0.00346 -0.00122 0.00053
O20 -0.00142 0.00053 0.00227
O21 -0.00083 0.00008 0.00230
O22 0.00120 -0.00005 -0.00198
O23 0.00064 -0.00016 0.00215
O24 0.00051 0.00084 0.00228
O25 -0.00126 0.00083 -0.00385
O26 0.00004 -0.00068 -0.00119
O27 -0.00012 0.00013 -0.00090
O28 0.00038 -0.00035 -0.00029
O29 -0.01347 -0.14352 -0.14556
O30 -0.00018 -0.00066 -0.00065
O31 -0.00127 0.00262 -0.00111
O32 -0.00041 0.00125 0.00016
O33 -0.02408 -0.00492 -0.01482
O34 -0.00322 0.00754 0.00439
O35 0.00076 0.00016 -0.00026
O36 -0.00391 -0.00432 0.00174
O37 0.00729 0.00509 0.00553
O38 -0.00154 0.00000 -0.00310
O39 -0.00118 -0.00506 -0.00067
O40 -0.00064 0.00035 -0.00023
O41 0.00262 0.00023 0.00735
O42 -0.00005 -0.00100 0.00122
V1 0.00051 -0.00208 -0.00200
V2 -0.00135 0.00084 0.00432
V3 -0.00073 0.00254 0.00038
V4 0.00288 -0.00198 -0.00162
V5 -0.00628 -0.00426 -0.00833
V6 0.00054 0.00076 -0.00309
V7 -0.00011 0.00470 -0.01416
V8 0.00007 -0.02372 0.02029
V9 0.00248 -0.00135 0.00160
V10 0.02081 0.15246 0.12780
V11 -0.00455 -0.00485 0.00276
V12 0.00126 0.00069 -0.00323
Nb1 -0.01724 0.00475 -0.01490
Nb2 0.00054 -0.00170 0.00066
Nb3 -0.00035 -0.00162 0.00239
Nb4 0.00435 -0.00409 -0.00508
Sn1 0.00065 -0.00055 -0.00267
Sn2 0.00068 0.00085 -0.00087

O29 moved by -0.00576 0.00137 -0.01378; energy -89164.364252
O1 -0.00126 -0.00338 -0.00172
O2 -0.00005 -0.00136 -0.00085
O3 -0.00089 0.00265 -0.00097
O4 0.00097 0.00009 0.00014
O5 0.00026 -0.00070 -0.00027
O6 -0.00469 0.00176 0.00324
O7 -0.00045 -0.00013 0.00060
O8 0.00014 -0.00025 -0.00267
O9 -0.01119 -0.01018 -0.02311
O10 -0.00024 0.00000 -0.00539
O11 -0.00330 0.00119 -0.00530
O12 0.00034 -0.00009 -0.00094
O13 -0.01474 -0.00997 0.01062
O14 0.00013 -0.00335 -0.00134
O15 -0.00027 -0.00380 -0.00116
O16 0.00057 0.00067 -0.00072
O17 0.00060 0.00531 -0.00173
O18 0.00030 0.00096 0.00003
O19 -0.00436 0.00207 -0.00118
O20 0.00167 -0.00082 -0.00322
O21 0.00196 0.00082 -0.00211
O22 -0.00059 -0.00056 0.00102
O23 -0.00148 0.00049 -0.00175
O24 -0.00064 0.00031 -0.00316
O25 0.00137 -0.00062 0.00147
O26 -0.00016 0.00068 0.00517
O27 -0.00027 -0.00014 -0.00136
O28 -0.00024 0.00020 0.00065
O29 0.01484 0.14067 0.14721
O30 0.00020 -0.00035 0.00057
O31 0.00080 -0.00183 0.00170
O32 -0.00004 0.00019 0.00074
O33 0.02731 0.00491 0.01521
O34 0.00300 -0.00741 -0.00413
O35 -0.00357 0.00095 0.00018
O36 0.00309 0.00454 -0.00141
O37 -0.00661 -0.00497 -0.00466
O38 0.00150 0.00021 0.00299
O39 0.00113 0.00487 0.00061
O40 0.00015 -0.00100 0.00088
O41 -0.00149 0.00015 -0.00651
O42 0.00080 0.00092 0.00074
V1 0.00062 0.00218 0.00362
V2 0.00208 -0.00094 -0.00590
V3 0.00057 -0.00100 0.00024
V4 -0.00110 0.00035 0.00032
V5 0.00580 0.00234 0.00668
V6 -0.00044 -0.00006 0.00472
V7 -0.00149 -0.00665 0.01193
V8 -0.00119 0.02395 -0.01951
V9 -0.00506 0.00016 -0.00301
V10 -0.02196 -0.14987 -0.13132
V11 0.00548 0.00589 -0.00317
V12 -0.00234 -0.00085 0.00047
Nb1 0.01673 -0.00444 0.00984
Nb2 -0.00093 -0.00056 0.00170
Nb3 0.00113 0.00235 -0.00213
Nb4 -0.00144 0.00389 0.00499
Sn1 0.00007 0.00173 0.00128
Sn2 -0.00115 -0.00216 0.00112

O30 moved by 0.01500 0.00000 -0.00001; energy -89164.362040
O1 0.00017 -0.00614 -0.00240
O2 0.00455 0.00424 0.00027
O3 0.00233 0.00362 -0.00166
O4 -0.00368 -0.00428 0.00093
O5 0.00129 -0.00087 0.00016
O6 0.03876 -0.01005 -0.05088
O7 -0.00109 0.00181 -0.00029
O8 0.00597 -0.00340 -0.01015
O9 0.01017 -0.00401 0.00838
O10 0.00327 0.00429 0.01514
O11 -0.00089 -0.00043 -0.00289
O12 0.00124 -0.00165 0.00474
O13 0.00444 0.00051 -0.00064
O14 -0.00113 0.00564 -0.00007
O15 -0.00017 0.00004 0.00012
O16 0.00416 0.00614 0.00275
O17 -0.00041 -0.00089 -0.00036
O18 -0.00782 -0.00700 0.00328
O19 -0.00675 0.00136 -0.00046
O20 -0.00465 0.00204 0.00722
O21 0.00450 -0.00084 0.00316
O22 -0.00454 0.00171 0.00578
O23 -0.00189 0.00062 -0.00085
O24 0.00041 0.00092 0.00132
O25 -0.00107 0.00041 -0.00276
O26 -0.00499 0.00616 -0.02355
O27 0.00045 0.00093 -0.00130
O28 -0.01901 0.06180 0.00664
O29 0.00281 -0.00439 -0.00164
O30 -0.41879 -0.19070 -0.05017
O31 -0.00042 0.00176 0.00067
O32 0.01114 0.01658 -0.00076
O33 0.03245 0.00359 0.00303
O34 0.00165 -0.00031 -0.00116
O35 -0.01063 -0.00437 0.00006
O36 0.00199 -0.00223 0.00208
O37 0.00119 -0.00355 -0.00547
O38 0.01509 -0.00789 0.05224
O39 0.00241 0.00058 0.00004
O40 -0.00198 0.00242 -0.00503
O41 0.00329 0.00200 -0.00123
O42 0.00251 -0.00296 0.00605
V1 0.00036 0.00238 0.00252
V2 0.37544 0.17036 0.03931
V3 -0.00187 -0.00444 0.00043
V4 0.00886 -0.00339 0.01548
V5 0.00117 -0.00011 0.00744
V6 -0.00467 -0.00146 -0.01392
V7 -0.00424 0.00031 0.00144
V8 -0.00574 0.00317 0.00172
V9 0.00202 -0.02899 0.00625
V10 -0.02408 0.00889 -0.00663
V11 0.00170 0.00015 0.00217
V12 -0.00203 0.00993 -0.01158
Nb1 -0.02285 0.01283 0.03069
Nb2 0.00658 -0.00256 -0.00594
Nb3 0.00040 -0.02898 -0.00447
Nb4 -0.00376 -0.00504 -0.00215
Sn1 0.00031 -0.00167 0.00188
Sn2 0.00610 -0.00464 -0.02492

O30 moved by -0.01500 0.00000 0.00001; energy -89164.361908
O1 0.00074 0.00583 0.00190
O2 -0.00479 -0.00523 -0.00093
O3 -0.00253 -0.00498 0.00181
O4 0.00402 0.00406 0.00011
O5 -0.00234 0.00048 -0.00003
O6 -0.04098 0.01164 0.05558
O7 0.00130 -0.00234 0.00213
O8 -0.00703 0.00350 0.01309
O9 -0.00983 0.00399 -0.00730
O10 -0.00286 -0.00431 -0.01888
O11 0.00244 -0.00068 0.00471
O12 -0.00066 0.00077 -0.00373
O13 -0.00433 -0.00214 0.00176
O14 0.00024 -0.00532 -0.00147
O15 0.00084 0.00224 0.00076
O16 -0.00428 -0.00479 -0.00431
O17 0.00042 0.00362 0.00065
O18 0.00650 0.00655 -0.00290
O19 0.00597 -0.00054 -0.00013
O20 0.00492 -0.00235 -0.00823
O21 -0.00346 0.00174 -0.00300
O22 0.00528 -0.00236 -0.00690
O23 0.00107 -0.00030 0.00127
O24 -0.00052 0.00024 -0.00218
O25 0.00118 -0.00019 0.00036
O26 0.00482 -0.00626 0.02765
O27 -0.00083 -0.00093 -0.00097
O28 0.01990 -0.06291 -0.00632
O29 -0.00257 0.00515 0.00224
O30 0.44492 0.20670 0.05469
O31 -0.00009 -0.00139 -0.00014
O32 -0.01148 -0.01496 0.00156
O33 -0.02934 -0.00315 -0.00273
O34 -0.00197 0.00046 0.00155
O35 0.00870 0.00500 0.00007
O36 -0.00273 0.00246 -0.00182
O37 -0.00027 0.00359 0.00661
O38 -0.01531 0.00844 -0.05364
O39 -0.00271 -0.00050 -0.00034
O40 0.00152 -0.00310 0.00582
O41 -0.00211 -0.00164 0.00231
O42 -0.00181 0.00288 -0.00410
V1 0.00074 -0.00230 -0.00091
V2 -0.40138 -0.18764 -0.04538
V3 0.00180 0.00605 0.00028
V4 -0.00710 0.00176 -0.01692
V5 -0.00172 -0.00187 -0.00931
V6 0.00485 0.00224 0.01572
V7 0.00275 -0.00216 -0.00382
V8 0.00458 -0.00334 -0.00072
V9 -0.00437 0.02820 -0.00751
V10 0.02402 -0.00946 0.00436
V11 -0.00145 0.00113 -0.00248
V12 0.00117 -0.01019 0.00888
Nb1 0.02257 -0.01269 -0.03620
Nb2 -0.00705 0.00029 0.00846
Nb3 0.00023 0.02987 0.00477
Nb4 0.00672 0.00484 0.00205
Sn1 0.00044 0.00282 -0.00336
Sn2 -0.00672 0.00343 0.02553

O30 moved by 0.00551 0.01395 0.00004; energy -89164.362288
O1 -0.00016 -0.00645 -0.00220
O2 0.00739 0.00664 0.00052
O3 0.00219 0.00332 -0.00143
O4 -0.00447 -0.00176 -0.00158
O5 0.00073 -0.00005 -0.00006
O6 0.03490 -0.01947 -0.05933
O7 -0.00065 0.00274 -0.00043
O8 0.00856 -0.00479 -0.01465
O9 0.01011 -0.00452 0.00773
O10 0.00989 0.00833 0.03879
O11 -0.00051 -0.00089 -0.00319
O12 0.00083 -0.00179 0.00343
O13 -0.00109 -0.00445 0.00136
O14 -0.00167 0.00980 0.00030
O15 -0.00001 0.00429 0.00153
O16 0.00562 0.00741 0.00308
O17 -0.00067 -0.00235 -0.00063
O18 -0.01093 -0.01059 0.00326
O19 -0.00701 0.00139 0.00139
O20 -0.00725 0.00319 0.01142
O21 0.00485 -0.00115 0.00343
O22 -0.00559 0.00249 0.00730
O23 -0.00227 0.00100 -0.00091
O24 0.00049 0.00162 0.00100
O25 -0.00319 0.00154 -0.00582
O26 -0.00545 0.00500 -0.03994
O27 0.00057 0.00168 -0.00121
O28 0.00099 0.07130 0.00917
O29 0.00227 -0.00607 -0.00160
O30 -0.33389 -0.28576 -0.02373
O31 -0.00093 0.00684 0.00188
O32 0.01637 0.02551 -0.00038
O33 0.02679 0.00049 0.00336
O34 0.00109 0.00040 -0.00082
O35 -0.02635 0.01613 -0.00825
O36 -0.00004 -0.00065 0.00026
O37 -0.00193 -0.00031 -0.00081
O38 0.00935 -0.01622 0.06165
O39 0.00251 0.00100 -0.00014
O40 -0.00202 0.00315 -0.00599
O41 0.00149 0.00023 -0.00027
O42 0.00264 -0.01385 0.00177
V1 0.00109 0.00141 0.00225
V2 0.27361 0.18556 0.02751
V3 -0.00203 -0.00599 0.00057
V4 0.01257 -0.00538 0.02501
V5 0.00345 -0.00162 0.00045
V6 -0.01203 0.00864 -0.02505
V7 -0.00391 0.00253 0.00123
V8 -0.00239 -0.00051 0.00146
V9 0.01357 0.03925 -0.00859
V10 -0.01775 0.01214 -0.00761
V11 0.01569 -0.00429 0.00359
V12 0.00186 0.01159 -0.00230
Nb1 -0.02461 0.01538 0.03481
Nb2 0.01007 -0.00616 -0.00811
Nb3 -0.00221 -0.03922 -0.00650
Nb4 -0.00425 -0.00837 -0.00292
Sn1 -0.00116 -0.00609 0.00313
Sn2 0.00487 -0.00328 -0.02815

O30 moved by -0.00551 -0.01395 -0.00004; energy -89164.362266
O1 0.00103 0.00600 0.00163
O2 -0.00747 -0.00752 -0.00119
O3 -0.00233 -0.00449 0.00155
O4 0.00484 0.00159 0.00257
O5 -0.00171 -0.00035 0.00018
O6 -0.03639 0.02114 0.06341
O7 0.00084 -0.00320 0.00228
O8 -0.00943 0.00480 0.01723
O9 -0.00988 0.00451 -0.00689
O10 -0.00918 -0.00815 -0.04141
O11 0.00204 -0.00021 0.00496
O12 -0.00023 0.00090 -0.00239
O13 0.00104 0.00265 -0.00017
O14 0.00073 -0.00925 -0.00180
O15 0.00068 -0.00199 -0.00063
O16 -0.00569 -0.00595 -0.00458
O17 0.00068 0.00502 0.00092
O18 0.00944 0.00999 -0.00285
O19 0.00620 -0.00060 -0.00196
O20 0.00738 -0.00345 -0.01219
O21 -0.00380 0.00204 -0.00321
O22 0.00641 -0.00316 -0.00852
O23 0.00143 -0.00066 0.00129
O24 -0.00061 -0.00044 -0.00188
O25 0.00340 -0.00134 0.00361
O26 0.00518 -0.00509 0.04318
O27 -0.00099 -0.00169 -0.00103
O28 -0.00127 -0.07153 -0.00887
O29 -0.00203 0.00655 0.00223
O30 0.35261 0.28458 0.02849
O31 0.00043 -0.00610 -0.00134
O32 -0.01617 -0.02288 0.00111
O33 -0.02410 -0.00004 -0.00310
O34 -0.00140 -0.00021 0.00115
O35 0.02422 -0.01523 0.00819
O36 -0.00078 0.00092 -0.00003
O37 0.00267 0.00059 0.00187
O38 -0.00926 0.01688 -0.06258
O39 -0.00267 -0.00105 0.00003
O40 0.00162 -0.00384 0.00679
O41 -0.00029 0.00014 0.00134
O42 -0.00190 0.01333 0.00003
V1 0.00005 -0.00125 -0.00058
V2 -0.29374 -0.19381 -0.03213
V3 0.00194 0.00739 -0.00001
V4 -0.01052 0.00358 -0.02593
V5 -0.00396 -0.00036 -0.00235
V6 0.01185 -0.00746 0.02637
V7 0.00238 -0.00436 -0.00361
V8 0.00127 0.00021 -0.00045
V9 -0.01391 -0.03398 0.00582
V10 0.01791 -0.01251 0.00548
V11 -0.01520 0.00549 -0.00410
V12 -0.00275 -0.01174 -0.00015
Nb1 0.02413 -0.01510 -0.03953
Nb2 -0.01058 0.00390 0.01045
Nb3 0.00218 0.03954 0.00673
Nb4 0.00721 0.00801 0.00278
Sn1 0.00182 0.00710 -0.00457
Sn2 -0.00536 0.00211 0.02840

O30 moved by 0.00576 -0.00137 0.01378; energy -89164.364068
O1 0.00012 -0.00228 -0.00084
O2 0.00276 0.00209 0.00015
O3 0.00077 0.00085 -0.00011
O4 -0.00076 -0.00416 0.00235
O5 0.00069 -0.00090 0.00036
O6 0.00086 -0.01118 -0.02258
O7 -0.00078 0.00059 0.00039
O8 -0.00064 -0.00027 0.00143
O9 0.00309 -0.00074 0.00318
O10 0.00395 0.00790 0.00304
O11 0.00011 -0.00067 0.00126
O12 0.00156 -0.00119 0.00496
O13 0.00261 0.00051 -0.00044
O14 -0.00009 -0.00115 -0.00066
O15 0.00022 0.00224 0.00093
O16 0.00146 0.00285 0.00076
O17 -0.00032 0.00070 0.00026
O18 -0.00062 -0.00082 0.00252
O19 -0.00410 0.00222 0.00117
O20 -0.00268 0.00141 0.00457
O21 0.00237 -0.00010 0.00171
O22 -0.00174 0.00076 0.00238
O23 -0.00069 0.00019 0.00067
O24 0.00031 0.00038 0.00185
O25 0.00007 0.00006 -0.00128
O26 -0.00269 -0.00483 0.00724
O27 -0.00004 0.00022 -0.00112
O28 -0.00857 0.02346 0.00103
O29 0.00126 -0.00147 -0.00099
O30 -0.19402 -0.06067 -0.09126
O31 -0.00019 -0.00003 0.00005
O32 0.00168 0.00380 -0.00298
O33 0.01353 0.00155 -0.00029
O34 0.00067 -0.00018 -0.00078
O35 -0.00222 -0.00620 -0.00011
O36 0.00215 -0.00184 0.00016
O37 -0.00041 -0.00014 -0.00206
O38 0.02190 0.00767 0.01415
O39 0.00072 0.00009 -0.00050
O40 -0.00116 0.00060 -0.00263
O41 0.00026 -0.00001 0.00059
O42 0.00354 0.00173 0.00741
V1 0.00034 0.00109 0.00063
V2 0.18107 0.07971 0.07329
V3 -0.00050 -0.00094 0.00044
V4 0.00032 0.00065 -0.00363
V5 0.00320 -0.00281 0.00069
V6 -0.00230 -0.00451 -0.00691
V7 -0.00142 0.00019 -0.00221
V8 -0.00244 0.00181 0.00318
V9 -0.00471 -0.03551 0.02596
V10 -0.00968 0.00245 -0.00138
V11 -0.00143 0.00117 0.00103
V12 -0.00625 0.00722 -0.01052
Nb1 -0.00465 0.00279 0.00262
Nb2 0.00212 -0.00292 -0.00363
Nb3 0.00169 -0.01013 -0.00075
Nb4 -0.00114 -0.00023 -0.00145
Sn1 0.00074 0.00088 -0.00027
Sn2 0.00012 -0.00399 -0.01298

O30 moved by -0.00576 0.00137 -0.01378; energy -89164.364074
O1 0.00076 0.00188 0.00033
O2 -0.00288 -0.00296 -0.00081
O3 -0.00093 -0.00215 0.00023
O4 0.00109 0.00380 -0.00126
O5 -0.00167 0.00048 -0.00024
O6 -0.00228 0.01261 0.02610
O7 0.00093 -0.00108 0.00142
O8 -0.00032 0.00031 0.00130
O9 -0.00263 0.00067 -0.00204
O10 -0.00337 -0.00768 -0.00626
O11 0.00140 -0.00044 0.00054
O12 -0.00095 0.00030 -0.00387
O13 -0.00264 -0.00227 0.00160
O14 -0.00079 0.00151 -0.00087
O15 0.00044 0.00006 -0.00003
O16 -0.00152 -0.00144 -0.00225
O17 0.00031 0.00199 0.00004
O18 -0.00074 0.00030 -0.00211
O19 0.00331 -0.00141 -0.00179
O20 0.00282 -0.00165 -0.00535
O21 -0.00129 0.00100 -0.00149
O22 0.00226 -0.00134 -0.00323
O23 -0.00016 0.00015 -0.00026
O24 -0.00042 0.00078 -0.00266
O25 -0.00005 0.00020 -0.00122
O26 0.00258 0.00482 -0.00368
O27 -0.00032 -0.00019 -0.00115
O28 0.00879 -0.02354 -0.00068
O29 -0.00097 0.00221 0.00162
O30 0.19759 0.06266 0.08863
O31 -0.00034 0.00052 0.00048
O32 -0.00239 -0.00274 0.00395
O33 -0.01045 -0.00138 0.00065
O34 -0.00095 0.00033 0.00114
O35 -0.00043 0.00725 0.00003
O36 -0.00285 0.00204 0.00009
O37 0.00130 0.00025 0.00315
O38 -0.02265 -0.00780 -0.01443
O39 -0.00095 -0.00004 0.00023
O40 0.00063 -0.00120 0.00316
O41 0.00093 0.00038 0.00047
O42 -0.00269 -0.00185 -0.00525
V1 0.00076 -0.00099 0.00099
V2 -0.18357 -0.08235 -0.07284
V3 0.00039 0.00244 0.00028
V4 0.00146 -0.00233 0.00250
V5 -0.00377 0.00083 -0.00254
V6 0.00232 0.00522 0.00832
V7 -0.00010 -0.00201 -0.00018
V8 0.00120 -0.00200 -0.00213
V9 0.00249 0.03403 -0.02690
V10 0.00951 -0.00289 -0.00102
V11 0.00216 -0.00005 -0.00124
V12 0.00520 -0.00724 0.00766
Nb1 0.00408 -0.00242 -0.00755
Nb2 -0.00234 0.00054 0.00589
Nb3 -0.00066 0.01085 0.00109
Nb4 0.00399 -0.00001 0.00127
Sn1 0.00000 0.00027 -0.00109
Sn2 -0.00063 0.00273 0.01326

O31 moved by 0.01500 0.00000 -0.00001; energy -89164.364650
O1 0.00033 0.00039 -0.00052
O2 0.00019 -0.00042 -0.00074
O3 0.00021 0.00261 0.00110
O4 0.00050 -0.00058 -0.00001
O5 -0.00132 0.00019 -0.00131
O6 -0.00047 0.00081 0.00135
O7 0.00388 -0.00156 0.00095
O8 -0.00042 0.00018 0.00130
O9 -0.00055 0.00032 -0.00035
O10 0.00052 -0.00035 -0.00134
O11 0.00108 -0.00045 0.00125
O12 0.00046 -0.00035 0.00086
O13 -0.00880 0.00512 0.00937
O14 -0.00017 -0.00194 -0.00115
O15 0.00006 0.00026 0.00113
O16 0.00113 0.00145 -0.00057
O17 0.00017 0.00251 0.00058
O18 -0.00105 -0.00044 0.00013
O19 -0.00010 0.00009 -0.00022
O20 -0.00051 0.00020 0.00123
O21 0.00015 0.00084 0.00004
O22 0.00266 0.00022 0.00357
O23 0.00045 -0.00027 0.00175
O24 -0.00072 0.00070 -0.00251
O25 -0.00159 0.00342 0.00034
O26 0.00041 -0.00001 0.00229
O27 -0.00278 -0.00209 0.00126
O28 0.00098 -0.00287 -0.00018
O29 -0.00186 0.00189 0.00001
O30 -0.00023 -0.00125 0.00003
O31 -0.07470 0.01376 0.02611
O32 0.00290 0.00239 0.00064
O33 0.00124 0.00058 0.00011
O34 0.00448 0.00480 -0.00989
O35 -0.00983 -0.01946 -0.01330
O36 -0.00284 -0.00146 0.00163
O37 -0.00229 -0.00403 0.00144
O38 -0.00007 -0.00032 0.00021
O39 0.00880 0.00427 0.00936
O40 0.00730 -0.00036 -0.00122
O41 0.00042 0.00028 0.00059
O42 0.00050 0.00001 0.00103
V1 0.00405 0.00115 0.00019
V2 0.00015 0.00193 -0.00066
V3 -0.00232 0.00172 -0.00834
V4 0.00073 0.00021 -0.00049
V5 0.00030 -0.00007 -0.00157
V6 -0.00011 0.00046 -0.00011
V7 -0.00076 -0.00193 -0.00179
V8 0.02232 0.01706 -0.00397
V9 -0.00437 -0.00069 -0.00131
V10 -0.00130 -0.00119 0.00036
V11 0.06813 -0.02818 -0.01721
V12 -0.00064 0.00062 -0.00112
Nb1 -0.00051 -0.00244 -0.00166
Nb2 0.00016 -0.00214 -0.00506
Nb3 -0.00996 0.00239 -0.00211
Nb4 -0.00156 0.00129 0.00502
Sn1 -0.00244 0.00178 0.00346
Sn2 -0.00042 -0.00110 0.00004

O31 moved by -0.01500 0.00000 0.00001; energy -89164.364651
O1 0.00055 -0.00081 -0.00001
O2 -0.00043 -0.00057 0.00008
O3 -0.00035 -0.00370 -0.00092
O4 -0.00011 0.00030 0.00108
O5 0.00032 -0.00062 0.00145
O6 -0.00106 0.00054 0.00223
O7 -0.00359 0.00103 0.00090
O8 -0.00062 -0.00010 0.00155
O9 0.00091 -0.00034 0.00137
O10 -0.00004 0.00039 -0.00240
O11 0.00043 -0.00064 0.00055
O12 0.00017 -0.00053 0.00031
O13 0.00898 -0.00692 -0.00830
O14 -0.00071 0.00216 -0.00041
O15 0.00059 0.00179 -0.00030
O16 -0.00124 -0.00002 -0.00093
O17 -0.00015 0.00022 -0.00025
O18 -0.00027 -0.00002 0.00029
O19 -0.00082 0.00075 -0.00043
O20 0.00076 -0.00049 -0.00216
O21 0.00095 0.00006 0.00019
O22 -0.00208 -0.00087 -0.00464
O23 -0.00126 0.00058 -0.00130
O24 0.00059 0.00045 0.00163
O25 0.00187 -0.00330 -0.00238
O26 -0.00053 -0.00002 0.00182
O27 0.00232 0.00202 -0.00347
O28 -0.00084 0.00274 0.00053
O29 0.00203 -0.00164 0.00051
O30 0.00031 0.00029 -0.00010
O31 0.07531 -0.01575 -0.02734
O32 -0.00343 -0.00103 0.00026
O33 0.00225 -0.00053 0.00033
O34 -0.00467 -0.00463 0.00989
O35 0.00670 0.02014 0.01297
O36 0.00201 0.00173 -0.00116
O37 0.00297 0.00438 -0.00085
O38 0.00004 0.00053 -0.00035
O39 -0.00856 -0.00422 -0.00909
O40 -0.00798 -0.00031 0.00191
O41 0.00087 0.00020 0.00044
O42 0.00024 -0.00003 0.00095
V1 -0.00292 -0.00094 0.00139
V2 0.00051 -0.00206 -0.00091
V3 0.00213 -0.00017 0.00871
V4 0.00100 -0.00180 -0.00088
V5 -0.00082 -0.00190 0.00011
V6 0.00027 0.00020 0.00177
V7 -0.00082 0.00001 -0.00061
V8 -0.02386 -0.01740 0.00505
V9 0.00187 -0.00049 -0.00011
V10 0.00088 0.00101 -0.00250
V11 -0.06808 0.03247 0.01866
V12 -0.00038 -0.00083 -0.00179
Nb1 0.00008 0.00262 -0.00338
Nb2 -0.00076 0.00002 0.00734
Nb3 0.01090 -0.00168 0.00247
Nb4 0.00444 -0.00150 -0.00504
Sn1 0.00316 -0.00055 -0.00489
Sn2 -0.00002 -0.00026 0.00019

O31 moved by 0.00551 0.01395 0.00004; energy -89164.362241
O1 0.00048 -0.00282 -0.00380
O2 -0.00251 -0.00416 -0.00072
O3 0.00191 0.01367 0.00316
O4 -0.00121 -0.00189 -0.00003
O5 0.00063 -0.00235 0.00054
O6 0.00088 0.00235 -0.00230
O7 0.00881 -0.00382 0.00163
O8 -0.00209 0.00143 0.00340
O9 -0.00409 0.00333 -0.00802
O10 -0.00250 0.00042 -0.01360
O11 0.00034 0.00074 0.00051
O12 0.00271 -0.00026 0.00790
O13 0.04212 0.04406 -0.01021
O14 -0.00023 -0.01109 -0.00118
O15 -0.00062 -0.01795 -0.00212
O16 0.00175 0.00277 0.00049
O17 0.00268 0.00824 0.00408
O18 -0.00005 0.00322 0.00183
O19 -0.00739 0.00333 -0.00163
O20 -0.00010 0.00000 0.00447
O21 -0.00063 0.00240 0.00094
O22 0.00391 -0.00411 -0.00252
O23 0.00505 -0.00289 0.00695
O24 -0.00238 0.00026 -0.00516
O25 0.02856 -0.02163 0.05099
O26 0.00001 0.00020 0.01397
O27 -0.00684 -0.00830 0.00482
O28 -0.00024 0.00152 0.00006
O29 0.00053 0.01772 0.00273
O30 0.00126 0.00496 -0.00011
O31 -0.01617 -0.41746 -0.16596
O32 -0.00402 -0.00521 0.00081
O33 0.01060 -0.00202 0.00105
O34 0.01787 -0.00016 -0.02933
O35 -0.06934 0.01625 -0.01211
O36 -0.01267 0.01454 0.02403
O37 -0.01860 0.01606 -0.03125
O38 -0.00094 0.00354 0.00196
O39 0.02598 -0.00246 0.02863
O40 -0.00066 -0.00220 -0.00417
O41 0.00766 0.00773 -0.00272
O42 -0.00102 0.01248 0.00242
V1 0.00311 0.01217 -0.00474
V2 -0.00133 -0.00900 0.00114
V3 -0.00888 0.00256 -0.02551
V4 -0.00067 0.00284 -0.01003
V5 0.00421 -0.00106 0.02625
V6 0.00671 -0.00568 0.00429
V7 -0.00386 -0.01098 -0.00311
V8 0.01261 0.03084 -0.00651
V9 0.01713 -0.00437 0.00053
V10 -0.02436 -0.02295 0.00852
V11 0.00629 0.32428 0.15640
V12 0.00688 -0.00832 -0.01653
Nb1 0.00221 -0.01112 0.00448
Nb2 -0.02925 0.01568 -0.02009
Nb3 0.00366 0.00595 0.00546
Nb4 -0.00495 0.00904 0.01289
Sn1 -0.00216 0.00779 0.00203
Sn2 0.00325 -0.00815 -0.00590

O31 moved by -0.00551 -0.01395 -0.00004; energy -89164.362150
O1 0.00035 0.00235 0.00295
O2 0.00215 0.00288 -0.00003
O3 -0.00187 -0.01318 -0.00268
O4 0.00181 0.00145 0.00103
O5 -0.00165 0.00187 -0.00059
O6 -0.00243 -0.00089 0.00570
O7 -0.00735 0.00298 0.00034
O8 0.00090 -0.00121 -0.00046
O9 0.00359 -0.00298 0.00777
O10 0.00285 -0.00039 0.00893
O11 0.00105 -0.00167 0.00108
O12 -0.00180 -0.00069 -0.00599
O13 -0.04224 -0.04616 0.01125
O14 -0.00073 0.01107 -0.00044
O15 0.00109 0.01832 0.00262
O16 -0.00208 -0.00131 -0.00194
O17 -0.00259 -0.00525 -0.00351
O18 -0.00110 -0.00334 -0.00134
O19 0.00533 -0.00218 0.00071
O20 0.00049 -0.00042 -0.00550
O21 0.00173 -0.00143 -0.00060
O22 -0.00326 0.00341 0.00192
O23 -0.00579 0.00307 -0.00637
O24 0.00204 0.00092 0.00370
O25 -0.02768 0.02202 -0.05221
O26 -0.00004 -0.00017 -0.00893
O27 0.00537 0.00732 -0.00676
O28 0.00040 -0.00177 0.00028
O29 -0.00156 -0.02189 -0.00283
O30 -0.00118 -0.00578 0.00009
O31 0.01083 0.43698 0.18315
O32 0.00359 0.00640 0.00010
O33 -0.00531 0.00146 -0.00033
O34 -0.01719 -0.00047 0.02729
O35 0.06556 -0.01432 0.01214
O36 0.01087 -0.01348 -0.02114
O37 0.01628 -0.01406 0.02744
O38 0.00074 -0.00320 -0.00194
O39 -0.02237 0.00078 -0.02420
O40 0.00061 0.00142 0.00463
O41 -0.00545 -0.00641 0.00338
O42 0.00184 -0.01217 -0.00039
V1 -0.00144 -0.01138 0.00668
V2 0.00216 0.00866 -0.00268
V3 0.00792 -0.00066 0.02287
V4 0.00215 -0.00447 0.00808
V5 -0.00414 -0.00107 -0.02452
V6 -0.00630 0.00624 -0.00203
V7 0.00183 0.00835 0.00073
V8 -0.01254 -0.02560 0.00648
V9 -0.01982 0.00315 -0.00203
V10 0.02320 0.02516 -0.00890
V11 -0.00095 -0.34607 -0.17354
V12 -0.00796 0.00827 0.01262
Nb1 -0.00190 0.00999 -0.00867
Nb2 0.02805 -0.01671 0.02131
Nb3 -0.00334 -0.00479 -0.00531
Nb4 0.00813 -0.00931 -0.01219
Sn1 0.00225 -0.00603 -0.00290
Sn2 -0.00314 0.00635 0.00570

O31 moved by 0.00576 -0.00137 0.01378; energy -89164.364301
O1 -0.00002 -0.00469 0.00195
O2 -0.00112 -0.00172 -0.00015
O3 0.00061 0.00435 0.00169
O4 -0.00035 -0.00014 0.00061
O5 -0.00189 -0.00066 0.00256
O6 0.00020 0.00077 -0.00004
O7 0.00403 -0.00182 0.00143
O8 -0.00208 0.00062 0.00411
O9 -0.00143 0.00066 -0.00226
O10 0.00015 -0.00054 -0.00502
O11 0.00175 -0.00086 0.00287
O12 0.00096 -0.00020 0.00341
O13 0.01448 0.00891 -0.00865
O14 -0.00090 -0.00051 -0.00053
O15 0.00109 -0.00206 0.00153
O16 -0.00073 0.00053 -0.00035
O17 0.00157 0.00433 0.00155
O18 -0.00060 0.00064 0.00072
O19 0.00025 0.00023 0.00007
O20 -0.00070 0.00040 0.00381
O21 -0.00018 0.00094 0.00042
O22 0.00450 -0.00147 -0.00087
O23 0.00390 -0.00161 0.00645
O24 -0.00016 0.00025 0.00123
O25 0.00909 0.00958 0.02157
O26 0.00039 -0.00002 0.00558
O27 0.00245 0.00027 0.00504
O28 0.00031 -0.00009 -0.00025
O29 -0.00086 0.00230 -0.00117
O30 0.00006 0.00000 -0.00016
O31 -0.00665 -0.13204 -0.14314
O32 -0.00075 0.00017 -0.00011
O33 0.00415 -0.00040 0.00006
O34 -0.00426 -0.00511 0.00143
O35 -0.02697 -0.00487 -0.01522
O36 -0.00372 0.00678 0.00478
O37 -0.00087 -0.00469 -0.00012
O38 -0.00039 0.00073 -0.00068
O39 0.00725 0.00465 0.00500
O40 -0.00236 -0.00031 -0.00332
O41 0.00063 0.00028 0.00078
O42 -0.00022 0.00396 0.00156
V1 0.00044 0.00605 -0.01345
V2 -0.00031 -0.00177 0.00129
V3 -0.00667 -0.00236 -0.00657
V4 0.00137 -0.00060 -0.00449
V5 -0.00097 0.00086 -0.00098
V6 0.00226 -0.00138 -0.00013
V7 -0.00084 -0.00293 -0.00395
V8 0.00046 -0.02358 0.02064
V9 0.00211 -0.00176 0.00087
V10 -0.00525 -0.00508 0.00241
V11 0.01592 0.14385 0.12781
V12 0.00216 -0.00385 -0.00655
Nb1 0.00064 -0.00009 -0.00279
Nb2 -0.01593 0.00274 -0.01217
Nb3 -0.00148 0.00156 0.00594
Nb4 0.00378 0.00051 -0.00213
Sn1 0.00175 0.00209 -0.00198
Sn2 -0.00006 -0.00182 -0.00196

O31 moved by -0.00576 0.00137 -0.01378; energy -89164.364305
O1 0.00088 0.00421 -0.00245
O2 0.00091 0.00076 -0.00052
O3 -0.00075 -0.00551 -0.00153
O4 0.00075 -0.00014 0.00046
O5 0.00085 0.00024 -0.00239
O6 -0.00175 0.00057 0.00362
O7 -0.00375 0.00128 0.00041
O8 0.00104 -0.00055 -0.00128
O9 0.00177 -0.00067 0.00325
O10 0.00034 0.00056 0.00139
O11 -0.00024 -0.00025 -0.00106
O12 -0.00034 -0.00068 -0.00228
O13 -0.01435 -0.01050 0.00974
O14 0.00001 0.00080 -0.00102
O15 -0.00042 0.00430 -0.00065
O16 0.00061 0.00088 -0.00115
O17 -0.00159 -0.00167 -0.00125
O18 -0.00072 -0.00113 -0.00030
O19 -0.00112 0.00061 -0.00071
O20 0.00096 -0.00070 -0.00476
O21 0.00128 -0.00004 -0.00019
O22 -0.00390 0.00085 -0.00010
O23 -0.00472 0.00192 -0.00600
O24 0.00004 0.00090 -0.00206
O25 -0.00903 -0.00978 -0.02440
O26 -0.00051 0.00001 -0.00160
O27 -0.00273 -0.00023 -0.00712
O28 -0.00017 -0.00006 0.00060
O29 0.00107 -0.00187 0.00174
O30 -0.00004 -0.00101 0.00007
O31 0.00493 0.13585 0.14264
O32 0.00030 0.00127 0.00100
O33 -0.00083 0.00050 0.00033
O34 0.00403 0.00530 -0.00115
O35 0.02421 0.00609 0.01513
O36 0.00289 -0.00651 -0.00442
O37 0.00159 0.00503 0.00095
O38 0.00036 -0.00052 0.00054
O39 -0.00724 -0.00465 -0.00506
O40 0.00189 -0.00033 0.00394
O41 0.00061 0.00015 0.00027
O42 0.00097 -0.00402 0.00041
V1 0.00070 -0.00581 0.01487
V2 0.00101 0.00165 -0.00285
V3 0.00643 0.00383 0.00714
V4 0.00040 -0.00102 0.00317
V5 0.00043 -0.00285 -0.00070
V6 -0.00217 0.00208 0.00176
V7 -0.00073 0.00109 0.00156
V8 -0.00180 0.02287 -0.01937
V9 -0.00460 0.00056 -0.00226
V10 0.00493 0.00476 -0.00457
V11 -0.01411 -0.14544 -0.12690
V12 -0.00319 0.00366 0.00372
Nb1 -0.00104 0.00035 -0.00225
Nb2 0.01563 -0.00504 0.01456
Nb3 0.00224 -0.00085 -0.00565
Nb4 -0.00082 -0.00075 0.00197
Sn1 -0.00100 -0.00090 0.00058
Sn2 -0.00040 0.00050 0.00219

O32 moved by 0.01500 0.00000 -0.00001; energy -89164.362276
O1 0.00014 -0.00194 -0.00065
O2 -0.00629 -0.00690 0.00240
O3 -0.00071 -0.00222 -0.00026
O4 0.00423 0.00495 0.00327
O5 0.00293 -0.00133 0.00299
O6 -0.00603 0.00324 0.00909
O7 -0.00721 0.00055 0.00091
O8 -0.00556 0.00211 0.00927
O9 -0.00084 0.00023 -0.00052
O10 -0.00505 0.00548 -0.02437
O11 -0.00053 -0.00017 0.00009
O12 0.00084 -0.00013 0.00230
O13 0.00564 0.00179 -0.00106
O14 0.00151 0.00005 0.00615
O15 0.00299 0.00514 -0.00135
O16 -0.00482 -0.00384 -0.00040
O17 -0.00017 -0.00400 -0.00183
O18 0.00401 0.00434 0.00061
O19 -0.00185 0.00241 -0.00134
O20 0.00602 -0.00369 -0.01126
O21 0.00212 -0.00024 0.00018
O22 0.03918 -0.01537 -0.05391
O23 -0.00197 0.00025 -0.00370
O24 0.00080 -0.00047 0.00383
O25 0.00947 -0.00354 0.00685
O26 0.00203 0.00409 0.01741
O27 0.00246 0.00176 -0.00296
O28 -0.02051 0.06621 0.00881
O29 0.00013 0.00103 0.00033
O30 0.01122 0.01280 -0.00118
O31 0.00281 -0.00537 -0.00226
O32 -0.39474 -0.20286 -0.04152
O33 -0.00456 -0.00623 0.00136
O34 0.00341 -0.00321 0.00217
O35 0.03460 0.00656 0.00278
O36 0.00127 -0.00031 -0.00121
O37 0.00317 0.00072 0.00034
O38 -0.00185 0.00320 -0.00615
O39 0.00063 -0.00333 -0.00672
O40 0.01536 -0.01251 0.05289
O41 0.00119 0.00097 0.00045
O42 -0.00008 0.00525 0.00170
V1 -0.00262 0.00076 0.00366
V2 0.00030 -0.03074 -0.00443
V3 0.00236 0.00196 0.00904
V4 -0.00204 -0.00471 -0.01428
V5 -0.00216 -0.00603 -0.00035
V6 0.00752 -0.00262 0.01481
V7 -0.00079 0.00126 0.00031
V8 -0.00599 0.00359 0.00210
V9 0.00275 -0.02566 0.00666
V10 -0.00134 -0.00010 0.00136
V11 -0.02591 0.00996 -0.00516
V12 -0.00534 -0.00440 -0.00306
Nb1 0.00652 -0.00116 -0.01118
Nb2 -0.02310 0.01195 0.03183
Nb3 0.34886 0.18374 0.03154
Nb4 -0.00121 0.01269 -0.01567
Sn1 0.00721 -0.00327 -0.02397
Sn2 -0.00042 -0.00271 0.00332

O32 moved by -0.01500 0.00000 0.00001; energy -89164.362387
O1 0.00073 0.00153 0.00015
O2 0.00608 0.00592 -0.00304
O3 0.00053 0.00091 0.00039
O4 -0.00383 -0.00519 -0.00216
O5 -0.00390 0.00091 -0.00282
O6 0.00430 -0.00185 -0.00525
O7 0.00738 -0.00109 0.00084
O8 0.00450 -0.00202 -0.00637
O9 0.00117 -0.00025 0.00154
O10 0.00557 -0.00532 0.02063
O11 0.00203 -0.00093 0.00170
O12 -0.00023 -0.00076 -0.00119
O13 -0.00584 -0.00370 0.00229
O14 -0.00233 0.00024 -0.00770
O15 -0.00229 -0.00280 0.00221
O16 0.00475 0.00515 -0.00105
O17 0.00014 0.00662 0.00210
O18 -0.00532 -0.00480 -0.00019
O19 0.00101 -0.00157 0.00070
O20 -0.00574 0.00336 0.01020
O21 -0.00099 0.00111 0.00004
O22 -0.03800 0.01453 0.05205
O23 0.00109 0.00008 0.00409
O24 -0.00090 0.00162 -0.00463
O25 -0.00936 0.00375 -0.00930
O26 -0.00209 -0.00399 -0.01331
O27 -0.00279 -0.00171 0.00067
O28 0.02009 -0.06537 -0.00833
O29 0.00014 -0.00017 0.00030
O30 -0.01133 -0.01395 0.00113
O31 -0.00330 0.00582 0.00284
O32 0.37374 0.18932 0.03899
O33 0.00697 0.00675 -0.00114
O34 -0.00369 0.00339 -0.00183
O35 -0.03728 -0.00589 -0.00272
O36 -0.00198 0.00055 0.00144
O37 -0.00221 -0.00064 0.00075
O38 0.00177 -0.00294 0.00581
O39 -0.00087 0.00342 0.00640
O40 -0.01564 0.01155 -0.05130
O41 0.00003 -0.00056 0.00061
O42 0.00083 -0.00533 0.00026
V1 0.00368 -0.00066 -0.00204
V2 0.00063 0.03045 0.00284
V3 -0.00253 -0.00040 -0.00826
V4 0.00375 0.00302 0.01281
V5 0.00153 0.00398 -0.00142
V6 -0.00745 0.00331 -0.01306
V7 -0.00074 -0.00307 -0.00269
V8 0.00468 -0.00384 -0.00107
V9 -0.00529 0.02411 -0.00816
V10 0.00167 -0.00048 -0.00364
V11 0.02659 -0.00868 0.00483
V12 0.00428 0.00419 0.00026
Nb1 -0.00680 0.00142 0.00593
Nb2 0.02260 -0.01411 -0.02904
Nb3 -0.32705 -0.16794 -0.02795
Nb4 0.00391 -0.01287 0.01549
Sn1 -0.00633 0.00440 0.02233
Sn2 -0.00006 0.00145 -0.00295

O32 moved by 0.00551 0.01395 0.00004; energy -89164.362267
O1 -0.00015 -0.00379 -0.00111
O2 -0.00974 -0.01125 0.00220
O3 -0.00030 0.00331 0.00142
O4 0.00585 0.00657 0.00341
O5 0.00339 -0.00174 0.00318
O6 -0.00668 0.00389 0.00996
O7 -0.00782 0.00101 0.00400
O8 -0.00849 0.00330 0.01366
O9 -0.00380 0.00167 -0.00463
O10 -0.00618 0.00499 -0.04216
O11 -0.00107 0.00035 -0.00020
O12 0.00086 0.00081 0.00142
O13 -0.00003 -0.00331 0.00096
O14 0.00209 -0.01333 0.00046
O15 0.00265 0.00461 -0.00112
O16 -0.00527 0.00143 -0.00511
O17 -0.00051 -0.00419 -0.00145
O18 0.00704 0.00680 0.00099
O19 -0.00142 0.00354 -0.00135
O20 0.00882 -0.00542 -0.01626
O21 0.00116 0.00109 -0.00015
O22 0.03855 -0.02552 -0.06424
O23 -0.00150 -0.00033 -0.00401
O24 0.00035 -0.00061 0.00168
O25 0.01004 -0.00462 0.00717
O26 0.00847 0.00836 0.04278
O27 0.00010 -0.00054 -0.00168
O28 -0.00667 0.06976 0.00928
O29 -0.00021 0.00688 0.00178
O30 0.01811 0.02228 -0.00114
O31 0.00233 -0.00826 -0.00262
O32 -0.33207 -0.29259 -0.02246
O33 -0.02255 0.01590 -0.00735
O34 -0.00023 -0.00046 0.00025
O35 0.03359 0.00191 0.00439
O36 0.00068 0.00045 -0.00076
O37 0.00314 0.00145 -0.00004
O38 -0.00151 0.00414 -0.00591
O39 -0.00301 0.00000 -0.00087
O40 0.01297 -0.02150 0.06507
O41 0.00131 0.00195 0.00052
O42 -0.00057 0.01040 0.00203
V1 -0.00214 0.00360 0.00354
V2 -0.00290 -0.03886 -0.00626
V3 0.00481 0.00007 0.00053
V4 -0.00961 0.00620 -0.02758
V5 -0.00188 -0.00782 -0.00005
V6 0.01208 -0.00544 0.02553
V7 0.00018 -0.00020 0.00012
V8 -0.00179 -0.00038 0.00116
V9 0.00550 0.04220 -0.00822
V10 0.01418 -0.00585 0.00330
V11 -0.02143 0.01556 -0.00667
V12 -0.00573 -0.00832 -0.00342
Nb1 0.01057 -0.00550 -0.01270
Nb2 -0.02601 0.01555 0.03655
Nb3 0.27299 0.19763 0.02375
Nb4 0.00606 0.01265 0.00115
Sn1 0.00574 -0.00159 -0.02703
Sn2 -0.00235 -0.00890 0.00437

O32 moved by -0.00551 -0.01395 -0.00004; energy -89164.362279
O1 0.00102 0.00344 0.00060
O2 0.00968 0.01040 -0.00286
O3 0.00012 -0.00463 -0.00132
O4 -0.00549 -0.00689 -0.00234
O5 -0.00436 0.00132 -0.00304
O6 0.00483 -0.00246 -0.00596
O7 0.00802 -0.00152 -0.00226
O8 0.00758 -0.00325 -0.01101
O9 0.00396 -0.00164 0.00539
O10 0.00687 -0.00472 0.03924
O11 0.00259 -0.00146 0.00203
O12 -0.00025 -0.00172 -0.00029
O13 -0.00006 0.00154 0.00022
O14 -0.00297 0.01411 -0.00181
O15 -0.00200 -0.00247 0.00200
O16 0.00514 -0.00018 0.00368
O17 0.00051 0.00694 0.00180
O18 -0.00851 -0.00736 -0.00057
O19 0.00061 -0.00279 0.00070
O20 -0.00872 0.00518 0.01554
O21 -0.00009 -0.00021 0.00037
O22 -0.03791 0.02456 0.06280
O23 0.00065 0.00066 0.00445
O24 -0.00045 0.00176 -0.00245
O25 -0.00978 0.00481 -0.00931
O26 -0.00881 -0.00839 -0.03977
O27 -0.00046 0.00057 -0.00060
O28 0.00711 -0.07032 -0.00893
O29 0.00045 -0.00635 -0.00113
O30 -0.01907 -0.02457 0.00107
O31 -0.00282 0.00904 0.00317
O32 0.31468 0.29482 0.01864
O33 0.02484 -0.01558 0.00774
O34 0.00004 0.00056 0.00010
O35 -0.03586 -0.00130 -0.00424
O36 -0.00140 -0.00024 0.00102
O37 -0.00230 -0.00124 0.00093
O38 0.00137 -0.00388 0.00553
O39 0.00294 -0.00016 0.00064
O40 -0.01342 0.02039 -0.06371
O41 -0.00004 -0.00153 0.00051
O42 0.00137 -0.01073 -0.00010
V1 0.00324 -0.00351 -0.00193
V2 0.00463 0.03926 0.00474
V3 -0.00500 0.00148 0.00027
V4 0.01166 -0.00834 0.02662
V5 0.00125 0.00598 -0.00158
V6 -0.01230 0.00635 -0.02421
V7 -0.00176 -0.00169 -0.00256
V8 0.00043 0.00021 -0.00007
V9 -0.00965 -0.05096 0.00858
V10 -0.01387 0.00528 -0.00534
V11 0.02190 -0.01450 0.00612
V12 0.00465 0.00829 0.00065
Nb1 -0.01076 0.00571 0.00762
Nb2 0.02562 -0.01781 -0.03447
Nb3 -0.25327 -0.18795 -0.02073
Nb4 -0.00334 -0.01280 -0.00177
Sn1 -0.00499 0.00267 0.02563
Sn2 0.00196 0.00780 -0.00403

O32 moved by 0.00576 -0.00137 0.01378; energy -89164.364258
O1 0.00016 -0.00049 0.00006
O2 0.00047 -0.00050 0.00189
O3 -0.00016 0.00090 0.00078
O4 0.00152 0.00157 0.00183
O5 0.00061 -0.00054 0.00164
O6 -0.00267 0.00186 0.00479
O7 -0.00470 0.00271 0.00469
O8 -0.00380 0.00172 0.00724
O9 0.00082 -0.00031 0.00153
O10 -0.00122 -0.00527 0.00470
O11 0.00068 -0.00059 0.00175
O12 0.00084 -0.00086 0.00347
O13 0.00312 0.00109 -0.00060
O14 0.00332 0.00568 0.00901
O15 0.00145 0.00318 0.00027
O16 -0.00143 -0.00579 0.00265
O17 -0.00043 -0.00091 -0.00050
O18 0.00260 0.00251 0.00060
O19 -0.00184 0.00138 -0.00074
O20 -0.00033 -0.00028 0.00017
O21 0.00220 -0.00066 0.00053
O22 0.00542 -0.01372 -0.02520
O23 -0.00119 0.00003 0.00068
O24 0.00140 -0.00018 0.00500
O25 0.00264 -0.00024 0.00075
O26 0.00271 0.00693 0.00435
O27 -0.00107 -0.00062 -0.00077
O28 -0.00855 0.02465 0.00307
O29 0.00037 -0.00081 -0.00025
O30 0.00185 0.00241 -0.00346
O31 0.00089 -0.00123 -0.00115
O32 -0.16788 -0.05915 -0.07416
O33 0.00421 -0.00895 0.00097
O34 0.00399 -0.00289 -0.00038
O35 0.00947 0.00320 -0.00199
O36 0.00023 -0.00019 -0.00065
O37 0.00137 0.00004 0.00003
O38 -0.00096 0.00079 -0.00366
O39 -0.00128 0.00013 -0.00340
O40 0.01505 0.00526 0.01194
O41 0.00064 0.00022 0.00063
O42 0.00077 -0.00202 0.00114
V1 0.00066 0.00101 -0.00054
V2 0.00126 -0.01108 -0.00123
V3 0.00537 -0.00185 0.00188
V4 -0.00035 -0.00903 -0.00803
V5 -0.00063 -0.00299 -0.00092
V6 -0.00148 0.00225 -0.00378
V7 -0.00111 0.00048 -0.00158
V8 -0.00244 0.00204 0.00406
V9 -0.00205 -0.03416 0.02904
V10 -0.00438 0.00143 -0.00047
V11 -0.00880 0.00211 0.00037
V12 -0.00288 0.00054 -0.00305
Nb1 0.00139 -0.00187 -0.00869
Nb2 -0.00452 0.00140 0.00638
Nb3 0.15702 0.08025 0.05557
Nb4 -0.00890 0.01132 -0.01583
Sn1 0.00023 -0.00260 -0.01295
Sn2 0.00031 0.00067 0.00052

O32 moved by -0.00576 0.00137 -0.01378; energy -89164.364243
O1 0.00070 0.00008 -0.00061
O2 -0.00044 -0.00024 -0.00257
O3 0.00000 -0.00226 -0.00069
O4 -0.00126 -0.00191 -0.00079
O5 -0.00160 0.00014 -0.00154
O6 0.00123 -0.00058 -0.00139
O7 0.00477 -0.00312 -0.00286
O8 0.00308 -0.00179 -0.00490
O9 -0.00048 0.00028 -0.00059
O10 0.00184 0.00530 -0.00681
O11 0.00084 -0.00053 0.00004
O12 -0.00026 -0.00006 -0.00247
O13 -0.00322 -0.00291 0.00179
O14 -0.00437 -0.00510 -0.01078
O15 -0.00079 -0.00085 0.00065
O16 0.00147 0.00734 -0.00417
O17 0.00043 0.00363 0.00083
O18 -0.00423 -0.00326 -0.00017
O19 0.00112 -0.00065 0.00015
O20 0.00032 0.00011 -0.00068
O21 -0.00113 0.00155 -0.00029
O22 -0.00495 0.01307 0.02446
O23 0.00035 0.00032 -0.00025
O24 -0.00150 0.00138 -0.00582
O25 -0.00259 0.00048 -0.00312
O26 -0.00301 -0.00710 -0.00183
O27 0.00076 0.00072 -0.00154
O28 0.00872 -0.02491 -0.00269
O29 0.00001 0.00197 0.00104
O30 -0.00151 -0.00278 0.00327
O31 -0.00149 0.00131 0.00152
O32 0.16504 0.05795 0.07743
O33 -0.00233 0.00939 -0.00078
O34 -0.00442 0.00313 0.00093
O35 -0.01104 -0.00247 0.00206
O36 -0.00084 0.00037 0.00069
O37 -0.00027 -0.00004 0.00133
O38 0.00098 -0.00058 0.00379
O39 0.00084 0.00000 0.00283
O40 -0.01522 -0.00567 -0.01153
O41 0.00053 0.00009 0.00046
O42 0.00001 0.00152 0.00075
V1 0.00041 -0.00095 0.00221
V2 -0.00086 0.01088 -0.00043
V3 -0.00537 0.00328 -0.00091
V4 0.00248 0.00724 0.00755
V5 -0.00004 0.00112 -0.00111
V6 0.00117 -0.00121 0.00464
V7 -0.00042 -0.00227 -0.00085
V8 0.00120 -0.00225 -0.00305
V9 -0.00037 0.03327 -0.03070
V10 0.00483 -0.00228 -0.00194
V11 0.00912 -0.00056 -0.00055
V12 0.00191 -0.00054 0.00047
Nb1 -0.00196 0.00234 0.00408
Nb2 0.00434 -0.00390 -0.00443
Nb3 -0.15415 -0.07740 -0.05709
Nb4 0.01188 -0.01194 0.01571
Sn1 0.00050 0.00364 0.01166
Sn2 -0.00077 -0.00184 -0.00042

O33 moved by 0.01500 0.00000 -0.00001; energy -89164.361623
O1 0.00419 0.00645 0.00372
O2 -0.01043 -0.00949 -0.00230
O3 0.00089 -0.00591 0.00077
O4 0.00082 0.00031 0.00025
O5 -0.00437 0.00068 0.00036
O6 0.01268 -0.00390 -0.01027
O7 0.00731 -0.00536 0.00084
O8 -0.01147 0.00553 0.02572
O9 0.03206 -0.01388 0.06803
O10 0.00361 -0.00262 -0.06023
O11 0.00506 -0.00110 0.00504
O12 0.00047 0.00070 0.00158
O13 0.05982 0.04703 -0.02117
O14 0.00259 -0.01532 -0.00247
O15 -0.00044 -0.00166 -0.00062
O16 -0.00005 -0.00019 -0.00035
O17 -0.00044 0.00408 -0.00175
O18 0.00789 0.00697 0.00076
O19 -0.00531 0.00411 -0.00079
O20 0.00965 -0.00450 -0.01752
O21 0.00384 0.00017 -0.00100
O22 -0.00623 0.00205 0.00533
O23 0.00063 -0.00059 0.00225
O24 -0.00083 -0.00070 -0.00258
O25 -0.00622 0.00396 -0.01457
O26 0.01197 -0.00348 0.06084
O27 -0.00085 -0.00218 -0.00020
O28 0.00044 -0.00258 -0.00041
O29 -0.01288 -0.06903 -0.03008
O30 0.03074 0.01501 0.00212
O31 -0.00063 0.00887 0.00448
O32 -0.00580 -0.02318 0.00347
O33 -0.48504 0.18523 -0.04684
O34 0.00601 -0.00453 -0.00997
O35 0.01086 -0.00429 0.00044
O36 -0.00902 0.00208 0.01095
O37 -0.00671 0.00183 -0.00767
O38 0.00500 -0.00297 0.00231
O39 0.00607 -0.00507 0.00829
O40 -0.00496 0.00332 -0.00247
O41 -0.00086 0.00070 -0.00082
O42 -0.00226 0.02097 0.00044
V1 0.00097 -0.00332 -0.00497
V2 -0.02785 0.00067 0.00118
V3 -0.00671 0.01007 -0.00434
V4 -0.01188 0.00852 -0.03754
V5 0.00651 -0.00314 0.00537
V6 0.01596 -0.01182 0.04237
V7 -0.00156 -0.00267 0.00106
V8 0.00594 0.01709 -0.00380
V9 0.02565 -0.00307 -0.00123
V10 0.37794 -0.14098 0.03333
V11 -0.02500 -0.02559 0.01308
V12 0.00625 -0.01232 -0.00804
Nb1 -0.03810 0.00728 -0.03410
Nb2 0.00385 -0.00124 0.01361
Nb3 0.02490 0.01172 0.00116
Nb4 -0.00436 0.00951 0.00773
Sn1 0.00284 0.00780 -0.00002
Sn2 -0.00316 -0.00603 0.00131

O33 moved by -0.01500 0.00000 0.00001; energy -89164.361697
O1 -0.00336 -0.00686 -0.00430
O2 0.01081 0.00891 0.00144
O3 -0.00105 0.00467 -0.00068
O4 -0.00057 -0.00069 0.00072
O5 0.00323 -0.00103 -0.00033
O6 -0.01400 0.00499 0.01341
O7 -0.00690 0.00484 0.00094
O8 0.01107 -0.00568 -0.02386
O9 -0.03199 0.01390 -0.06651
O10 -0.00314 0.00250 0.05958
O11 -0.00346 -0.00005 -0.00323
O12 0.00010 -0.00163 -0.00059
O13 -0.06009 -0.04897 0.02248
O14 -0.00351 0.01660 0.00122
O15 0.00106 0.00386 0.00155
O16 0.00009 0.00164 -0.00104
O17 0.00041 -0.00136 0.00221
O18 -0.00978 -0.00791 -0.00035
O19 0.00443 -0.00338 0.00019
O20 -0.00994 0.00442 0.01742
O21 -0.00269 0.00069 0.00129
O22 0.00646 -0.00245 -0.00562
O23 -0.00152 0.00096 -0.00182
O24 0.00071 0.00191 0.00172
O25 0.00619 -0.00364 0.01215
O26 -0.01202 0.00354 -0.05991
O27 0.00040 0.00221 -0.00202
O28 -0.00022 0.00218 0.00078
O29 0.01203 0.06843 0.03021
O30 -0.03004 -0.01412 -0.00359
O31 0.00007 -0.00783 -0.00394
O32 0.00401 0.02249 -0.00264
O33 0.46288 -0.17123 0.04464
O34 -0.00628 0.00463 0.01032
O35 -0.01418 0.00543 -0.00050
O36 0.00826 -0.00172 -0.01075
O37 0.00744 -0.00172 0.00864
O38 -0.00497 0.00325 -0.00167
O39 -0.00616 0.00512 -0.00837
O40 0.00431 -0.00460 0.00236
O41 0.00217 -0.00029 0.00186
O42 0.00310 -0.02185 0.00121
V1 0.00033 0.00338 0.00663
V2 0.02762 -0.00086 -0.00317
V3 0.00649 -0.00869 0.00487
V4 0.01433 -0.01112 0.03782
V5 -0.00713 0.00131 -0.00709
V6 -0.01702 0.01349 -0.04178
V7 -0.00012 0.00080 -0.00359
V8 -0.00703 -0.01732 0.00472
V9 -0.03138 0.00433 0.00032
V10 -0.34621 0.12565 -0.03224
V11 0.02645 0.02641 -0.01320
V12 -0.00721 0.01233 0.00563
Nb1 0.03738 -0.00678 0.03013
Nb2 -0.00361 -0.00128 -0.01228
Nb3 -0.02393 -0.01015 -0.00101
Nb4 0.00710 -0.01002 -0.00821
Sn1 -0.00228 -0.00668 -0.00073
Sn2 0.00288 0.00500 -0.00142

O33 moved by 0.00551 0.01395 0.00004; energy -89164.364749
O1 0.00025 -0.00159 -0.00042
O2 -0.00264 -0.00227 0.00110
O3 -0.00007 0.00061 0.00039
O4 0.00214 0.00242 0.00114
O5 0.00045 -0.00035 0.00074
O6 0.00015 0.00035 0.00043
O7 -0.00156 0.00038 0.00137
O8 -0.00167 0.00021 0.00291
O9 -0.00255 -0.00109 -0.00069
O10 -0.00102 -0.00198 -0.00601
O11 0.00010 -0.00044 0.00014
O12 0.00022 -0.00011 0.00005
O13 0.00848 -0.01202 0.00413
O14 -0.00010 -0.00269 -0.00138
O15 0.00074 0.00283 0.00045
O16 -0.00011 0.00133 -0.00106
O17 0.00003 -0.00038 -0.00116
O18 0.00032 0.00041 0.00025
O19 -0.00083 0.00107 -0.00028
O20 0.00125 -0.00081 -0.00269
O21 0.00113 0.00036 0.00013
O22 0.00341 0.00038 -0.00553
O23 -0.00070 0.00018 -0.00047
O24 0.00002 0.00057 -0.00021
O25 0.00032 0.00008 -0.00228
O26 0.00201 -0.00196 0.01027
O27 -0.00006 0.00016 -0.00115
O28 -0.00110 0.00852 0.00092
O29 -0.02231 -0.00020 -0.00558
O30 0.01419 0.00399 0.00075
O31 0.00010 0.00132 0.00078
O32 -0.00834 0.01041 -0.00333
O33 -0.00686 -0.06466 -0.00442
O34 -0.00019 0.00039 -0.00010
O35 -0.00175 0.00045 0.00089
O36 -0.00007 0.00157 -0.00103
O37 0.00038 0.00076 0.00099
O38 0.00047 -0.00021 0.00096
O39 -0.00037 0.00046 -0.00022
O40 0.00137 0.01300 0.00532
O41 0.00009 0.00012 0.00083
O42 0.00111 0.00003 -0.00076
V1 -0.00016 0.00071 0.00109
V2 -0.00452 -0.00571 -0.00175
V3 0.00087 -0.00048 0.00003
V4 -0.00080 0.00165 -0.00427
V5 -0.00002 -0.00315 -0.00239
V6 0.00265 0.00374 0.00436
V7 -0.00047 0.00061 -0.00020
V8 0.00042 -0.00346 -0.00033
V9 0.01604 0.00953 -0.00240
V10 0.00357 0.06178 0.00253
V11 -0.00196 -0.00182 0.00099
V12 -0.00289 -0.00281 0.00093
Nb1 0.00100 0.00038 -0.00232
Nb2 -0.00256 -0.00049 0.00710
Nb3 0.00045 -0.01925 0.00556
Nb4 0.00159 0.00034 0.00111
Sn1 0.00108 -0.00132 -0.00625
Sn2 -0.00074 -0.00187 0.00006

O33 moved by -0.00551 -0.01395 -0.00004; energy -89164.364735
O1 0.00061 0.00117 -0.00010
O2 0.00244 0.00131 -0.00174
O3 -0.00009 -0.00185 -0.00025
O4 -0.00175 -0.00267 -0.00006
O5 -0.00143 -0.00007 -0.00059
O6 -0.00178 0.00102 0.00329
O7 0.00172 -0.00088 0.00047
O8 0.00065 -0.00016 -0.00014
O9 0.00283 0.00110 0.00149
O10 0.00152 0.00199 0.00240
O11 0.00139 -0.00066 0.00165
O12 0.00040 -0.00078 0.00105
O13 -0.00847 0.00997 -0.00290
O14 -0.00078 0.00296 -0.00018
O15 -0.00008 -0.00056 0.00043
O16 0.00002 0.00009 -0.00046
O17 -0.00003 0.00304 0.00144
O18 -0.00165 -0.00091 0.00016
O19 0.00000 -0.00024 -0.00036
O20 -0.00101 0.00052 0.00174
O21 -0.00005 0.00054 0.00010
O22 -0.00273 -0.00097 0.00445
O23 -0.00015 0.00015 0.00086
O24 -0.00014 0.00059 -0.00063
O25 -0.00027 0.00015 -0.00022
O26 -0.00211 0.00197 -0.00635
O27 -0.00032 -0.00015 -0.00111
O28 0.00125 -0.00866 -0.00057
O29 0.02296 0.00092 0.00617
O30 -0.01453 -0.00517 -0.00083
O31 -0.00058 -0.00072 -0.00018
O32 0.00765 -0.00881 0.00416
O33 0.01213 0.06283 0.00504
O34 -0.00010 -0.00023 0.00044
O35 -0.00101 0.00058 -0.00094
O36 -0.00068 -0.00133 0.00131
O37 0.00049 -0.00067 0.00003
O38 -0.00051 0.00043 -0.00115
O39 0.00018 -0.00040 0.00000
O40 -0.00176 -0.01327 -0.00446
O41 0.00113 0.00029 0.00022
O42 -0.00037 -0.00011 0.00276
V1 0.00125 -0.00058 0.00054
V2 0.00533 0.00564 0.00015
V3 -0.00097 0.00199 0.00063
V4 0.00255 -0.00326 0.00303
V5 -0.00057 0.00115 0.00065
V6 -0.00254 -0.00306 -0.00277
V7 -0.00106 -0.00245 -0.00218
V8 -0.00168 0.00319 0.00138
V9 -0.01754 -0.01054 0.00117
V10 -0.00702 -0.06027 -0.00522
V11 0.00285 0.00294 -0.00128
V12 0.00186 0.00263 -0.00375
Nb1 -0.00127 -0.00014 -0.00272
Nb2 0.00220 -0.00177 -0.00461
Nb3 0.00036 0.01964 -0.00518
Nb4 0.00132 -0.00057 -0.00122
Sn1 -0.00032 0.00249 0.00475
Sn2 0.00025 0.00057 0.00024

O33 moved by 0.00576 -0.00137 0.01378; energy -89164.363941
O1 0.00246 0.00357 0.00211
O2 -0.00561 -0.00285 0.00158
O3 0.00062 -0.00369 0.00072
O4 -0.00055 -0.00085 0.00037
O5 -0.00196 0.00012 0.00042
O6 0.00721 -0.00198 -0.00541
O7 0.00342 -0.00246 0.00069
O8 -0.00798 0.00373 0.01742
O9 0.03369 -0.01386 0.03276
O10 -0.00692 0.00156 -0.02848
O11 0.00435 -0.00134 0.00524
O12 0.00093 -0.00017 0.00311
O13 0.02498 0.02816 -0.01427
O14 0.00176 -0.01048 -0.00166
O15 -0.00024 -0.00010 0.00039
O16 -0.00014 0.00002 -0.00030
O17 -0.00147 0.00301 0.00193
O18 0.00580 0.00494 0.00111
O19 -0.00277 0.00258 -0.00036
O20 0.00250 -0.00127 -0.00432
O21 0.00161 0.00062 -0.00017
O22 -0.00428 -0.00027 0.00443
O23 0.00040 -0.00049 0.00248
O24 -0.00016 0.00002 -0.00006
O25 -0.00328 0.00196 -0.00738
O26 0.01405 -0.00350 0.04275
O27 -0.00067 -0.00115 -0.00054
O28 0.00033 -0.00265 -0.00050
O29 -0.01537 -0.03512 -0.02244
O30 0.01436 0.00780 -0.00035
O31 -0.00055 0.00441 0.00202
O32 -0.00071 -0.01823 0.00168
O33 -0.24094 0.09450 -0.07547
O34 0.00331 -0.00250 -0.00551
O35 0.00381 -0.00089 -0.00352
O36 -0.00463 0.00004 0.00557
O37 -0.00363 0.00119 -0.00443
O38 0.00248 -0.00144 0.00037
O39 0.00313 -0.00252 0.00359
O40 -0.00314 0.00443 -0.00529
O41 0.00003 0.00107 0.00014
O42 -0.00225 0.00736 0.00344
V1 0.00061 -0.00151 -0.00325
V2 -0.01473 0.00087 0.00160
V3 -0.00333 0.00540 -0.00164
V4 -0.00870 0.00561 -0.02617
V5 0.00291 -0.00346 0.00224
V6 0.01378 -0.00712 0.01104
V7 -0.00026 -0.00359 -0.00369
V8 0.00217 0.00969 -0.00017
V9 0.01372 -0.00748 0.01988
V10 0.18211 -0.06989 0.06055
V11 -0.01027 -0.01120 0.00632
V12 0.00342 -0.00220 -0.00657
Nb1 -0.02350 0.00460 -0.02298
Nb2 0.00431 -0.00067 0.00165
Nb3 0.01694 0.01351 0.00533
Nb4 -0.00232 0.00631 0.00301
Sn1 0.00114 0.00227 -0.00071
Sn2 -0.00199 -0.00447 -0.00028

O33 moved by -0.00576 0.00137 -0.01378; energy -89164.363918
O1 -0.00159 -0.00398 -0.00265
O2 0.00552 0.00200 -0.00225
O3 -0.00078 0.00243 -0.00060
O4 0.00088 0.00054 0.00066
O5 0.00091 -0.00051 -0.00031
O6 -0.00862 0.00322 0.00879
O7 -0.00316 0.00194 0.00111
O8 0.00719 -0.00377 -0.01499
O9 -0.03281 0.01354 -0.03176
O10 0.00742 -0.00154 0.02542
O11 -0.00280 0.00021 -0.00345
O12 -0.00034 -0.00073 -0.00206
O13 -0.02543 -0.03002 0.01555
O14 -0.00265 0.01109 0.00020
O15 0.00089 0.00236 0.00050
O16 0.00011 0.00142 -0.00117
O17 0.00147 -0.00032 -0.00163
O18 -0.00731 -0.00559 -0.00070
O19 0.00191 -0.00178 -0.00026
O20 -0.00241 0.00104 0.00359
O21 -0.00048 0.00025 0.00042
O22 0.00475 -0.00023 -0.00517
O23 -0.00127 0.00084 -0.00208
O24 0.00004 0.00115 -0.00081
O25 0.00324 -0.00167 0.00481
O26 -0.01455 0.00351 -0.03989
O27 0.00029 0.00118 -0.00171
O28 -0.00017 0.00249 0.00087
O29 0.01515 0.03534 0.02294
O30 -0.01380 -0.00806 -0.00009
O31 -0.00001 -0.00360 -0.00146
O32 -0.00038 0.01905 -0.00078
O33 0.23981 -0.09228 0.07761
O34 -0.00357 0.00267 0.00583
O35 -0.00734 0.00217 0.00343
O36 0.00387 0.00023 -0.00529
O37 0.00447 -0.00104 0.00543
O38 -0.00246 0.00164 -0.00022
O39 -0.00329 0.00253 -0.00376
O40 0.00258 -0.00521 0.00570
O41 0.00120 -0.00068 0.00091
O42 0.00300 -0.00764 -0.00154
V1 0.00054 0.00160 0.00488
V2 0.01495 -0.00104 -0.00335
V3 0.00316 -0.00392 0.00228
V4 0.01060 -0.00750 0.02541
V5 -0.00347 0.00154 -0.00398
V6 -0.01385 0.00806 -0.00964
V7 -0.00134 0.00178 0.00129
V8 -0.00340 -0.00996 0.00116
V9 -0.01671 0.00690 -0.02076
V10 -0.17605 0.06727 -0.06421
V11 0.01163 0.01219 -0.00652
V12 -0.00439 0.00205 0.00388
Nb1 0.02297 -0.00421 0.01834
Nb2 -0.00441 -0.00174 0.00051
Nb3 -0.01594 -0.01272 -0.00510
Nb4 0.00514 -0.00664 -0.00322
Sn1 -0.00043 -0.00111 -0.00051
Sn2 0.00156 0.00325 0.00041

O34 moved by 0.01500 0.00000 -0.00001; energy -89164.363347
O1 0.00055 -0.00110 -0.00144
O2 -0.00423 -0.00526 -0.00245
O3 -0.00039 -0.00164 -0.00032
O4 0.00547 0.00475 -0.00115
O5 0.00527 -0.00204 -0.00215
O6 -0.00142 0.00095 0.00218
O7 -0.00498 0.00119 -0.00161
O8 0.00408 -0.00274 -0.00578
O9 -0.00280 0.00092 -0.00408
O10 -0.00024 0.00003 -0.00358
O11 0.00142 -0.00077 0.00211
O12 -0.00057 0.00172 -0.00661
O13 0.00222 0.00142 -0.00038
O14 0.00491 -0.05156 -0.00373
O15 0.00618 0.00804 0.00522
O16 0.03406 0.02412 -0.00642
O17 0.00135 0.00413 0.00119
O18 -0.00467 -0.00424 -0.00013
O19 0.01370 -0.00377 0.00278
O20 -0.00122 0.00104 0.00284
O21 -0.00665 0.00601 -0.00109
O22 0.00458 -0.00121 -0.00320
O23 0.00366 -0.00049 0.00245
O24 -0.02920 0.01535 -0.03545
O25 0.00706 0.00494 0.00386
O26 0.00209 -0.00264 0.00908
O27 0.00133 0.00147 -0.00218
O28 0.00148 0.00037 0.00123
O29 -0.00258 -0.01044 -0.00309
O30 0.00184 0.00020 0.00016
O31 0.00432 0.01719 -0.00439
O32 0.00331 -0.00093 0.00340
O33 0.00737 -0.00225 0.00106
O34 -0.24908 0.07341 0.25601
O35 -0.00976 0.00396 -0.00067
O36 0.01110 -0.00625 -0.01936
O37 0.02908 -0.01343 0.00698
O38 0.00140 0.00184 0.00458
O39 -0.00633 0.00161 -0.00305
O40 0.00068 -0.00045 0.00044
O41 -0.00495 -0.01009 0.00682
O42 0.00074 -0.00281 0.00051
V1 -0.00485 0.00125 0.00237
V2 -0.00259 -0.00164 -0.00403
V3 0.00351 -0.00144 0.00522
V4 -0.00396 0.02281 0.00150
V5 -0.01950 0.01307 -0.02619
V6 0.00492 0.00269 0.00158
V7 0.00823 -0.00116 -0.00617
V8 0.01762 -0.00281 -0.00870
V9 -0.00002 0.00042 -0.00364
V10 -0.00347 0.00518 0.00487
V11 0.00375 -0.01575 -0.00312
V12 -0.00780 -0.00047 0.00889
Nb1 0.00043 0.00202 0.00319
Nb2 -0.01203 -0.00739 -0.00438
Nb3 -0.00825 0.00141 -0.00170
Nb4 0.20470 -0.05653 -0.19208
Sn1 -0.00234 0.00304 0.01753
Sn2 -0.00853 -0.01530 0.00427

O34 moved by -0.01500 0.00000 0.00001; energy -89164.363373
O1 0.00032 0.00067 0.00090
O2 0.00403 0.00429 0.00178
O3 0.00024 0.00045 0.00044
O4 -0.00506 -0.00503 0.00219
O5 -0.00627 0.00161 0.00226
O6 -0.00011 0.00039 0.00137
O7 0.00523 -0.00175 0.00342
O8 -0.00507 0.00279 0.00853
O9 0.00313 -0.00094 0.00507
O10 0.00075 0.00002 0.00002
O11 0.00008 -0.00032 -0.00034
O12 0.00121 -0.00259 0.00776
O13 -0.00225 -0.00319 0.00155
O14 -0.00581 0.05161 0.00222
O15 -0.00562 -0.00604 -0.00444
O16 -0.03390 -0.02271 0.00465
O17 -0.00135 -0.00142 -0.00087
O18 0.00331 0.00376 0.00055
O19 -0.01473 0.00469 -0.00347
O20 0.00145 -0.00133 -0.00374
O21 0.00777 -0.00515 0.00135
O22 -0.00400 0.00059 0.00229
O23 -0.00449 0.00080 -0.00203
O24 0.02859 -0.01391 0.03434
O25 -0.00687 -0.00473 -0.00623
O26 -0.00223 0.00261 -0.00515
O27 -0.00174 -0.00151 -0.00008
O28 -0.00135 -0.00053 -0.00087
O29 0.00274 0.01045 0.00345
O30 -0.00174 -0.00108 -0.00026
O31 -0.00467 -0.01611 0.00517
O32 -0.00386 0.00222 -0.00246
O33 -0.00396 0.00233 -0.00067
O34 0.24451 -0.07073 -0.24649
O35 0.00686 -0.00282 0.00057
O36 -0.01202 0.00656 0.01979
O37 -0.02930 0.01397 -0.00611
O38 -0.00144 -0.00164 -0.00467
O39 0.00643 -0.00173 0.00295
O40 -0.00118 -0.00019 0.00015
O41 0.00632 0.01068 -0.00584
O42 0.00002 0.00277 0.00147
V1 0.00597 -0.00107 -0.00071
V2 0.00324 0.00150 0.00243
V3 -0.00372 0.00300 -0.00464
V4 0.00572 -0.02443 -0.00277
V5 0.01913 -0.01523 0.02497
V6 -0.00482 -0.00199 0.00002
V7 -0.00988 -0.00073 0.00377
V8 -0.01891 0.00301 0.01114
V9 -0.00249 -0.00161 0.00224
V10 0.00314 -0.00523 -0.00703
V11 -0.00291 0.01647 0.00276
V12 0.00673 0.00028 -0.01174
Nb1 -0.00084 -0.00177 -0.00813
Nb2 0.01160 0.00524 0.00662
Nb3 0.00917 -0.00062 0.00199
Nb4 -0.19631 0.05324 0.18149
Sn1 0.00303 -0.00183 -0.01884
Sn2 0.00818 0.01392 -0.00410

O34 moved by 0.00551 0.01395 0.00004; energy -89164.364803
O1 0.00066 0.00075 -0.00030
O2 -0.00043 -0.00090 -0.00023
O3 -0.00003 -0.00016 0.00021
O4 -0.00013 -0.00073 0.00058
O5 -0.00022 -0.00048 -0.00006
O6 -0.00059 0.00097 0.00179
O7 0.00133 -0.00099 0.00101
O8 -0.00121 0.00076 0.00259
O9 0.00102 -0.00009 0.00182
O10 0.00001 0.00013 -0.00218
O11 0.00030 -0.00019 0.00007
O12 0.00046 -0.00036 0.00062
O13 0.00598 0.00462 -0.00180
O14 -0.00466 -0.00751 0.00541
O15 0.00227 -0.00138 0.00065
O16 0.00218 -0.00827 -0.01304
O17 0.00128 0.00591 0.00134
O18 -0.00027 0.00058 0.00048
O19 -0.00006 0.00017 -0.00019
O20 -0.00039 0.00060 0.00160
O21 -0.00046 0.00323 -0.00159
O22 0.00166 -0.00068 -0.00141
O23 0.00114 -0.00014 0.00173
O24 0.00099 -0.00062 -0.00078
O25 0.01121 0.00727 0.00213
O26 -0.00035 0.00018 0.00253
O27 -0.00135 -0.00122 -0.00073
O28 0.00067 -0.00157 -0.00002
O29 -0.00248 0.01254 0.00900
O30 0.00032 0.00023 -0.00004
O31 0.00578 0.00524 -0.00856
O32 -0.00200 0.00080 -0.00019
O33 -0.00060 0.00121 -0.00013
O34 -0.02222 -0.04981 -0.00396
O35 -0.00308 0.00325 -0.00130
O36 -0.00208 -0.00316 0.00385
O37 -0.00023 -0.00299 0.00075
O38 0.00102 0.00054 0.00062
O39 0.00143 -0.00207 0.00493
O40 -0.00015 -0.00028 -0.00041
O41 -0.00238 0.00162 -0.00083
O42 0.00017 0.00180 0.00111
V1 0.00071 0.00053 0.00001
V2 -0.00145 -0.00062 -0.00168
V3 -0.00058 0.00250 -0.00169
V4 0.00177 -0.00382 -0.00203
V5 0.00257 0.00450 -0.00057
V6 0.00107 -0.00102 -0.00031
V7 0.00140 -0.00656 -0.00001
V8 -0.00178 0.02494 0.00776
V9 0.00155 -0.00257 0.00007
V10 -0.00192 -0.00824 -0.00317
V11 -0.00573 -0.01202 0.00390
V12 0.00032 -0.00095 -0.00181
Nb1 -0.00051 -0.00127 -0.00330
Nb2 -0.00939 -0.00246 -0.00421
Nb3 0.00013 0.00222 0.00142
Nb4 0.02085 0.03730 -0.00151
Sn1 -0.00004 0.00116 -0.00076
Sn2 -0.00353 -0.00244 0.00082

O34 moved by -0.00551 -0.01395 -0.00004; energy -89164.364798
O1 0.00020 -0.00114 -0.00021
O2 0.00029 0.00002 -0.00042
O3 -0.00012 -0.00109 -0.00008
O4 0.00050 0.00043 0.00050
O5 -0.00081 0.00007 0.00019
O6 -0.00094 0.00036 0.00180
O7 -0.00110 0.00049 0.00083
O8 0.00022 -0.00071 0.00016
O9 -0.00064 0.00005 -0.00077
O10 0.00053 -0.00009 -0.00104
O11 0.00120 -0.00092 0.00171
O12 0.00015 -0.00053 0.00050
O13 -0.00604 -0.00642 0.00297
O14 0.00385 0.00819 -0.00705
O15 -0.00162 0.00364 0.00022
O16 -0.00230 0.00946 0.01136
O17 -0.00129 -0.00324 -0.00105
O18 -0.00111 -0.00111 -0.00006
O19 -0.00081 0.00065 -0.00044
O20 0.00059 -0.00087 -0.00247
O21 0.00157 -0.00232 0.00179
O22 -0.00108 0.00008 0.00048
O23 -0.00201 0.00048 -0.00135
O24 -0.00093 0.00169 0.00019
O25 -0.01139 -0.00726 -0.00466
O26 0.00018 -0.00018 0.00102
O27 0.00097 0.00123 -0.00153
O28 -0.00053 0.00143 0.00037
O29 0.00261 -0.01174 -0.00821
O30 -0.00027 -0.00114 -0.00006
O31 -0.00641 -0.00466 0.00940
O32 0.00150 0.00054 0.00108
O33 0.00355 -0.00101 0.00048
O34 0.02403 0.05012 0.00221
O35 0.00057 -0.00229 0.00126
O36 0.00130 0.00339 -0.00353
O37 0.00110 0.00313 0.00015
O38 -0.00103 -0.00034 -0.00072
O39 -0.00154 0.00202 -0.00506
O40 -0.00035 -0.00035 0.00102
O41 0.00358 -0.00120 0.00185
O42 0.00059 -0.00199 0.00084
V1 0.00043 -0.00042 0.00162
V2 0.00212 0.00050 0.00009
V3 0.00041 -0.00099 0.00230
V4 0.00012 0.00203 0.00092
V5 -0.00310 -0.00647 -0.00116
V6 -0.00112 0.00180 0.00173
V7 -0.00294 0.00472 -0.00234
V8 0.00089 -0.02569 -0.00763
V9 -0.00404 0.00138 -0.00143
V10 0.00186 0.00786 0.00086
V11 0.00653 0.01324 -0.00427
V12 -0.00135 0.00085 -0.00097
Nb1 0.00007 0.00156 -0.00171
Nb2 0.00915 0.00012 0.00658
Nb3 0.00067 -0.00151 -0.00112
Nb4 -0.02032 -0.03707 0.00420
Sn1 0.00079 -0.00005 -0.00074
Sn2 0.00305 0.00122 -0.00060

O34 moved by 0.00576 -0.00137 0.01378; energy -89164.363833
O1 0.00069 0.00122 0.00115
O2 0.00343 0.00350 0.00200
O3 0.00103 0.00597 0.00305
O4 -0.00515 -0.00523 0.00259
O5 -0.00708 0.00186 0.00250
O6 0.00035 0.00095 0.00176
O7 0.00967 -0.00344 0.00355
O8 -0.00400 0.00234 0.00848
O9 0.00359 -0.00073 0.00546
O10 0.00125 -0.00060 0.00242
O11 0.00251 -0.00121 0.00417
O12 0.00148 -0.00209 0.00792
O13 -0.00025 -0.00123 0.00014
O14 -0.00446 0.04252 -0.00046
O15 0.00537 0.00312 0.00115
O16 -0.02581 -0.02576 -0.01378
O17 -0.00038 -0.00063 -0.00093
O18 0.00190 0.00210 0.00059
O19 -0.00452 0.00086 -0.00078
O20 -0.00049 0.00031 0.00086
O21 0.00340 -0.00334 0.00097
O22 0.00089 -0.00039 -0.00321
O23 -0.00081 0.00028 0.00181
O24 0.00230 -0.00137 0.03673
O25 -0.00164 0.00372 -0.00975
O26 -0.00166 0.00114 -0.00586
O27 -0.00635 -0.00569 0.00245
O28 0.00030 0.00144 -0.00078
O29 0.00115 0.01594 0.00367
O30 -0.00042 -0.00071 -0.00052
O31 -0.00795 -0.01689 0.00177
O32 0.00315 -0.00068 0.00028
O33 -0.00471 0.00221 -0.00083
O34 0.12780 -0.05793 -0.25972
O35 0.00430 -0.00313 0.00057
O36 -0.01204 0.00810 0.02132
O37 -0.00229 0.00031 -0.01176
O38 -0.00062 -0.00109 -0.00597
O39 0.01053 -0.00093 0.03268
O40 -0.00037 -0.00035 0.00047
O41 0.00293 -0.00267 0.00110
O42 -0.00035 0.00332 0.00168
V1 0.00692 0.00118 -0.00425
V2 0.00011 -0.00149 0.00256
V3 -0.00601 0.00520 -0.01686
V4 0.00578 -0.01819 -0.00139
V5 -0.00624 0.00040 0.00705
V6 -0.00316 -0.00174 -0.00406
V7 -0.00244 0.00452 -0.00232
V8 -0.01463 0.00645 0.04664
V9 -0.00146 0.00163 0.00178
V10 0.00255 -0.00853 -0.00699
V11 0.00120 0.01379 0.01091
V12 0.00818 -0.00025 -0.01238
Nb1 -0.00482 -0.00460 -0.01049
Nb2 0.00076 -0.00475 0.00422
Nb3 -0.00203 -0.00202 0.00420
Nb4 -0.08434 0.03393 0.16495
Sn1 -0.00061 -0.00062 -0.01921
Sn2 0.00355 0.00996 -0.00327

O34 moved by -0.00576 0.00137 -0.01378; energy -89164.363839
O1 0.00018 -0.00163 -0.00166
O2 -0.00364 -0.00448 -0.00265
O3 -0.00116 -0.00702 -0.00284
O4 0.00551 0.00492 -0.00152
O5 0.00606 -0.00228 -0.00236
O6 -0.00191 0.00040 0.00187
O7 -0.00927 0.00286 -0.00169
O8 0.00291 -0.00223 -0.00555
O9 -0.00321 0.00071 -0.00439
O10 -0.00079 0.00061 -0.00622
O11 -0.00098 0.00011 -0.00233
O12 -0.00084 0.00120 -0.00669
O13 0.00021 -0.00054 0.00103
O14 0.00352 -0.04215 -0.00105
O15 -0.00476 -0.00098 -0.00033
O16 0.02570 0.02726 0.01242
O17 0.00039 0.00332 0.00123
O18 -0.00320 -0.00254 -0.00016
O19 0.00362 -0.00001 0.00014
O20 0.00074 -0.00060 -0.00180
O21 -0.00229 0.00420 -0.00073
O22 -0.00025 -0.00024 0.00219
O23 0.00000 0.00003 -0.00134
O24 -0.00197 0.00233 -0.03771
O25 0.00179 -0.00344 0.00730
O26 0.00157 -0.00113 0.01000
O27 0.00583 0.00556 -0.00465
O28 -0.00016 -0.00160 0.00112
O29 -0.00097 -0.01564 -0.00325
O30 0.00038 -0.00041 0.00044
O31 0.00746 0.01768 -0.00116
O32 -0.00355 0.00224 0.00058
O33 0.00810 -0.00211 0.00122
O34 -0.13044 0.05822 0.25926
O35 -0.00715 0.00424 -0.00065
O36 0.01115 -0.00780 -0.02065
O37 0.00295 -0.00007 0.01243
O38 0.00057 0.00130 0.00575
O39 -0.01021 0.00089 -0.03183
O40 -0.00012 -0.00029 0.00019
O41 -0.00164 0.00315 -0.00008
O42 0.00108 -0.00326 0.00031
V1 -0.00573 -0.00097 0.00580
V2 0.00067 0.00142 -0.00407
V3 0.00574 -0.00360 0.01715
V4 -0.00402 0.01648 -0.00005
V5 0.00564 -0.00242 -0.00859
V6 0.00331 0.00235 0.00574
V7 0.00084 -0.00634 -0.00010
V8 0.01126 -0.00543 -0.04348
V9 -0.00112 -0.00285 -0.00316
V10 -0.00283 0.00834 0.00479
V11 -0.00036 -0.01287 -0.01116
V12 -0.00913 0.00002 0.00941
Nb1 0.00437 0.00473 0.00533
Nb2 -0.00121 0.00254 -0.00186
Nb3 0.00278 0.00271 -0.00386
Nb4 0.09123 -0.03558 -0.16720
Sn1 0.00133 0.00184 0.01764
Sn2 -0.00396 -0.01121 0.00349

O35 moved by 0.01500 0.00000 -0.00001; energy -89164.361477
O1 -0.00012 0.00276 -0.00217
O2 0.00777 0.00654 0.00010
O3 -0.00086 -0.00331 -0.00087
O4 0.00004 -0.00089 0.00069
O5 0.00251 -0.00033 -0.00119
O6 -0.00805 0.00299 0.00950
O7 -0.00429 0.00294 0.00114
O8 0.00880 -0.00367 -0.01422
O9 -0.00666 0.00403 -0.01222
O10 0.01389 -0.00385 0.05361
O11 0.00192 -0.00130 0.00298
O12 -0.00053 -0.00161 -0.00194
O13 0.05825 0.04748 -0.02026
O14 -0.00338 0.01855 -0.00123
O15 0.00141 -0.00399 0.00108
O16 0.00024 0.00090 -0.00152
O17 0.00361 0.00766 0.00397
O18 -0.01075 -0.00843 -0.00156
O19 0.00678 -0.00477 0.00026
O20 -0.01012 0.00581 0.02289
O21 -0.00326 0.00138 0.00019
O22 0.01387 -0.00529 -0.01135
O23 0.00401 -0.00040 0.00402
O24 0.00008 0.00156 0.00048
O25 0.02697 -0.01340 0.06526
O26 0.00344 -0.00160 -0.05191
O27 -0.00196 0.00028 -0.00215
O28 -0.00022 -0.00163 0.00002
O29 0.00033 0.00845 0.00399
O30 -0.00882 -0.02274 -0.00060
O31 -0.00823 -0.06776 -0.03108
O32 0.03487 0.02288 -0.00050
O33 0.01419 -0.00619 0.00038
O34 -0.00887 0.00144 0.01039
O35 -0.49220 0.16971 -0.05479
O36 0.00575 -0.00438 -0.00983
O37 0.00600 -0.00478 0.00899
O38 -0.00469 0.00375 -0.00379
O39 -0.00785 0.00211 -0.00782
O40 0.00561 -0.00389 0.00289
O41 -0.00010 -0.00207 0.00146
O42 0.00282 -0.01572 -0.00075
V1 0.00010 -0.00171 0.00324
V2 0.02469 0.00850 -0.00009
V3 0.00717 -0.00150 0.00520
V4 0.01440 -0.01001 0.03771
V5 -0.00623 0.00802 -0.00616
V6 -0.01386 0.01116 -0.03296
V7 -0.00046 -0.00420 -0.00681
V8 0.00519 0.01790 -0.00284
V9 0.04103 -0.00903 0.00567
V10 -0.02501 -0.02533 0.01363
V11 0.36934 -0.12592 0.03989
V12 -0.00516 0.00909 0.00622
Nb1 0.00469 -0.00105 0.00797
Nb2 -0.03572 0.00490 -0.03035
Nb3 -0.03106 -0.00097 0.00039
Nb4 0.00953 -0.01124 -0.00565
Sn1 -0.00274 -0.00429 0.00057
Sn2 0.00186 0.00644 0.00185

O35 moved by -0.01500 0.00000 0.00001; energy -89164.361400
O1 0.00104 -0.00318 0.00150
O2 -0.00774 -0.00727 -0.00079
O3 0.00073 0.00209 0.00097
O4 0.00024 0.00056 0.00034
O5 -0.00356 -0.00006 0.00129
O6 0.00677 -0.00175 -0.00637
O7 0.00457 -0.00345 0.00066
O8 -0.00942 0.00361 0.01645
O9 0.00718 -0.00414 0.01338
O10 -0.01371 0.00403 -0.05586
O11 -0.00037 0.00018 -0.00122
O12 0.00114 0.00068 0.00307
O13 -0.05849 -0.04946 0.02143
O14 0.00243 -0.01765 -0.00002
O15 -0.00076 0.00620 -0.00018
O16 -0.00027 0.00054 0.00011
O17 -0.00359 -0.00499 -0.00366
O18 0.00897 0.00769 0.00210
O19 -0.00777 0.00560 -0.00087
O20 0.01003 -0.00599 -0.02335
O21 0.00448 -0.00054 0.00010
O22 -0.01343 0.00489 0.01072
O23 -0.00494 0.00076 -0.00367
O24 -0.00017 -0.00038 -0.00124
O25 -0.02669 0.01364 -0.06855
O26 -0.00353 0.00190 0.05388
O27 0.00152 -0.00030 -0.00010
O28 0.00030 0.00174 0.00037
O29 -0.00005 -0.00820 -0.00337
O30 0.00965 0.02282 -0.00009
O31 0.00868 0.06996 0.03233
O32 -0.03555 -0.02271 0.00164
O33 -0.01048 0.00603 0.00015
O34 0.00867 -0.00144 -0.01008
O35 0.51458 -0.18233 0.05809
O36 -0.00653 0.00466 0.01018
O37 -0.00526 0.00494 -0.00815
O38 0.00472 -0.00292 0.00417
O39 0.00780 -0.00214 0.00774
O40 -0.00618 0.00319 -0.00268
O41 0.00139 0.00247 -0.00045
O42 -0.00209 0.01517 0.00259
V1 0.00109 0.00189 -0.00149
V2 -0.02413 -0.00947 -0.00131
V3 -0.00732 0.00299 -0.00461
V4 -0.01189 0.00765 -0.03824
V5 0.00570 -0.00989 0.00458
V6 0.01369 -0.00992 0.03396
V7 -0.00124 0.00241 0.00443
V8 -0.00661 -0.01824 0.00403
V9 -0.03805 0.00616 -0.00570
V10 0.02457 0.02523 -0.01613
V11 -0.40133 0.14149 -0.04442
V12 0.00425 -0.00910 -0.00894
Nb1 -0.00562 0.00145 -0.01227
Nb2 0.03571 -0.00735 0.03223
Nb3 0.03238 0.00155 0.00007
Nb4 -0.00671 0.01102 0.00512
Sn1 0.00339 0.00538 -0.00177
Sn2 -0.00220 -0.00771 -0.00207

O35 moved by 0.00551 0.01395 0.00004; energy -89164.364733
O1 0.00050 -0.00190 -0.00165
O2 0.00042 -0.00020 -0.00030
O3 0.00036 0.00123 0.00014
O4 0.00021 0.00030 0.00041
O5 0.00011 -0.00035 0.00008
O6 0.00216 0.00169 -0.00317
O7 -0.00023 0.00030 0.00107
O8 0.00029 -0.00040 -0.00017
O9 0.00076 -0.00009 -0.00001
O10 0.00185 -0.00203 0.00326
O11 0.00044 -0.00046 0.00019
O12 0.00038 -0.00045 0.00080
O13 0.00882 -0.01085 0.00383
O14 0.00033 -0.00120 -0.00255
O15 0.00030 0.00210 0.00065
O16 0.00153 0.00298 -0.00032
O17 -0.00019 0.00010 -0.00004
O18 -0.00244 -0.00141 0.00116
O19 -0.00165 0.00096 -0.00006
O20 -0.00050 -0.00014 0.00038
O21 0.00137 0.00041 0.00064
O22 0.00163 -0.00087 -0.00237
O23 -0.00105 0.00021 -0.00054
O24 -0.00014 0.00084 -0.00095
O25 -0.00321 -0.00143 -0.00171
O26 -0.00092 -0.00122 0.00089
O27 -0.00082 -0.00021 -0.00075
O28 -0.00127 0.00955 0.00104
O29 0.00044 0.00132 0.00070
O30 -0.00761 0.00824 -0.00301
O31 -0.02197 -0.00241 -0.00679
O32 0.01883 0.00856 0.00031
O33 0.00274 -0.00052 0.00105
O34 -0.00003 0.00210 -0.00117
O35 -0.02515 -0.05869 -0.00433
O36 -0.00038 0.00023 -0.00001
O37 0.00022 0.00043 0.00044
O38 0.00069 0.01290 0.00367
O39 -0.00022 0.00069 0.00058
O40 0.00024 -0.00076 0.00180
O41 0.00076 0.00050 0.00044
O42 0.00054 -0.00179 0.00067
V1 0.00088 0.00171 0.00180
V2 0.00071 -0.01648 0.00439
V3 0.00007 -0.00133 -0.00163
V4 0.00226 0.00276 0.00104
V5 0.00055 -0.00221 -0.00097
V6 -0.00101 0.00206 -0.00122
V7 -0.00133 -0.00047 -0.00082
V8 0.00073 -0.00290 -0.00068
V9 0.01350 0.00820 -0.00249
V10 -0.00349 -0.00267 -0.00003
V11 0.01816 0.05478 0.00570
V12 -0.00055 0.00030 -0.00099
Nb1 -0.00257 0.00030 0.00289
Nb2 0.00029 -0.00045 0.00193
Nb3 -0.00543 -0.00646 -0.00128
Nb4 -0.00103 -0.00271 0.00351
Sn1 -0.00004 -0.00021 -0.00106
Sn2 0.00016 -0.00250 -0.00433

O35 moved by -0.00551 -0.01395 -0.00004; energy -89164.364729
O1 0.00038 0.00153 0.00114
O2 -0.00062 -0.00073 -0.00036
O3 -0.00053 -0.00254 -0.00002
O4 0.00015 -0.00059 0.00066
O5 -0.00112 -0.00006 0.00005
O6 -0.00366 -0.00043 0.00675
O7 0.00043 -0.00081 0.00075
O8 -0.00128 0.00044 0.00295
O9 -0.00027 0.00000 0.00124
O10 -0.00130 0.00210 -0.00672
O11 0.00109 -0.00065 0.00162
O12 0.00023 -0.00044 0.00028
O13 -0.00896 0.00934 -0.00272
O14 -0.00120 0.00153 0.00098
O15 0.00036 0.00016 0.00023
O16 -0.00160 -0.00157 -0.00119
O17 0.00018 0.00262 0.00033
O18 0.00109 0.00090 -0.00076
O19 0.00083 -0.00014 -0.00057
O20 0.00068 -0.00011 -0.00122
O21 -0.00027 0.00048 -0.00042
O22 -0.00108 0.00029 0.00147
O23 0.00021 0.00012 0.00097
O24 0.00002 0.00031 0.00011
O25 0.00326 0.00166 -0.00063
O26 0.00069 0.00114 0.00298
O27 0.00045 0.00023 -0.00152
O28 0.00142 -0.00976 -0.00068
O29 -0.00016 -0.00077 -0.00014
O30 0.00817 -0.00909 0.00299
O31 0.02107 0.00296 0.00736
O32 -0.01912 -0.00740 0.00065
O33 0.00081 0.00057 -0.00054
O34 -0.00025 -0.00192 0.00150
O35 0.01954 0.06176 0.00383
O36 -0.00037 0.00001 0.00027
O37 0.00066 -0.00035 0.00063
O38 -0.00075 -0.01313 -0.00391
O39 -0.00001 -0.00064 -0.00084
O40 -0.00076 0.00017 -0.00120
O41 0.00044 -0.00011 0.00062
O42 0.00020 0.00167 0.00129
V1 0.00023 -0.00162 -0.00020
V2 -0.00037 0.01660 -0.00609
V3 -0.00019 0.00288 0.00233
V4 -0.00054 -0.00441 -0.00224
V5 -0.00112 0.00025 -0.00081
V6 0.00115 -0.00134 0.00272
V7 -0.00020 -0.00137 -0.00156
V8 -0.00193 0.00274 0.00168
V9 -0.01705 -0.00933 0.00085
V10 0.00302 0.00241 -0.00238
V11 -0.01351 -0.05557 -0.00538
V12 -0.00044 -0.00046 -0.00179
Nb1 0.00200 0.00005 -0.00800
Nb2 -0.00063 -0.00188 0.00037
Nb3 0.00649 0.00724 0.00163
Nb4 0.00389 0.00245 -0.00360
Sn1 0.00079 0.00137 -0.00034
Sn2 -0.00065 0.00122 0.00462

O35 moved by 0.00576 -0.00137 0.01378; energy -89164.363831
O1 -0.00113 0.00155 0.00200
O2 0.00556 0.00438 0.00045
O3 -0.00064 -0.00192 0.00009
O4 0.00005 -0.00066 0.00080
O5 0.00031 0.00003 -0.00024
O6 -0.00560 0.00047 0.00771
O7 -0.00190 0.00155 0.00123
O8 0.00170 -0.00090 -0.00189
O9 -0.00355 0.00197 -0.00543
O10 0.01584 -0.00434 0.03551
O11 0.00168 -0.00121 0.00327
O12 0.00017 -0.00100 0.00053
O13 0.02504 0.02799 -0.01359
O14 -0.00312 0.00723 0.00125
O15 0.00109 -0.00206 0.00105
O16 -0.00087 0.00001 -0.00124
O17 0.00205 0.00517 0.00246
O18 -0.00558 -0.00254 0.00109
O19 0.00308 -0.00190 -0.00012
O20 -0.00676 0.00387 0.01502
O21 -0.00106 0.00088 0.00029
O22 0.00851 -0.00331 -0.00729
O23 0.00363 -0.00071 0.00454
O24 0.00039 0.00086 0.00178
O25 0.03309 -0.01394 0.03339
O26 -0.00460 0.00137 -0.02183
O27 -0.00084 0.00078 -0.00132
O28 -0.00004 -0.00253 -0.00034
O29 0.00015 0.00426 0.00173
O30 -0.00307 -0.01913 -0.00090
O31 -0.01356 -0.03523 -0.02314
O32 0.01517 0.01282 -0.00277
O33 0.00746 -0.00198 -0.00341
O34 -0.00445 -0.00055 0.00536
O35 -0.25988 0.09595 -0.08129
O36 0.00296 -0.00239 -0.00535
O37 0.00340 -0.00229 0.00427
O38 -0.00295 0.00498 -0.00666
O39 -0.00458 0.00134 -0.00476
O40 0.00266 -0.00208 0.00102
O41 0.00002 -0.00106 0.00118
O42 0.00210 -0.01035 0.00011
V1 0.00114 -0.00281 -0.00208
V2 0.01685 0.01112 0.00451
V3 0.00321 -0.00177 0.00268
V4 0.01171 -0.00684 0.00962
V5 -0.00333 0.00364 -0.00323
V6 -0.00962 0.00720 -0.02210
V7 -0.00062 -0.00258 -0.00527
V8 0.00190 0.01000 0.00027
V9 0.01805 -0.00999 0.02214
V10 -0.01053 -0.01172 0.00637
V11 0.19238 -0.06797 0.06653
V12 -0.00349 0.00590 0.00179
Nb1 0.00471 0.00061 -0.00317
Nb2 -0.02341 0.00289 -0.01941
Nb3 -0.01646 0.00025 0.00175
Nb4 0.00661 -0.00177 -0.00499
Sn1 -0.00132 -0.00277 -0.00093
Sn2 0.00028 0.00117 0.00098

O35 moved by -0.00576 0.00137 -0.01378; energy -89164.363848
O1 0.00200 -0.00194 -0.00252
O2 -0.00570 -0.00527 -0.00111
O3 0.00049 0.00068 0.00004
O4 0.00030 0.00036 0.00026
O5 -0.00134 -0.00044 0.00036
O6 0.00410 0.00081 -0.00418
O7 0.00215 -0.00207 0.00059
O8 -0.00267 0.00096 0.00465
O9 0.00402 -0.00204 0.00661
O10 -0.01511 0.00436 -0.03870
O11 -0.00015 0.00010 -0.00146
O12 0.00045 0.00011 0.00060
O13 -0.02482 -0.02979 0.01471
O14 0.00225 -0.00686 -0.00274
O15 -0.00043 0.00429 -0.00017
O16 0.00078 0.00141 -0.00024
O17 -0.00204 -0.00248 -0.00215
O18 0.00419 0.00202 -0.00065
O19 -0.00398 0.00274 -0.00052
O20 0.00689 -0.00411 -0.01577
O21 0.00220 0.00000 -0.00005
O22 -0.00796 0.00277 0.00643
O23 -0.00450 0.00105 -0.00413
O24 -0.00051 0.00030 -0.00260
O25 -0.03362 0.01447 -0.03596
O26 0.00450 -0.00131 0.02569
O27 0.00045 -0.00078 -0.00094
O28 0.00017 0.00236 0.00069
O29 0.00011 -0.00389 -0.00116
O30 0.00340 0.01821 0.00068
O31 0.01355 0.03641 0.02390
O32 -0.01590 -0.01174 0.00367
O33 -0.00361 0.00189 0.00383
O34 0.00421 0.00067 -0.00509
O35 0.26221 -0.09720 0.07961
O36 -0.00374 0.00263 0.00568
O37 -0.00260 0.00247 -0.00337
O38 0.00294 -0.00462 0.00661
O39 0.00446 -0.00139 0.00465
O40 -0.00317 0.00144 -0.00049
O41 0.00121 0.00147 -0.00014
O42 -0.00137 0.01015 0.00183
V1 0.00001 0.00291 0.00371
V2 -0.01615 -0.01128 -0.00598
V3 -0.00338 0.00327 -0.00208
V4 -0.00988 0.00508 -0.01091
V5 0.00280 -0.00560 0.00156
V6 0.00972 -0.00641 0.02357
V7 -0.00096 0.00074 0.00288
V8 -0.00315 -0.01020 0.00081
V9 -0.01971 0.00847 -0.02368
V10 0.01000 0.01146 -0.00870
V11 -0.19840 0.07140 -0.06545
V12 0.00249 -0.00603 -0.00460
Nb1 -0.00528 -0.00029 -0.00183
Nb2 0.02312 -0.00522 0.02162
Nb3 0.01742 0.00044 -0.00141
Nb4 -0.00374 0.00159 0.00480
Sn1 0.00204 0.00393 -0.00043
Sn2 -0.00074 -0.00250 -0.00083

O36 moved by 0.01500 0.00000 -0.00001; energy -89164.363423
O1 0.00165 0.00235 0.00082
O2 -0.00344 -0.00371 -0.00052
O3 0.00469 0.00512 0.00357
O4 0.03590 0.02152 -0.01233
O5 -0.00736 0.00470 -0.00056
O6 0.00287 -0.00014 -0.00081
O7 0.01330 -0.00383 0.00313
O8 -0.00157 0.00096 0.00438
O9 0.00714 0.00372 0.00531
O10 0.00254 -0.00237 0.00538
O11 0.00462 -0.00134 0.00276
O12 -0.02862 0.01270 -0.02830
O13 0.00197 0.00113 -0.00034
O14 -0.00021 -0.00196 -0.00119
O15 0.00009 0.00030 0.00006
O16 0.00413 0.00469 -0.00258
O17 0.00008 0.00020 -0.00106
O18 -0.00497 -0.00468 -0.00193
O19 -0.00571 0.00194 -0.00300
O20 0.00426 -0.00293 -0.00722
O21 0.00574 -0.00138 -0.00184
O22 -0.00026 -0.00014 -0.00041
O23 -0.00002 -0.00002 0.00119
O24 -0.00041 0.00319 -0.00743
O25 -0.00291 0.00097 -0.00615
O26 -0.00063 0.00009 -0.00060
O27 -0.00512 -0.00867 0.00430
O28 0.00130 -0.00011 0.00102
O29 0.00518 0.01658 -0.00412
O30 0.00244 -0.00103 0.00160
O31 -0.00250 -0.01057 -0.00335
O32 0.00136 0.00118 0.00041
O33 -0.00654 0.00361 -0.00041
O34 0.01144 -0.00631 -0.01811
O35 0.00428 -0.00169 0.00076
O36 -0.23736 0.06333 0.23929
O37 -0.00454 0.00130 -0.00382
O38 0.00064 -0.00013 -0.00029
O39 0.02603 -0.01221 0.00496
O40 0.00117 0.00162 0.00509
O41 0.00220 0.00172 -0.00061
O42 0.00437 -0.04440 -0.00233
V1 0.00885 -0.00004 -0.00406
V2 -0.00564 0.00104 -0.00133
V3 -0.01833 0.01293 -0.02063
V4 0.00591 0.00102 0.00061
V5 0.00283 -0.00350 0.00443
V6 -0.00444 0.02257 0.00218
V7 -0.00577 0.00051 0.00068
V8 0.00990 -0.00010 -0.00059
V9 -0.00002 0.00005 -0.00289
V10 0.00230 -0.01627 -0.00426
V11 -0.00312 0.00604 0.00593
V12 0.19930 -0.05040 -0.18131
Nb1 -0.01203 -0.00494 -0.00779
Nb2 0.00067 0.00088 0.00717
Nb3 -0.00272 -0.00118 -0.00280
Nb4 -0.00513 -0.00058 0.00975
Sn1 -0.00825 -0.01585 0.00172
Sn2 -0.00153 0.00248 0.01850

O36 moved by -0.01500 0.00000 0.00001; energy -89164.363413
O1 -0.00078 -0.00275 -0.00136
O2 0.00327 0.00274 -0.00014
O3 -0.00475 -0.00616 -0.00336
O4 -0.03615 -0.02195 0.01387
O5 0.00634 -0.00509 0.00065
O6 -0.00441 0.00149 0.00437
O7 -0.01295 0.00324 -0.00128
O8 0.00055 -0.00089 -0.00157
O9 -0.00684 -0.00371 -0.00432
O10 -0.00205 0.00240 -0.00899
O11 -0.00310 0.00025 -0.00096
O12 0.02977 -0.01388 0.02957
O13 -0.00201 -0.00290 0.00151
O14 -0.00068 0.00222 -0.00037
O15 0.00056 0.00188 0.00082
O16 -0.00423 -0.00326 0.00109
O17 -0.00007 0.00252 0.00138
O18 0.00362 0.00420 0.00236
O19 0.00484 -0.00109 0.00238
O20 -0.00405 0.00265 0.00634
O21 -0.00464 0.00228 0.00207
O22 0.00086 -0.00047 -0.00054
O23 -0.00081 0.00033 -0.00075
O24 0.00027 -0.00206 0.00658
O25 0.00303 -0.00074 0.00378
O26 0.00051 -0.00011 0.00454
O27 0.00462 0.00850 -0.00651
O28 -0.00114 -0.00003 -0.00066
O29 -0.00509 -0.01637 0.00453
O30 -0.00234 0.00006 -0.00170
O31 0.00208 0.01170 0.00412
O32 -0.00181 0.00022 0.00051
O33 0.00984 -0.00351 0.00078
O34 -0.01161 0.00638 0.01830
O35 -0.00711 0.00278 -0.00081
O36 0.24091 -0.06539 -0.24906
O37 0.00515 -0.00109 0.00475
O38 -0.00066 0.00034 0.00018
O39 -0.02533 0.01186 -0.00505
O40 -0.00163 -0.00227 -0.00449
O41 -0.00096 -0.00128 0.00166
O42 -0.00356 0.04460 0.00422
V1 -0.00764 0.00020 0.00569
V2 0.00627 -0.00117 -0.00024
V3 0.01801 -0.01125 0.02087
V4 -0.00414 -0.00263 -0.00191
V5 -0.00336 0.00150 -0.00608
V6 0.00454 -0.02188 -0.00057
V7 0.00423 -0.00240 -0.00311
V8 -0.01106 -0.00040 0.00059
V9 -0.00254 -0.00121 0.00150
V10 -0.00247 0.01620 0.00207
V11 0.00401 -0.00522 -0.00636
V12 -0.20541 0.05306 0.18932
Nb1 0.01165 0.00508 0.00282
Nb2 -0.00107 -0.00312 -0.00488
Nb3 0.00346 0.00190 0.00310
Nb4 0.00806 0.00035 -0.00984
Sn1 0.00890 0.01717 -0.00306
Sn2 0.00110 -0.00383 -0.01834

O36 moved by 0.00551 0.01395 0.00004; energy -89164.364757
O1 0.00131 0.00330 0.00066
O2 0.00108 0.00106 0.00004
O3 0.00117 -0.00286 0.00000
O4 0.00777 -0.01012 -0.01572
O5 -0.00133 0.00193 -0.00115
O6 0.00031 0.00038 0.00092
O7 0.00029 -0.00029 0.00093
O8 -0.00067 0.00044 0.00273
O9 0.00864 0.00496 0.00284
O10 -0.00024 0.00044 -0.00129
O11 0.00187 -0.00095 0.00215
O12 0.00026 -0.00268 -0.00146
O13 0.00484 0.00360 -0.00130
O14 -0.00064 0.00200 -0.00058
O15 0.00041 0.00194 0.00070
O16 -0.00022 0.00038 -0.00081
O17 0.00013 0.00187 0.00012
O18 -0.00110 -0.00090 0.00031
O19 0.00062 -0.00022 -0.00007
O20 -0.00128 0.00098 0.00191
O21 0.00095 0.00011 -0.00001
O22 0.00027 0.00005 -0.00020
O23 -0.00089 0.00053 -0.00042
O24 0.00017 0.00085 -0.00035
O25 0.00071 0.00005 0.00004
O26 -0.00033 0.00004 0.00079
O27 -0.00256 0.00084 -0.00190
O28 0.00059 -0.00152 0.00003
O29 0.00555 0.00474 -0.00739
O30 -0.00112 -0.00030 -0.00052
O31 -0.00270 0.01011 0.00753
O32 -0.00020 0.00105 0.00041
O33 -0.00039 0.00235 -0.00087
O34 -0.00191 -0.00307 0.00413
O35 -0.00282 0.00126 -0.00031
O36 -0.02878 -0.05409 0.00121
O37 0.00183 -0.00155 0.00517
O38 -0.00001 0.00011 -0.00063
O39 -0.00096 -0.00207 -0.00050
O40 0.00079 0.00017 0.00086
O41 -0.00042 -0.00092 0.00088
O42 -0.00842 -0.00155 0.01225
V1 0.00268 -0.00473 0.00180
V2 0.00027 0.00138 0.00023
V3 0.00192 0.00480 0.00089
V4 0.00184 -0.00203 -0.00109
V5 -0.00060 0.00033 -0.00311
V6 0.00113 -0.00518 -0.00130
V7 -0.00062 -0.00019 -0.00189
V8 -0.00183 0.02321 0.00823
V9 0.00118 -0.00201 0.00041
V10 -0.00520 -0.01097 0.00218
V11 -0.00091 -0.00599 -0.00205
V12 0.02795 0.04563 -0.00778
Nb1 -0.00767 -0.00051 -0.00628
Nb2 0.00005 -0.00275 -0.00049
Nb3 -0.00135 -0.00018 -0.00077
Nb4 0.00219 -0.00108 -0.00070
Sn1 -0.00306 -0.00233 0.00018
Sn2 -0.00051 0.00014 0.00047

O36 moved by -0.00551 -0.01395 -0.00004; energy -89164.364762
O1 -0.00044 -0.00368 -0.00120
O2 -0.00100 -0.00174 -0.00071
O3 -0.00132 0.00147 0.00010
O4 -0.00764 0.01005 0.01700
O5 0.00030 -0.00232 0.00128
O6 -0.00171 0.00089 0.00244
O7 -0.00015 -0.00013 0.00087
O8 -0.00004 -0.00051 -0.00040
O9 -0.00807 -0.00484 -0.00180
O10 0.00097 -0.00034 -0.00050
O11 -0.00032 -0.00019 -0.00034
O12 0.00016 0.00184 0.00223
O13 -0.00492 -0.00540 0.00249
O14 -0.00031 -0.00115 -0.00086
O15 0.00025 0.00042 0.00022
O16 0.00024 0.00110 -0.00067
O17 -0.00012 0.00081 0.00020
O18 -0.00057 0.00010 0.00010
O19 -0.00139 0.00095 -0.00055
O20 0.00123 -0.00113 -0.00237
O21 0.00019 0.00074 0.00025
O22 0.00021 -0.00060 -0.00055
O23 0.00004 -0.00017 0.00085
O24 -0.00025 0.00035 -0.00042
O25 -0.00066 0.00020 -0.00243
O26 -0.00001 -0.00009 0.00134
O27 0.00226 -0.00075 -0.00037
O28 -0.00044 0.00140 0.00033
O29 -0.00502 -0.00351 0.00797
O30 0.00152 0.00007 0.00032
O31 0.00215 -0.01022 -0.00734
O32 -0.00063 -0.00043 0.00059
O33 0.00214 -0.00183 0.00110
O34 0.00153 0.00327 -0.00357
O35 0.00130 -0.00057 0.00030
O36 0.02623 0.05402 0.00108
O37 -0.00072 0.00158 -0.00382
O38 0.00003 0.00009 0.00076
O39 0.00045 0.00221 -0.00004
O40 -0.00134 -0.00079 -0.00046
O41 0.00159 0.00123 0.00021
O42 0.00906 0.00072 -0.01018
V1 -0.00159 0.00476 -0.00017
V2 0.00007 -0.00167 -0.00191
V3 -0.00197 -0.00338 0.00005
V4 0.00042 0.00004 0.00082
V5 -0.00005 -0.00220 0.00109
V6 -0.00159 0.00643 0.00197
V7 -0.00095 -0.00156 -0.00055
V8 0.00028 -0.02288 -0.00636
V9 -0.00338 0.00091 -0.00169
V10 0.00556 0.00999 -0.00458
V11 0.00120 0.00752 0.00193
V12 -0.02646 -0.04603 0.00213
Nb1 0.00699 0.00102 0.00166
Nb2 -0.00022 0.00025 0.00246
Nb3 0.00241 0.00103 0.00113
Nb4 0.00064 0.00060 0.00030
Sn1 0.00378 0.00326 -0.00144
Sn2 0.00007 -0.00122 -0.00025

O36 moved by 0.00576 -0.00137 0.01378; energy -89164.363782
O1 -0.00007 -0.00229 -0.00142
O2 0.00222 0.00172 -0.00012
O3 0.00276 -0.00005 -0.00034
O4 -0.02476 -0.02821 -0.01442
O5 0.00316 -0.00415 0.00066
O6 -0.00046 0.00058 -0.00048
O7 -0.00554 0.00061 0.00010
O8 -0.00070 0.00017 0.00172
O9 -0.00263 0.00241 -0.00704
O10 -0.00157 0.00134 -0.00953
O11 -0.00050 -0.00017 0.00175
O12 0.00033 -0.00222 0.04528
O13 -0.00024 -0.00123 0.00035
O14 -0.00100 0.00305 -0.00012
O15 0.00113 0.00646 0.00292
O16 -0.00458 -0.00407 0.00172
O17 0.00027 0.00305 0.00155
O18 0.00369 0.00436 0.00278
O19 0.00912 -0.00288 0.00320
O20 -0.00324 0.00236 0.00623
O21 -0.00667 0.00294 0.00242
O22 0.00127 0.00012 -0.00017
O23 0.00115 -0.00041 0.00266
O24 0.00069 -0.00145 0.00692
O25 0.00326 -0.00053 0.00394
O26 0.00094 -0.00063 0.00666
O27 0.00261 -0.00065 -0.00188
O28 0.00029 0.00132 -0.00054
O29 -0.00760 -0.01636 0.00229
O30 0.00279 -0.00146 0.00002
O31 0.00026 0.01593 0.00436
O32 -0.00061 0.00065 0.00019
O33 0.00806 -0.00358 0.00080
O34 -0.01293 0.00834 0.02151
O35 -0.00772 0.00284 -0.00095
O36 0.12778 -0.05538 -0.26648
O37 0.00846 -0.00090 0.02843
O38 0.00004 0.00016 0.00080
O39 -0.00578 0.00156 -0.01113
O40 -0.00084 -0.00175 -0.00576
O41 -0.00503 -0.00507 0.00374
O42 -0.00340 0.03898 -0.00126
V1 -0.00266 0.00477 0.00120
V2 -0.00197 -0.00165 0.00123
V3 -0.00132 -0.00016 0.00969
V4 -0.00332 -0.00269 -0.00529
V5 -0.00491 0.00376 -0.01744
V6 0.00483 -0.01746 0.00043
V7 0.00570 -0.00064 -0.00561
V8 -0.00556 0.00196 0.03011
V9 -0.00215 0.00085 0.00102
V10 0.00060 0.01363 0.00841
V11 0.00350 -0.00773 -0.00625
V12 -0.08867 0.03820 0.18811
Nb1 0.00242 -0.00184 0.00152
Nb2 -0.00422 -0.00561 -0.00662
Nb3 -0.00021 -0.00127 0.00311
Nb4 0.00993 -0.00010 -0.01093
Sn1 0.00558 0.01358 -0.00291
Sn2 -0.00200 -0.00313 -0.02111

O36 moved by -0.00576 0.00137 -0.01378; energy -89164.363779
O1 0.00093 0.00190 0.00090
O2 -0.00249 -0.00275 -0.00055
O3 -0.00291 -0.00105 0.00052
O4 0.02516 0.02773 0.01520
O5 -0.00417 0.00376 -0.00055
O6 -0.00114 0.00078 0.00415
O7 0.00584 -0.00116 0.00174
O8 -0.00037 -0.00008 0.00116
O9 0.00291 -0.00249 0.00810
O10 0.00201 -0.00134 0.00555
O11 0.00198 -0.00091 -0.00002
O12 -0.00014 0.00150 -0.04353
O13 0.00021 -0.00053 0.00082
O14 0.00013 -0.00294 -0.00147
O15 -0.00050 -0.00450 -0.00213
O16 0.00444 0.00547 -0.00322
O17 -0.00027 -0.00033 -0.00125
O18 -0.00496 -0.00476 -0.00237
O19 -0.01020 0.00380 -0.00390
O20 0.00356 -0.00270 -0.00731
O21 0.00774 -0.00202 -0.00220
O22 -0.00065 -0.00076 -0.00083
O23 -0.00201 0.00074 -0.00229
O24 -0.00085 0.00261 -0.00793
O25 -0.00315 0.00074 -0.00634
O26 -0.00102 0.00064 -0.00231
O27 -0.00310 0.00057 -0.00034
O28 -0.00015 -0.00148 0.00091
O29 0.00775 0.01653 -0.00184
O30 -0.00282 0.00031 -0.00007
O31 -0.00059 -0.01471 -0.00356
O32 0.00025 0.00093 0.00070
O33 -0.00442 0.00361 -0.00036
O34 0.01283 -0.00830 -0.02168
O35 0.00460 -0.00165 0.00086
O36 -0.12483 0.05508 0.26577
O37 -0.00815 0.00119 -0.02854
O38 -0.00007 0.00005 -0.00095
O39 0.00594 -0.00171 0.01148
O40 0.00038 0.00110 0.00649
O41 0.00643 0.00566 -0.00278
O42 0.00425 -0.03894 0.00314
V1 0.00384 -0.00466 0.00047
V2 0.00274 0.00159 -0.00284
V3 0.00121 0.00169 -0.00937
V4 0.00498 0.00117 0.00382
V5 0.00449 -0.00583 0.01627
V6 -0.00464 0.01817 0.00142
V7 -0.00732 -0.00134 0.00331
V8 0.00601 -0.00331 -0.03098
V9 -0.00045 -0.00206 -0.00246
V10 -0.00098 -0.01363 -0.01069
V11 -0.00250 0.00846 0.00578
V12 0.08257 -0.03666 -0.18748
Nb1 -0.00270 0.00201 -0.00658
Nb2 0.00384 0.00353 0.00909
Nb3 0.00092 0.00197 -0.00289
Nb4 -0.00703 -0.00006 0.01105
Sn1 -0.00493 -0.01242 0.00153
Sn2 0.00156 0.00174 0.02143

O37 moved by 0.01500 0.00000 -0.00001; energy -89164.364143
O1 0.00089 0.00000 0.00045
O2 -0.00063 -0.00092 -0.00028
O3 0.00056 0.00215 0.00216
O4 -0.00211 -0.00124 0.00027
O5 0.00034 -0.00064 0.00014
O6 0.00186 -0.00016 -0.00074
O7 0.00193 -0.00110 0.00140
O8 -0.00030 -0.00040 0.00258
O9 0.00414 -0.00108 0.00574
O10 0.00036 -0.00024 -0.00051
O11 0.00312 -0.00143 0.00479
O12 0.00210 -0.00110 0.00473
O13 0.00098 0.00013 -0.00021
O14 0.00080 -0.00623 -0.00137
O15 0.00039 0.02538 0.00482
O16 0.00713 0.00571 -0.00065
O17 0.00019 0.00207 -0.00052
O18 -0.00155 -0.00301 0.00044
O19 0.01147 -0.00860 0.02589
O20 -0.00236 0.00205 0.00401
O21 -0.00224 0.00194 -0.00039
O22 0.00283 0.00622 -0.00054
O23 0.00156 -0.00006 0.00342
O24 -0.00232 0.00213 -0.00347
O25 -0.00579 0.00223 -0.00878
O26 0.00051 -0.00149 0.00134
O27 -0.00237 -0.00214 0.00064
O28 0.00634 -0.00137 -0.00264
O29 0.00832 0.01959 0.00647
O30 0.00069 -0.00332 -0.00154
O31 -0.00260 -0.01614 -0.00179
O32 0.00251 0.00267 0.00030
O33 -0.00498 0.00260 -0.00099
O34 0.02933 -0.01232 -0.01654
O35 0.00377 -0.00170 0.00060
O36 -0.00522 0.00339 0.01172
O37 -0.14419 0.02806 -0.07811
O38 0.00149 -0.00048 -0.00066
O39 0.01058 -0.00327 0.01217
O40 -0.00099 0.00056 -0.00235
O41 -0.02107 -0.01392 -0.00446
O42 -0.00056 0.00261 0.00134
V1 -0.00001 0.00124 -0.00309
V2 -0.00450 0.00470 0.00342
V3 -0.00044 0.00184 -0.00943
V4 0.00116 0.00516 -0.00070
V5 0.05991 -0.01191 0.01398
V6 0.00221 -0.00084 -0.00269
V7 0.00535 0.00305 -0.00556
V8 0.05992 -0.00848 0.02930
V9 -0.00070 0.00046 0.00025
V10 0.00267 -0.01175 -0.00775
V11 -0.00165 0.00908 0.00835
V12 0.00507 -0.00141 -0.00790
Nb1 -0.00713 0.00075 -0.00615
Nb2 0.00247 -0.01528 0.00100
Nb3 -0.00814 -0.00796 0.00639
Nb4 -0.00994 0.00223 0.01312
Sn1 -0.00029 0.00201 0.00087
Sn2 -0.01088 -0.00004 -0.00225

O37 moved by -0.01500 0.00000 0.00001; energy -89164.364162
O1 -0.00003 -0.00046 -0.00103
O2 0.00039 -0.00014 -0.00040
O3 -0.00066 -0.00286 -0.00189
O4 0.00261 0.00096 0.00078
O5 -0.00131 0.00019 -0.00004
O6 -0.00342 0.00155 0.00432
O7 -0.00129 0.00042 0.00048
O8 -0.00075 0.00049 0.00027
O9 -0.00403 0.00116 -0.00507
O10 0.00012 0.00025 -0.00326
O11 -0.00162 0.00036 -0.00300
O12 -0.00136 0.00019 -0.00330
O13 -0.00099 -0.00187 0.00137
O14 -0.00169 0.00632 -0.00022
O15 0.00029 -0.02290 -0.00378
O16 -0.00721 -0.00420 -0.00085
O17 -0.00016 0.00075 0.00089
O18 0.00023 0.00256 0.00000
O19 -0.01219 0.00963 -0.02712
O20 0.00257 -0.00232 -0.00486
O21 0.00328 -0.00100 0.00064
O22 -0.00211 -0.00696 -0.00053
O23 -0.00229 0.00034 -0.00287
O24 0.00206 -0.00093 0.00235
O25 0.00608 -0.00203 0.00668
O26 -0.00060 0.00146 0.00280
O27 0.00166 0.00180 -0.00274
O28 -0.00636 0.00127 0.00305
O29 -0.00833 -0.02042 -0.00609
O30 -0.00064 0.00239 0.00146
O31 0.00238 0.01839 0.00264
O32 -0.00293 -0.00131 0.00061
O33 0.00863 -0.00261 0.00141
O34 -0.02853 0.01193 0.01583
O35 -0.00696 0.00292 -0.00072
O36 0.00401 -0.00303 -0.01070
O37 0.13868 -0.02599 0.07194
O38 -0.00154 0.00072 0.00050
O39 -0.00933 0.00263 -0.01092
O40 0.00055 -0.00124 0.00293
O41 0.02238 0.01453 0.00542
O42 0.00133 -0.00256 0.00065
V1 0.00125 -0.00086 0.00463
V2 0.00521 -0.00498 -0.00493
V3 0.00000 -0.00013 0.00895
V4 0.00055 -0.00666 -0.00074
V5 -0.06015 0.00900 -0.01194
V6 -0.00202 0.00151 0.00436
V7 -0.00691 -0.00505 0.00311
V8 -0.05700 0.00739 -0.02489
V9 -0.00185 -0.00163 -0.00164
V10 -0.00307 0.01212 0.00604
V11 0.00274 -0.00880 -0.00916
V12 -0.00619 0.00124 0.00474
Nb1 0.00689 -0.00087 0.00128
Nb2 -0.00321 0.01293 0.00115
Nb3 0.00884 0.00889 -0.00602
Nb4 0.01286 -0.00245 -0.01273
Sn1 0.00081 -0.00067 -0.00214
Sn2 0.01035 -0.00138 0.00233

O37 moved by 0.00551 0.01395 0.00004; energy -89164.364715
O1 0.00066 0.00109 -0.00026
O2 -0.00021 -0.00039 -0.00047
O3 -0.00003 -0.00070 -0.00020
O4 -0.00039 -0.00094 0.00009
O5 -0.00058 -0.00022 -0.00019
O6 -0.00018 0.00040 0.00092
O7 0.00112 -0.00051 0.00089
O8 -0.00059 0.00028 0.00123
O9 0.00055 0.00003 0.00116
O10 0.00006 0.00011 -0.00240
O11 0.00017 0.00049 -0.00126
O12 0.00001 -0.00040 -0.00009
O13 0.00352 0.00266 -0.00078
O14 -0.00067 0.00129 -0.00062
O15 0.00344 -0.01275 0.01209
O16 -0.00007 0.00002 -0.00028
O17 0.00078 0.00614 0.00114
O18 -0.00074 0.00022 0.00016
O19 -0.00767 -0.00008 -0.00047
O20 -0.00063 0.00084 0.00137
O21 0.00204 -0.00007 0.00016
O22 0.00320 0.00853 0.00479
O23 0.00023 0.00004 0.00125
O24 0.00002 0.00015 -0.00058
O25 0.00058 0.00036 0.00072
O26 -0.00081 0.00142 0.00205
O27 -0.00049 -0.00040 -0.00101
O28 0.00455 -0.00493 -0.00146
O29 0.00725 0.00568 0.00573
O30 -0.00319 -0.00082 0.00072
O31 -0.00506 0.01005 -0.00199
O32 0.00152 0.00268 0.00027
O33 0.00068 0.00115 0.00022
O34 -0.00215 -0.00251 -0.00026
O35 -0.00379 0.00180 -0.00009
O36 -0.00112 -0.00055 0.00279
O37 -0.02639 -0.06108 0.05031
O38 -0.00002 -0.00003 0.00101
O39 0.00097 -0.00415 0.00273
O40 0.00024 0.00050 -0.00145
O41 0.00477 0.00629 -0.01638
O42 0.00022 0.00112 0.00113
V1 0.00056 -0.00033 0.00040
V2 0.00100 0.00539 -0.00036
V3 -0.00076 0.00135 -0.00060
V4 0.00152 -0.00236 -0.00021
V5 0.00759 0.05461 -0.06042
V6 0.00082 -0.00082 0.00034
V7 -0.00696 -0.00833 0.00165
V8 0.02048 0.01524 0.00807
V9 0.00057 -0.00348 -0.00120
V10 -0.00173 -0.00644 -0.00317
V11 0.00099 -0.00734 -0.00287
V12 0.00078 0.00002 -0.00143
Nb1 -0.00010 -0.00088 -0.00105
Nb2 0.00081 -0.00604 -0.00635
Nb3 -0.01031 -0.00466 0.00445
Nb4 0.00167 0.00021 -0.00071
Sn1 -0.00013 0.00129 0.00098
Sn2 0.00143 -0.00029 -0.00017

O37 moved by -0.00551 -0.01395 -0.00004; energy -89164.364699
O1 0.00021 -0.00148 -0.00025
O2 -0.00003 -0.00060 -0.00019
O3 -0.00012 -0.00053 0.00036
O4 0.00081 0.00067 0.00099
O5 -0.00042 -0.00020 0.00033
O6 -0.00142 0.00096 0.00277
O7 -0.00089 -0.00002 0.00096
O8 -0.00048 -0.00020 0.00166
O9 -0.00017 -0.00006 -0.00007
O10 0.00039 -0.00010 -0.00144
O11 0.00132 -0.00158 0.00303
O12 0.00064 -0.00048 0.00126
O13 -0.00356 -0.00443 0.00195
O14 -0.00020 -0.00109 -0.00095
O15 -0.00272 0.01520 -0.01138
O16 -0.00002 0.00141 -0.00124
O17 -0.00077 -0.00342 -0.00085
O18 -0.00056 -0.00070 0.00026
O19 0.00717 0.00079 -0.00016
O20 0.00090 -0.00115 -0.00238
O21 -0.00092 0.00096 0.00006
O22 -0.00262 -0.00941 -0.00600
O23 -0.00106 0.00029 -0.00084
O24 -0.00015 0.00099 -0.00028
O25 -0.00052 -0.00011 -0.00321
O26 0.00073 -0.00142 0.00215
O27 0.00010 0.00039 -0.00124
O28 -0.00448 0.00482 0.00184
O29 -0.00684 -0.00524 -0.00513
O30 0.00311 -0.00035 -0.00077
O31 0.00470 -0.00931 0.00271
O32 -0.00189 -0.00107 0.00059
O33 0.00275 -0.00107 0.00019
O34 0.00187 0.00268 0.00039
O35 0.00091 -0.00068 0.00000
O36 0.00027 0.00080 -0.00240
O37 0.02761 0.06303 -0.05187
O38 -0.00001 0.00024 -0.00126
O39 -0.00100 0.00404 -0.00282
O40 -0.00073 -0.00115 0.00218
O41 -0.00350 -0.00581 0.01704
O42 0.00052 -0.00112 0.00086
V1 0.00055 0.00046 0.00119
V2 -0.00018 -0.00549 -0.00117
V3 0.00058 0.00020 0.00117
V4 0.00021 0.00084 -0.00120
V5 -0.00831 -0.05824 0.06196
V6 -0.00067 0.00144 0.00139
V7 0.00536 0.00641 -0.00400
V8 -0.02247 -0.01547 -0.00726
V9 -0.00314 0.00226 -0.00021
V10 0.00145 0.00624 0.00094
V11 -0.00013 0.00832 0.00255
V12 -0.00184 -0.00023 -0.00146
Nb1 -0.00028 0.00111 -0.00412
Nb2 -0.00130 0.00368 0.00894
Nb3 0.01119 0.00543 -0.00421
Nb4 0.00123 -0.00040 0.00068
Sn1 0.00087 -0.00009 -0.00244
Sn2 -0.00206 -0.00101 0.00043

O37 moved by 0.00576 -0.00137 0.01378; energy -89164.361381
O1 0.00129 0.00028 0.00182
O2 -0.00033 -0.00047 0.00078
O3 0.00130 0.00401 0.00505
O4 -0.00473 -0.00335 0.00228
O5 0.00166 -0.00148 0.00135
O6 -0.00035 0.00105 0.00395
O7 0.00191 -0.00183 0.00281
O8 -0.00012 -0.00096 0.00524
O9 0.00804 -0.00200 0.01080
O10 0.00103 -0.00027 0.00363
O11 0.00733 -0.00422 0.01411
O12 0.00609 -0.00300 0.01614
O13 0.00063 -0.00042 -0.00058
O14 0.00069 -0.00585 -0.00134
O15 0.00438 0.07327 0.02218
O16 0.01020 0.00837 -0.00125
O17 -0.00001 -0.00213 -0.00291
O18 -0.00258 -0.00695 0.00090
O19 0.06619 -0.02700 0.01805
O20 -0.00578 0.00486 0.00973
O21 -0.00877 0.00379 -0.00061
O22 0.00578 -0.00171 -0.01391
O23 0.00457 0.00017 0.00728
O24 -0.00262 0.00239 -0.00002
O25 -0.01132 0.00553 -0.02003
O26 0.00010 -0.00281 -0.00445
O27 -0.00404 -0.00428 0.00279
O28 -0.00269 0.00143 -0.00109
O29 0.01179 0.02837 0.00582
O30 -0.00473 -0.00061 -0.00106
O31 0.00039 -0.03489 -0.00426
O32 0.00042 0.00076 -0.00025
O33 -0.00834 0.00427 -0.00182
O34 0.01804 -0.00658 -0.02178
O35 0.00861 -0.00354 0.00042
O36 -0.00621 0.00725 0.03586
O37 -0.12750 0.09341 -0.48963
O38 0.00156 -0.00036 -0.01065
O39 0.01714 -0.00338 0.01907
O40 -0.00301 -0.00089 -0.00134
O41 -0.05340 -0.04691 0.01703
O42 -0.00171 0.00769 0.00271
V1 -0.00132 0.00277 -0.00873
V2 0.00566 -0.00211 0.00731
V3 -0.00048 0.00328 -0.01757
V4 0.00345 0.00864 0.00157
V5 0.06408 -0.08216 0.40371
V6 0.00406 -0.00358 -0.00967
V7 0.02199 0.01970 -0.01656
V8 0.01073 -0.00236 0.01627
V9 -0.00042 -0.00063 0.00214
V10 0.00245 -0.01753 -0.01204
V11 -0.00429 0.01952 0.02132
V12 0.01144 -0.00409 -0.02725
Nb1 -0.01412 0.00128 -0.01758
Nb2 -0.00351 -0.03641 0.01400
Nb3 0.00495 0.00487 0.01045
Nb4 -0.00981 0.00024 0.01150
Sn1 0.00094 0.00350 -0.00576
Sn2 -0.02669 0.00406 -0.00594

O37 moved by -0.00576 0.00137 -0.01378; energy -89164.361231
O1 -0.00049 -0.00094 -0.00261
O2 0.00000 -0.00077 -0.00152
O3 -0.00124 -0.00357 -0.00462
O4 0.00530 0.00292 -0.00132
O5 -0.00269 0.00100 -0.00133
O6 -0.00105 0.00035 -0.00080
O7 -0.00043 0.00094 -0.00088
O8 -0.00103 0.00115 -0.00239
O9 -0.00865 0.00234 -0.01122
O10 -0.00059 0.00032 -0.00809
O11 -0.00601 0.00330 -0.01263
O12 -0.00519 0.00206 -0.01420
O13 -0.00061 -0.00128 0.00174
O14 -0.00166 0.00593 -0.00026
O15 -0.00381 -0.07395 -0.02178
O16 -0.01063 -0.00701 -0.00014
O17 0.00007 0.00512 0.00352
O18 0.00146 0.00689 -0.00040
O19 -0.06951 0.02882 -0.01906
O20 0.00613 -0.00528 -0.01070
O21 0.00993 -0.00287 0.00097
O22 -0.00517 0.00129 0.01348
O23 -0.00527 0.00000 -0.00661
O24 0.00231 -0.00124 -0.00134
O25 0.01236 -0.00559 0.01918
O26 -0.00019 0.00274 0.00933
O27 0.00269 0.00336 -0.00466
O28 0.00303 -0.00160 0.00134
O29 -0.01296 -0.03326 -0.00612
O30 0.00517 0.00003 0.00093
O31 0.00023 0.04130 0.00572
O32 -0.00103 0.00008 0.00123
O33 0.01376 -0.00494 0.00255
O34 -0.01807 0.00616 0.01998
O35 -0.01360 0.00540 -0.00087
O36 0.00428 -0.00647 -0.03273
O37 0.12355 -0.09878 0.52062
O38 -0.00171 0.00065 0.01093
O39 -0.01359 0.00171 -0.01481
O40 0.00271 0.00019 0.00160
O41 0.05647 0.04892 -0.01617
O42 0.00253 -0.00734 -0.00069
V1 0.00294 -0.00188 0.01038
V2 -0.00544 0.00180 -0.00885
V3 -0.00064 -0.00140 0.01524
V4 -0.00203 -0.01037 -0.00351
V5 -0.06656 0.08787 -0.43953
V6 -0.00370 0.00417 0.01185
V7 -0.02409 -0.02238 0.01425
V8 -0.00728 0.00110 -0.01293
V9 -0.00212 -0.00038 -0.00363
V10 -0.00365 0.02013 0.01188
V11 0.00632 -0.02163 -0.02371
V12 -0.01244 0.00395 0.02339
Nb1 0.01450 -0.00225 0.01367
Nb2 0.00246 0.03542 -0.01315
Nb3 -0.00443 -0.00402 -0.00991
Nb4 0.01308 -0.00057 -0.01105
Sn1 -0.00079 -0.00180 0.00487
Sn2 0.02705 -0.00587 0.00559

O38 moved by 0.01500 0.00000 -0.00001; energy -89164.364165
O1 0.00050 0.00157 0.00056
O2 0.00041 0.00008 0.00003
O3 -0.00065 -0.00206 0.00052
O4 0.00079 -0.00010 0.00160
O5 -0.00076 0.00001 0.00047
O6 -0.02763 0.01170 0.01735
O7 -0.00063 -0.00020 0.00151
O8 -0.00161 0.00084 0.00391
O9 -0.00309 0.00125 -0.00182
O10 0.00103 0.00029 0.00083
O11 0.00386 -0.00182 0.00681
O12 0.00049 -0.00081 0.00264
O13 0.00176 -0.00456 -0.00203
O14 -0.00109 0.00403 -0.00030
O15 0.00059 -0.00092 0.00003
O16 0.00149 0.01123 0.00329
O17 -0.00021 -0.00283 -0.00013
O18 -0.00456 -0.00123 -0.00152
O19 0.00901 -0.00495 -0.00646
O20 -0.00064 -0.00015 0.00100
O21 0.01687 -0.00347 0.01297
O22 0.00256 -0.00169 -0.00365
O23 -0.00011 -0.00014 0.00104
O24 0.00064 0.00075 0.00200
O25 0.00108 -0.00134 -0.00057
O26 -0.00041 0.00115 -0.00172
O27 -0.00031 -0.00003 -0.00114
O28 -0.00004 -0.02212 -0.00034
O29 0.00411 -0.00221 -0.00325
O30 0.01512 0.00325 0.01850
O31 -0.00019 -0.00056 -0.00025
O32 -0.00187 0.00002 0.00003
O33 0.00562 -0.00109 0.00045
O34 0.00125 0.00061 -0.00103
O35 -0.00515 0.00287 -0.00081
O36 0.00029 -0.00017 -0.00012
O37 0.00190 -0.00048 0.00145
O38 -0.13964 0.06018 -0.13049
O39 -0.00088 0.00058 -0.00207
O40 0.00060 -0.00130 0.00227
O41 0.00525 0.00398 -0.00116
O42 0.00075 -0.00079 0.00177
V1 0.00079 -0.00079 -0.00020
V2 0.12533 -0.04729 0.13528
V3 0.00131 0.00137 0.00183
V4 0.00365 -0.00359 0.00140
V5 -0.00832 0.00045 -0.00080
V6 -0.00078 0.00039 -0.00197
V7 -0.01371 0.00414 -0.00517
V8 -0.00340 -0.00069 0.00229
V9 -0.00409 -0.00826 -0.00030
V10 -0.00465 0.00358 0.00549
V11 0.00373 0.00628 0.00194
V12 -0.00229 0.00122 -0.00423
Nb1 0.00483 -0.00318 -0.01519
Nb2 -0.00147 0.00394 0.00052
Nb3 -0.00083 0.00981 0.00288
Nb4 -0.00328 -0.00608 -0.00238
Sn1 0.00043 0.00006 -0.00367
Sn2 0.01624 -0.01081 -0.03988

O38 moved by -0.01500 0.00000 0.00001; energy -89164.364161
O1 0.00036 -0.00197 -0.00111
O2 -0.00037 -0.00081 -0.00070
O3 0.00048 0.00074 -0.00042
O4 -0.00049 -0.00024 -0.00055
O5 -0.00023 -0.00041 -0.00036
O6 0.02591 -0.01026 -0.01385
O7 0.00075 -0.00025 0.00030
O8 0.00080 -0.00087 -0.00145
O9 0.00342 -0.00127 0.00275
O10 -0.00037 -0.00022 -0.00304
O11 -0.00236 0.00070 -0.00507
O12 0.00010 -0.00010 -0.00157
O13 -0.00183 0.00284 0.00323
O14 0.00014 -0.00332 -0.00117
O15 0.00007 0.00322 0.00088
O16 -0.00142 -0.00973 -0.00473
O17 0.00022 0.00555 0.00045
O18 0.00294 0.00054 0.00194
O19 -0.00962 0.00560 0.00573
O20 0.00065 -0.00003 -0.00155
O21 -0.01588 0.00436 -0.01290
O22 -0.00200 0.00112 0.00281
O23 -0.00074 0.00049 -0.00062
O24 -0.00073 0.00043 -0.00277
O25 -0.00095 0.00155 -0.00172
O26 0.00014 -0.00118 0.00428
O27 -0.00004 0.00010 -0.00116
O28 0.00011 0.02199 0.00067
O29 -0.00386 0.00326 0.00404
O30 -0.01473 -0.00395 -0.01807
O31 -0.00035 0.00076 0.00065
O32 0.00125 0.00098 0.00092
O33 -0.00376 0.00158 -0.00026
O34 -0.00159 -0.00045 0.00150
O35 0.00360 -0.00223 0.00086
O36 -0.00094 0.00036 0.00022
O37 -0.00087 0.00051 -0.00019
O38 0.14053 -0.05891 0.12543
O39 0.00051 -0.00047 0.00163
O40 -0.00112 0.00064 -0.00181
O41 -0.00408 -0.00365 0.00224
O42 0.00005 0.00030 0.00014
V1 0.00032 0.00086 0.00186
V2 -0.12487 0.04584 -0.13283
V3 -0.00134 0.00007 -0.00098
V4 -0.00145 0.00170 -0.00194
V5 0.00768 -0.00233 -0.00116
V6 0.00043 0.00063 0.00284
V7 0.01221 -0.00596 0.00279
V8 0.00216 0.00051 -0.00126
V9 0.00180 0.00708 -0.00094
V10 0.00506 -0.00443 -0.00786
V11 -0.00355 -0.00481 -0.00221
V12 0.00129 -0.00120 0.00159
Nb1 -0.00533 0.00358 0.01051
Nb2 0.00118 -0.00638 0.00151
Nb3 0.00166 -0.00905 -0.00256
Nb4 0.00608 0.00568 0.00207
Sn1 0.00028 0.00098 0.00236
Sn2 -0.01730 0.00986 0.04059

O38 moved by 0.00551 0.01395 0.00004; energy -89164.364630
O1 0.00056 0.00040 0.00013
O2 0.00051 0.00054 -0.00043
O3 -0.00021 -0.00188 -0.00023
O4 -0.00061 -0.00085 0.00043
O5 -0.00124 0.00022 0.00026
O6 0.00028 -0.00090 0.00002
O7 0.00048 -0.00015 0.00082
O8 0.00166 -0.00083 -0.00165
O9 0.00054 -0.00041 0.00074
O10 0.00069 0.00003 -0.00007
O11 0.00145 -0.00090 0.00141
O12 0.00009 -0.00085 0.00095
O13 -0.00525 -0.00222 0.00347
O14 -0.00122 0.00769 -0.00002
O15 0.00038 0.00190 0.00054
O16 0.00718 0.01695 0.00878
O17 -0.00032 0.00019 -0.00039
O18 0.00707 0.00576 -0.01023
O19 -0.00124 -0.00173 -0.00041
O20 -0.00029 0.00006 -0.00038
O21 0.00409 -0.00262 0.00298
O22 -0.00169 0.00067 0.00139
O23 -0.00094 0.00054 0.00013
O24 0.00070 0.00046 0.00169
O25 -0.00241 0.00198 -0.00426
O26 0.00092 -0.00009 0.00149
O27 0.00030 0.00053 -0.00123
O28 -0.00977 0.01081 -0.01386
O29 0.00165 -0.00189 -0.00118
O30 -0.00151 -0.01220 0.01634
O31 -0.00079 0.00340 0.00121
O32 0.00158 0.00275 0.00021
O33 0.00089 0.00020 0.00024
O34 0.00198 0.00010 -0.00210
O35 -0.00036 0.01357 0.00423
O36 -0.00031 0.00009 0.00013
O37 0.00058 -0.00013 0.00076
O38 0.00385 -0.08548 0.01310
O39 0.00012 0.00058 -0.00135
O40 -0.00102 0.00071 -0.00136
O41 0.00110 0.00032 0.00033
O42 0.00045 -0.00110 0.00088
V1 0.00091 -0.00106 0.00023
V2 0.00086 0.05548 -0.04834
V3 -0.00059 0.00068 0.00177
V4 -0.00625 -0.00702 0.00116
V5 -0.00077 -0.00088 -0.00126
V6 -0.00062 0.00045 0.00029
V7 -0.00300 0.00125 -0.00105
V8 -0.00254 -0.00113 0.00206
V9 -0.00616 -0.00208 -0.00279
V10 0.00277 0.00400 -0.00150
V11 0.00906 -0.00755 -0.00081
V12 0.00004 0.00109 -0.00165
Nb1 -0.00208 0.00193 -0.00037
Nb2 0.00381 -0.00292 0.00167
Nb3 0.00246 -0.00851 -0.00023
Nb4 -0.00741 -0.00769 -0.00203
Sn1 0.00051 -0.00033 -0.00078
Sn2 -0.00091 0.01808 0.03013

O38 moved by -0.00551 -0.01395 -0.00004; energy -89164.364635
O1 0.00030 -0.00085 -0.00068
O2 -0.00047 -0.00126 -0.00024
O3 0.00006 0.00055 0.00031
O4 0.00088 0.00052 0.00061
O5 0.00026 -0.00062 -0.00015
O6 -0.00141 0.00206 0.00302
O7 -0.00038 -0.00028 0.00097
O8 -0.00236 0.00075 0.00394
O9 -0.00011 0.00034 0.00028
O10 0.00002 0.00008 -0.00199
O11 0.00006 -0.00022 0.00033
O12 0.00048 -0.00007 0.00006
O13 0.00511 0.00040 -0.00224
O14 0.00028 -0.00696 -0.00145
O15 0.00028 0.00048 0.00039
O16 -0.00723 -0.01590 -0.01049
O17 0.00031 0.00250 0.00070
O18 -0.00862 -0.00645 0.01049
O19 0.00048 0.00248 -0.00015
O20 0.00026 -0.00022 -0.00013
O21 -0.00303 0.00353 -0.00276
O22 0.00216 -0.00121 -0.00212
O23 0.00008 -0.00018 0.00027
O24 -0.00079 0.00073 -0.00249
O25 0.00243 -0.00171 0.00183
O26 -0.00124 0.00001 0.00090
O27 -0.00061 -0.00042 -0.00107
O28 0.01019 -0.01111 0.01453
O29 -0.00127 0.00299 0.00197
O30 0.00187 0.01168 -0.01641
O31 0.00017 -0.00322 -0.00081
O32 -0.00244 -0.00214 0.00082
O33 0.00116 0.00020 0.00005
O34 -0.00236 0.00010 0.00267
O35 -0.00134 -0.01250 -0.00411
O36 -0.00032 0.00010 -0.00007
O37 0.00050 0.00014 0.00059
O38 -0.00335 0.08371 -0.01112
O39 -0.00056 -0.00044 0.00083
O40 0.00046 -0.00134 0.00177
O41 0.00005 -0.00001 0.00075
O42 0.00034 0.00055 0.00100
V1 0.00018 0.00113 0.00145
V2 -0.00162 -0.05398 0.04420
V3 0.00056 0.00072 -0.00086
V4 0.00836 0.00510 -0.00154
V5 0.00014 -0.00102 -0.00077
V6 0.00029 0.00063 0.00052
V7 0.00149 -0.00302 -0.00133
V8 0.00130 0.00092 -0.00104
V9 0.00392 0.00111 0.00147
V10 -0.00246 -0.00473 -0.00100
V11 -0.00855 0.00891 0.00062
V12 -0.00099 -0.00107 -0.00092
Nb1 0.00136 -0.00137 -0.00403
Nb2 -0.00394 0.00041 0.00035
Nb3 -0.00136 0.00941 0.00058
Nb4 0.01030 0.00729 0.00166
Sn1 0.00022 0.00136 -0.00049
Sn2 0.00050 -0.01861 -0.02943

O38 moved by 0.00576 -0.00137 0.01378; energy -89164.361176
O1 0.00061 0.00685 0.00391
O2 0.00186 0.00099 0.00190
O3 -0.00243 -0.00468 0.00341
O4 0.00348 0.00093 0.00417
O5 -0.00204 0.00082 0.00186
O6 -0.04760 0.01830 0.07076
O7 -0.00046 -0.00077 0.00325
O8 -0.01032 0.00491 0.02059
O9 -0.00666 0.00254 -0.00054
O10 0.00353 0.00057 0.00970
O11 0.00974 -0.00409 0.02005
O12 0.00248 -0.00150 0.01275
O13 0.00229 -0.00079 -0.00354
O14 -0.00140 0.00309 -0.00057
O15 0.00168 0.00791 0.00221
O16 0.01595 0.03796 0.00745
O17 -0.00083 -0.00871 -0.00173
O18 -0.03275 -0.03248 0.01852
O19 -0.02989 0.01186 0.00019
O20 -0.00238 0.00063 0.00502
O21 0.04137 -0.00978 0.02275
O22 0.00813 -0.00340 -0.01222
O23 0.00090 -0.00042 0.00416
O24 0.00221 0.00041 0.00886
O25 0.00089 -0.00120 -0.00445
O26 -0.00438 0.00190 -0.01773
O27 -0.00186 -0.00117 0.00004
O28 0.00853 -0.07253 -0.01335
O29 0.00124 -0.00455 -0.00442
O30 0.05609 0.04495 0.00404
O31 0.00002 0.00157 -0.00047
O32 -0.00682 -0.00321 -0.00127
O33 0.00679 -0.00057 0.00005
O34 0.00452 -0.00069 -0.00794
O35 -0.00814 0.00584 -0.00558
O36 -0.00033 -0.00058 0.00101
O37 0.00060 0.00119 -0.00952
O38 -0.18558 0.10016 -0.50302
O39 -0.00299 -0.00020 -0.00216
O40 0.00209 -0.00276 0.00704
O41 0.00267 0.00157 0.00000
O42 0.00191 -0.00390 0.00373
V1 0.00213 -0.00326 -0.00537
V2 0.17104 -0.12002 0.36103
V3 0.00370 0.00433 -0.00058
V4 0.03314 0.00457 0.00642
V5 0.00818 -0.01054 0.00823
V6 -0.00424 0.00227 -0.01192
V7 -0.02537 0.01502 -0.01196
V8 0.00020 0.00073 0.00860
V9 -0.00584 -0.02115 0.00778
V10 -0.00269 0.00299 0.00817
V11 0.00366 0.00274 0.00856
V12 -0.00765 0.00428 -0.01392
Nb1 0.01868 -0.01324 -0.05815
Nb2 -0.00428 0.00304 0.00308
Nb3 -0.00442 0.03110 0.01151
Nb4 -0.01693 -0.01045 -0.00217
Sn1 0.00000 -0.00150 -0.01229
Sn2 -0.00206 0.01209 0.04411

O38 moved by -0.00576 0.00137 -0.01378; energy -89164.361306
O1 0.00027 -0.00714 -0.00440
O2 -0.00198 -0.00188 -0.00254
O3 0.00222 0.00327 -0.00327
O4 -0.00310 -0.00123 -0.00307
O5 0.00102 -0.00123 -0.00171
O6 0.04505 -0.01660 -0.06603
O7 0.00060 0.00028 -0.00141
O8 0.00925 -0.00482 -0.01768
O9 0.00689 -0.00252 0.00150
O10 -0.00298 -0.00052 -0.01293
O11 -0.00819 0.00298 -0.01820
O12 -0.00188 0.00063 -0.01146
O13 -0.00218 -0.00104 0.00463
O14 0.00048 -0.00263 -0.00095
O15 -0.00100 -0.00553 -0.00130
O16 -0.01588 -0.03660 -0.00875
O17 0.00086 0.01147 0.00206
O18 0.03148 0.03220 -0.01822
O19 0.02874 -0.01089 -0.00061
O20 0.00255 -0.00088 -0.00582
O21 -0.04076 0.01069 -0.02290
O22 -0.00743 0.00277 0.01115
O23 -0.00173 0.00076 -0.00372
O24 -0.00230 0.00074 -0.00962
O25 -0.00077 0.00141 0.00207
O26 0.00420 -0.00195 0.02141
O27 0.00150 0.00120 -0.00232
O28 -0.00845 0.07118 0.01308
O29 -0.00086 0.00522 0.00496
O30 -0.05458 -0.04466 -0.00427
O31 -0.00053 -0.00118 0.00097
O32 0.00633 0.00465 0.00216
O33 -0.00377 0.00078 0.00028
O34 -0.00480 0.00086 0.00831
O35 0.00568 -0.00512 0.00544
O36 -0.00036 0.00079 -0.00082
O37 0.00033 -0.00109 0.01053
O38 0.16909 -0.08609 0.48336
O39 0.00269 0.00028 0.00178
O40 -0.00255 0.00209 -0.00633
O41 -0.00157 -0.00129 0.00112
O42 -0.00114 0.00372 -0.00175
V1 -0.00103 0.00331 0.00695
V2 -0.15593 0.10874 -0.33302
V3 -0.00373 -0.00278 0.00138
V4 -0.03111 -0.00617 -0.00769
V5 -0.00848 0.00847 -0.00995
V6 0.00420 -0.00152 0.01328
V7 0.02385 -0.01683 0.00947
V8 -0.00146 -0.00093 -0.00748
V9 0.00336 0.01949 -0.00901
V10 0.00243 -0.00340 -0.01027
V11 -0.00318 -0.00125 -0.00883
V12 0.00655 -0.00437 0.01108
Nb1 -0.01877 0.01339 0.05261
Nb2 0.00383 -0.00543 -0.00074
Nb3 0.00510 -0.03015 -0.01113
Nb4 0.01966 0.01007 0.00194
Sn1 0.00075 0.00264 0.01080
Sn2 0.00354 -0.01640 -0.05409

O39 moved by 0.01500 0.00000 -0.00001; energy -89164.364065
O1 0.00066 0.00034 -0.00128
O2 -0.00143 -0.00414 -0.00014
O3 0.00038 0.03104 0.00734
O4 0.00828 0.00560 0.00037
O5 -0.00382 0.00140 -0.00038
O6 0.00200 0.00430 -0.00078
O7 0.02283 -0.01210 0.02678
O8 -0.00329 0.00241 0.00631
O9 -0.00663 0.00282 -0.00821
O10 0.00078 -0.00154 -0.00300
O11 0.00309 -0.00063 0.00447
O12 -0.00168 0.00109 -0.00258
O13 0.00121 0.00044 -0.00021
O14 -0.00150 0.00292 -0.00039
O15 0.00086 0.00315 0.00259
O16 -0.00225 -0.00021 -0.00120
O17 0.00055 0.00183 0.00106
O18 -0.00128 -0.00071 0.00020
O19 0.00087 -0.00049 0.00045
O20 0.00037 -0.00053 0.00081
O21 0.00146 -0.00002 0.00033
O22 0.00264 -0.00091 -0.00206
O23 0.00246 -0.00104 0.00479
O24 0.00226 -0.00010 0.00477
O25 0.00435 -0.00093 0.00504
O26 0.00010 -0.00029 0.00390
O27 -0.02680 -0.01617 -0.00509
O28 0.00464 0.00076 -0.00193
O29 -0.00299 -0.01936 -0.00192
O30 0.00262 0.00137 0.00000
O31 0.00842 0.02309 0.00709
O32 0.00050 -0.00293 -0.00125
O33 0.00788 -0.00264 0.00097
O34 -0.00609 0.00394 0.01394
O35 -0.00932 0.00351 -0.00145
O36 0.02451 -0.01035 -0.01727
O37 0.00969 -0.00243 0.01279
O38 -0.00088 0.00086 -0.00267
O39 -0.15210 0.03449 -0.11599
O40 0.00192 -0.00087 -0.00149
O41 -0.00139 -0.00189 0.00228
O42 0.00172 -0.00669 0.00042
V1 0.00818 0.00543 -0.00401
V2 -0.00459 -0.00564 0.00423
V3 0.06927 -0.01991 0.05358
V4 0.00327 -0.00195 -0.00476
V5 0.00031 0.00042 -0.01021
V6 0.00084 0.00667 0.00113
V7 -0.00159 0.00005 -0.00572
V8 0.05740 -0.00971 0.02268
V9 -0.00061 0.00057 -0.00019
V10 -0.00220 0.01009 0.00920
V11 0.00440 -0.01302 -0.00793
V12 -0.01229 0.00220 0.01214
Nb1 0.00112 -0.01764 -0.00043
Nb2 -0.00780 -0.00008 -0.00415
Nb3 -0.00567 0.00404 0.00592
Nb4 0.00804 -0.00189 -0.00738
Sn1 -0.01297 0.00126 -0.00343
Sn2 -0.00071 0.00067 0.00191

O39 moved by -0.01500 0.00000 0.00001; energy -89164.364029
O1 0.00019 -0.00085 0.00070
O2 0.00120 0.00313 -0.00055
O3 -0.00060 -0.03246 -0.00736
O4 -0.00795 -0.00600 0.00069
O5 0.00286 -0.00186 0.00048
O6 -0.00363 -0.00291 0.00444
O7 -0.02264 0.01136 -0.02424
O8 0.00227 -0.00235 -0.00355
O9 0.00683 -0.00282 0.00903
O10 -0.00035 0.00162 -0.00092
O11 -0.00169 -0.00043 -0.00282
O12 0.00243 -0.00203 0.00398
O13 -0.00126 -0.00221 0.00140
O14 0.00062 -0.00277 -0.00119
O15 -0.00028 -0.00150 -0.00188
O16 0.00209 0.00164 -0.00029
O17 -0.00054 0.00092 -0.00071
O18 0.00001 0.00034 0.00024
O19 -0.00213 0.00147 -0.00119
O20 -0.00008 0.00020 -0.00181
O21 -0.00039 0.00094 -0.00008
O22 -0.00206 0.00026 0.00118
O23 -0.00329 0.00133 -0.00437
O24 -0.00248 0.00128 -0.00587
O25 -0.00406 0.00108 -0.00713
O26 -0.00020 0.00028 0.00037
O27 0.02628 0.01594 0.00290
O28 -0.00441 -0.00093 0.00228
O29 0.00297 0.01851 0.00237
O30 -0.00260 -0.00234 -0.00005
O31 -0.00876 -0.02106 -0.00638
O32 -0.00098 0.00429 0.00215
O33 -0.00409 0.00259 -0.00047
O34 0.00616 -0.00391 -0.01442
O35 0.00606 -0.00224 0.00127
O36 -0.02628 0.01110 0.01859
O37 -0.01009 0.00328 -0.01343
O38 0.00082 -0.00062 0.00260
O39 0.15928 -0.03619 0.12156
O40 -0.00240 0.00020 0.00215
O41 0.00296 0.00263 -0.00139
O42 -0.00097 0.00684 0.00158
V1 -0.00706 -0.00517 0.00569
V2 0.00539 0.00547 -0.00590
V3 -0.07041 0.02206 -0.05541
V4 -0.00164 0.00036 0.00335
V5 -0.00069 -0.00254 0.00970
V6 -0.00066 -0.00612 0.00069
V7 -0.00009 -0.00214 0.00343
V8 -0.06317 0.01019 -0.02488
V9 -0.00194 -0.00180 -0.00126
V10 0.00172 -0.00968 -0.01104
V11 -0.00334 0.01336 0.00707
V12 0.01136 -0.00236 -0.01548
Nb1 -0.00122 0.01800 -0.00443
Nb2 0.00731 -0.00180 0.00636
Nb3 0.00651 -0.00319 -0.00576
Nb4 -0.00512 0.00167 0.00759
Sn1 0.01377 0.00005 0.00221
Sn2 0.00043 -0.00215 -0.00180

O39 moved by 0.00551 0.01395 0.00004; energy -89164.364714
O1 0.00124 0.00442 0.00048
O2 -0.00009 -0.00018 -0.00032
O3 0.00457 -0.01137 0.01496
O4 -0.00003 -0.00079 0.00083
O5 0.00098 -0.00067 0.00000
O6 0.00166 0.00590 0.00443
O7 -0.00472 -0.00096 0.00197
O8 -0.00111 0.00092 0.00294
O9 0.00074 0.00033 0.00192
O10 -0.00039 0.00113 -0.00140
O11 0.00152 -0.00057 0.00194
O12 0.00041 -0.00082 0.00058
O13 0.00345 0.00257 -0.00074
O14 -0.00062 0.00144 -0.00058
O15 0.00031 0.00073 0.00020
O16 -0.00053 -0.00002 -0.00121
O17 0.00024 0.00268 0.00024
O18 -0.00083 -0.00022 0.00012
O19 0.00039 0.00003 -0.00021
O20 -0.00016 0.00017 -0.00026
O21 0.00048 0.00043 -0.00007
O22 0.00073 -0.00044 -0.00100
O23 -0.00101 0.00126 -0.00196
O24 -0.00017 0.00053 -0.00082
O25 0.00045 0.00011 -0.00039
O26 -0.00022 0.00013 0.00113
O27 0.00226 0.00611 -0.01896
O28 0.00354 -0.00302 -0.00103
O29 -0.00502 0.00980 -0.00213
O30 0.00158 0.00126 -0.00015
O31 0.00696 0.00592 0.00534
O32 -0.00321 0.00046 0.00133
O33 -0.00114 0.00141 0.00006
O34 -0.00092 -0.00110 0.00359
O35 -0.00210 0.00149 0.00000
O36 -0.00212 -0.00162 0.00005
O37 0.00120 -0.00378 0.00283
O38 0.00024 0.00067 -0.00142
O39 -0.02443 -0.06216 0.04464
O40 -0.00023 -0.00042 0.00095
O41 0.00039 -0.00021 0.00069
O42 0.00020 0.00077 0.00110
V1 -0.00549 -0.00707 0.00365
V2 -0.00584 -0.00317 0.00203
V3 0.00277 0.05669 -0.05560
V4 0.00170 -0.00200 -0.00096
V5 -0.00083 -0.00012 -0.00166
V6 0.00066 -0.00076 0.00077
V7 -0.00084 -0.00140 -0.00182
V8 0.02103 0.01462 0.00759
V9 0.00076 -0.00336 -0.00097
V10 0.00031 -0.00780 -0.00328
V11 -0.00118 -0.00572 -0.00253
V12 -0.00011 0.00017 -0.00212
Nb1 -0.00106 -0.00634 -0.00761
Nb2 0.00013 -0.00209 0.00204
Nb3 0.00052 0.00493 0.00063
Nb4 0.00268 0.00015 -0.00029
Sn1 0.00096 0.00096 -0.00089
Sn2 -0.00062 -0.00007 0.00137

O39 moved by -0.00551 -0.01395 -0.00004; energy -89164.364723
O1 -0.00038 -0.00487 -0.00103
O2 0.00009 -0.00056 -0.00035
O3 -0.00476 0.00987 -0.01463
O4 0.00033 0.00045 0.00022
O5 -0.00200 0.00028 0.00011
O6 -0.00308 -0.00447 -0.00088
O7 0.00454 0.00062 -0.00012
O8 0.00030 -0.00095 -0.00047
O9 -0.00041 -0.00038 -0.00098
O10 0.00105 -0.00105 -0.00097
O11 -0.00001 -0.00056 -0.00016
O12 0.00019 -0.00008 0.00049
O13 -0.00352 -0.00437 0.00192
O14 -0.00032 -0.00078 -0.00091
O15 0.00034 0.00151 0.00069
O16 0.00048 0.00146 -0.00027
O17 -0.00023 0.00002 0.00008
O18 -0.00072 -0.00045 0.00031
O19 -0.00120 0.00073 -0.00041
O20 0.00019 -0.00036 -0.00033
O21 0.00061 0.00046 0.00031
O22 -0.00019 -0.00014 0.00018
O23 0.00018 -0.00093 0.00241
O24 0.00004 0.00065 -0.00004
O25 -0.00034 0.00011 -0.00192
O26 -0.00004 -0.00016 0.00158
O27 -0.00266 -0.00614 0.01711
O28 -0.00334 0.00286 0.00138
O29 0.00520 -0.00891 0.00277
O30 -0.00132 -0.00174 -0.00002
O31 -0.00770 -0.00550 -0.00497
O32 0.00255 0.00043 -0.00037
O33 0.00340 -0.00105 0.00022
O34 0.00062 0.00127 -0.00315
O35 0.00014 -0.00065 -0.00003
O36 0.00149 0.00181 0.00013
O37 -0.00029 0.00399 -0.00178
O38 -0.00024 -0.00045 0.00146
O39 0.02419 0.06041 -0.04205
O40 -0.00030 -0.00022 -0.00044
O41 0.00083 0.00059 0.00037
O42 0.00060 -0.00122 0.00082
V1 0.00667 0.00723 -0.00202
V2 0.00626 0.00289 -0.00367
V3 -0.00314 -0.05358 0.05255
V4 0.00040 0.00011 0.00036
V5 0.00022 -0.00176 -0.00014
V6 -0.00095 0.00174 0.00018
V7 -0.00072 -0.00041 -0.00058
V8 -0.02156 -0.01484 -0.00622
V9 -0.00308 0.00222 -0.00034
V10 -0.00007 0.00718 0.00094
V11 0.00166 0.00697 0.00222
V12 -0.00091 -0.00016 -0.00052
Nb1 0.00064 0.00683 0.00285
Nb2 -0.00042 -0.00028 -0.00002
Nb3 0.00038 -0.00409 -0.00035
Nb4 0.00023 -0.00054 0.00004
Sn1 -0.00012 0.00007 -0.00035
Sn2 0.00020 -0.00112 -0.00122

O39 moved by 0.00576 -0.00137 0.01378; energy -89164.360911
O1 0.00034 -0.00350 -0.00361
O2 -0.00260 -0.00763 0.00017
O3 0.00623 0.07588 0.02348
O4 0.01102 0.00771 0.00027
O5 -0.00973 0.00299 -0.00032
O6 0.00451 -0.00079 -0.01156
O7 0.07214 -0.02737 0.00966
O8 -0.00651 0.00486 0.01150
O9 -0.01273 0.00603 -0.01897
O10 0.00026 -0.00250 -0.00835
O11 0.00583 -0.00023 0.00821
O12 -0.00154 0.00132 0.00084
O13 0.00124 0.00020 -0.00056
O14 -0.00267 0.00748 0.00088
O15 0.00166 0.00382 0.00493
O16 -0.00490 -0.00220 0.00089
O17 0.00099 0.00213 0.00237
O18 -0.00084 -0.00007 0.00109
O19 0.00041 -0.00096 0.00163
O20 0.00069 -0.00091 0.00286
O21 0.00280 -0.00090 0.00156
O22 0.00119 -0.00005 0.00137
O23 0.00650 -0.00384 0.01344
O24 0.00540 -0.00166 0.01426
O25 0.00864 -0.00181 0.01093
O26 0.00067 -0.00036 0.00822
O27 -0.05543 -0.04766 0.01798
O28 -0.00206 0.00050 -0.00167
O29 -0.00126 -0.03929 -0.00457
O30 0.00126 0.00025 -0.00037
O31 0.01208 0.03471 0.00717
O32 -0.00584 0.00045 -0.00062
O33 0.01365 -0.00480 0.00107
O34 -0.00477 0.00710 0.03778
O35 -0.01328 0.00568 -0.00232
O36 0.01433 -0.00558 -0.01916
O37 0.01300 -0.00095 0.01616
O38 -0.00239 0.00007 -0.00207
O39 -0.17226 0.11122 -0.54726
O40 0.00323 -0.00113 -0.01028
O41 -0.00235 -0.00348 0.00398
O42 0.00169 -0.00588 0.00048
V1 0.02403 0.02126 -0.01355
V2 0.00125 0.00229 0.00825
V3 0.10987 -0.10042 0.46745
V4 0.00492 -0.00437 -0.01134
V5 0.00023 0.00184 -0.01555
V6 0.00306 0.00887 0.00339
V7 -0.00298 0.00125 -0.01108
V8 0.00892 -0.00485 0.01009
V9 -0.00094 -0.00116 0.00118
V10 -0.00462 0.02155 0.02197
V11 0.00451 -0.02045 -0.01313
V12 -0.01278 0.00054 0.00974
Nb1 -0.00264 -0.03754 0.01179
Nb2 -0.01554 0.00122 -0.01465
Nb3 0.00510 -0.00052 0.01182
Nb4 0.01488 -0.00514 -0.02591
Sn1 -0.02641 0.00498 -0.00805
Sn2 0.00051 0.00175 -0.00391

O39 moved by -0.00576 0.00137 -0.01378; energy -89164.361069
O1 0.00048 0.00287 0.00280
O2 0.00222 0.00629 -0.00091
O3 -0.00631 -0.07421 -0.02288
O4 -0.01030 -0.00795 0.00071
O5 0.00866 -0.00344 0.00033
O6 -0.00603 0.00201 0.01467
O7 -0.06945 0.02598 -0.00794
O8 0.00538 -0.00467 -0.00866
O9 0.01218 -0.00576 0.01865
O10 0.00015 0.00259 0.00397
O11 -0.00443 -0.00073 -0.00664
O12 0.00236 -0.00222 0.00086
O13 -0.00121 -0.00191 0.00173
O14 0.00172 -0.00749 -0.00248
O15 -0.00119 -0.00317 -0.00436
O16 0.00466 0.00372 -0.00228
O17 -0.00092 0.00081 -0.00183
O18 -0.00039 -0.00015 -0.00061
O19 -0.00241 0.00216 -0.00250
O20 -0.00035 0.00051 -0.00382
O21 -0.00166 0.00184 -0.00122
O22 -0.00074 -0.00062 -0.00191
O23 -0.00716 0.00401 -0.01274
O24 -0.00571 0.00286 -0.01566
O25 -0.00769 0.00173 -0.01192
O26 -0.00080 0.00031 -0.00352
O27 0.05324 0.04621 -0.02005
O28 0.00204 -0.00066 0.00208
O29 0.00032 0.03488 0.00448
O30 -0.00100 -0.00077 0.00033
O31 -0.01136 -0.02874 -0.00565
O32 0.00496 0.00040 0.00168
O33 -0.00842 0.00419 -0.00030
O34 0.00517 -0.00744 -0.04026
O35 0.00847 -0.00386 0.00187
O36 -0.01559 0.00629 0.02126
O37 -0.01523 0.00265 -0.01942
O38 0.00225 0.00020 0.00229
O39 0.17217 -0.10431 0.51389
O40 -0.00352 0.00041 0.01049
O41 0.00449 0.00476 -0.00328
O42 -0.00085 0.00598 0.00151
V1 -0.02241 -0.02040 0.01513
V2 -0.00053 -0.00251 -0.00998
V3 -0.10352 0.09292 -0.42955
V4 -0.00338 0.00275 0.00955
V5 -0.00015 -0.00416 0.01676
V6 -0.00267 -0.00811 -0.00123
V7 0.00095 -0.00381 0.00869
V8 -0.01461 0.00495 -0.01094
V9 -0.00152 -0.00002 -0.00272
V10 0.00343 -0.01906 -0.02239
V11 -0.00267 0.01865 0.01081
V12 0.01147 -0.00059 -0.01313
Nb1 0.00285 0.03657 -0.01545
Nb2 0.01443 -0.00235 0.01592
Nb3 -0.00383 0.00155 -0.01151
Nb4 -0.01194 0.00486 0.02653
Sn1 0.02635 -0.00333 0.00711
Sn2 -0.00043 -0.00350 0.00367

O40 moved by 0.01500 0.00000 -0.00001; energy -89164.364070
O1 0.00028 -0.00474 -0.00053
O2 -0.00247 -0.00006 -0.00271
O3 0.00008 -0.00365 -0.00065
O4 0.00265 0.01046 0.00505
O5 0.01613 -0.00467 0.01345
O6 0.00157 -0.00093 -0.00164
O7 0.01652 -0.00836 -0.00925
O8 -0.00096 -0.00021 0.00226
O9 0.00132 -0.00159 0.00115
O10 -0.00008 0.00126 -0.00402
O11 0.00090 -0.00087 0.00149
O12 0.00119 -0.00038 0.00343
O13 0.00046 -0.00540 -0.00145
O14 -0.00016 -0.00006 0.00017
O15 -0.00043 -0.00053 0.00092
O16 0.00062 0.00054 0.00065
O17 0.00004 0.00305 0.00097
O18 -0.00028 0.00019 0.00061
O19 -0.00092 0.00048 0.00011
O20 -0.00113 0.00089 0.00232
O21 0.00028 0.00063 0.00052
O22 -0.02706 0.01305 0.01907
O23 0.00308 -0.00113 0.00630
O24 -0.00023 0.00028 0.00154
O25 -0.00355 0.00152 -0.00417
O26 0.00050 0.00028 0.00331
O27 0.00550 0.00470 -0.00329
O28 0.00090 -0.02295 -0.00318
O29 0.00014 -0.00016 -0.00008
O30 -0.00153 -0.00142 -0.00045
O31 0.00731 -0.00386 -0.00571
O32 0.01500 0.00842 0.01113
O33 -0.00345 0.00370 -0.00064
O34 0.00075 -0.00016 -0.00022
O35 0.00487 -0.00138 0.00048
O36 0.00108 0.00070 -0.00118
O37 -0.00013 0.00074 -0.00178
O38 0.00084 -0.00100 0.00213
O39 0.00182 -0.00070 0.00218
O40 -0.15228 0.06988 -0.11071
O41 0.00065 0.00029 0.00043
O42 -0.00023 0.00462 0.00145
V1 -0.01420 0.00485 -0.00274
V2 -0.00115 0.01001 0.00120
V3 -0.01104 0.00309 0.00001
V4 0.00046 -0.00109 -0.00248
V5 0.00070 -0.00015 0.00091
V6 0.00166 -0.00309 0.00164
V7 -0.00055 -0.00175 -0.00193
V8 -0.00458 -0.00143 0.00254
V9 -0.00450 -0.00789 -0.00016
V10 0.00506 0.00520 0.00051
V11 -0.00482 0.00708 0.00780
V12 -0.00608 -0.00633 -0.00363
Nb1 -0.00159 0.00632 -0.00243
Nb2 0.00604 -0.00535 -0.01237
Nb3 0.12383 -0.05934 0.14210
Nb4 -0.00057 0.00110 -0.00368
Sn1 0.02177 -0.01165 -0.05327
Sn2 -0.00003 -0.00109 -0.00343

O40 moved by -0.01500 0.00000 0.00001; energy -89164.364080
O1 0.00058 0.00431 -0.00001
O2 0.00253 -0.00072 0.00205
O3 -0.00024 0.00240 0.00077
O4 -0.00245 -0.01088 -0.00406
O5 -0.01709 0.00425 -0.01318
O6 -0.00312 0.00225 0.00520
O7 -0.01666 0.00808 0.01130
O8 0.00012 0.00019 0.00025
O9 -0.00105 0.00159 -0.00030
O10 0.00070 -0.00120 0.00157
O11 0.00061 -0.00024 0.00029
O12 -0.00060 -0.00053 -0.00239
O13 -0.00055 0.00353 0.00263
O14 -0.00078 0.00069 -0.00167
O15 0.00109 0.00280 -0.00002
O16 -0.00068 0.00091 -0.00215
O17 -0.00003 -0.00036 -0.00064
O18 -0.00128 -0.00086 -0.00019
O19 0.00013 0.00028 -0.00072
O20 0.00121 -0.00111 -0.00297
O21 0.00082 0.00025 -0.00028
O22 0.02789 -0.01381 -0.01999
O23 -0.00390 0.00146 -0.00584
O24 0.00012 0.00089 -0.00238
O25 0.00369 -0.00132 0.00189
O26 -0.00069 -0.00027 -0.00053
O27 -0.00587 -0.00466 0.00102
O28 -0.00070 0.02282 0.00357
O29 0.00012 0.00109 0.00079
O30 0.00160 0.00067 0.00029
O31 -0.00766 0.00417 0.00608
O32 -0.01555 -0.00704 -0.01056
O33 0.00542 -0.00317 0.00084
O34 -0.00109 0.00033 0.00066
O35 -0.00647 0.00211 -0.00039
O36 -0.00178 -0.00047 0.00136
O37 0.00108 -0.00065 0.00292
O38 -0.00087 0.00125 -0.00215
O39 -0.00212 0.00077 -0.00254
O40 0.15129 -0.07227 0.11664
O41 0.00056 0.00008 0.00064
O42 0.00102 -0.00504 0.00046
V1 0.01530 -0.00474 0.00435
V2 0.00188 -0.01019 -0.00281
V3 0.01100 -0.00166 0.00078
V4 0.00167 -0.00076 0.00183
V5 -0.00134 -0.00175 -0.00276
V6 -0.00200 0.00405 -0.00061
V7 -0.00100 -0.00006 -0.00049
V8 0.00334 0.00118 -0.00149
V9 0.00212 0.00667 -0.00112
V10 -0.00457 -0.00597 -0.00278
V11 0.00515 -0.00560 -0.00811
V12 0.00517 0.00632 0.00095
Nb1 0.00118 -0.00598 -0.00232
Nb2 -0.00639 0.00301 0.01447
Nb3 -0.12366 0.06188 -0.14669
Nb4 0.00348 -0.00148 0.00344
Sn1 -0.02028 0.01257 0.05154
Sn2 -0.00041 -0.00010 0.00361

O40 moved by 0.00551 0.01395 0.00004; energy -89164.364705
O1 0.00012 -0.00125 -0.00082
O2 0.01021 0.00847 -0.01151
O3 0.00000 -0.00007 0.00005
O4 0.00926 0.01699 0.01118
O5 0.00220 -0.00334 0.00244
O6 -0.00241 0.00147 0.00343
O7 -0.00014 -0.00375 0.00063
O8 -0.00060 0.00010 0.00093
O9 -0.00247 0.00198 -0.00254
O10 0.00153 -0.00009 -0.00049
O11 0.00018 -0.00017 0.00065
O12 0.00133 -0.00059 0.00325
O13 -0.00583 -0.00227 0.00387
O14 -0.00043 -0.00031 -0.00086
O15 0.00015 -0.00022 0.00013
O16 -0.00070 -0.00004 -0.00072
O17 0.00012 0.00192 0.00053
O18 -0.00016 0.00067 0.00014
O19 -0.00017 0.00050 -0.00027
O20 0.00225 -0.00110 -0.00356
O21 -0.00024 0.00085 0.00032
O22 0.00274 -0.00224 -0.00233
O23 0.00015 -0.00011 0.00039
O24 -0.00035 0.00010 -0.00031
O25 0.00032 -0.00027 -0.00121
O26 0.00015 -0.00007 0.00231
O27 0.00049 0.00028 -0.00140
O28 -0.00639 0.00742 -0.00840
O29 -0.00011 0.00404 0.00136
O30 0.00196 0.00179 -0.00016
O31 0.00255 -0.00318 -0.00215
O32 -0.00558 -0.01291 0.01294
O33 0.00224 0.01328 0.00410
O34 0.00004 0.00008 0.00010
O35 -0.00134 0.00034 0.00002
O36 0.00203 0.00008 -0.00268
O37 0.00104 0.00080 -0.00115
O38 -0.00056 0.00105 -0.00119
O39 0.00011 -0.00014 0.00012
O40 0.00945 -0.07576 0.01474
O41 0.00119 0.00077 0.00039
O42 -0.00042 0.00895 0.00169
V1 -0.00150 0.00200 0.00128
V2 0.00137 -0.00754 -0.00155
V3 -0.00105 0.00092 0.00002
V4 0.00044 -0.00119 -0.00028
V5 -0.00086 -0.00105 0.00080
V6 -0.00884 -0.00745 0.00139
V7 -0.00042 -0.00205 -0.00160
V8 -0.00346 -0.00139 0.00256
V9 -0.00617 -0.00088 -0.00329
V10 0.00887 -0.00950 -0.00223
V11 0.00359 0.00606 -0.00012
V12 -0.01106 -0.00891 -0.00293
Nb1 0.00371 -0.00154 -0.00154
Nb2 -0.00189 0.00076 0.00369
Nb3 -0.00719 0.05073 -0.04797
Nb4 0.00187 0.00082 -0.00029
Sn1 -0.00138 0.01764 0.02878
Sn2 0.00003 -0.00149 -0.00065

O40 moved by -0.00551 -0.01395 -0.00004; energy -89164.364708
O1 0.00076 0.00087 0.00030
O2 -0.01027 -0.00928 0.01105
O3 -0.00016 -0.00132 0.00004
O4 -0.00893 -0.01697 -0.00989
O5 -0.00322 0.00292 -0.00233
O6 0.00102 -0.00020 -0.00008
O7 0.00036 0.00326 0.00110
O8 -0.00018 -0.00015 0.00152
O9 0.00293 -0.00207 0.00365
O10 -0.00084 0.00022 -0.00186
O11 0.00135 -0.00095 0.00115
O12 -0.00074 -0.00033 -0.00218
O13 0.00582 0.00049 -0.00273
O14 -0.00049 0.00100 -0.00061
O15 0.00050 0.00254 0.00079
O16 0.00070 0.00149 -0.00075
O17 -0.00012 0.00080 -0.00021
O18 -0.00138 -0.00135 0.00029
O19 -0.00058 0.00025 -0.00032
O20 -0.00229 0.00095 0.00308
O21 0.00133 0.00003 -0.00008
O22 -0.00256 0.00185 0.00191
O23 -0.00100 0.00047 0.00006
O24 0.00027 0.00108 -0.00046
O25 -0.00035 0.00055 -0.00128
O26 -0.00048 -0.00001 0.00034
O27 -0.00080 -0.00018 -0.00089
O28 0.00642 -0.00759 0.00857
O29 0.00048 -0.00308 -0.00064
O30 -0.00153 -0.00206 -0.00002
O31 -0.00313 0.00343 0.00256
O32 0.00479 0.01380 -0.01197
O33 0.00006 -0.01325 -0.00390
O34 -0.00038 0.00009 0.00039
O35 -0.00078 0.00053 -0.00012
O36 -0.00266 0.00011 0.00275
O37 0.00002 -0.00078 0.00242
O38 0.00060 -0.00086 0.00129
O39 -0.00050 0.00026 -0.00058
O40 -0.01065 0.07733 -0.01556
O41 -0.00002 -0.00045 0.00069
O42 0.00119 -0.00937 0.00022
V1 0.00260 -0.00196 0.00033
V2 -0.00109 0.00726 -0.00011
V3 0.00093 0.00056 0.00086
V4 0.00161 -0.00072 -0.00030
V5 0.00022 -0.00082 -0.00276
V6 0.00865 0.00842 -0.00048
V7 -0.00111 0.00026 -0.00082
V8 0.00217 0.00121 -0.00149
V9 0.00390 -0.00029 0.00197
V10 -0.00882 0.00894 -0.00021
V11 -0.00303 -0.00478 0.00003
V12 0.01003 0.00888 0.00031
Nb1 -0.00438 0.00203 -0.00319
Nb2 0.00188 -0.00333 -0.00184
Nb3 0.00930 -0.05162 0.05037
Nb4 0.00093 -0.00120 -0.00005
Sn1 0.00215 -0.01726 -0.03103
Sn2 -0.00049 0.00032 0.00075

O40 moved by 0.00576 -0.00137 0.01378; energy -89164.361332
O1 -0.00038 -0.01086 -0.00246
O2 -0.03043 -0.03304 0.01566
O3 0.00156 0.00630 0.00180
O4 0.01859 0.03543 0.00949
O5 0.04076 -0.01097 0.02293
O6 0.00724 -0.00294 -0.01051
O7 -0.02878 0.01019 -0.00111
O8 -0.00281 0.00055 0.00614
O9 0.00085 -0.00119 -0.00274
O10 -0.00435 0.00247 -0.02022
O11 0.00175 -0.00105 0.00440
O12 0.00292 -0.00076 0.01043
O13 0.00134 -0.00063 -0.00283
O14 0.00082 -0.00261 0.00208
O15 -0.00202 -0.00227 0.00371
O16 0.00351 0.00086 0.00368
O17 0.00012 0.00724 0.00386
O18 0.00136 0.00118 0.00247
O19 -0.00028 -0.00008 0.00163
O20 -0.00910 0.00520 0.01779
O21 -0.00050 0.00125 0.00181
O22 -0.04618 0.02045 0.06579
O23 0.00905 -0.00337 0.01862
O24 0.00153 -0.00029 0.00988
O25 -0.00560 0.00221 -0.00172
O26 0.00257 0.00051 0.01246
O27 0.00231 0.00165 -0.00177
O28 0.00788 -0.06962 -0.01606
O29 0.00043 0.00204 -0.00033
O30 -0.00598 -0.00534 -0.00139
O31 0.00115 -0.00496 -0.00543
O32 0.05420 0.04946 -0.00017
O33 -0.00417 0.00650 -0.00467
O34 0.00031 -0.00076 0.00013
O35 0.00500 -0.00022 0.00004
O36 0.00442 -0.00074 -0.00832
O37 -0.00236 -0.00056 -0.00084
O38 0.00216 -0.00266 0.00661
O39 -0.00091 0.00106 -0.00860
O40 -0.16158 0.08781 -0.48360
O41 -0.00093 -0.00085 0.00159
O42 -0.00035 0.00436 0.00133
V1 -0.02538 0.01556 -0.00758
V2 -0.00463 0.03127 0.00737
V3 0.00636 -0.00776 0.00647
V4 -0.00248 0.00051 -0.01203
V5 0.00261 0.00252 -0.00249
V6 0.02956 0.00439 0.00729
V7 0.00062 -0.00365 -0.00665
V8 -0.00010 0.00072 0.00934
V9 -0.00713 -0.01989 0.00716
V10 0.00362 0.00062 0.00690
V11 -0.00234 0.00475 0.00842
V12 -0.02065 -0.01064 -0.00323
Nb1 -0.00442 0.00460 0.00119
Nb2 0.01722 -0.01504 -0.05013
Nb3 0.16010 -0.12288 0.31392
Nb4 -0.00597 0.00374 -0.01380
Sn1 -0.01163 0.02257 0.08871
Sn2 -0.00048 -0.00238 -0.01242

O40 moved by -0.00576 0.00137 -0.01378; energy -89164.361223
O1 0.00122 0.01038 0.00191
O2 0.03016 0.03190 -0.01625
O3 -0.00174 -0.00772 -0.00171
O4 -0.01838 -0.03564 -0.00861
O5 -0.04122 0.01049 -0.02236
O6 -0.00889 0.00429 0.01425
O7 0.02945 -0.01090 0.00263
O8 0.00186 -0.00053 -0.00345
O9 -0.00053 0.00118 0.00373
O10 0.00490 -0.00238 0.01693
O11 -0.00025 -0.00007 -0.00263
O12 -0.00234 -0.00012 -0.00943
O13 -0.00151 -0.00110 0.00407
O14 -0.00173 0.00299 -0.00364
O15 0.00273 0.00465 -0.00284
O16 -0.00362 0.00058 -0.00523
O17 -0.00013 -0.00464 -0.00359
O18 -0.00278 -0.00174 -0.00207
O19 -0.00049 0.00088 -0.00227
O20 0.00938 -0.00551 -0.01879
O21 0.00160 -0.00036 -0.00160
O22 0.04768 -0.02143 -0.06784
O23 -0.00991 0.00371 -0.01825
O24 -0.00164 0.00143 -0.01092
O25 0.00580 -0.00202 -0.00061
O26 -0.00274 -0.00052 -0.00891
O27 -0.00253 -0.00149 -0.00058
O28 -0.00771 0.07060 0.01695
O29 -0.00016 -0.00121 0.00098
O30 0.00606 0.00439 0.00128
O31 -0.00182 0.00553 0.00607
O32 -0.05580 -0.04910 0.00122
O33 0.00704 -0.00604 0.00508
O34 -0.00064 0.00095 0.00031
O35 -0.00751 0.00121 -0.00006
O36 -0.00516 0.00096 0.00853
O37 0.00332 0.00061 0.00205
O38 -0.00222 0.00290 -0.00681
O39 0.00066 -0.00101 0.00841
O40 0.17794 -0.10218 0.49813
O41 0.00213 0.00123 -0.00052
O42 0.00112 -0.00463 0.00061
V1 0.02639 -0.01547 0.00929
V2 0.00543 -0.03165 -0.00902
V3 -0.00679 0.00938 -0.00581
V4 0.00437 -0.00218 0.01100
V5 -0.00326 -0.00453 0.00060
V6 -0.02971 -0.00368 -0.00573
V7 -0.00215 0.00187 0.00429
V8 -0.00112 -0.00092 -0.00841
V9 0.00463 0.01897 -0.00861
V10 -0.00349 -0.00137 -0.00922
V11 0.00319 -0.00365 -0.00891
V12 0.01981 0.01062 0.00055
Nb1 0.00409 -0.00418 -0.00622
Nb2 -0.01790 0.01289 0.05292
Nb3 -0.17354 0.13459 -0.33851
Nb4 0.00897 -0.00404 0.01371
Sn1 0.00952 -0.01832 -0.07884
Sn2 -0.00001 0.00111 0.01277

O41 moved by 0.01500 0.00000 -0.00001; energy -89164.362940
O1 -0.00075 0.00636 -0.00006
O2 0.00014 -0.00018 -0.00049
O3 -0.00404 -0.00854 0.00127
O4 0.00305 -0.00013 -0.00109
O5 -0.00065 0.00014 -0.00003
O6 0.00133 -0.00075 -0.00663
O7 -0.00027 -0.00056 0.00086
O8 -0.00730 0.00002 0.00912
O9 -0.00554 0.00136 -0.00539
O10 0.00027 0.00040 -0.00265
O11 -0.03192 0.01052 -0.05110
O12 0.00527 -0.00171 0.00112
O13 0.00301 0.00179 0.00036
O14 -0.00053 -0.00169 -0.00065
O15 0.00157 0.06904 0.02184
O16 0.00626 -0.00174 0.00073
O17 0.00426 0.06906 0.02185
O18 0.00476 -0.00261 0.00152
O19 0.05503 -0.00882 0.00315
O20 0.00155 0.00767 0.00141
O21 0.05587 -0.00927 0.00100
O22 0.00228 0.00835 0.00073
O23 0.00161 0.00412 0.00183
O24 0.00120 -0.00583 0.00041
O25 0.00168 0.00496 -0.00064
O26 0.00260 -0.00649 0.00396
O27 0.00145 0.00148 -0.00096
O28 0.00258 -0.00164 -0.00174
O29 -0.00272 -0.00502 0.00308
O30 0.00272 -0.00060 -0.00157
O31 -0.00055 0.00704 0.00112
O32 0.00034 0.00121 0.00034
O33 -0.00009 0.00017 0.00015
O34 -0.00578 -0.00088 0.00492
O35 -0.00190 0.00094 -0.00028
O36 0.00119 -0.00154 -0.00693
O37 -0.02096 0.01318 -0.04804
O38 0.00461 -0.00113 0.00024
O39 -0.00239 0.00065 -0.00323
O40 -0.00016 0.00027 -0.00133
O41 -0.30352 -0.22271 0.12251
O42 0.00219 -0.00087 -0.00050
V1 -0.00073 -0.00540 -0.00206
V2 -0.00694 0.00310 0.00665
V3 0.00009 0.00304 0.00126
V4 0.00155 0.00731 -0.00839
V5 0.12678 0.07062 -0.04078
V6 -0.00154 -0.00260 0.00124
V7 0.13616 0.07545 -0.05409
V8 0.01999 -0.00478 0.01212
V9 -0.00044 0.00031 0.00147
V10 0.00092 0.00023 0.00028
V11 -0.00097 -0.00614 -0.00212
V12 -0.00732 0.00235 0.00565
Nb1 0.03370 -0.00461 0.01361
Nb2 -0.02462 -0.08283 0.00632
Nb3 -0.00377 -0.00433 0.00214
Nb4 0.00231 0.00866 -0.00570
Sn1 0.00058 0.00158 0.00205
Sn2 -0.05353 0.01197 -0.00981

O41 moved by -0.01500 0.00000 0.00001; energy -89164.362920
O1 0.00160 -0.00679 -0.00048
O2 -0.00023 -0.00068 -0.00017
O3 0.00388 0.00734 -0.00104
O4 -0.00269 -0.00019 0.00215
O5 -0.00038 -0.00055 0.00015
O6 -0.00291 0.00209 0.01021
O7 0.00054 0.00005 0.00099
O8 0.00636 -0.00003 -0.00631
O9 0.00579 -0.00136 0.00627
O10 0.00028 -0.00036 -0.00054
O11 0.03273 -0.01174 0.05222
O12 -0.00463 0.00081 -0.00005
O13 -0.00312 -0.00362 0.00084
O14 -0.00038 0.00209 -0.00089
O15 -0.00068 -0.06731 -0.02139
O16 -0.00650 0.00303 -0.00220
O17 -0.00446 -0.06578 -0.02108
O18 -0.00605 0.00221 -0.00110
O19 -0.05700 0.00954 -0.00372
O20 -0.00131 -0.00797 -0.00235
O21 -0.05379 0.01028 -0.00091
O22 -0.00174 -0.00892 -0.00155
O23 -0.00249 -0.00378 -0.00147
O24 -0.00144 0.00708 -0.00127
O25 -0.00147 -0.00476 -0.00160
O26 -0.00267 0.00641 -0.00042
O27 -0.00185 -0.00149 -0.00129
O28 -0.00245 0.00150 0.00211
O29 0.00282 0.00532 -0.00269
O30 -0.00262 -0.00023 0.00144
O31 0.00019 -0.00614 -0.00049
O32 -0.00088 0.00004 0.00058
O33 0.00305 0.00002 0.00014
O34 0.00547 0.00109 -0.00474
O35 -0.00057 0.00006 0.00026
O36 -0.00199 0.00182 0.00731
O37 0.02222 -0.01296 0.04969
O38 -0.00464 0.00136 -0.00024
O39 0.00245 -0.00070 0.00328
O40 -0.00033 -0.00093 0.00194
O41 0.30502 0.22352 -0.12080
O42 -0.00141 0.00068 0.00244
V1 0.00189 0.00555 0.00375
V2 0.00763 -0.00328 -0.00831
V3 -0.00032 -0.00158 -0.00083
V4 0.00010 -0.00899 0.00727
V5 -0.13473 -0.08072 0.04275
V6 0.00143 0.00338 0.00023
V7 -0.13040 -0.06960 0.04735
V8 -0.02146 0.00453 -0.01105
V9 -0.00209 -0.00148 -0.00278
V10 -0.00095 -0.00038 -0.00236
V11 0.00169 0.00715 0.00165
V12 0.00628 -0.00246 -0.00841
Nb1 -0.03381 0.00489 -0.01860
Nb2 0.02418 0.08051 -0.00407
Nb3 0.00462 0.00513 -0.00190
Nb4 0.00089 -0.00900 0.00559
Sn1 0.00015 -0.00045 -0.00348
Sn2 0.05314 -0.01327 0.01000

O41 moved by 0.00551 0.01395 0.00004; energy -89164.362131
O1 -0.00053 0.00908 -0.00001
O2 0.00059 0.00089 -0.00024
O3 -0.00470 -0.01226 0.00011
O4 0.00298 -0.00079 -0.00102
O5 -0.00224 0.00090 0.00020
O6 0.00239 -0.00136 -0.00944
O7 0.00081 -0.00097 0.00149
O8 -0.01151 0.00368 0.00629
O9 -0.00789 0.00197 -0.00822
O10 0.00028 0.00049 -0.00317
O11 -0.03248 0.01358 -0.06298
O12 0.00594 -0.00210 0.00101
O13 0.00382 0.00258 0.00021
O14 -0.00208 0.00591 0.00019
O15 0.01140 0.08857 0.02110
O16 0.00490 -0.00446 0.00092
O17 0.01654 0.08819 0.01904
O18 0.00350 -0.00496 0.00163
O19 0.06244 -0.02691 0.01113
O20 0.00229 0.00959 0.00129
O21 0.06296 -0.02869 0.01002
O22 0.00312 0.01028 0.00037
O23 0.00245 0.00546 0.00224
O24 -0.00291 -0.00189 0.00266
O25 0.00240 0.00664 -0.00059
O26 -0.00189 -0.00266 0.00469
O27 0.00185 0.00181 -0.00093
O28 0.00321 -0.00281 -0.00228
O29 -0.00315 -0.00872 0.00145
O30 0.00265 -0.00122 -0.00156
O31 -0.00037 0.00956 0.00138
O32 0.00073 0.00242 0.00031
O33 0.00124 -0.00008 0.00079
O34 -0.01180 0.00496 0.00350
O35 -0.00341 0.00172 -0.00036
O36 0.00156 -0.00208 -0.00861
O37 -0.02044 0.01617 -0.05832
O38 0.00518 -0.00154 -0.00010
O39 -0.00309 0.00067 -0.00471
O40 -0.00006 0.00043 -0.00130
O41 -0.31794 -0.31701 0.14900
O42 0.00260 -0.00121 -0.00079
V1 -0.00053 -0.00793 -0.00281
V2 -0.00789 0.00466 0.00875
V3 -0.00088 0.00518 0.00213
V4 0.00900 0.00179 -0.00865
V5 0.12277 0.11726 -0.05126
V6 -0.00233 -0.00367 0.00171
V7 0.13188 0.12379 -0.06517
V8 0.02302 -0.00506 0.01895
V9 0.00011 -0.00074 -0.00031
V10 -0.00017 0.00197 0.00166
V11 -0.00087 -0.00907 -0.00239
V12 -0.00794 0.00342 0.00719
Nb1 0.03898 -0.00476 0.02348
Nb2 -0.03221 -0.10495 0.00794
Nb3 -0.00509 -0.00540 0.00262
Nb4 0.01168 0.00268 -0.00790
Sn1 0.00137 0.00071 -0.00092
Sn2 -0.06224 0.01623 -0.01138

O41 moved by -0.00551 -0.01395 -0.00004; energy -89164.362112
O1 0.00137 -0.00954 -0.00052
O2 -0.00069 -0.00176 -0.00041
O3 0.00455 0.01106 0.00020
O4 -0.00263 0.00046 0.00210
O5 0.00116 -0.00130 -0.00007
O6 -0.00400 0.00271 0.01306
O7 -0.00054 0.00046 0.00038
O8 0.01049 -0.00371 -0.00335
O9 0.00811 -0.00197 0.00910
O10 0.00023 -0.00046 -0.00027
O11 0.03323 -0.01476 0.06371
O12 -0.00531 0.00121 0.00006
O13 -0.00398 -0.00446 0.00101
O14 0.00118 -0.00559 -0.00174
O15 -0.01086 -0.08738 -0.02058
O16 -0.00514 0.00571 -0.00240
O17 -0.01629 -0.08435 -0.01846
O18 -0.00474 0.00464 -0.00122
O19 -0.06430 0.02864 -0.01216
O20 -0.00195 -0.00995 -0.00244
O21 -0.06107 0.02876 -0.00945
O22 -0.00264 -0.01083 -0.00112
O23 -0.00340 -0.00510 -0.00197
O24 0.00261 0.00323 -0.00352
O25 -0.00211 -0.00646 -0.00157
O26 0.00192 0.00251 -0.00089
O27 -0.00222 -0.00180 -0.00134
O28 -0.00310 0.00270 0.00266
O29 0.00324 0.00892 -0.00121
O30 -0.00258 0.00029 0.00144
O31 0.00000 -0.00863 -0.00072
O32 -0.00125 -0.00108 0.00059
O33 0.00191 0.00022 -0.00050
O34 0.01156 -0.00472 -0.00337
O35 0.00084 -0.00070 0.00034
O36 -0.00236 0.00236 0.00901
O37 0.02176 -0.01602 0.06041
O38 -0.00522 0.00177 0.00006
O39 0.00319 -0.00072 0.00479
O40 -0.00042 -0.00109 0.00196
O41 0.31993 0.31830 -0.14707
O42 -0.00182 0.00106 0.00275
V1 0.00171 0.00807 0.00457
V2 0.00862 -0.00484 -0.01040
V3 0.00062 -0.00377 -0.00175
V4 -0.00748 -0.00336 0.00732
V5 -0.13699 -0.13100 0.05577
V6 0.00222 0.00441 -0.00005
V7 -0.12035 -0.11479 0.05574
V8 -0.02464 0.00479 -0.01791
V9 -0.00271 -0.00041 -0.00097
V10 0.00009 -0.00197 -0.00367
V11 0.00163 0.01009 0.00186
V12 0.00691 -0.00354 -0.00999
Nb1 -0.03890 0.00508 -0.02860
Nb2 0.03175 0.10266 -0.00562
Nb3 0.00601 0.00617 -0.00245
Nb4 -0.00843 -0.00307 0.00789
Sn1 -0.00060 0.00040 -0.00060
Sn2 0.06186 -0.01757 0.01160

O41 moved by 0.00576 -0.00137 0.01378; energy -89164.364774
O1 0.00060 -0.00208 0.00003
O2 0.00007 -0.00030 -0.00026
O3 0.00071 -0.00023 0.00399
O4 -0.00055 -0.00025 0.00078
O5 0.00006 -0.00048 0.00011
O6 -0.00176 0.00099 0.00435
O7 -0.00054 0.00028 0.00118
O8 0.00343 -0.00325 0.00103
O9 0.00365 -0.00125 0.00518
O10 0.00028 0.00006 -0.00041
O11 -0.00790 -0.01205 0.00815
O12 0.00008 -0.00042 0.00061
O13 0.00129 0.00016 0.00026
O14 -0.00005 -0.00134 -0.00118
O15 0.00286 -0.00492 -0.00642
O16 0.00013 0.00170 -0.00103
O17 0.00260 -0.00586 -0.00769
O18 -0.00085 0.00032 -0.00008
O19 -0.00471 0.01003 -0.00714
O20 -0.00023 -0.00109 -0.00080
O21 -0.00437 0.01022 -0.00699
O22 0.00019 -0.00154 -0.00123
O23 -0.00113 -0.00023 -0.00057
O24 -0.00163 0.00257 -0.00274
O25 -0.00078 -0.00040 -0.00204
O26 -0.00135 0.00141 -0.00113
O27 0.00032 0.00050 -0.00128
O28 -0.00035 0.00024 0.00052
O29 0.00172 0.00400 0.00790
O30 -0.00057 -0.00033 0.00016
O31 -0.00028 -0.00069 0.00040
O32 -0.00033 0.00046 0.00058
O33 -0.00053 0.00094 0.00033
O34 0.00447 -0.00445 -0.00034
O35 -0.00038 0.00012 0.00010
O36 -0.00093 0.00035 0.00176
O37 -0.01131 -0.01087 0.00270
O38 -0.00012 0.00014 0.00028
O39 0.00097 -0.00031 0.00202
O40 -0.00036 -0.00024 0.00077
O41 0.01557 0.03991 -0.06694
O42 0.00007 -0.00026 0.00117
V1 0.00020 0.00091 0.00169
V2 0.00153 -0.00044 -0.00281
V3 -0.00095 -0.00207 -0.00314
V4 -0.00154 0.00028 0.00473
V5 0.01151 -0.00819 0.03724
V6 0.00016 0.00103 -0.00003
V7 -0.00658 -0.02264 0.04502
V8 -0.00303 0.00236 -0.00513
V9 -0.00015 -0.00109 -0.00078
V10 -0.00086 -0.00540 -0.00742
V11 -0.00046 0.00096 0.00049
V12 0.00060 -0.00008 -0.00279
Nb1 -0.00707 0.00468 -0.01100
Nb2 0.00367 0.00806 0.00166
Nb3 0.00106 0.00083 -0.00022
Nb4 -0.00197 0.00132 0.00562
Sn1 0.00091 -0.00010 -0.00101
Sn2 0.00489 -0.00204 0.00179

O41 moved by -0.00576 0.00137 -0.01378; energy -89164.364755
O1 0.00027 0.00169 -0.00057
O2 0.00001 -0.00037 -0.00041
O3 -0.00088 -0.00114 -0.00397
O4 0.00080 -0.00010 0.00026
O5 -0.00105 0.00009 0.00000
O6 0.00035 0.00028 -0.00100
O7 0.00064 -0.00071 0.00062
O8 -0.00417 0.00322 0.00126
O9 -0.00330 0.00122 -0.00423
O10 0.00045 0.00005 -0.00140
O11 0.00973 0.01119 -0.00650
O12 0.00050 -0.00051 0.00042
O13 -0.00135 -0.00195 0.00091
O14 -0.00090 0.00217 -0.00027
O15 -0.00221 0.00734 0.00741
O16 -0.00011 -0.00022 -0.00044
O17 -0.00261 0.00851 0.00795
O18 -0.00080 -0.00110 0.00050
O19 0.00403 -0.00936 0.00662
O20 0.00015 0.00096 0.00040
O21 0.00541 -0.00932 0.00718
O22 0.00030 0.00099 0.00048
O23 0.00028 0.00059 0.00100
O24 0.00154 -0.00137 0.00199
O25 0.00084 0.00064 -0.00031
O26 0.00103 -0.00149 0.00327
O27 -0.00065 -0.00040 -0.00102
O28 0.00050 -0.00035 -0.00016
O29 -0.00129 -0.00281 -0.00696
O30 0.00096 0.00009 -0.00036
O31 -0.00034 0.00076 -0.00006
O32 -0.00051 0.00016 0.00043
O33 0.00232 -0.00047 -0.00009
O34 -0.00481 0.00458 0.00092
O35 -0.00120 0.00059 -0.00012
O36 0.00032 -0.00017 -0.00173
O37 0.01214 0.01064 -0.00129
O38 0.00013 0.00006 -0.00015
O39 -0.00144 0.00045 -0.00259
O40 -0.00019 -0.00039 -0.00040
O41 -0.01476 -0.03984 0.06768
O42 0.00073 -0.00035 0.00071
V1 0.00090 -0.00087 -0.00004
V2 -0.00118 0.00013 0.00115
V3 0.00095 0.00350 0.00410
V4 0.00379 -0.00226 -0.00503
V5 -0.01026 0.00815 -0.04014
V6 -0.00058 0.00009 0.00067
V7 0.00342 0.01925 -0.04625
V8 0.00178 -0.00254 0.00616
V9 -0.00204 -0.00002 -0.00049
V10 0.00129 0.00451 0.00496
V11 0.00077 0.00053 -0.00065
V12 -0.00157 0.00016 0.00021
Nb1 0.00647 -0.00422 0.00644
Nb2 -0.00385 -0.01058 0.00026
Nb3 -0.00001 0.00003 0.00060
Nb4 0.00478 -0.00178 -0.00600
Sn1 -0.00020 0.00111 -0.00026
Sn2 -0.00533 0.00092 -0.00170

O42 moved by 0.01500 0.00000 -0.00001; energy -89164.364726
O1 0.00172 0.00016 -0.00031
O2 -0.01730 0.00432 -0.00138
O3 0.00116 -0.00076 -0.00006
O4 -0.01675 0.00402 0.00017
O5 -0.00058 -0.00175 0.00001
O6 0.00119 0.00032 0.00037
O7 0.00012 -0.00177 0.00085
O8 0.00104 -0.00011 0.00072
O9 0.00690 0.00115 -0.00103
O10 0.00089 -0.01062 0.00577
O11 0.00622 0.00095 -0.00150
O12 0.00110 -0.01090 0.00972
O13 0.00164 0.00064 -0.00026
O14 -0.00067 0.00114 -0.00080
O15 0.00020 -0.00214 -0.00054
O16 -0.00055 0.00021 0.00005
O17 0.00074 0.00206 -0.00066
O18 0.00137 0.00121 0.00368
O19 0.00167 -0.00041 0.00068
O20 0.00540 -0.01050 -0.01111
O21 -0.00163 0.00229 -0.00095
O22 0.00146 -0.00110 -0.00226
O23 0.00113 -0.00062 0.00127
O24 -0.00063 -0.00002 -0.00048
O25 -0.00126 0.00045 -0.00331
O26 0.00031 -0.00012 0.00267
O27 -0.00014 -0.00149 -0.00085
O28 -0.00005 0.00036 0.00003
O29 0.00063 0.00105 -0.00022
O30 0.00227 0.00103 0.00259
O31 -0.00029 -0.00164 -0.00062
O32 -0.00076 -0.00011 0.00101
O33 -0.00055 0.00177 -0.00125
O34 0.00019 -0.00025 -0.00070
O35 0.00061 -0.00008 0.00064
O36 0.00361 -0.01095 -0.00683
O37 -0.00023 0.00016 -0.00107
O38 0.00036 0.00001 0.00143
O39 0.00095 -0.00062 0.00033
O40 -0.00089 -0.00092 -0.00028
O41 0.00234 0.00179 -0.00038
O42 -0.06528 0.08729 0.00476
V1 -0.00111 0.00239 -0.00023
V2 -0.00304 -0.00202 -0.00210
V3 -0.00193 0.00322 -0.00026
V4 -0.00206 -0.00311 -0.00194
V5 -0.00208 0.00022 0.00076
V6 0.04363 -0.03533 0.00208
V7 -0.00225 -0.00407 0.00313
V8 -0.00254 0.00206 0.00576
V9 0.00124 -0.00109 -0.00543
V10 -0.00163 -0.00331 0.00267
V11 -0.00125 0.00110 0.00169
V12 0.04170 -0.02902 -0.00531
Nb1 -0.01063 0.00031 -0.00379
Nb2 -0.00388 0.00361 0.01044
Nb3 0.00071 0.00084 0.00134
Nb4 0.00215 -0.00006 0.00032
Sn1 0.00281 0.01018 -0.00179
Sn2 0.00254 -0.00143 -0.00723

O42 moved by -0.01500 0.00000 0.00001; energy -89164.364715
O1 -0.00084 -0.00054 -0.00020
O2 0.01723 -0.00503 0.00074
O3 -0.00133 -0.00064 0.00015
O4 0.01702 -0.00442 0.00088
O5 -0.00044 0.00136 0.00011
O6 -0.00265 0.00097 0.00309
O7 -0.00001 0.00131 0.00096
O8 -0.00191 0.00011 0.00187
O9 -0.00635 -0.00119 0.00211
O10 -0.00018 0.01087 -0.00843
O11 -0.00478 -0.00210 0.00336
O12 -0.00059 0.00985 -0.00874
O13 -0.00170 -0.00242 0.00143
O14 -0.00023 -0.00058 -0.00070
O15 0.00047 0.00452 0.00145
O16 0.00054 0.00123 -0.00155
O17 -0.00074 0.00064 0.00096
O18 -0.00287 -0.00186 -0.00325
O19 -0.00242 0.00117 -0.00128
O20 -0.00523 0.01043 0.01036
O21 0.00276 -0.00142 0.00119
O22 -0.00093 0.00054 0.00142
O23 -0.00198 0.00097 -0.00087
O24 0.00054 0.00119 -0.00029
O25 0.00124 -0.00019 0.00077
O26 -0.00054 0.00006 0.00042
O27 -0.00017 0.00159 -0.00145
O28 0.00020 -0.00051 0.00033
O29 -0.00024 0.00001 0.00094
O30 -0.00200 -0.00162 -0.00275
O31 -0.00033 0.00180 0.00105
O32 0.00008 0.00112 -0.00004
O33 0.00308 -0.00146 0.00157
O34 -0.00053 0.00044 0.00120
O35 -0.00279 0.00097 -0.00070
O36 -0.00432 0.01096 0.00694
O37 0.00135 -0.00017 0.00242
O38 -0.00034 0.00018 -0.00144
O39 -0.00142 0.00078 -0.00087
O40 0.00035 0.00031 0.00080
O41 -0.00119 -0.00149 0.00148
O42 0.06595 -0.08729 -0.00283
V1 0.00220 -0.00236 0.00186
V2 0.00350 0.00185 0.00049
V3 0.00190 -0.00174 0.00118
V4 0.00406 0.00131 0.00113
V5 0.00143 -0.00214 -0.00278
V6 -0.04302 0.03396 -0.00115
V7 0.00071 0.00232 -0.00557
V8 0.00129 -0.00225 -0.00472
V9 -0.00361 -0.00005 0.00406
V10 0.00174 0.00262 -0.00513
V11 0.00182 0.00026 -0.00180
V12 -0.04332 0.03091 0.00283
Nb1 0.01003 0.00014 -0.00111
Nb2 0.00368 -0.00608 -0.00818
Nb3 0.00028 -0.00007 -0.00101
Nb4 0.00066 -0.00028 -0.00059
Sn1 -0.00205 -0.00910 0.00043
Sn2 -0.00304 0.00023 0.00745

O42 moved by 0.00551 0.01395 0.00004; energy -89164.361956
O1 -0.00198 -0.00104 0.00085
O2 0.04826 0.04574 0.00522
O3 -0.00280 -0.00195 0.00102
O4 0.04857 0.04710 0.00310
O5 -0.00255 0.01022 -0.00088
O6 -0.00008 -0.00085 0.00318
O7 -0.00232 0.01015 -0.00004
O8 -0.00087 -0.00118 0.00386
O9 0.00361 -0.00465 0.00278
O10 -0.02504 0.01513 -0.07107
O11 0.00340 -0.00353 0.00012
O12 -0.01933 0.01557 -0.05720
O13 -0.00068 -0.00208 0.00097
O14 0.00052 0.00053 0.00066
O15 0.00102 0.01677 0.00504
O16 0.00395 0.00635 -0.00482
O17 -0.00438 -0.01235 -0.00017
O18 -0.00294 -0.01040 0.00024
O19 -0.00834 0.00277 -0.00443
O20 -0.04200 0.01507 0.06702
O21 0.01288 -0.00447 -0.00438
O22 -0.00527 0.00269 0.00696
O23 -0.00743 0.00353 -0.00412
O24 0.00402 0.00776 0.00118
O25 0.00330 -0.00065 0.00486
O26 0.00044 -0.00060 0.00581
O27 -0.00246 0.00582 -0.00120
O28 0.00052 0.00376 0.00227
O29 -0.00223 -0.01149 -0.00105
O30 -0.00199 -0.01253 0.00297
O31 -0.00022 0.01178 0.00522
O32 0.00479 0.00912 -0.00262
O33 0.01992 -0.00676 -0.00184
O34 -0.00251 0.00284 0.00451
O35 -0.01426 0.00379 -0.00371
O36 -0.03987 0.01122 0.05513
O37 0.00246 0.00034 0.00658
O38 -0.00042 -0.00066 -0.00348
O39 -0.00589 0.00315 -0.00300
O40 0.00404 0.00693 0.00369
O41 0.00059 0.00004 0.00032
O42 0.05772 -0.49039 -0.03102
V1 0.00895 -0.01030 0.00425
V2 0.00093 0.00445 -0.00231
V3 0.00999 -0.00992 0.00362
V4 0.00082 0.00502 -0.00542
V5 0.00383 -0.01012 -0.00666
V6 -0.01665 0.22272 0.01609
V7 -0.00751 0.01316 0.00417
V8 0.01198 -0.01130 -0.02461
V9 -0.00561 0.00583 0.02444
V10 -0.00921 0.01725 0.00040
V11 0.00674 -0.00676 -0.00596
V12 -0.01448 0.16896 0.00547
Nb1 -0.00331 0.00938 -0.00676
Nb2 0.02195 -0.01674 -0.03919
Nb3 -0.00325 -0.00928 -0.00506
Nb4 -0.00301 -0.00686 -0.00252
Sn1 -0.02350 -0.06539 0.00706
Sn2 -0.00280 0.00729 0.03448

O42 moved by -0.00551 -0.01395 -0.00004; energy -89164.361965
O1 0.00284 0.00047 -0.00140
O2 -0.04764 -0.04595 -0.00578
O3 0.00268 0.00092 -0.00083
O4 -0.04907 -0.04820 -0.00213
O5 0.00173 -0.01070 0.00104
O6 -0.00138 0.00217 0.00033
O7 0.00238 -0.01061 0.00183
O8 -0.00013 0.00122 -0.00111
O9 -0.00337 0.00456 -0.00156
O10 0.02497 -0.01514 0.06599
O11 -0.00174 0.00248 0.00154
O12 0.02039 -0.01639 0.05941
O13 0.00054 0.00021 0.00024
O14 -0.00137 -0.00037 -0.00220
O15 -0.00037 -0.01456 -0.00416
O16 -0.00404 -0.00493 0.00337
O17 0.00435 0.01490 0.00044
O18 0.00136 0.00990 -0.00003
O19 0.00752 -0.00192 0.00384
O20 0.04175 -0.01565 -0.06720
O21 -0.01176 0.00546 0.00453
O22 0.00580 -0.00328 -0.00782
O23 0.00660 -0.00323 0.00457
O24 -0.00412 -0.00658 -0.00182
O25 -0.00325 0.00089 -0.00736
O26 -0.00063 0.00052 -0.00208
O27 0.00207 -0.00584 -0.00104
O28 -0.00040 -0.00374 -0.00190
O29 0.00253 0.01201 0.00165
O30 0.00243 0.01180 -0.00294
O31 -0.00031 -0.01100 -0.00467
O32 -0.00544 -0.00803 0.00355
O33 -0.01660 0.00674 0.00239
O34 0.00227 -0.00268 -0.00426
O35 0.01130 -0.00269 0.00350
O36 0.04000 -0.01084 -0.05617
O37 -0.00167 -0.00008 -0.00571
O38 0.00045 0.00084 0.00347
O39 0.00578 -0.00323 0.00286
O40 -0.00458 -0.00756 -0.00333
O41 0.00075 0.00050 0.00067
O42 -0.05653 0.48753 0.03308
V1 -0.00790 0.01060 -0.00263
V2 -0.00061 -0.00476 0.00058
V3 -0.01012 0.01128 -0.00307
V4 0.00115 -0.00650 0.00432
V5 -0.00442 0.00808 0.00500
V6 0.01263 -0.20183 -0.01228
V7 0.00577 -0.01507 -0.00629
V8 -0.01333 0.01115 0.02597
V9 0.00299 -0.00663 -0.02546
V10 0.00908 -0.01745 -0.00293
V11 -0.00574 0.00776 0.00571
V12 0.01700 -0.18637 -0.00991
Nb1 0.00280 -0.00910 0.00177
Nb2 -0.02218 0.01456 0.04144
Nb3 0.00429 0.00994 0.00550
Nb4 0.00584 0.00669 0.00232
Sn1 0.02425 0.06660 -0.00845
Sn2 0.00246 -0.00889 -0.03435

O42 moved by 0.00576 -0.00137 0.01378; energy -89164.364784
O1 0.00081 -0.00037 -0.00075
O2 -0.00810 0.00148 -0.00222
O3 0.00032 -0.00084 -0.00048
O4 -0.00615 0.00223 -0.00117
O5 -0.00083 -0.00092 -0.00026
O6 0.00106 0.00006 -0.00070
O7 0.00017 -0.00107 0.00069
O8 0.00121 -0.00056 -0.00117
O9 -0.00014 0.00082 -0.00191
O10 0.00128 -0.01800 -0.00608
O11 0.00037 0.00010 -0.00137
O12 0.00186 -0.01765 -0.00328
O13 -0.00074 -0.00144 0.00084
O14 -0.00071 0.00225 -0.00045
O15 0.00029 0.00029 0.00028
O16 -0.00002 0.00041 -0.00011
O17 0.00035 0.00301 0.00036
O18 0.00557 0.00084 0.00642
O19 0.00042 -0.00017 0.00026
O20 0.00294 0.00502 -0.00823
O21 -0.00324 0.00032 0.00223
O22 0.00013 -0.00017 -0.00005
O23 -0.00016 0.00002 0.00017
O24 -0.00037 0.00017 -0.00112
O25 -0.00006 0.00022 -0.00075
O26 0.00089 -0.00026 0.00396
O27 0.00018 -0.00035 -0.00143
O28 -0.00015 0.00166 0.00051
O29 0.00029 0.00186 0.00070
O30 0.00597 0.00078 0.00496
O31 -0.00031 -0.00065 -0.00001
O32 -0.00047 -0.00015 0.00101
O33 -0.00243 0.00012 0.00216
O34 -0.00026 -0.00001 0.00043
O35 0.00002 -0.00004 0.00047
O36 0.00230 0.00664 -0.00809
O37 0.00042 0.00000 0.00109
O38 0.00095 -0.00023 0.00341
O39 0.00021 -0.00014 -0.00015
O40 -0.00050 -0.00073 -0.00016
O41 -0.00004 -0.00038 0.00084
O42 -0.02936 0.05150 -0.04598
V1 -0.00014 0.00110 0.00137
V2 -0.00592 -0.00285 -0.00312
V3 -0.00108 0.00189 0.00081
V4 -0.00514 -0.00409 -0.00225
V5 -0.00058 0.00011 -0.00158
V6 0.01945 -0.01953 0.03716
V7 0.00355 -0.00272 -0.00084
V8 -0.00114 0.00023 0.00154
V9 -0.00167 0.00122 -0.00596
V10 0.00458 -0.00230 -0.00078
V11 -0.00003 0.00169 -0.00068
V12 0.01370 -0.01571 0.03325
Nb1 -0.00219 0.00026 0.00230
Nb2 -0.00097 -0.00143 0.00232
Nb3 0.00098 0.00010 -0.00038
Nb4 0.00195 -0.00065 -0.00040
Sn1 0.00140 0.00482 -0.00035
Sn2 -0.00075 0.00220 -0.00729

O42 moved by -0.00576 0.00137 -0.01378; energy -89164.364753
O1 0.00006 -0.00003 0.00020
O2 0.00809 -0.00217 0.00151
O3 -0.00049 -0.00054 0.00056
O4 0.00648 -0.00258 0.00225
O5 -0.00018 0.00052 0.00036
O6 -0.00250 0.00122 0.00409
O7 -0.00007 0.00065 0.00110
O8 -0.00190 0.00048 0.00344
O9 0.00047 -0.00084 0.00284
O10 -0.00061 0.01854 0.00436
O11 0.00116 -0.00123 0.00315
O12 -0.00121 0.01635 0.00423
O13 0.00066 -0.00036 0.00035
O14 -0.00024 -0.00138 -0.00100
O15 0.00037 0.00205 0.00064
O16 0.00003 0.00106 -0.00136
O17 -0.00034 -0.00030 -0.00003
O18 -0.00711 -0.00160 -0.00586
O19 -0.00114 0.00088 -0.00085
O20 -0.00299 -0.00513 0.00771
O21 0.00430 0.00053 -0.00196
O22 0.00036 -0.00038 -0.00070
O23 -0.00069 0.00034 0.00024
O24 0.00028 0.00102 0.00034
O25 0.00013 0.00002 -0.00159
O26 -0.00122 0.00020 -0.00182
O27 -0.00050 0.00046 -0.00088
O28 0.00030 -0.00180 -0.00015
O29 0.00010 -0.00068 0.00011
O30 -0.00567 -0.00101 -0.00529
O31 -0.00031 0.00072 0.00036
O32 -0.00037 0.00076 -0.00001
O33 0.00425 0.00036 -0.00194
O34 -0.00012 0.00021 0.00014
O35 -0.00160 0.00076 -0.00049
O36 -0.00291 -0.00651 0.00822
O37 0.00070 0.00001 0.00029
O38 -0.00094 0.00044 -0.00329
O39 -0.00068 0.00028 -0.00041
O40 -0.00004 0.00010 0.00056
O41 0.00120 0.00068 0.00025
O42 0.03013 -0.05192 0.04774
V1 0.00124 -0.00106 0.00030
V2 0.00632 0.00256 0.00145
V3 0.00107 -0.00048 0.00014
V4 0.00733 0.00206 0.00198
V5 -0.00011 -0.00196 -0.00048
V6 -0.01937 0.01776 -0.03656
V7 -0.00506 0.00095 -0.00159
V8 -0.00011 -0.00042 -0.00052
V9 -0.00053 -0.00235 0.00469
V10 -0.00417 0.00145 -0.00166
V11 0.00035 -0.00019 0.00051
V12 -0.01515 0.01842 -0.03570
Nb1 0.00161 0.00022 -0.00686
Nb2 0.00077 -0.00107 -0.00035
Nb3 0.00006 0.00078 0.00073
Nb4 0.00089 0.00018 0.00001
Sn1 -0.00069 -0.00380 -0.00091
Sn2 0.00029 -0.00328 0.00738

V1 moved by 0.01500 0.00000 -0.00001; energy -89164.359616
O1 0.05091 -0.01767 -0.00494
O2 -0.02515 -0.01404 -0.00235
O3 -0.00419 -0.03297 -0.00655
O4 0.00051 0.01799 -0.00236
O5 0.36131 -0.12292 0.00845
O6 -0.00269 -0.00199 0.00282
O7 -0.03333 0.00794 -0.00130
O8 0.00340 -0.00786 -0.00327
O9 0.00405 -0.00263 0.00227
O10 -0.00544 0.00530 -0.00335
O11 0.00064 -0.00094 0.00029
O12 0.00350 0.00733 0.00227
O13 0.00057 -0.00116 -0.00108
O14 -0.00213 -0.00722 0.00476
O15 -0.00187 -0.00378 -0.00535
O16 0.00232 0.00456 0.00422
O17 0.00025 0.00810 -0.00074
O18 -0.00266 -0.00158 0.00077
O19 0.00423 -0.00177 -0.00018
O20 -0.01455 0.00774 0.00237
O21 -0.00473 0.00387 0.00009
O22 0.00556 -0.00320 -0.01314
O23 0.06083 -0.01762 0.07644
O24 -0.01103 0.00357 0.01149
O25 -0.00495 0.00171 -0.00671
O26 0.00117 -0.00106 0.00464
O27 0.13459 0.08630 -0.05038
O28 -0.00151 0.00271 0.00141
O29 0.00041 -0.00193 0.00002
O30 -0.00005 0.00028 -0.00017
O31 0.00300 0.00060 -0.00129
O32 -0.00348 -0.00105 0.00180
O33 0.00142 -0.00065 -0.00005
O34 -0.00558 0.00237 0.00973
O35 -0.00140 0.00094 0.00089
O36 0.00797 -0.00088 -0.00710
O37 0.00022 0.00007 -0.00080
O38 0.00023 0.00040 0.00162
O39 0.00704 -0.00940 0.02031
O40 -0.01492 0.00332 -0.02119
O41 -0.00080 -0.00062 0.00067
O42 -0.00126 0.00955 0.00188
V1 -0.74238 0.03534 -0.02747
V2 0.00226 -0.00094 -0.00263
V3 0.07353 0.06946 -0.03089
V4 0.00048 0.01070 -0.00517
V5 0.00014 0.00557 0.00480
V6 0.02879 -0.00813 -0.00351
V7 0.00276 -0.00734 -0.00169
V8 -0.01054 0.00295 -0.00639
V9 0.00049 -0.00140 -0.00414
V10 -0.00028 0.00419 0.00056
V11 -0.00142 0.00022 0.00435
V12 -0.01210 -0.02181 0.00502
Nb1 -0.00103 0.03491 0.00034
Nb2 0.02496 -0.00999 0.03913
Nb3 0.00604 -0.00192 0.01215
Nb4 0.01230 -0.00338 -0.03010
Sn1 0.10598 -0.02512 0.02368
Sn2 -0.00242 -0.00503 -0.00493

V1 moved by -0.01500 0.00000 0.00001; energy -89164.359466
O1 -0.05129 0.01788 0.00441
O2 0.02554 0.01344 0.00174
O3 0.00394 0.03136 0.00666
O4 -0.00021 -0.01845 0.00344
O5 -0.39284 0.13721 -0.00934
O6 0.00142 0.00305 0.00029
O7 0.03389 -0.00865 0.00321
O8 -0.00445 0.00791 0.00600
O9 -0.00403 0.00261 -0.00156
O10 0.00612 -0.00516 0.00131
O11 0.00101 -0.00029 0.00167
O12 -0.00292 -0.00840 -0.00129
O13 -0.00064 -0.00060 0.00223
O14 0.00116 0.00816 -0.00632
O15 0.00265 0.00620 0.00624
O16 -0.00243 -0.00316 -0.00574
O17 -0.00021 -0.00546 0.00104
O18 0.00103 0.00086 -0.00038
O19 -0.00507 0.00254 -0.00045
O20 0.01452 -0.00783 -0.00340
O21 0.00595 -0.00307 0.00014
O22 -0.00507 0.00269 0.01272
O23 -0.06272 0.01876 -0.07525
O24 0.01100 -0.00242 -0.01257
O25 0.00518 -0.00150 0.00447
O26 -0.00149 0.00102 -0.00216
O27 -0.12727 -0.07665 0.04315
O28 0.00169 -0.00295 -0.00107
O29 -0.00014 0.00276 0.00067
O30 0.00044 -0.00061 -0.00002
O31 -0.00354 -0.00013 0.00181
O32 0.00271 0.00184 -0.00079
O33 0.00060 0.00110 0.00031
O34 0.00531 -0.00223 -0.00936
O35 -0.00038 -0.00015 -0.00091
O36 -0.00871 0.00108 0.00734
O37 0.00074 -0.00002 0.00200
O38 -0.00024 -0.00019 -0.00158
O39 -0.00743 0.00951 -0.02084
O40 0.01462 -0.00406 0.02194
O41 0.00196 0.00092 0.00043
O42 0.00205 -0.01000 0.00004
V1 0.77032 -0.06326 0.03531
V2 -0.00201 0.00076 0.00116
V3 -0.07356 -0.06726 0.03151
V4 0.00187 -0.01285 0.00464
V5 -0.00075 -0.00747 -0.00671
V6 -0.02919 0.00894 0.00426
V7 -0.00442 0.00566 -0.00084
V8 0.00936 -0.00314 0.00741
V9 -0.00278 0.00022 0.00276
V10 0.00069 -0.00490 -0.00277
V11 0.00182 0.00098 -0.00459
V12 0.01121 0.02203 -0.00775
Nb1 0.00115 -0.03303 -0.00523
Nb2 -0.02652 0.00782 -0.03711
Nb3 -0.00507 0.00283 -0.01215
Nb4 -0.00940 0.00296 0.03025
Sn1 -0.10716 0.02684 -0.02554
Sn2 0.00200 0.00395 0.00519

V1 moved by 0.00551 0.01395 0.00004; energy -89164.360422
O1 -0.00582 0.21359 0.13272
O2 -0.00071 0.00490 -0.00089
O3 -0.01247 -0.07329 -0.01087
O4 0.00177 0.00162 0.00035
O5 0.01836 0.04104 -0.00083
O6 0.00714 -0.01508 -0.01507
O7 -0.02891 0.00538 -0.00020
O8 -0.01389 -0.01015 0.02009
O9 -0.01643 -0.00622 -0.01605
O10 0.00137 0.00442 0.00046
O11 0.00939 -0.01370 0.01615
O12 0.00593 -0.00887 -0.00032
O13 0.00203 0.00227 -0.00388
O14 -0.00407 0.01207 0.00209
O15 0.00170 0.00531 -0.00368
O16 0.00176 0.00074 -0.00231
O17 0.00148 0.00746 0.00127
O18 -0.00624 -0.00517 -0.00042
O19 -0.00136 -0.00151 -0.00239
O20 0.00389 0.00276 -0.00306
O21 0.00583 -0.00247 0.00008
O22 -0.00050 0.00120 0.00185
O23 0.00877 0.05046 -0.03606
O24 -0.00209 0.00119 -0.00615
O25 0.00167 0.00153 0.00043
O26 0.00087 -0.00065 0.00599
O27 0.12324 0.13165 -0.05897
O28 0.00010 -0.00780 0.00034
O29 -0.00095 -0.00949 -0.00239
O30 0.00216 0.00024 0.00009
O31 0.00190 0.01155 0.00647
O32 -0.00077 0.00336 0.00200
O33 -0.00172 0.00173 -0.00001
O34 -0.00105 0.00096 0.00438
O35 -0.00288 0.00295 -0.00161
O36 0.00259 -0.00496 0.00183
O37 0.00137 -0.00076 0.00214
O38 -0.00073 -0.00052 -0.00251
O39 0.00737 -0.01262 0.02527
O40 -0.00124 0.00119 0.00604
O41 -0.00498 -0.00608 0.00297
O42 0.00204 -0.00793 0.00037
V1 -0.24173 -0.59178 -0.00338
V2 -0.00645 0.00876 0.00913
V3 0.09074 0.10586 -0.03380
V4 0.01634 -0.00320 -0.01707
V5 0.00486 0.00462 0.00158
V6 -0.00364 -0.00213 0.00175
V7 -0.00501 0.00491 -0.01546
V8 -0.01067 0.00649 -0.01351
V9 -0.00066 -0.00527 -0.00350
V10 0.00631 0.00344 0.01495
V11 -0.00048 -0.01366 0.00241
V12 -0.01154 0.01311 -0.00472
Nb1 0.04670 0.16702 -0.01019
Nb2 -0.00858 -0.01393 0.00146
Nb3 0.00209 0.00075 -0.00620
Nb4 0.00413 -0.00990 -0.00071
Sn1 0.01520 -0.00640 0.00321
Sn2 -0.00350 0.00896 0.00837

V1 moved by -0.00551 -0.01395 -0.00004; energy -89164.360414
O1 0.00904 -0.23287 -0.14597
O2 0.00040 -0.00595 0.00022
O3 0.01221 0.07221 0.01112
O4 -0.00124 -0.00156 0.00067
O5 -0.01798 -0.04203 -0.00003
O6 -0.00866 0.01638 0.01857
O7 0.02900 -0.00589 0.00203
O8 0.01311 0.01050 -0.01758
O9 0.01670 0.00628 0.01699
O10 -0.00096 -0.00429 -0.00361
O11 -0.00794 0.01271 -0.01445
O12 -0.00506 0.00776 0.00151
O13 -0.00206 -0.00406 0.00512
O14 0.00315 -0.01185 -0.00360
O15 -0.00094 -0.00282 0.00455
O16 -0.00184 0.00077 0.00085
O17 -0.00149 -0.00502 -0.00098
O18 0.00484 0.00460 0.00081
O19 0.00042 0.00236 0.00170
O20 -0.00357 -0.00309 0.00202
O21 -0.00468 0.00335 0.00013
O22 0.00107 -0.00178 -0.00264
O23 -0.00813 -0.04970 0.03468
O24 0.00189 0.00000 0.00544
O25 -0.00127 -0.00141 -0.00243
O26 -0.00107 0.00064 -0.00263
O27 -0.10968 -0.12083 0.04921
O28 0.00003 0.00774 0.00004
O29 0.00112 0.00995 0.00296
O30 -0.00203 -0.00103 -0.00021
O31 -0.00227 -0.01071 -0.00573
O32 0.00016 -0.00217 -0.00105
O33 0.00456 -0.00150 0.00032
O34 0.00076 -0.00080 -0.00401
O35 0.00050 -0.00200 0.00165
O36 -0.00331 0.00517 -0.00149
O37 -0.00064 0.00091 -0.00123
O38 0.00071 0.00075 0.00245
O39 -0.00750 0.01257 -0.02539
O40 0.00062 -0.00182 -0.00571
O41 0.00621 0.00651 -0.00194
O42 -0.00124 0.00760 0.00158
V1 0.22248 0.59981 0.02934
V2 0.00710 -0.00899 -0.01078
V3 -0.08963 -0.10363 0.03369
V4 -0.01462 0.00168 0.01638
V5 -0.00532 -0.00672 -0.00320
V6 0.00371 0.00298 -0.00017
V7 0.00352 -0.00669 0.01324
V8 0.00944 -0.00670 0.01437
V9 -0.00177 0.00411 0.00213
V10 -0.00642 -0.00380 -0.01723
V11 0.00111 0.01471 -0.00307
V12 0.01006 -0.01317 0.00176
Nb1 -0.04696 -0.16764 0.00500
Nb2 0.00716 0.01183 0.00023
Nb3 -0.00114 -0.00005 0.00648
Nb4 -0.00111 0.00963 0.00035
Sn1 -0.01355 0.00732 -0.00442
Sn2 0.00298 -0.01028 -0.00803

V1 moved by 0.00576 -0.00137 0.01378; energy -89164.359749
O1 0.01054 0.06163 0.10198
O2 -0.01356 -0.00949 0.00060
O3 -0.00044 -0.00790 0.00316
O4 0.00148 0.00809 0.00000
O5 0.16217 -0.06172 0.05285
O6 0.00491 -0.00453 -0.00703
O7 0.00369 -0.00186 0.00131
O8 -0.00598 0.00419 0.01981
O9 -0.00658 -0.00199 -0.00751
O10 0.00424 -0.00171 0.00500
O11 0.01157 -0.00703 0.02032
O12 0.00296 0.00093 0.00896
O13 0.00037 0.00023 -0.00476
O14 0.00300 0.00003 0.00059
O15 -0.01310 -0.02352 -0.00927
O16 0.00758 -0.00012 -0.00048
O17 -0.00300 0.03252 -0.00049
O18 -0.00175 -0.00030 0.00079
O19 0.00499 -0.00396 0.00000
O20 -0.03037 0.01377 0.02483
O21 -0.00464 0.00371 0.00062
O22 0.00870 -0.00526 -0.03014
O23 0.04985 -0.06553 0.39985
O24 -0.00510 0.00166 0.01236
O25 -0.02723 0.00886 -0.03413
O26 0.00166 -0.00002 0.00104
O27 -0.00124 -0.01960 0.04342
O28 0.00130 -0.00483 -0.00179
O29 -0.00030 -0.00149 -0.00226
O30 0.00144 0.00050 -0.00087
O31 0.00020 -0.00615 -0.01529
O32 0.00103 0.00142 -0.00144
O33 -0.00285 0.00180 -0.00137
O34 -0.00095 -0.00037 -0.00196
O35 0.00030 0.00084 -0.00341
O36 -0.00164 0.00292 -0.00060
O37 -0.00322 0.00113 -0.00810
O38 -0.00078 0.00008 -0.00492
O39 -0.00251 0.00197 -0.00633
O40 -0.00960 0.00286 -0.01631
O41 -0.00215 -0.00216 0.00210
O42 -0.00144 0.00868 0.00275
V1 -0.32527 0.08136 -0.65735
V2 -0.00442 0.00284 0.00871
V3 -0.01020 -0.00631 0.00763
V4 -0.00194 -0.00750 -0.00619
V5 0.00112 0.01662 0.01158
V6 0.01792 -0.00366 -0.02439
V7 0.00064 -0.01870 -0.02134
V8 0.00454 -0.00251 0.01017
V9 -0.00227 -0.00203 0.00127
V10 0.00536 0.00019 0.01045
V11 0.00157 0.00552 0.03630
V12 -0.00218 -0.01446 -0.00749
Nb1 0.01118 0.05547 -0.02390
Nb2 0.12983 -0.03502 0.09138
Nb3 -0.00459 0.00310 0.02759
Nb4 -0.00678 0.00241 -0.01308
Sn1 0.04459 -0.00862 0.00678
Sn2 -0.00263 0.00297 -0.00198

V1 moved by -0.00576 0.00137 -0.01378; energy -89164.359927
O1 -0.00921 -0.06611 -0.10165
O2 0.01339 0.00856 -0.00126
O3 0.00030 0.00658 -0.00294
O4 -0.00117 -0.00839 0.00104
O5 -0.16825 0.06316 -0.04981
O6 -0.00623 0.00579 0.01023
O7 -0.00314 0.00126 0.00052
O8 0.00507 -0.00404 -0.01690
O9 0.00680 0.00201 0.00833
O10 -0.00355 0.00176 -0.00762
O11 -0.00988 0.00588 -0.01826
O12 -0.00239 -0.00180 -0.00787
O13 -0.00028 -0.00185 0.00589
O14 -0.00384 0.00055 -0.00206
O15 0.01359 0.02576 0.01007
O16 -0.00741 0.00153 -0.00100
O17 0.00288 -0.02952 0.00078
O18 0.00024 -0.00033 -0.00037
O19 -0.00573 0.00467 -0.00061
O20 0.02987 -0.01374 -0.02524
O21 0.00574 -0.00282 -0.00038
O22 -0.00822 0.00467 0.02894
O23 -0.04415 0.05876 -0.36358
O24 0.00492 -0.00045 -0.01281
O25 0.02714 -0.00856 0.03149
O26 -0.00188 -0.00003 0.00196
O27 0.00130 0.01963 -0.04450
O28 -0.00110 0.00453 0.00209
O29 0.00068 0.00260 0.00296
O30 -0.00113 -0.00102 0.00071
O31 -0.00092 0.00632 0.01605
O32 -0.00168 -0.00044 0.00236
O33 0.00529 -0.00145 0.00167
O34 0.00058 0.00053 0.00245
O35 -0.00253 0.00008 0.00334
O36 0.00095 -0.00274 0.00067
O37 0.00429 -0.00116 0.00941
O38 0.00079 0.00012 0.00487
O39 0.00183 -0.00172 0.00537
O40 0.00916 -0.00351 0.01671
O41 0.00326 0.00244 -0.00097
O42 0.00219 -0.00898 -0.00081
V1 0.32355 -0.07144 0.61635
V2 0.00474 -0.00299 -0.01017
V3 0.00956 0.00720 -0.00609
V4 0.00389 0.00555 0.00532
V5 -0.00166 -0.01832 -0.01353
V6 -0.01790 0.00455 0.02510
V7 -0.00216 0.01666 0.01870
V8 -0.00555 0.00239 -0.00896
V9 -0.00005 0.00085 -0.00255
V10 -0.00528 -0.00108 -0.01270
V11 -0.00096 -0.00445 -0.03656
V12 0.00127 0.01434 0.00486
Nb1 -0.01162 -0.05464 0.01891
Nb2 -0.12827 0.03201 -0.08786
Nb3 0.00537 -0.00218 -0.02689
Nb4 0.00937 -0.00268 0.01253
Sn1 -0.04397 0.00975 -0.00779
Sn2 0.00210 -0.00409 0.00212

V2 moved by 0.01500 0.00000 -0.00001; energy -89164.359541
O1 0.00190 0.01847 0.00670
O2 -0.00605 -0.00558 -0.00164
O3 -0.00647 -0.01441 0.00446
O4 -0.00053 0.00470 -0.00504
O5 -0.00716 0.00273 -0.00129
O6 0.12618 -0.02277 -0.08801
O7 0.00965 -0.00559 0.00100
O8 -0.01077 0.00634 0.02347
O9 -0.01699 0.00671 -0.00940
O10 -0.00520 -0.00457 -0.02047
O11 0.00782 -0.00201 0.01401
O12 -0.00202 0.00109 -0.00703
O13 0.00120 0.00794 -0.00206
O14 -0.00016 -0.00334 -0.00069
O15 0.00021 0.00330 0.00236
O16 -0.00345 -0.00981 -0.00405
O17 0.00126 0.00841 0.00178
O18 0.00849 0.00895 -0.00461
O19 0.00904 -0.00238 0.00357
O20 0.00520 -0.00195 -0.00755
O21 -0.00423 0.00181 -0.00425
O22 -0.00362 0.00236 0.00654
O23 0.00375 -0.00065 0.00559
O24 -0.00074 0.00047 -0.00374
O25 0.00032 0.00084 0.00068
O26 0.00472 -0.00636 0.02968
O27 -0.00210 -0.00231 -0.00029
O28 0.04757 -0.03687 -0.00129
O29 -0.00765 0.00580 0.00238
O30 0.40221 0.15968 0.05383
O31 -0.00065 -0.00185 -0.00062
O32 -0.00050 -0.00328 0.00106
O33 -0.02627 0.00556 -0.00369
O34 -0.00311 -0.00066 0.00122
O35 0.02316 -0.00861 0.00666
O36 -0.00630 0.00258 0.00010
O37 -0.00440 0.00249 0.00914
O38 0.12453 -0.04665 0.11783
O39 -0.00518 -0.00441 0.00225
O40 -0.00147 0.00123 -0.00437
O41 -0.00676 -0.00593 0.00449
O42 -0.00292 0.00183 -0.00410
V1 0.00262 -0.00810 -0.00582
V2 -0.76047 -0.07744 -0.04234
V3 -0.00065 0.01803 -0.00262
V4 -0.00600 0.00066 -0.02502
V5 0.00645 -0.00033 -0.01815
V6 0.00743 0.00376 0.01848
V7 0.00360 -0.00162 -0.00878
V8 0.01313 -0.00043 -0.00025
V9 0.02559 0.07246 -0.01374
V10 0.03135 -0.01886 0.00722
V11 -0.01401 -0.00579 -0.00029
V12 0.01267 -0.00889 0.01450
Nb1 0.04481 -0.02751 -0.08733
Nb2 -0.00576 -0.00616 -0.00084
Nb3 0.00477 -0.01849 -0.00468
Nb4 0.00738 0.00608 0.00278
Sn1 -0.00179 0.00119 0.00475
Sn2 -0.01367 0.00814 0.03753

V2 moved by -0.01500 0.00000 0.00001; energy -89164.359646
O1 -0.00100 -0.01884 -0.00724
O2 0.00582 0.00457 0.00098
O3 0.00627 0.01301 -0.00438
O4 0.00094 -0.00481 0.00606
O5 0.00613 -0.00311 0.00143
O6 -0.13195 0.02705 0.10049
O7 -0.00957 0.00510 0.00087
O8 0.00971 -0.00623 -0.02051
O9 0.01720 -0.00672 0.01022
O10 0.00568 0.00453 0.01683
O11 -0.00628 0.00090 -0.01225
O12 0.00259 -0.00196 0.00798
O13 -0.00133 -0.00990 0.00331
O14 -0.00073 0.00366 -0.00086
O15 0.00049 -0.00091 -0.00146
O16 0.00324 0.01112 0.00244
O17 -0.00126 -0.00574 -0.00150
O18 -0.00973 -0.00931 0.00492
O19 -0.00964 0.00317 -0.00413
O20 -0.00492 0.00162 0.00649
O21 0.00523 -0.00091 0.00442
O22 0.00460 -0.00309 -0.00798
O23 -0.00458 0.00097 -0.00521
O24 0.00062 0.00070 0.00286
O25 -0.00020 -0.00062 -0.00309
O26 -0.00479 0.00622 -0.02545
O27 0.00178 0.00238 -0.00202
O28 -0.04732 0.03637 0.00175
O29 0.00804 -0.00511 -0.00181
O30 -0.37466 -0.14366 -0.04880
O31 0.00015 0.00228 0.00118
O32 -0.00007 0.00488 -0.00020
O33 0.02885 -0.00544 0.00394
O34 0.00274 0.00087 -0.00075
O35 -0.02531 0.00942 -0.00657
O36 0.00555 -0.00230 0.00004
O37 0.00527 -0.00233 -0.00776
O38 -0.12505 0.04940 -0.12328
O39 0.00490 0.00465 -0.00271
O40 0.00112 -0.00201 0.00543
O41 0.00790 0.00627 -0.00338
O42 0.00363 -0.00203 0.00594
V1 -0.00155 0.00817 0.00748
V2 0.73818 0.05352 0.03153
V3 0.00067 -0.01660 0.00351
V4 0.00768 -0.00225 0.02353
V5 -0.00706 -0.00172 0.01601
V6 -0.00734 -0.00283 -0.01668
V7 -0.00506 -0.00018 0.00637
V8 -0.01431 0.00007 0.00122
V9 -0.02802 -0.07277 0.01205
V10 -0.03128 0.01855 -0.00933
V11 0.01465 0.00716 -0.00013
V12 -0.01359 0.00858 -0.01696
Nb1 -0.04517 0.02787 0.08249
Nb2 0.00518 0.00392 0.00358
Nb3 -0.00439 0.02009 0.00511
Nb4 -0.00432 -0.00632 -0.00290
Sn1 0.00255 -0.00009 -0.00636
Sn2 0.01315 -0.00932 -0.03678

V2 moved by 0.00551 0.01395 0.00004; energy -89164.359922
O1 0.00088 -0.00333 -0.00263
O2 -0.00712 -0.00852 0.00040
O3 0.00111 0.00940 0.00209
O4 0.01018 0.00909 0.00438
O5 0.00208 -0.00136 0.00163
O6 0.02320 0.03798 -0.00024
O7 -0.00580 -0.00201 0.00614
O8 -0.00408 0.00287 0.00792
O9 -0.00292 0.00160 -0.00321
O10 -0.00679 -0.00450 -0.02065
O11 0.00103 0.00017 0.00132
O12 0.00072 0.00089 0.00047
O13 0.00831 0.00259 -0.00183
O14 0.00040 -0.01087 -0.00254
O15 0.00199 0.00371 0.00004
O16 -0.00411 0.00605 -0.00647
O17 0.00020 -0.00200 -0.00081
O18 0.00170 0.00225 0.00104
O19 -0.00225 0.00533 0.00016
O20 0.00583 -0.00372 -0.01018
O21 0.00266 0.00098 0.00103
O22 0.02368 -0.01152 -0.03193
O23 0.00023 -0.00074 -0.00116
O24 -0.00018 0.00008 -0.00046
O25 0.00835 -0.00396 0.00817
O26 0.00096 -0.00551 0.02185
O27 -0.00488 -0.00459 0.00092
O28 -0.01265 0.20570 0.01257
O29 -0.00155 0.00667 0.00196
O30 0.32058 0.18263 0.04558
O31 0.00152 -0.01015 -0.00360
O32 -0.02865 -0.02861 -0.00141
O33 -0.00917 -0.00344 -0.00130
O34 -0.00271 -0.00018 -0.00023
O35 0.01736 -0.02347 0.00855
O36 -0.00152 0.00212 -0.00187
O37 0.00301 0.00463 0.00019
O38 0.00329 0.05331 -0.04536
O39 -0.00693 -0.00267 0.00524
O40 0.00872 -0.01090 0.02531
O41 0.00085 0.00152 0.00080
O42 -0.00273 0.00578 -0.00234
V1 0.00045 0.00620 0.00253
V2 -0.35112 -0.61882 -0.01888
V3 0.01105 0.00135 -0.01335
V4 -0.00174 0.00820 -0.01563
V5 -0.00064 -0.00905 -0.00198
V6 0.00984 0.00367 0.01810
V7 -0.00141 -0.00051 -0.00095
V8 0.00639 -0.00099 0.00081
V9 0.04178 0.08430 -0.01339
V10 0.00314 -0.00784 0.00218
V11 -0.02842 0.02101 -0.00602
V12 -0.00418 -0.01467 0.00406
Nb1 0.00066 -0.00996 -0.00397
Nb2 -0.02028 0.01023 0.02096
Nb3 -0.01599 0.12408 0.02205
Nb4 0.00752 0.00680 0.00617
Sn1 -0.00042 0.00469 -0.01880
Sn2 -0.00144 -0.01203 -0.00340

V2 moved by -0.00551 -0.01395 -0.00004; energy -89164.359894
O1 0.00005 0.00329 0.00220
O2 0.00688 0.00757 -0.00109
O3 -0.00140 -0.01116 -0.00197
O4 -0.00993 -0.00944 -0.00341
O5 -0.00315 0.00098 -0.00152
O6 -0.02400 -0.03717 0.00426
O7 0.00609 0.00150 -0.00440
O8 0.00287 -0.00271 -0.00466
O9 0.00304 -0.00153 0.00414
O10 0.00719 0.00450 0.01681
O11 0.00060 -0.00130 0.00071
O12 -0.00017 -0.00177 0.00046
O13 -0.00815 -0.00406 0.00290
O14 -0.00129 0.01126 0.00103
O15 -0.00134 -0.00153 0.00084
O16 0.00397 -0.00497 0.00500
O17 -0.00017 0.00489 0.00116
O18 -0.00283 -0.00250 -0.00073
O19 0.00177 -0.00466 -0.00080
O20 -0.00556 0.00344 0.00919
O21 -0.00177 -0.00005 -0.00094
O22 -0.02318 0.01101 0.03114
O23 -0.00102 0.00108 0.00162
O24 0.00006 0.00107 -0.00041
O25 -0.00824 0.00419 -0.01051
O26 -0.00105 0.00543 -0.01750
O27 0.00461 0.00468 -0.00325
O28 0.01779 -0.22636 -0.01438
O29 0.00178 -0.00596 -0.00133
O30 -0.29765 -0.17688 -0.04225
O31 -0.00205 0.01054 0.00410
O32 0.02815 0.03025 0.00238
O33 0.01209 0.00370 0.00165
O34 0.00240 0.00033 0.00068
O35 -0.01942 0.02370 -0.00835
O36 0.00078 -0.00191 0.00211
O37 -0.00212 -0.00456 0.00108
O38 -0.00230 -0.05506 0.04495
O39 0.00677 0.00278 -0.00576
O40 -0.00924 0.01034 -0.02476
O41 0.00026 -0.00123 0.00031
O42 0.00343 -0.00579 0.00426
V1 0.00062 -0.00630 -0.00096
V2 0.32093 0.63669 0.01637
V3 -0.01128 0.00039 0.01451
V4 0.00340 -0.00993 0.01393
V5 -0.00002 0.00727 -0.00005
V6 -0.00964 -0.00303 -0.01625
V7 -0.00002 -0.00140 -0.00158
V8 -0.00764 0.00089 0.00015
V9 -0.04377 -0.08521 0.01175
V10 -0.00307 0.00717 -0.00431
V11 0.02837 -0.01978 0.00567
V12 0.00332 0.01448 -0.00670
Nb1 -0.00032 0.00988 -0.00248
Nb2 0.01988 -0.01266 -0.01871
Nb3 0.01727 -0.12498 -0.02210
Nb4 -0.00457 -0.00702 -0.00641
Sn1 0.00122 -0.00354 0.01760
Sn2 0.00080 0.01110 0.00462

V2 moved by 0.00576 -0.00137 0.01378; energy -89164.359704
O1 0.00035 -0.01343 -0.00631
O2 -0.00275 -0.00317 -0.00199
O3 0.00459 0.01026 -0.00373
O4 -0.00783 0.00337 -0.00570
O5 0.00164 -0.00092 -0.00121
O6 -0.04389 0.02003 0.11508
O7 -0.00002 0.00168 -0.00006
O8 0.01154 -0.00578 -0.02057
O9 0.01525 -0.00617 0.00726
O10 -0.00311 -0.00151 -0.00919
O11 -0.00786 0.00272 -0.02235
O12 -0.00304 0.00109 -0.01366
O13 -0.00682 -0.00180 0.00704
O14 0.00081 -0.00462 -0.00203
O15 -0.00061 -0.00651 -0.00254
O16 -0.01311 -0.02375 -0.00982
O17 -0.00047 0.00387 -0.00092
O18 0.01712 0.01842 -0.01137
O19 0.03026 -0.01106 -0.00685
O20 0.00371 -0.00257 -0.00930
O21 -0.02192 0.00770 -0.01163
O22 -0.00035 -0.00063 0.00039
O23 -0.00359 0.00082 -0.00662
O24 -0.00237 0.00162 -0.01119
O25 -0.00241 0.00188 -0.00194
O26 0.00321 -0.00077 0.01388
O27 0.00044 0.00050 -0.00159
O28 0.02137 -0.03058 0.03406
O29 -0.00390 0.00760 0.00708
O30 0.17401 0.06198 0.07421
O31 -0.00051 0.00206 0.00242
O32 -0.00106 -0.00252 0.00144
O33 -0.00748 0.00112 0.00015
O34 -0.00408 0.00008 0.00527
O35 0.00804 0.00375 0.00739
O36 -0.00325 0.00220 0.00266
O37 0.00203 -0.00057 0.01058
O38 0.16791 -0.11466 0.32622
O39 0.00303 -0.00062 0.00748
O40 0.00026 -0.00013 0.00318
O41 0.00438 0.00425 -0.00203
O42 -0.00190 -0.00108 -0.00272
V1 -0.00029 0.00646 0.00902
V2 -0.30741 0.02225 -0.66125
V3 -0.00535 -0.00769 -0.00467
V4 -0.02322 -0.00447 0.00412
V5 -0.01789 0.00772 -0.00666
V6 0.00424 0.00479 0.01380
V7 0.01468 -0.01217 0.01676
V8 -0.00007 -0.00187 -0.01071
V9 0.00421 0.03008 -0.01194
V10 0.00830 -0.00377 -0.02073
V11 0.00383 -0.01094 -0.00794
V12 0.01656 -0.00347 0.01364
Nb1 -0.04306 0.02314 0.07873
Nb2 0.00448 0.00167 0.01029
Nb3 0.00006 0.00110 -0.00644
Nb4 0.01742 0.01030 0.00823
Sn1 0.00012 -0.00218 0.00559
Sn2 -0.00423 0.01486 0.10972

V2 moved by -0.00576 0.00137 -0.01378; energy -89164.359534
O1 0.00055 0.01319 0.00585
O2 0.00265 0.00230 0.00136
O3 -0.00481 -0.01170 0.00390
O4 0.00800 -0.00347 0.00667
O5 -0.00272 0.00058 0.00135
O6 0.03700 -0.01635 -0.10761
O7 0.00019 -0.00216 0.00194
O8 -0.01265 0.00589 0.02355
O9 -0.01508 0.00619 -0.00634
O10 0.00373 0.00154 0.00648
O11 0.00953 -0.00389 0.02424
O12 0.00362 -0.00199 0.01483
O13 0.00686 -0.00006 -0.00595
O14 -0.00176 0.00522 0.00052
O15 0.00131 0.00890 0.00344
O16 0.01324 0.02553 0.00847
O17 0.00047 -0.00135 0.00119
O18 -0.01898 -0.01931 0.01197
O19 -0.03154 0.01205 0.00638
O20 -0.00357 0.00231 0.00853
O21 0.02344 -0.00694 0.01210
O22 0.00123 -0.00009 -0.00173
O23 0.00277 -0.00049 0.00709
O24 0.00229 -0.00043 0.01045
O25 0.00254 -0.00169 -0.00048
O26 -0.00348 0.00074 -0.01084
O27 -0.00082 -0.00046 -0.00068
O28 -0.02184 0.03099 -0.03481
O29 0.00429 -0.00692 -0.00658
O30 -0.16941 -0.05816 -0.07669
O31 0.00001 -0.00168 -0.00193
O32 0.00032 0.00370 -0.00056
O33 0.01023 -0.00089 0.00015
O34 0.00382 0.00009 -0.00492
O35 -0.01037 -0.00299 -0.00750
O36 0.00248 -0.00195 -0.00240
O37 -0.00105 0.00065 -0.00957
O38 -0.18385 0.12726 -0.35637
O39 -0.00340 0.00074 -0.00787
O40 -0.00063 -0.00060 -0.00223
O41 -0.00313 -0.00385 0.00308
O42 0.00265 0.00058 0.00462
V1 0.00143 -0.00646 -0.00747
V2 0.32561 -0.04232 0.69149
V3 0.00532 0.00923 0.00542
V4 0.02565 0.00284 -0.00503
V5 0.01752 -0.00990 0.00501
V6 -0.00438 -0.00369 -0.01265
V7 -0.01658 0.01057 -0.01922
V8 -0.00114 0.00162 0.01179
V9 -0.00673 -0.03172 0.01066
V10 -0.00837 0.00336 0.01867
V11 -0.00329 0.01242 0.00777
V12 -0.01733 0.00348 -0.01639
Nb1 0.04277 -0.02291 -0.08437
Nb2 -0.00498 -0.00388 -0.00784
Nb3 0.00047 0.00067 0.00692
Nb4 -0.01478 -0.01087 -0.00848
Sn1 0.00058 0.00310 -0.00722
Sn2 0.00410 -0.01663 -0.11214

V3 moved by 0.01500 0.00000 -0.00001; energy -89164.359631
O1 -0.00397 -0.03211 -0.00691
O2 0.00027 0.01724 -0.00272
O3 0.04623 -0.01717 -0.00134
O4 -0.02645 -0.01437 -0.00133
O5 -0.03370 0.00833 -0.00170
O6 0.00374 -0.00694 -0.00278
O7 0.38420 -0.13829 0.00997
O8 -0.00243 -0.00256 0.00243
O9 -0.00018 -0.00038 -0.00019
O10 0.00264 0.00761 0.00006
O11 0.00394 -0.00300 0.00216
O12 -0.00398 0.00393 0.00065
O13 -0.00250 -0.00251 0.00091
O14 -0.00212 0.00407 0.00055
O15 0.00401 0.00372 0.00012
O16 -0.00305 -0.00091 0.00068
O17 0.00066 -0.00161 -0.00006
O18 -0.00063 0.00044 0.00046
O19 0.00002 0.00057 0.00104
O20 0.00835 -0.00192 -0.00815
O21 0.00034 -0.00044 0.00016
O22 -0.00538 0.00252 0.01039
O23 0.01134 -0.00902 0.02504
O24 -0.01425 0.00394 -0.02156
O25 0.00002 0.00053 -0.00238
O26 0.00014 0.00022 0.00222
O27 0.11911 0.07333 -0.03800
O28 -0.00143 -0.00855 0.00585
O29 0.00031 0.00600 -0.00001
O30 -0.00180 -0.00192 0.00008
O31 -0.00230 -0.00703 -0.00660
O32 0.00225 0.00507 0.00571
O33 -0.00459 0.00352 -0.00019
O34 0.00349 -0.00189 -0.00823
O35 0.00545 -0.00200 0.00021
O36 -0.01844 0.00928 0.00748
O37 -0.00019 -0.00042 -0.00008
O38 0.00133 -0.00103 0.00333
O39 0.07100 -0.02515 0.08427
O40 -0.01131 0.00293 0.01253
O41 0.00083 -0.00065 -0.00062
O42 -0.00155 0.01152 0.00173
V1 0.07401 0.06778 -0.03385
V2 -0.00041 0.01234 -0.00506
V3 -0.74886 0.07013 -0.04744
V4 0.00294 -0.00237 -0.00187
V5 -0.00309 -0.00159 -0.00028
V6 -0.01077 -0.02140 0.00678
V7 -0.00047 0.00427 0.00093
V8 0.01742 -0.00436 0.02682
V9 -0.00383 -0.00443 -0.00404
V10 0.00518 -0.00611 -0.00119
V11 -0.00064 0.00902 0.00695
V12 0.03058 -0.00886 -0.00972
Nb1 -0.00202 0.03217 -0.00003
Nb2 -0.01600 0.00125 -0.00920
Nb3 0.01196 -0.00336 -0.03254
Nb4 0.00678 -0.00319 0.01077
Sn1 0.10627 -0.02476 0.02320
Sn2 0.00149 -0.00144 -0.00542

V3 moved by -0.01500 0.00000 0.00001; energy -89164.359767
O1 0.00495 0.03192 0.00637
O2 -0.00046 -0.01807 0.00203
O3 -0.04532 0.01560 0.00144
O4 0.02656 0.01401 0.00232
O5 0.03227 -0.00847 0.00172
O6 -0.00494 0.00819 0.00600
O7 -0.35393 0.12304 -0.00711
O8 0.00126 0.00284 0.00068
O9 0.00029 0.00050 0.00094
O10 -0.00210 -0.00742 -0.00344
O11 -0.00217 0.00190 -0.00017
O12 0.00459 -0.00485 0.00029
O13 0.00253 0.00082 0.00022
O14 0.00119 -0.00363 -0.00209
O15 -0.00335 -0.00162 0.00069
O16 0.00296 0.00234 -0.00220
O17 -0.00063 0.00440 0.00038
O18 -0.00083 -0.00101 -0.00007
O19 -0.00098 0.00028 -0.00168
O20 -0.00804 0.00164 0.00711
O21 0.00086 0.00128 0.00006
O22 0.00590 -0.00310 -0.01121
O23 -0.01204 0.00933 -0.02442
O24 0.01388 -0.00268 0.02032
O25 0.00007 -0.00029 -0.00003
O26 -0.00029 -0.00024 0.00161
O27 -0.12703 -0.08277 0.04042
O28 0.00162 0.00818 -0.00541
O29 -0.00021 -0.00574 0.00049
O30 0.00198 0.00108 -0.00018
O31 0.00184 0.00806 0.00736
O32 -0.00269 -0.00376 -0.00471
O33 0.00774 -0.00333 0.00056
O34 -0.00366 0.00196 0.00814
O35 -0.00824 0.00308 -0.00026
O36 0.01787 -0.00923 -0.00690
O37 0.00072 0.00062 0.00082
O38 -0.00133 0.00122 -0.00341
O39 -0.06930 0.02409 -0.08453
O40 0.01074 -0.00353 -0.01163
O41 0.00044 0.00108 0.00167
O42 0.00233 -0.01177 0.00021
V1 -0.07289 -0.06835 0.03559
V2 0.00080 -0.01228 0.00353
V3 0.72190 -0.04066 0.04157
V4 -0.00094 0.00063 0.00047
V5 0.00260 -0.00033 -0.00129
V6 0.01073 0.02201 -0.00514
V7 -0.00121 -0.00611 -0.00346
V8 -0.01778 0.00391 -0.02578
V9 0.00132 0.00320 0.00254
V10 -0.00530 0.00582 -0.00084
V11 0.00151 -0.00823 -0.00733
V12 -0.03166 0.00897 0.00719
Nb1 0.00106 -0.03349 -0.00465
Nb2 0.01553 -0.00353 0.01153
Nb3 -0.01116 0.00414 0.03236
Nb4 -0.00384 0.00287 -0.01049
Sn1 -0.10374 0.02524 -0.02396
Sn2 -0.00192 0.00021 0.00578

V3 moved by 0.00551 0.01395 0.00004; energy -89164.360774
O1 -0.01354 -0.06996 -0.01217
O2 0.00089 0.00031 -0.00062
O3 -0.00624 0.18045 0.13332
O4 0.00029 0.00576 -0.00026
O5 -0.02929 0.00591 -0.00060
O6 -0.01557 -0.00867 0.02205
O7 0.01442 0.03929 -0.00101
O8 0.00649 -0.01604 -0.01722
O9 0.01277 -0.01573 0.01977
O10 0.00610 -0.00740 -0.00180
O11 -0.01362 -0.00560 -0.01555
O12 0.00139 0.00445 0.00251
O13 -0.00836 -0.00934 0.00420
O14 0.00013 -0.00779 -0.00079
O15 0.00308 0.01168 0.00627
O16 -0.00037 0.00326 0.00080
O17 -0.00152 -0.01241 -0.00176
O18 0.00180 0.00049 0.00047
O19 -0.00134 0.00295 -0.00139
O20 0.00238 -0.00398 0.00331
O21 -0.00283 0.00192 -0.00006
O22 -0.00153 0.00051 0.00542
O23 0.01157 -0.01154 0.02963
O24 -0.00074 0.00196 0.00560
O25 0.00327 -0.00132 0.00231
O26 -0.00059 -0.00049 0.00016
O27 0.10267 0.11478 -0.04530
O28 -0.00356 0.01246 0.00341
O29 0.00117 0.00227 0.00162
O30 -0.00555 -0.00563 -0.00013
O31 -0.00014 -0.00142 -0.00569
O32 0.00179 0.00097 -0.00085
O33 0.00726 -0.00311 0.00056
O34 -0.00087 0.00188 0.00266
O35 -0.00023 -0.00195 -0.00164
O36 0.00410 0.00318 -0.00280
O37 0.00115 0.00011 0.00215
O38 0.00111 -0.00059 0.00453
O39 0.00535 0.05348 -0.05002
O40 -0.00207 0.00020 -0.00497
O41 0.00283 0.00353 -0.00331
O42 0.00195 -0.00741 0.00035
V1 0.09035 0.10439 -0.03703
V2 0.01627 -0.00152 -0.01841
V3 -0.20885 -0.55423 0.00373
V4 -0.00688 0.00837 0.00936
V5 -0.00153 -0.01467 0.00040
V6 -0.01007 0.01306 -0.00286
V7 0.00528 0.00419 0.01577
V8 -0.00637 -0.00314 -0.00196
V9 -0.00528 0.00778 0.00469
V10 -0.00385 0.00907 -0.01692
V11 0.00503 0.01055 0.00332
V12 -0.00498 -0.00348 0.00048
Nb1 0.04118 0.17187 -0.01457
Nb2 -0.01589 0.00818 -0.02087
Nb3 0.00331 -0.01038 -0.00108
Nb4 0.00218 0.00047 -0.00598
Sn1 0.01401 -0.00603 0.00247
Sn2 0.00010 -0.00593 -0.00366

V3 moved by -0.00551 -0.01395 -0.00004; energy -89164.360740
O1 0.01443 0.06932 0.01153
O2 -0.00117 -0.00155 -0.00001
O3 0.00411 -0.16589 -0.12178
O4 0.00024 -0.00589 0.00134
O5 0.02844 -0.00634 0.00072
O6 0.01391 0.00970 -0.01829
O7 -0.01587 -0.03916 0.00375
O8 -0.00748 0.01611 0.02005
O9 -0.01233 0.01559 -0.01860
O10 -0.00582 0.00764 -0.00159
O11 0.01510 0.00442 0.01729
O12 -0.00067 -0.00542 -0.00142
O13 0.00838 0.00759 -0.00303
O14 -0.00100 0.00808 -0.00076
O15 -0.00245 -0.00934 -0.00546
O16 0.00040 -0.00177 -0.00233
O17 0.00151 0.01511 0.00202
O18 -0.00324 -0.00109 -0.00007
O19 0.00056 -0.00212 0.00073
O20 -0.00225 0.00376 -0.00424
O21 0.00390 -0.00100 0.00026
O22 0.00220 -0.00114 -0.00651
O23 -0.01237 0.01195 -0.02925
O24 0.00076 -0.00080 -0.00614
O25 -0.00330 0.00158 -0.00491
O26 0.00045 0.00046 0.00348
O27 -0.11664 -0.12544 0.05020
O28 0.00373 -0.01242 -0.00308
O29 -0.00080 -0.00116 -0.00097
O30 0.00559 0.00468 0.00003
O31 -0.00051 0.00153 0.00629
O32 -0.00226 0.00034 0.00172
O33 -0.00445 0.00337 -0.00023
O34 0.00058 -0.00171 -0.00233
O35 -0.00213 0.00290 0.00168
O36 -0.00490 -0.00294 0.00313
O37 -0.00028 -0.00010 -0.00104
O38 -0.00109 0.00080 -0.00460
O39 -0.00740 -0.05412 0.05150
O40 0.00163 -0.00086 0.00544
O41 -0.00167 -0.00315 0.00433
O42 -0.00122 0.00732 0.00161
V1 -0.09055 -0.10495 0.03938
V2 -0.01544 0.00123 0.01651
V3 0.22882 0.55073 -0.02565
V4 0.00876 -0.00997 -0.01044
V5 0.00095 0.01266 -0.00214
V6 0.01049 -0.01234 0.00449
V7 -0.00672 -0.00601 -0.01805
V8 0.00592 0.00289 0.00334
V9 0.00286 -0.00893 -0.00614
V10 0.00376 -0.00973 0.01439
V11 -0.00446 -0.00921 -0.00352
V12 0.00387 0.00332 -0.00339
Nb1 -0.04159 -0.17039 0.00980
Nb2 0.01566 -0.01060 0.02355
Nb3 -0.00266 0.01106 0.00165
Nb4 0.00053 -0.00067 0.00581
Sn1 -0.01419 0.00739 -0.00402
Sn2 -0.00064 0.00465 0.00397

V3 moved by 0.00576 -0.00137 0.01378; energy -89164.359412
O1 -0.00146 -0.00899 0.00163
O2 0.00202 0.00781 -0.00053
O3 0.01004 0.05644 0.10468
O4 -0.01454 -0.01004 0.00118
O5 0.00151 -0.00123 0.00046
O6 -0.00690 0.00509 0.01936
O7 0.16649 -0.06647 0.05312
O8 0.00438 -0.00498 -0.00741
O9 0.01336 -0.00753 0.02101
O10 0.00243 0.00175 0.00658
O11 -0.00421 -0.00248 -0.00575
O12 0.00446 -0.00234 0.00660
O13 -0.00298 -0.00316 0.00205
O14 0.00065 -0.00399 -0.00212
O15 0.00137 0.00277 -0.01040
O16 0.00188 0.00196 -0.00258
O17 -0.00059 -0.00074 -0.00228
O18 0.00001 -0.00002 -0.00043
O19 0.00137 0.00036 -0.00259
O20 -0.00059 0.00229 -0.00197
O21 -0.00369 0.00208 -0.00126
O22 0.00204 -0.00088 -0.00467
O23 -0.00295 0.00160 -0.00478
O24 -0.00869 0.00366 -0.01463
O25 -0.00770 0.00279 -0.01328
O26 -0.00078 -0.00007 -0.00415
O27 -0.00174 -0.02048 0.04366
O28 0.00471 -0.00057 0.00117
O29 -0.00010 0.02554 0.00274
O30 -0.00003 -0.00020 0.00004
O31 -0.00884 -0.02242 -0.00779
O32 0.00830 -0.00063 0.00053
O33 -0.00573 0.00310 -0.00009
O34 0.00583 -0.00439 -0.02256
O35 0.00579 -0.00390 0.00033
O36 -0.02700 0.01132 0.02139
O37 -0.00832 0.00235 -0.01349
O38 0.00187 0.00041 -0.00054
O39 0.07622 -0.08537 0.44123
O40 -0.00520 0.00075 0.01200
O41 0.00122 0.00091 -0.00326
O42 -0.00134 0.00901 0.00221
V1 -0.00605 -0.00344 0.00630
V2 -0.00444 -0.00731 -0.00602
V3 -0.32765 0.10526 -0.68706
V4 -0.00275 0.00199 0.00892
V5 -0.00096 0.00064 0.02037
V6 -0.00283 -0.01307 -0.00520
V7 0.00433 0.00059 0.00862
V8 0.07580 -0.01907 0.05985
V9 -0.00325 0.00312 -0.00139
V10 0.00347 -0.01651 -0.02005
V11 0.00166 0.01759 0.01408
V12 0.01829 -0.00329 -0.02403
Nb1 0.00864 0.05613 -0.02630
Nb2 0.00650 -0.00880 0.01585
Nb3 -0.01164 0.00343 -0.01098
Nb4 -0.00331 0.00201 0.02353
Sn1 0.04327 -0.00807 0.00603
Sn2 -0.00168 -0.00233 0.00210

V3 moved by -0.00576 0.00137 -0.01378; energy -89164.359192
O1 0.00231 0.00835 -0.00234
O2 -0.00231 -0.00889 -0.00013
O3 -0.01054 -0.05288 -0.10453
O4 0.01515 0.00991 -0.00013
O5 -0.00302 0.00096 -0.00039
O6 0.00545 -0.00393 -0.01623
O7 -0.16074 0.06391 -0.05400
O8 -0.00556 0.00511 0.01050
O9 -0.01347 0.00764 -0.02067
O10 -0.00192 -0.00173 -0.01050
O11 0.00582 0.00136 0.00769
O12 -0.00384 0.00150 -0.00533
O13 0.00301 0.00144 -0.00092
O14 -0.00160 0.00438 0.00060
O15 -0.00066 -0.00081 0.01099
O16 -0.00212 -0.00057 0.00114
O17 0.00063 0.00349 0.00267
O18 -0.00133 -0.00041 0.00088
O19 -0.00252 0.00056 0.00190
O20 0.00089 -0.00260 0.00109
O21 0.00483 -0.00121 0.00154
O22 -0.00146 0.00028 0.00387
O23 0.00250 -0.00144 0.00584
O24 0.00843 -0.00247 0.01375
O25 0.00813 -0.00264 0.01136
O26 0.00067 0.00001 0.00845
O27 0.00041 0.01998 -0.04668
O28 -0.00464 0.00042 -0.00084
O29 0.00007 -0.02704 -0.00242
O30 0.00023 -0.00058 -0.00010
O31 0.00885 0.02517 0.00876
O32 -0.00911 0.00180 0.00040
O33 0.00977 -0.00327 0.00065
O34 -0.00591 0.00456 0.02270
O35 -0.00939 0.00531 -0.00061
O36 0.02661 -0.01117 -0.02097
O37 0.00835 -0.00173 0.01336
O38 -0.00196 -0.00021 0.00047
O39 -0.08204 0.09431 -0.48082
O40 0.00483 -0.00143 -0.01177
O41 0.00016 -0.00037 0.00423
O42 0.00212 -0.00914 -0.00024
V1 0.00806 0.00449 -0.00537
V2 0.00507 0.00724 0.00454
V3 0.32972 -0.11568 0.73242
V4 0.00454 -0.00368 -0.01054
V5 0.00056 -0.00259 -0.02119
V6 0.00299 0.01386 0.00693
V7 -0.00599 -0.00248 -0.01117
V8 -0.07835 0.01892 -0.05955
V9 0.00078 -0.00432 -0.00002
V10 -0.00407 0.01737 0.01864
V11 -0.00049 -0.01778 -0.01510
V12 -0.01961 0.00318 0.02141
Nb1 -0.00890 -0.05643 0.02178
Nb2 -0.00754 0.00670 -0.01407
Nb3 0.01282 -0.00265 0.01156
Nb4 0.00651 -0.00241 -0.02382
Sn1 -0.04254 0.00931 -0.00761
Sn2 0.00136 0.00097 -0.00205

V4 moved by 0.01500 0.00000 -0.00001; energy -89164.359955
O1 -0.00625 -0.01403 0.00325
O2 0.00029 0.00424 -0.00575
O3 0.00100 0.01898 0.00647
O4 -0.00534 -0.00464 -0.00071
O5 0.00848 -0.00534 -0.00014
O6 -0.01390 0.00660 0.02381
O7 -0.00656 0.00302 -0.00051
O8 0.14161 -0.02940 -0.09632
O9 0.00833 -0.00185 0.01337
O10 -0.00128 0.00148 -0.00189
O11 -0.01263 0.00454 -0.00778
O12 -0.00604 -0.00847 -0.02116
O13 -0.00709 -0.00655 0.00425
O14 0.04411 -0.03726 -0.00195
O15 -0.00153 -0.00077 -0.00041
O16 0.00122 0.00084 0.00053
O17 -0.00870 0.00238 0.00238
O18 0.31144 0.11842 0.04469
O19 0.02434 -0.01104 0.00664
O20 -0.00797 0.00363 0.00479
O21 -0.02686 0.00448 -0.00262
O22 -0.00408 -0.00062 0.00280
O23 -0.00820 -0.00326 0.00004
O24 -0.00173 0.00274 -0.00602
O25 -0.00789 0.00334 0.00297
O26 0.14550 -0.06293 0.15317
O27 -0.00142 -0.00157 -0.00056
O28 0.00020 -0.00255 0.00057
O29 0.00043 0.00689 0.00302
O30 0.00830 0.00907 -0.00338
O31 -0.00038 -0.00076 0.00074
O32 -0.00351 -0.00989 -0.00054
O33 -0.01063 0.00299 -0.00439
O34 -0.00515 0.00288 0.00788
O35 0.01084 -0.00265 0.00568
O36 0.00465 -0.00102 -0.00652
O37 0.00066 0.00066 0.00309
O38 0.00253 -0.00856 0.03326
O39 0.00247 -0.00028 0.00365
O40 -0.00084 -0.00089 -0.00362
O41 0.00142 0.00887 -0.00179
O42 -0.00242 0.00086 -0.00448
V1 -0.00008 0.01701 -0.00027
V2 -0.00667 -0.00041 -0.02457
V3 0.00193 -0.00855 -0.00557
V4 -0.69881 -0.00893 -0.05997
V5 -0.01115 -0.00823 -0.00084
V6 0.01005 -0.00693 0.01035
V7 0.02954 -0.01764 0.00609
V8 -0.00365 -0.00285 -0.00159
V9 -0.00995 0.00589 0.02817
V10 0.00744 -0.00230 -0.00857
V11 0.00483 0.00273 -0.01251
V12 0.00620 0.00219 0.01646
Nb1 0.03678 -0.02828 -0.08617
Nb2 0.02513 -0.00125 -0.00226
Nb3 0.00557 0.00746 0.00222
Nb4 0.00740 -0.02192 -0.00565
Sn1 -0.00157 0.00077 0.00613
Sn2 0.02957 0.07860 -0.01794

V4 moved by -0.01500 0.00000 0.00001; energy -89164.359832
O1 0.00715 0.01374 -0.00369
O2 -0.00059 -0.00538 0.00515
O3 -0.00118 -0.02030 -0.00631
O4 0.00580 0.00444 0.00178
O5 -0.00940 0.00491 0.00024
O6 0.01245 -0.00533 -0.02035
O7 0.00678 -0.00356 0.00234
O8 -0.13806 0.02625 0.09018
O9 -0.00793 0.00179 -0.01216
O10 0.00177 -0.00146 -0.00179
O11 0.01422 -0.00563 0.00975
O12 0.00672 0.00769 0.02235
O13 0.00711 0.00483 -0.00312
O14 -0.04507 0.03749 0.00021
O15 0.00216 0.00291 0.00126
O16 -0.00102 0.00083 -0.00205
O17 0.00855 0.00031 -0.00209
O18 -0.33650 -0.13262 -0.04898
O19 -0.02525 0.01197 -0.00736
O20 0.00828 -0.00399 -0.00573
O21 0.02813 -0.00344 0.00283
O22 0.00478 -0.00005 -0.00393
O23 0.00735 0.00345 0.00052
O24 0.00150 -0.00149 0.00486
O25 0.00797 -0.00319 -0.00573
O26 -0.14543 0.05990 -0.14279
O27 0.00098 0.00151 -0.00165
O28 -0.00005 0.00237 -0.00021
O29 -0.00021 -0.00644 -0.00251
O30 -0.00835 -0.01017 0.00332
O31 -0.00011 0.00147 -0.00011
O32 0.00315 0.01143 0.00153
O33 0.01431 -0.00295 0.00485
O34 0.00467 -0.00267 -0.00734
O35 -0.01405 0.00382 -0.00586
O36 -0.00549 0.00131 0.00694
O37 0.00010 -0.00053 -0.00221
O38 -0.00261 0.00895 -0.03370
O39 -0.00260 0.00030 -0.00375
O40 0.00035 0.00027 0.00433
O41 -0.00011 -0.00828 0.00274
O42 0.00319 -0.00081 0.00657
V1 0.00112 -0.01681 0.00166
V2 0.00746 0.00035 0.02319
V3 -0.00204 0.01016 0.00614
V4 0.71991 0.02975 0.06708
V5 0.01059 0.00617 -0.00069
V6 -0.00995 0.00771 -0.00890
V7 -0.03113 0.01558 -0.00857
V8 0.00252 0.00259 0.00247
V9 0.00734 -0.00725 -0.03028
V10 -0.00790 0.00209 0.00626
V11 -0.00384 -0.00174 0.01253
V12 -0.00728 -0.00254 -0.01955
Nb1 -0.03735 0.02849 0.08074
Nb2 -0.02548 -0.00071 0.00483
Nb3 -0.00492 -0.00681 -0.00188
Nb4 -0.00438 0.02078 0.00542
Sn1 0.00230 0.00047 -0.00743
Sn2 -0.03044 -0.08195 0.01865

V4 moved by 0.00551 0.01395 0.00004; energy -89164.360017
O1 0.00205 0.00948 0.00141
O2 0.00931 0.00851 0.00383
O3 0.00030 -0.00504 -0.00257
O4 -0.00636 -0.00730 0.00167
O5 -0.00702 -0.00160 0.00513
O6 -0.00443 0.00310 0.00755
O7 0.00295 -0.00159 0.00263
O8 0.02134 0.03650 -0.00642
O9 0.00064 0.00079 0.00104
O10 0.00022 0.00067 -0.00264
O11 -0.00116 0.00034 -0.00191
O12 -0.00737 -0.00817 -0.01583
O13 0.00079 0.00077 0.00062
O14 -0.02480 0.24271 0.01677
O15 0.00094 -0.00986 -0.00332
O16 -0.02739 -0.02514 -0.00201
O17 -0.00118 0.00824 0.00177
O18 0.24876 0.15769 0.03369
O19 0.02112 -0.02533 0.00845
O20 -0.00168 0.00221 -0.00114
O21 -0.01076 -0.00402 -0.00047
O22 -0.00310 -0.00012 0.00000
O23 -0.00885 -0.00168 0.00369
O24 0.00789 -0.00994 0.02476
O25 0.00183 0.00481 -0.00160
O26 -0.00230 0.06635 -0.04755
O27 -0.00384 -0.00391 0.00066
O28 0.00048 -0.01074 -0.00146
O29 0.00035 -0.00171 -0.00036
O30 0.00047 -0.00049 0.00102
O31 0.00067 0.00290 0.00050
O32 -0.00485 0.00557 -0.00606
O33 0.00476 0.00052 0.00104
O34 0.02004 -0.01045 -0.02488
O35 -0.00374 0.00565 0.00031
O36 0.00318 -0.00206 -0.00525
O37 0.00601 -0.00355 0.00848
O38 -0.00158 -0.00824 0.01789
O39 -0.00028 -0.00069 -0.00210
O40 -0.00059 -0.00066 0.00041
O41 0.00836 0.00279 -0.00222
O42 -0.00284 0.00660 -0.00259
V1 0.01126 -0.00060 -0.01172
V2 -0.00077 0.00853 -0.01269
V3 -0.00071 0.00723 0.00274
V4 -0.26277 -0.64182 0.00022
V5 -0.02768 0.01946 -0.00572
V6 -0.00295 -0.01554 0.00581
V7 0.00173 -0.00819 0.00131
V8 -0.01141 0.00737 0.01204
V9 -0.00206 -0.00965 -0.00812
V10 -0.00176 -0.00028 -0.00082
V11 -0.00018 -0.00801 -0.00072
V12 0.00871 0.00220 0.01225
Nb1 -0.00136 -0.00726 -0.00077
Nb2 0.01074 -0.00288 0.00130
Nb3 0.00785 0.00725 0.00584
Nb4 -0.01605 0.12272 0.01923
Sn1 0.00042 0.00419 -0.01905
Sn2 0.04865 0.09133 -0.01408

V4 moved by -0.00551 -0.01395 -0.00004; energy -89164.360065
O1 -0.00104 -0.00945 -0.00191
O2 -0.00938 -0.00937 -0.00437
O3 -0.00050 0.00337 0.00263
O4 0.00675 0.00703 -0.00056
O5 0.00587 0.00122 -0.00490
O6 0.00310 -0.00184 -0.00427
O7 -0.00271 0.00105 -0.00077
O8 -0.02332 -0.03594 0.00897
O9 -0.00034 -0.00080 -0.00011
O10 0.00030 -0.00065 -0.00072
O11 0.00290 -0.00153 0.00390
O12 0.00809 0.00733 0.01717
O13 -0.00076 -0.00247 0.00050
O14 0.01818 -0.22148 -0.01620
O15 -0.00026 0.01231 0.00424
O16 0.02737 0.02644 0.00047
O17 0.00126 -0.00549 -0.00151
O18 -0.26984 -0.16385 -0.03639
O19 -0.02242 0.02687 -0.00934
O20 0.00190 -0.00247 0.00023
O21 0.01211 0.00482 0.00070
O22 0.00377 -0.00048 -0.00111
O23 0.00787 0.00196 -0.00306
O24 -0.00798 0.01103 -0.02546
O25 -0.00178 -0.00452 -0.00109
O26 0.00088 -0.06400 0.05146
O27 0.00341 0.00388 -0.00289
O28 -0.00031 0.01046 0.00178
O29 -0.00008 0.00236 0.00090
O30 -0.00064 -0.00083 -0.00107
O31 -0.00119 -0.00238 0.00007
O32 0.00451 -0.00370 0.00685
O33 -0.00160 -0.00032 -0.00065
O34 -0.02026 0.01057 0.02512
O35 0.00101 -0.00454 -0.00030
O36 -0.00395 0.00228 0.00553
O37 -0.00510 0.00359 -0.00748
O38 0.00151 0.00850 -0.01842
O39 -0.00005 0.00078 0.00173
O40 0.00011 0.00003 0.00032
O41 -0.00730 -0.00266 0.00336
O42 0.00361 -0.00678 0.00459
V1 -0.01002 0.00047 0.01293
V2 0.00165 -0.00844 0.01148
V3 0.00066 -0.00550 -0.00195
V4 0.29381 0.62119 -0.00067
V5 0.02777 -0.02155 0.00398
V6 0.00290 0.01624 -0.00436
V7 -0.00353 0.00661 -0.00388
V8 0.01022 -0.00751 -0.01090
V9 -0.00041 0.00808 0.00586
V10 0.00158 -0.00016 -0.00141
V11 0.00094 0.00905 0.00065
V12 -0.00980 -0.00229 -0.01529
Nb1 0.00019 0.00797 -0.00316
Nb2 -0.01105 0.00034 0.00126
Nb3 -0.00721 -0.00661 -0.00545
Nb4 0.01840 -0.12155 -0.01904
Sn1 0.00030 -0.00304 0.01738
Sn2 -0.05008 -0.09364 0.01469

V4 moved by 0.00576 -0.00137 0.01378; energy -89164.359094
O1 0.00483 0.00899 -0.00429
O2 -0.00519 0.00462 -0.00654
O3 0.00034 -0.01384 -0.00584
O4 -0.00318 -0.00294 -0.00118
O5 0.00023 0.00153 -0.00155
O6 0.01227 -0.00486 -0.01979
O7 0.00174 -0.00016 -0.00059
O8 -0.03784 0.01048 0.09812
O9 -0.01266 0.00474 -0.02774
O10 -0.00055 0.00144 0.00387
O11 0.01362 -0.00602 0.00778
O12 -0.00356 -0.00416 -0.00793
O13 0.00237 0.00207 -0.00128
O14 0.02041 -0.02377 0.03704
O15 -0.00004 0.00402 0.00335
O16 0.00109 0.00044 0.00167
O17 -0.00376 0.00808 0.00762
O18 0.14267 0.04289 0.07169
O19 0.01030 0.00183 0.00710
O20 -0.00784 0.00456 0.01240
O21 -0.01009 0.00075 0.00077
O22 -0.00561 0.00091 0.00881
O23 0.00403 -0.00057 0.00895
O24 0.00018 0.00130 0.00170
O25 0.00461 -0.00093 0.01257
O26 0.22405 -0.16042 0.42630
O27 0.00015 0.00052 -0.00163
O28 0.00134 -0.00410 -0.00104
O29 -0.00059 0.00716 0.00149
O30 0.01899 0.02360 -0.00984
O31 -0.00024 -0.00915 -0.00454
O32 -0.01441 -0.02684 -0.00357
O33 -0.03913 0.01117 -0.01250
O34 -0.00253 0.00015 0.00435
O35 0.03936 -0.01319 -0.00304
O36 0.00273 -0.00153 -0.00746
O37 0.00013 0.00119 0.00310
O38 0.00283 -0.00172 0.01963
O39 -0.00283 0.00085 -0.00693
O40 -0.00251 -0.00002 -0.01278
O41 -0.00705 -0.00155 0.00747
O42 -0.00142 -0.00504 -0.00321
V1 -0.00510 -0.00758 -0.00332
V2 -0.02512 -0.00753 0.00341
V3 -0.00004 0.00603 0.00868
V4 -0.33865 0.08881 -0.74555
V5 0.00380 -0.01250 -0.00987
V6 0.01155 0.00151 0.00185
V7 0.00756 -0.00396 -0.02281
V8 0.00190 0.00108 0.00512
V9 0.00139 0.01236 0.08729
V10 0.02523 -0.01696 0.01761
V11 -0.02440 0.01284 -0.00522
V12 0.00431 0.00524 0.01180
Nb1 -0.03384 0.02466 0.08439
Nb2 0.00153 -0.00543 -0.02335
Nb3 0.01589 0.01333 0.00860
Nb4 0.00228 -0.00454 -0.00941
Sn1 -0.00075 -0.00329 0.00794
Sn2 0.00519 0.03343 -0.01965

V4 moved by -0.00576 0.00137 -0.01378; energy -89164.359307
O1 -0.00395 -0.00932 0.00368
O2 0.00549 -0.00545 0.00596
O3 -0.00051 0.01246 0.00591
O4 0.00349 0.00263 0.00217
O5 -0.00124 -0.00194 0.00158
O6 -0.01349 0.00600 0.02282
O7 -0.00147 -0.00033 0.00236
O8 0.04192 -0.01269 -0.09939
O9 0.01262 -0.00466 0.02829
O10 0.00136 -0.00131 -0.00529
O11 -0.01195 0.00485 -0.00592
O12 0.00414 0.00323 0.00879
O13 -0.00250 -0.00389 0.00248
O14 -0.02084 0.02425 -0.03739
O15 0.00066 -0.00178 -0.00242
O16 -0.00082 0.00122 -0.00305
O17 0.00364 -0.00525 -0.00714
O18 -0.14843 -0.04731 -0.06970
O19 -0.01095 -0.00092 -0.00759
O20 0.00776 -0.00470 -0.01274
O21 0.01095 0.00020 -0.00054
O22 0.00599 -0.00140 -0.00936
O23 -0.00480 0.00090 -0.00844
O24 -0.00040 -0.00004 -0.00288
O25 -0.00448 0.00114 -0.01465
O26 -0.20588 0.14596 -0.38797
O27 -0.00054 -0.00048 -0.00063
O28 -0.00116 0.00390 0.00141
O29 0.00087 -0.00642 -0.00073
O30 -0.01806 -0.02307 0.00908
O31 -0.00033 0.00972 0.00495
O32 0.01307 0.02662 0.00469
O33 0.04056 -0.01063 0.01250
O34 0.00198 0.00011 -0.00360
O35 -0.04065 0.01370 0.00302
O36 -0.00344 0.00176 0.00761
O37 0.00068 -0.00097 -0.00206
O38 -0.00275 0.00195 -0.01899
O39 0.00263 -0.00088 0.00668
O40 0.00192 -0.00065 0.01288
O41 0.00816 0.00200 -0.00632
O42 0.00225 0.00453 0.00509
V1 0.00624 0.00767 0.00497
V2 0.02490 0.00714 -0.00516
V3 -0.00009 -0.00458 -0.00795
V4 0.32117 -0.06966 0.70909
V5 -0.00430 0.01039 0.00803
V6 -0.01228 -0.00027 -0.00131
V7 -0.00896 0.00198 0.02008
V8 -0.00303 -0.00140 -0.00417
V9 -0.00363 -0.01330 -0.08787
V10 -0.02454 0.01619 -0.01974
V11 0.02473 -0.01147 0.00479
V12 -0.00528 -0.00537 -0.01430
Nb1 0.03334 -0.02418 -0.08806
Nb2 -0.00171 0.00306 0.02493
Nb3 -0.01454 -0.01228 -0.00806
Nb4 0.00078 0.00310 0.00885
Sn1 0.00139 0.00447 -0.00884
Sn2 -0.00567 -0.03456 0.01958

V5 moved by 0.01500 0.00000 -0.00001; energy -89164.359755
O1 0.00119 -0.00271 -0.00043
O2 0.00014 0.00055 0.00000
O3 0.00383 0.00198 -0.00037
O4 -0.00383 -0.00257 0.00153
O5 -0.00125 -0.00082 0.00012
O6 -0.00592 0.00303 0.01183
O7 0.00062 -0.00039 0.00239
O8 0.00860 -0.00105 -0.00654
O9 0.00030 0.00042 -0.00063
O10 0.00044 0.00015 -0.00154
O11 0.01242 -0.00936 0.02567
O12 -0.01263 0.00317 -0.01866
O13 -0.00232 -0.00242 0.00075
O14 -0.00236 0.01203 0.00014
O15 0.04559 -0.02059 -0.00596
O16 -0.02805 -0.01300 -0.00191
O17 -0.00437 -0.02930 -0.00610
O18 -0.00187 0.01663 -0.00195
O19 0.36581 -0.13160 0.04180
O20 -0.00211 -0.00230 0.00107
O21 -0.03189 0.00905 -0.00249
O22 0.00521 -0.00899 -0.00471
O23 0.00323 -0.00252 0.00174
O24 -0.00397 0.00539 0.00144
O25 -0.00047 0.00035 -0.00275
O26 0.00242 0.00854 0.00426
O27 -0.00005 -0.00120 -0.00226
O28 -0.00138 -0.00487 0.00457
O29 -0.00104 -0.00609 -0.00646
O30 0.00148 0.00302 0.00346
O31 0.00024 0.00421 -0.00027
O32 -0.00215 -0.00040 0.00083
O33 0.00797 -0.00215 0.00051
O34 -0.01955 0.01088 0.00274
O35 -0.00685 0.00357 -0.00050
O36 0.00267 -0.00136 -0.00629
O37 0.06008 -0.01459 0.04438
O38 -0.00798 0.00270 0.01247
O39 0.00030 -0.00074 -0.00045
O40 0.00077 -0.00128 0.00298
O41 0.13517 0.09323 -0.03582
O42 -0.00135 0.00494 0.00199
V1 0.00113 0.00533 0.00269
V2 0.00706 -0.00302 -0.02300
V3 -0.00293 0.00050 0.00090
V4 -0.00985 -0.02631 0.00597
V5 -0.72325 0.03815 -0.03310
V6 0.00228 -0.00204 -0.00068
V7 0.07074 0.06703 -0.03712
V8 0.00679 -0.00143 0.02522
V9 -0.00346 -0.00409 -0.00453
V10 -0.00116 0.00759 0.00562
V11 0.00480 -0.00397 0.00122
V12 0.00584 -0.00395 0.00920
Nb1 -0.01612 0.00226 -0.01220
Nb2 -0.00354 0.02686 0.00427
Nb3 0.00183 0.01199 -0.00694
Nb4 0.03582 -0.01213 -0.00912
Sn1 0.00255 0.00037 -0.00687
Sn2 0.10441 -0.02671 0.01794

V5 moved by -0.01500 0.00000 0.00001; energy -89164.359635
O1 -0.00034 0.00223 -0.00010
O2 -0.00022 -0.00142 -0.00064
O3 -0.00399 -0.00312 0.00056
O4 0.00420 0.00227 -0.00044
O5 0.00014 0.00045 0.00002
O6 0.00445 -0.00173 -0.00836
O7 -0.00031 -0.00015 -0.00056
O8 -0.00967 0.00110 0.00945
O9 0.00007 -0.00047 0.00170
O10 0.00008 -0.00010 -0.00193
O11 -0.01102 0.00826 -0.02404
O12 0.01348 -0.00416 0.02015
O13 0.00221 0.00057 0.00046
O14 0.00145 -0.01155 -0.00167
O15 -0.04602 0.02321 0.00671
O16 0.02825 0.01449 0.00046
O17 0.00426 0.03179 0.00641
O18 0.00050 -0.01722 0.00238
O19 -0.39625 0.14792 -0.04771
O20 0.00249 0.00178 -0.00229
O21 0.03336 -0.00843 0.00285
O22 -0.00496 0.00849 0.00407
O23 -0.00431 0.00286 -0.00151
O24 0.00386 -0.00418 -0.00209
O25 0.00078 -0.00025 0.00059
O26 -0.00260 -0.00872 -0.00056
O27 -0.00037 0.00120 -0.00001
O28 0.00146 0.00486 -0.00427
O29 0.00127 0.00640 0.00688
O30 -0.00144 -0.00391 -0.00362
O31 -0.00063 -0.00332 0.00094
O32 0.00155 0.00165 0.00008
O33 -0.00475 0.00228 -0.00015
O34 0.01901 -0.01044 -0.00279
O35 0.00420 -0.00255 0.00043
O36 -0.00355 0.00168 0.00695
O37 -0.06051 0.01604 -0.04450
O38 0.00800 -0.00253 -0.01281
O39 -0.00019 0.00068 0.00046
O40 -0.00129 0.00065 -0.00238
O41 -0.12630 -0.08289 0.03254
O42 0.00214 -0.00517 -0.00003
V1 0.00012 -0.00523 -0.00096
V2 -0.00638 0.00288 0.02176
V3 0.00272 0.00096 -0.00036
V4 0.01175 0.02477 -0.00726
V5 0.74841 -0.06980 0.04323
V6 -0.00242 0.00288 0.00239
V7 -0.07222 -0.06810 0.03453
V8 -0.00898 0.00144 -0.02427
V9 0.00095 0.00297 0.00324
V10 0.00093 -0.00772 -0.00787
V11 -0.00405 0.00500 -0.00172
V12 -0.00689 0.00389 -0.01239
Nb1 0.01577 -0.00195 0.00715
Nb2 0.00375 -0.02758 -0.00222
Nb3 -0.00069 -0.01138 0.00725
Nb4 -0.03281 0.01156 0.00867
Sn1 -0.00184 0.00073 0.00534
Sn2 -0.10658 0.02611 -0.01815

V5 moved by 0.00551 0.01395 0.00004; energy -89164.360698
O1 -0.00094 -0.01394 -0.00220
O2 0.00237 0.00031 -0.00025
O3 0.00288 0.00998 0.00592
O4 -0.00037 0.00192 0.00182
O5 -0.00393 0.00103 0.00012
O6 -0.00270 0.00131 0.00774
O7 -0.00095 0.00198 0.00022
O8 0.00206 -0.00396 0.00590
O9 0.00380 -0.00164 0.00423
O10 -0.00029 -0.00033 -0.00350
O11 0.01255 -0.01184 0.03097
O12 0.00039 0.00031 0.00723
O13 -0.00875 -0.00959 0.00422
O14 0.00162 -0.00880 -0.00170
O15 -0.01072 0.15837 0.11619
O16 -0.00077 0.00748 -0.00219
O17 -0.01474 -0.06764 -0.01121
O18 0.00010 0.00044 0.00025
O19 0.01213 0.04204 -0.00359
O20 0.00719 -0.01706 -0.01946
O21 -0.02937 0.00731 -0.00154
O22 -0.01420 -0.00984 0.01849
O23 -0.01469 -0.00459 -0.01533
O24 0.00192 0.00664 0.00173
O25 0.01166 -0.01504 0.01832
O26 0.00610 -0.00773 0.00204
O27 0.00167 0.00304 -0.00499
O28 -0.00336 0.01277 0.00284
O29 0.00052 -0.00063 -0.00578
O30 0.00140 -0.00026 -0.00104
O31 0.00063 0.00113 0.00157
O32 -0.00557 -0.00459 -0.00001
O33 0.00232 -0.00222 -0.00146
O34 0.00593 0.00436 -0.00287
O35 0.00457 -0.00270 0.00050
O36 -0.00153 0.00175 0.00370
O37 0.01382 0.05498 -0.05799
O38 -0.00169 0.00068 -0.00552
O39 0.00134 0.00005 0.00195
O40 0.00085 -0.00110 0.00447
O41 0.12620 0.13467 -0.04335
O42 0.00084 -0.00758 0.00099
V1 0.00678 0.00521 0.01694
V2 0.00347 -0.00954 -0.00133
V3 -0.00167 -0.01273 0.00123
V4 -0.01014 0.01299 -0.00505
V5 -0.23182 -0.55574 0.03374
V6 -0.00741 0.00963 0.01087
V7 0.09063 0.10517 -0.04228
V8 -0.00968 -0.00287 -0.00439
V9 -0.00501 0.00737 0.00498
V10 0.00473 0.00953 0.00183
V11 -0.00251 0.01052 -0.01548
V12 0.00019 0.00162 -0.00765
Nb1 -0.01582 0.00958 -0.02515
Nb2 0.04085 0.16698 -0.00865
Nb3 0.01782 -0.00132 -0.01793
Nb4 -0.00463 -0.00575 0.00206
Sn1 0.00083 -0.00434 -0.00386
Sn2 0.01306 -0.00782 0.00274

V5 moved by -0.00551 -0.01395 -0.00004; energy -89164.360756
O1 0.00183 0.01354 0.00171
O2 -0.00247 -0.00116 -0.00039
O3 -0.00301 -0.01130 -0.00573
O4 0.00060 -0.00229 -0.00074
O5 0.00295 -0.00147 0.00002
O6 0.00109 0.00004 -0.00401
O7 0.00110 -0.00250 0.00163
O8 -0.00298 0.00396 -0.00309
O9 -0.00333 0.00158 -0.00305
O10 0.00081 0.00038 0.00021
O11 -0.01108 0.01066 -0.02914
O12 0.00006 -0.00118 -0.00643
O13 0.00862 0.00777 -0.00305
O14 -0.00248 0.00910 0.00017
O15 0.01411 -0.17097 -0.12609
O16 0.00051 -0.00622 0.00070
O17 0.01473 0.07058 0.01163
O18 -0.00138 -0.00065 0.00014
O19 -0.01099 -0.04198 0.00239
O20 -0.00699 0.01675 0.01852
O21 0.03033 -0.00642 0.00178
O22 0.01492 0.00956 -0.01965
O23 0.01389 0.00498 0.01582
O24 -0.00217 -0.00539 -0.00256
O25 -0.01165 0.01538 -0.02085
O26 -0.00599 0.00753 0.00173
O27 -0.00200 -0.00302 0.00276
O28 0.00347 -0.01310 -0.00245
O29 -0.00012 0.00164 0.00630
O30 -0.00137 -0.00063 0.00096
O31 -0.00123 -0.00101 -0.00107
O32 0.00513 0.00600 0.00091
O33 0.00053 0.00248 0.00173
O34 -0.00609 -0.00419 0.00311
O35 -0.00693 0.00366 -0.00052
O36 0.00081 -0.00152 -0.00341
O37 -0.01083 -0.05420 0.05810
O38 0.00162 -0.00044 0.00553
O39 -0.00152 0.00004 -0.00224
O40 -0.00140 0.00046 -0.00391
O41 -0.11044 -0.12259 0.03767
O42 -0.00011 0.00751 0.00098
V1 -0.00577 -0.00510 -0.01542
V2 -0.00269 0.00945 -0.00047
V3 0.00156 0.01430 -0.00058
V4 0.01156 -0.01467 0.00374
V5 0.20876 0.55672 -0.01498
V6 0.00738 -0.00895 -0.00944
V7 -0.09087 -0.10629 0.03912
V8 0.00762 0.00281 0.00506
V9 0.00244 -0.00861 -0.00627
V10 -0.00470 -0.01010 -0.00419
V11 0.00323 -0.00914 0.01543
V12 -0.00103 -0.00183 0.00493
Nb1 0.01528 -0.00919 0.01982
Nb2 -0.04117 -0.17038 0.01070
Nb3 -0.01717 0.00228 0.01856
Nb4 0.00764 0.00549 -0.00206
Sn1 -0.00004 0.00551 0.00238
Sn2 -0.01256 0.00633 -0.00242

V5 moved by 0.00576 -0.00137 0.01378; energy -89164.359285
O1 -0.00012 -0.00244 -0.00294
O2 0.00037 -0.00041 -0.00131
O3 0.00111 0.00119 -0.01058
O4 0.00195 0.00086 -0.00139
O5 -0.00461 0.00119 -0.00125
O6 0.00148 -0.00006 -0.00344
O7 0.00247 -0.00056 -0.00120
O8 -0.00059 0.00276 -0.00121
O9 -0.00822 0.00305 -0.01178
O10 -0.00056 0.00007 -0.00827
O11 -0.00166 0.00094 -0.00430
O12 -0.00838 0.00294 -0.01534
O13 -0.00273 -0.00281 0.00208
O14 -0.00212 0.00978 0.00059
O15 0.00724 0.04835 0.10074
O16 -0.01746 -0.01072 0.00038
O17 -0.00205 -0.00689 0.00238
O18 0.00118 0.00979 -0.00039
O19 0.19438 -0.08006 0.07158
O20 0.00473 -0.00511 -0.00886
O21 0.00205 -0.00040 0.00058
O22 -0.00572 0.00648 0.01863
O23 -0.00496 -0.00183 -0.00569
O24 0.00484 -0.00135 0.00509
O25 0.01273 -0.00681 0.02046
O26 0.00241 0.00247 0.01230
O27 0.00019 0.00020 -0.00503
O28 0.00603 -0.00285 -0.00022
O29 -0.00940 -0.02475 -0.00844
O30 0.00832 -0.00065 -0.00013
O31 -0.00071 0.02822 0.00305
O32 0.00002 0.00123 0.00064
O33 0.01069 -0.00461 0.00107
O34 -0.03239 0.01352 0.01979
O35 -0.00992 0.00419 -0.00062
O36 0.00538 -0.00437 -0.02170
O37 0.03691 -0.08183 0.45377
O38 -0.00323 0.00090 0.01500
O39 -0.00849 0.00190 -0.01237
O40 0.00203 0.00038 -0.00119
O41 0.00629 -0.01274 0.04112
O42 0.00136 -0.00351 -0.00035
V1 0.00590 0.00225 0.01043
V2 -0.01292 0.00483 -0.00891
V3 -0.00110 0.00291 0.02081
V4 -0.00284 -0.01764 -0.00709
V5 -0.31968 0.12065 -0.72069
V6 -0.00282 0.00278 0.01061
V7 -0.00665 -0.00425 0.00462
V8 0.07456 -0.01960 0.06490
V9 -0.00399 0.00178 -0.00232
V10 0.00070 0.01827 0.01407
V11 0.00578 -0.01727 -0.01949
V12 -0.00461 0.00105 0.02158
Nb1 0.00613 -0.00746 0.01350
Nb2 0.00920 0.05324 -0.02442
Nb3 -0.01069 -0.00974 -0.00379
Nb4 0.02266 -0.00454 -0.02448
Sn1 -0.00118 -0.00058 0.00280
Sn2 0.05071 -0.01238 0.00662

V5 moved by -0.00576 0.00137 -0.01378; energy -89164.359486
O1 0.00094 0.00197 0.00232
O2 -0.00057 -0.00061 0.00061
O3 -0.00132 -0.00215 0.01099
O4 -0.00141 -0.00113 0.00239
O5 0.00356 -0.00159 0.00133
O6 -0.00300 0.00139 0.00686
O7 -0.00192 -0.00006 0.00304
O8 -0.00051 -0.00267 0.00397
O9 0.00818 -0.00296 0.01227
O10 0.00102 0.00001 0.00434
O11 0.00278 -0.00187 0.00541
O12 0.00917 -0.00387 0.01659
O13 0.00265 0.00101 -0.00087
O14 0.00120 -0.00942 -0.00213
O15 -0.00639 -0.05071 -0.09993
O16 0.01712 0.01193 -0.00185
O17 0.00206 0.00985 -0.00188
O18 -0.00241 -0.01013 0.00080
O19 -0.20433 0.08470 -0.07032
O20 -0.00433 0.00474 0.00764
O21 -0.00042 0.00112 -0.00026
O22 0.00624 -0.00688 -0.01912
O23 0.00400 0.00218 0.00596
O24 -0.00494 0.00244 -0.00607
O25 -0.01213 0.00690 -0.02207
O26 -0.00256 -0.00248 -0.00801
O27 -0.00074 -0.00033 0.00285
O28 -0.00579 0.00267 0.00058
O29 0.00906 0.02313 0.00861
O30 -0.00796 -0.00014 0.00006
O31 0.00047 -0.02525 -0.00213
O32 -0.00061 -0.00008 0.00028
O33 -0.00663 0.00440 -0.00048
O34 0.03156 -0.01320 -0.01970
O35 0.00633 -0.00281 0.00035
O36 -0.00644 0.00460 0.02226
O37 -0.03532 0.07442 -0.41637
O38 0.00316 -0.00066 -0.01474
O39 0.00934 -0.00241 0.01333
O40 -0.00244 -0.00102 0.00174
O41 -0.00433 0.01379 -0.03956
O42 -0.00053 0.00335 0.00229
V1 -0.00466 -0.00207 -0.00862
V2 0.01323 -0.00496 0.00718
V3 0.00068 -0.00138 -0.02105
V4 0.00456 0.01591 0.00566
V5 0.32607 -0.11420 0.67815
V6 0.00287 -0.00203 -0.00865
V7 0.00411 0.00141 -0.00623
V8 -0.07455 0.01911 -0.06301
V9 0.00146 -0.00288 0.00085
V10 -0.00123 -0.01733 -0.01559
V11 -0.00451 0.01704 0.01821
V12 0.00330 -0.00106 -0.02435
Nb1 -0.00583 0.00753 -0.01792
Nb2 -0.00972 -0.05488 0.02617
Nb3 0.01145 0.01044 0.00400
Nb4 -0.01943 0.00427 0.02410
Sn1 0.00174 0.00184 -0.00398
Sn2 -0.05137 0.01105 -0.00630

V6 moved by 0.01500 0.00000 -0.00001; energy -89164.359947
O1 -0.00763 0.00127 0.00211
O2 0.32392 0.14451 0.04166
O3 -0.00199 -0.00234 -0.00061
O4 0.00062 -0.00014 0.00139
O5 -0.02741 0.00332 -0.00202
O6 -0.00595 0.00078 0.00646
O7 0.02269 -0.01038 0.00756
O8 -0.00876 0.00359 0.00687
O9 -0.00878 0.00384 0.00504
O10 0.15900 -0.06950 0.15287
O11 -0.00732 -0.00410 0.00110
O12 -0.00119 0.00196 -0.00513
O13 -0.00722 -0.00659 0.00434
O14 -0.00319 0.00022 -0.00671
O15 0.00154 0.02004 0.00605
O16 -0.00501 -0.00315 -0.00219
O17 -0.00681 -0.01168 0.00343
O18 -0.00024 0.00501 -0.00572
O19 -0.00704 0.00399 -0.00200
O20 0.12689 -0.02532 -0.08401
O21 0.00888 -0.00488 0.00038
O22 -0.01176 0.00641 0.01888
O23 -0.01345 0.00513 -0.00844
O24 -0.00537 -0.00898 -0.02140
O25 0.00769 -0.00141 0.01086
O26 -0.00128 0.00065 0.00340
O27 0.00002 0.00757 -0.00289
O28 0.00037 -0.00437 0.00002
O29 -0.00011 -0.00074 0.00074
O30 -0.00515 -0.01188 -0.00136
O31 -0.00043 0.00708 0.00354
O32 0.00775 0.01130 -0.00348
O33 0.01769 -0.00327 0.00800
O34 0.00486 -0.00068 -0.00553
O35 -0.01465 0.00439 -0.00426
O36 -0.00481 0.00325 0.00736
O37 0.00254 0.00002 0.00405
O38 -0.00061 -0.00037 -0.00497
O39 0.00065 0.00054 0.00259
O40 0.00162 -0.01041 0.03139
O41 -0.00088 -0.00160 0.00123
O42 0.04343 -0.03271 0.00090
V1 0.02949 -0.01525 0.00645
V2 0.00801 0.00797 0.00168
V3 -0.01089 -0.00580 0.00105
V4 0.01088 -0.00760 0.00746
V5 0.00212 -0.01010 -0.00596
V6 -0.70523 -0.03747 -0.08443
V7 -0.00055 0.01585 -0.00323
V8 -0.00298 -0.00321 -0.00262
V9 -0.01336 0.00550 0.02964
V10 0.00459 0.00156 -0.01543
V11 0.00949 -0.00171 -0.00783
V12 0.00650 -0.02010 -0.00478
Nb1 0.02647 -0.00053 -0.00670
Nb2 0.03471 -0.03160 -0.07661
Nb3 -0.00652 0.00026 -0.02100
Nb4 0.00739 0.00379 0.01905
Sn1 0.02940 0.07960 -0.01621
Sn2 -0.00260 -0.00152 0.00798

V6 moved by -0.01500 0.00000 0.00001; energy -89164.360033
O1 0.00864 -0.00169 -0.00264
O2 -0.30227 -0.13083 -0.03836
O3 0.00186 0.00121 0.00077
O4 -0.00060 -0.00045 -0.00032
O5 0.02623 -0.00389 0.00216
O6 0.00434 0.00060 -0.00275
O7 -0.02244 0.00979 -0.00569
O8 0.00773 -0.00349 -0.00414
O9 0.00908 -0.00377 -0.00370
O10 -0.15950 0.07324 -0.16386
O11 0.00884 0.00315 0.00052
O12 0.00193 -0.00295 0.00660
O13 0.00710 0.00476 -0.00312
O14 0.00229 0.00005 0.00507
O15 -0.00087 -0.01775 -0.00520
O16 0.00485 0.00450 0.00070
O17 0.00678 0.01429 -0.00320
O18 -0.00105 -0.00534 0.00607
O19 0.00618 -0.00314 0.00137
O20 -0.13038 0.02818 0.09106
O21 -0.00788 0.00580 -0.00013
O22 0.01223 -0.00692 -0.01965
O23 0.01253 -0.00481 0.00871
O24 0.00519 0.01006 0.02053
O25 -0.00761 0.00167 -0.01339
O26 0.00111 -0.00069 0.00034
O27 -0.00049 -0.00772 0.00071
O28 -0.00023 0.00420 0.00033
O29 0.00037 0.00128 -0.00018
O30 0.00522 0.01095 0.00112
O31 -0.00006 -0.00630 -0.00291
O32 -0.00824 -0.01000 0.00434
O33 -0.01416 0.00337 -0.00746
O34 -0.00505 0.00079 0.00572
O35 0.01161 -0.00326 0.00414
O36 0.00426 -0.00309 -0.00734
O37 -0.00174 0.00013 -0.00316
O38 0.00059 0.00057 0.00485
O39 -0.00072 -0.00056 -0.00267
O40 -0.00208 0.00959 -0.03061
O41 0.00217 0.00208 -0.00023
O42 -0.04260 0.03223 0.00116
V1 -0.02830 0.01558 -0.00475
V2 -0.00727 -0.00804 -0.00336
V3 0.01073 0.00737 -0.00057
V4 -0.00905 0.00580 -0.00844
V5 -0.00271 0.00807 0.00432
V6 0.68777 0.01468 0.08057
V7 -0.00092 -0.01779 0.00106
V8 0.00164 0.00303 0.00383
V9 0.01094 -0.00642 -0.03028
V10 -0.00488 -0.00189 0.01281
V11 -0.00846 0.00268 0.00754
V12 -0.00757 0.02098 0.00211
Nb1 -0.02689 0.00051 0.00159
Nb2 -0.03492 0.02938 0.07923
Nb3 0.00733 0.00047 0.02117
Nb4 -0.00446 -0.00387 -0.01894
Sn1 -0.02829 -0.07651 0.01450
Sn2 0.00214 0.00015 -0.00793

V6 moved by 0.00551 0.01395 0.00004; energy -89164.359950
O1 -0.00048 0.00645 0.00119
O2 0.27232 0.18597 0.03094
O3 0.00032 -0.00957 -0.00319
O4 -0.02885 -0.02980 -0.00044
O5 -0.01227 -0.00534 -0.00052
O6 -0.00404 0.00113 0.00256
O7 0.01897 -0.02207 0.00820
O8 -0.00210 0.00226 0.00033
O9 0.00019 0.00550 0.00021
O10 -0.00353 0.06953 -0.04923
O11 -0.00769 -0.00215 0.00485
O12 0.00909 -0.01282 0.02734
O13 0.00032 0.00041 0.00086
O14 -0.00395 0.00693 -0.00459
O15 0.00084 -0.00424 -0.00251
O16 -0.00568 -0.00621 0.00112
O17 0.00197 0.01126 0.00159
O18 0.00911 0.00900 0.00429
O19 0.00324 -0.00105 0.00171
O20 0.02114 0.03724 -0.00725
O21 -0.00542 -0.00067 0.00435
O22 -0.00232 0.00204 0.00357
O23 -0.00173 0.00077 -0.00225
O24 -0.00777 -0.00974 -0.01582
O25 0.00016 0.00094 -0.00149
O26 -0.00014 0.00075 0.00091
O27 0.00655 0.00112 -0.00325
O28 0.00031 -0.00941 -0.00151
O29 0.00143 0.00482 0.00072
O30 -0.00350 0.00372 -0.00398
O31 -0.00023 -0.00287 -0.00081
O32 -0.00014 0.00010 0.00160
O33 -0.00264 0.00631 0.00119
O34 0.00388 -0.00245 -0.00524
O35 0.00215 0.00038 0.00079
O36 0.01861 -0.01255 -0.02513
O37 0.00017 -0.00065 -0.00182
O38 -0.00031 -0.00005 0.00017
O39 0.00612 -0.00337 0.00676
O40 -0.00288 -0.01073 0.01655
O41 -0.00268 -0.00338 0.00218
O42 -0.01352 0.20293 0.01693
V1 0.00343 -0.00515 0.00223
V2 0.00619 0.00496 0.00325
V3 -0.02447 0.01898 -0.00263
V4 -0.00252 -0.01649 0.00422
V5 -0.00172 0.00585 0.00175
V6 -0.29468 -0.63797 0.00130
V7 0.00902 -0.00237 -0.01407
V8 -0.01165 0.00767 0.01409
V9 -0.00116 -0.00690 -0.00802
V10 0.00079 -0.01152 -0.00268
V11 -0.00111 0.00123 0.00061
V12 -0.01352 0.12731 0.01248
Nb1 0.01158 -0.00333 -0.00138
Nb2 -0.00367 -0.00706 0.00760
Nb3 -0.00054 0.00939 -0.01011
Nb4 0.01038 0.00471 0.01383
Sn1 0.04956 0.09876 -0.01368
Sn2 -0.00097 0.00142 -0.02065

V6 moved by -0.00551 -0.01395 -0.00004; energy -89164.359922
O1 0.00128 -0.00689 -0.00166
O2 -0.25129 -0.17886 -0.02865
O3 -0.00050 0.00817 0.00331
O4 0.02906 0.02958 0.00153
O5 0.01098 0.00499 0.00065
O6 0.00240 0.00022 0.00126
O7 -0.01841 0.02105 -0.00617
O8 0.00102 -0.00219 0.00257
O9 0.00022 -0.00559 0.00115
O10 0.00520 -0.07162 0.04500
O11 0.00937 0.00111 -0.00328
O12 -0.00849 0.01202 -0.02628
O13 -0.00043 -0.00225 0.00035
O14 0.00306 -0.00667 0.00299
O15 -0.00014 0.00687 0.00345
O16 0.00553 0.00761 -0.00267
O17 -0.00211 -0.00899 -0.00132
O18 -0.01053 -0.00952 -0.00400
O19 -0.00413 0.00192 -0.00237
O20 -0.01995 -0.03797 0.00645
O21 0.00663 0.00154 -0.00421
O22 0.00271 -0.00255 -0.00425
O23 0.00066 -0.00036 0.00248
O24 0.00754 0.01084 0.01473
O25 -0.00003 -0.00073 -0.00088
O26 0.00005 -0.00076 0.00316
O27 -0.00680 -0.00091 0.00091
O28 -0.00018 0.00929 0.00190
O29 -0.00116 -0.00420 -0.00017
O30 0.00335 -0.00522 0.00398
O31 -0.00028 0.00350 0.00145
O32 -0.00004 0.00184 -0.00081
O33 0.00618 -0.00625 -0.00083
O34 -0.00410 0.00262 0.00552
O35 -0.00502 0.00072 -0.00088
O36 -0.01934 0.01283 0.02539
O37 0.00078 0.00073 0.00294
O38 0.00028 0.00025 -0.00045
O39 -0.00633 0.00344 -0.00693
O40 0.00244 0.01001 -0.01550
O41 0.00396 0.00384 -0.00117
O42 0.01924 -0.22350 -0.01700
V1 -0.00205 0.00504 -0.00046
V2 -0.00528 -0.00494 -0.00490
V3 0.02381 -0.01735 0.00330
V4 0.00437 0.01494 -0.00552
V5 0.00110 -0.00805 -0.00358
V6 0.26502 0.65419 -0.00002
V7 -0.01068 0.00075 0.01212
V8 0.01037 -0.00792 -0.01313
V9 -0.00160 0.00594 0.00751
V10 -0.00107 0.01129 0.00014
V11 0.00199 -0.00013 -0.00097
V12 0.01305 -0.12888 -0.01548
Nb1 -0.01204 0.00380 -0.00398
Nb2 0.00402 0.00436 -0.00619
Nb3 0.00111 -0.00887 0.01001
Nb4 -0.00740 -0.00496 -0.01363
Sn1 -0.04792 -0.09641 0.01192
Sn2 0.00051 -0.00277 0.02121

V6 moved by 0.00576 -0.00137 0.01378; energy -89164.359436
O1 -0.00330 0.00695 0.00722
O2 0.13736 0.04753 0.06364
O3 -0.00032 0.00159 0.00294
O4 0.00059 -0.00037 0.00238
O5 -0.01027 0.00022 0.00080
O6 -0.00683 0.00184 0.01158
O7 0.00967 0.00094 0.00739
O8 -0.00834 0.00420 0.01429
O9 0.00579 -0.00136 0.01511
O10 0.22245 -0.15512 0.37318
O11 0.00540 -0.00146 0.01056
O12 0.00092 0.00035 0.00300
O13 0.00456 0.00372 -0.00221
O14 -0.00233 -0.00481 -0.00522
O15 0.00072 -0.01294 -0.00532
O16 -0.00302 -0.00149 -0.00294
O17 0.00508 0.01163 -0.00375
O18 -0.00716 0.00526 -0.00682
O19 0.00090 0.00073 -0.00138
O20 -0.03845 0.01229 0.09675
O21 0.00090 0.00228 -0.00171
O22 0.01307 -0.00624 -0.02020
O23 0.01229 -0.00531 0.00751
O24 -0.00357 -0.00360 -0.00786
O25 -0.01211 0.00474 -0.02978
O26 -0.00123 -0.00021 0.00564
O27 -0.00730 -0.00158 0.00527
O28 0.00114 -0.00783 -0.00132
O29 -0.00019 -0.01033 -0.00446
O30 -0.01522 -0.02510 -0.00375
O31 -0.00123 0.00667 0.00157
O32 0.01584 0.02402 -0.00917
O33 0.04646 -0.01314 -0.00346
O34 0.00244 -0.00132 -0.00702
O35 -0.03732 0.01170 -0.01083
O36 -0.00290 0.00050 0.00434
O37 -0.00203 0.00092 -0.00678
O38 -0.00244 0.00043 -0.01405
O39 -0.00010 0.00066 0.00235
O40 0.00178 -0.00270 0.01806
O41 0.00074 0.00051 0.00001
O42 0.02090 -0.02124 0.03654
V1 0.00861 -0.00335 -0.02021
V2 0.01866 0.01372 0.00743
V3 0.00300 -0.00918 -0.00778
V4 0.01459 -0.00028 0.00068
V5 -0.00035 0.00481 0.00780
V6 -0.33055 0.07455 -0.68649
V7 -0.00650 -0.00927 -0.00593
V8 0.00250 0.00154 0.00418
V9 -0.00309 0.00792 0.08226
V10 -0.02931 0.01400 -0.00643
V11 0.02188 -0.01533 0.01898
V12 0.00146 -0.00486 -0.00776
Nb1 0.00097 -0.00292 -0.02801
Nb2 -0.03573 0.02715 0.08712
Nb3 -0.02144 -0.00544 0.00564
Nb4 0.00688 0.00560 0.01451
Sn1 0.00669 0.03316 -0.01763
Sn2 -0.00162 -0.00538 0.00958

V6 moved by -0.00576 0.00137 -0.01378; energy -89164.359208
O1 0.00430 -0.00747 -0.00791
O2 -0.13438 -0.04490 -0.06597
O3 0.00019 -0.00282 -0.00285
O4 -0.00059 -0.00022 -0.00138
O5 0.00951 -0.00071 -0.00065
O6 0.00549 -0.00060 -0.00832
O7 -0.00964 -0.00155 -0.00570
O8 0.00756 -0.00423 -0.01191
O9 -0.00545 0.00134 -0.01431
O10 -0.24231 0.17054 -0.40996
O11 -0.00395 0.00038 -0.00885
O12 -0.00018 -0.00134 -0.00147
O13 -0.00466 -0.00554 0.00340
O14 0.00139 0.00540 0.00377
O15 -0.00006 0.01526 0.00623
O16 0.00296 0.00290 0.00155
O17 -0.00509 -0.00900 0.00411
O18 0.00538 -0.00576 0.00712
O19 -0.00179 0.00009 0.00078
O20 0.03387 -0.01026 -0.09395
O21 0.00021 -0.00139 0.00202
O22 -0.01276 0.00582 0.01969
O23 -0.01325 0.00568 -0.00716
O24 0.00349 0.00479 0.00728
O25 0.01245 -0.00458 0.02765
O26 0.00086 0.00014 -0.00331
O27 0.00702 0.00152 -0.00760
O28 -0.00101 0.00776 0.00169
O29 0.00050 0.01096 0.00516
O30 0.01607 0.02536 0.00327
O31 0.00069 -0.00601 -0.00110
O32 -0.01709 -0.02402 0.01038
O33 -0.04459 0.01361 0.00392
O34 -0.00270 0.00145 0.00737
O35 0.03541 -0.01099 0.01101
O36 0.00241 -0.00040 -0.00447
O37 0.00288 -0.00073 0.00777
O38 0.00249 -0.00021 0.01436
O39 -0.00001 -0.00075 -0.00252
O40 -0.00238 0.00208 -0.01813
O41 0.00050 -0.00011 0.00104
O42 -0.02064 0.02079 -0.03556
V1 -0.00768 0.00365 0.02210
V2 -0.01864 -0.01414 -0.00928
V3 -0.00323 0.01086 0.00847
V4 -0.01220 -0.00174 -0.00110
V5 -0.00021 -0.00673 -0.00956
V6 0.35318 -0.09527 0.72167
V7 0.00493 0.00742 0.00353
V8 -0.00386 -0.00169 -0.00298
V9 0.00102 -0.00869 -0.08380
V10 0.02969 -0.01466 0.00424
V11 -0.02140 0.01655 -0.01941
V12 -0.00269 0.00595 0.00511
Nb1 -0.00158 0.00322 0.02358
Nb2 0.03542 -0.02957 -0.08557
Nb3 0.02299 0.00633 -0.00518
Nb4 -0.00409 -0.00575 -0.01494
Sn1 -0.00595 -0.03209 0.01646
Sn2 0.00121 0.00401 -0.00983

V7 moved by 0.01500 0.00000 -0.00001; energy -89164.359619
O1 0.00071 0.00612 -0.00120
O2 -0.00186 -0.00143 0.00025
O3 -0.00186 -0.00523 -0.00545
O4 0.00210 0.00340 0.00486
O5 -0.00574 0.00299 0.00020
O6 0.00519 -0.00196 -0.01202
O7 0.00464 -0.00222 0.00108
O8 -0.01567 0.00759 0.00254
O9 -0.00459 0.00159 -0.00472
O10 0.00174 -0.00098 0.00218
O11 0.05857 -0.01583 0.06529
O12 -0.00853 0.00174 0.01393
O13 0.00073 -0.00118 -0.00119
O14 -0.00241 0.00957 0.00028
O15 -0.00280 -0.03045 -0.00629
O16 -0.00366 0.01830 -0.00451
O17 0.05060 -0.01555 -0.00283
O18 -0.02739 -0.01344 -0.00143
O19 -0.03313 0.00840 -0.00385
O20 0.00376 -0.00839 -0.00464
O21 0.38006 -0.14250 0.03113
O22 -0.00199 -0.00301 0.00070
O23 -0.00053 -0.00011 -0.00037
O24 0.00440 0.00907 0.00242
O25 0.00365 -0.00242 0.00070
O26 -0.00531 0.00490 -0.00017
O27 -0.00154 -0.00077 -0.00109
O28 -0.00164 0.00335 0.00080
O29 0.00328 0.00114 -0.00023
O30 -0.00326 -0.00197 0.00042
O31 -0.00002 -0.00215 -0.00007
O32 -0.00052 0.00117 0.00023
O33 0.00022 0.00079 0.00108
O34 0.00897 -0.00117 -0.00568
O35 -0.00045 -0.00040 -0.00008
O36 -0.00545 0.00228 0.00965
O37 0.00630 -0.00889 0.02170
O38 -0.01308 0.00291 -0.02113
O39 -0.00048 0.00012 -0.00143
O40 -0.00003 -0.00004 0.00161
O41 0.13024 0.07860 -0.04987
O42 -0.00107 -0.00700 0.00563
V1 0.00421 -0.00594 0.00032
V2 0.00449 -0.00274 0.01426
V3 0.00024 0.00702 0.00611
V4 0.03150 -0.01007 -0.00457
V5 0.07121 0.06811 -0.02927
V6 -0.00020 0.01126 -0.00495
V7 -0.74935 0.06340 -0.04599
V8 -0.00961 0.00261 -0.00745
V9 0.00047 -0.00108 -0.00444
V10 -0.00102 -0.00135 0.00256
V11 -0.00006 0.00509 0.00155
V12 0.00665 -0.00147 -0.02604
Nb1 0.02157 -0.00764 0.03589
Nb2 -0.00134 0.03260 0.00411
Nb3 0.00389 -0.00062 -0.00123
Nb4 -0.01055 -0.02799 0.00662
Sn1 -0.00142 -0.00374 -0.00579
Sn2 0.10719 -0.02443 0.01988

V7 moved by -0.01500 0.00000 0.00001; energy -89164.359766
O1 0.00011 -0.00646 0.00067
O2 0.00193 0.00070 -0.00089
O3 0.00156 0.00379 0.00557
O4 -0.00172 -0.00367 -0.00375
O5 0.00461 -0.00333 -0.00008
O6 -0.00661 0.00321 0.01511
O7 -0.00445 0.00176 0.00074
O8 0.01500 -0.00778 0.00043
O9 0.00478 -0.00159 0.00557
O10 -0.00102 0.00106 -0.00434
O11 -0.05624 0.01386 -0.06402
O12 0.00906 -0.00264 -0.01260
O13 -0.00080 -0.00065 0.00241
O14 0.00148 -0.00895 -0.00177
O15 0.00355 0.03305 0.00720
O16 0.00363 -0.01674 0.00302
O17 -0.04942 0.01737 0.00314
O18 0.02547 0.01264 0.00179
O19 0.03197 -0.00738 0.00313
O20 -0.00348 0.00811 0.00379
O21 -0.35048 0.12803 -0.02727
O22 0.00233 0.00268 -0.00121
O23 -0.00045 0.00057 0.00062
O24 -0.00449 -0.00775 -0.00314
O25 -0.00326 0.00267 -0.00282
O26 0.00502 -0.00501 0.00253
O27 0.00123 0.00088 -0.00121
O28 0.00177 -0.00340 -0.00044
O29 -0.00299 -0.00034 0.00088
O30 0.00360 0.00160 -0.00064
O31 -0.00050 0.00258 0.00054
O32 -0.00031 -0.00044 0.00075
O33 0.00186 -0.00040 -0.00082
O34 -0.00923 0.00137 0.00605
O35 -0.00130 0.00114 0.00007
O36 0.00472 -0.00204 -0.00941
O37 -0.00527 0.00893 -0.02035
O38 0.01288 -0.00262 0.02087
O39 0.00018 -0.00002 0.00102
O40 -0.00048 -0.00059 -0.00114
O41 -0.13643 -0.08776 0.05617
O42 0.00189 0.00629 -0.00365
V1 -0.00298 0.00590 0.00143
V2 -0.00408 0.00241 -0.01554
V3 -0.00032 -0.00556 -0.00527
V4 -0.02934 0.00839 0.00423
V5 -0.07189 -0.07081 0.02759
V6 -0.00032 -0.01001 0.00585
V7 0.72302 -0.03626 0.03411
V8 0.00830 -0.00285 0.00850
V9 -0.00276 0.00001 0.00323
V10 0.00134 0.00080 -0.00492
V11 0.00040 -0.00374 -0.00193
V12 -0.00769 0.00152 0.02299
Nb1 -0.02070 0.00777 -0.04055
Nb2 0.00044 -0.03646 -0.00185
Nb3 -0.00272 0.00138 0.00143
Nb4 0.01332 0.02741 -0.00686
Sn1 0.00212 0.00470 0.00438
Sn2 -0.10582 0.02263 -0.01929

V7 moved by 0.00551 0.01395 0.00004; energy -89164.360352
O1 0.00187 0.00638 0.00110
O2 -0.00567 -0.00561 -0.00074
O3 0.00128 0.00355 -0.00378
O4 0.00227 0.00029 -0.00102
O5 0.00563 -0.00321 -0.00031
O6 -0.00187 0.00213 0.00456
O7 -0.00069 -0.00187 -0.00094
O8 0.00394 0.00336 -0.00140
O9 0.00165 0.00145 0.00167
O10 0.00130 -0.00063 0.00286
O11 0.01038 0.04909 -0.02900
O12 -0.00146 0.00032 -0.00572
O13 0.00195 0.00219 -0.00437
O14 0.00117 -0.00630 -0.00142
O15 -0.01063 -0.07177 -0.01145
O16 0.00028 0.00067 -0.00050
O17 -0.00828 0.24133 0.14671
O18 -0.00080 0.00579 -0.00052
O19 -0.02909 0.00605 -0.00300
O20 -0.01419 -0.01024 0.01957
O21 0.00982 0.04697 -0.00093
O22 0.00767 -0.01732 -0.01568
O23 0.00912 -0.01372 0.01633
O24 0.00555 -0.00851 -0.00256
O25 -0.01601 -0.00670 -0.01778
O26 0.00080 0.00478 0.00353
O27 -0.00593 -0.00625 0.00139
O28 -0.00032 -0.00553 0.00062
O29 0.00246 0.01115 0.00625
O30 -0.00002 0.00193 0.00105
O31 -0.00094 -0.00942 -0.00239
O32 0.00172 0.00089 0.00089
O33 -0.00030 0.00246 -0.00134
O34 0.00296 -0.00594 0.00294
O35 -0.00435 0.00196 -0.00029
O36 -0.00090 0.00106 0.00345
O37 0.00617 -0.01202 0.02663
O38 0.00002 0.00133 0.00647
O39 0.00100 -0.00089 0.00182
O40 -0.00100 -0.00103 -0.00173
O41 0.11006 0.11807 -0.05503
O42 -0.00315 0.01290 0.00356
V1 -0.00428 0.00604 -0.01409
V2 0.00112 -0.00021 -0.00641
V3 0.00483 0.00641 0.00205
V4 -0.00339 -0.00553 0.00092
V5 0.08809 0.10504 -0.03175
V6 0.01574 -0.00356 -0.01716
V7 -0.21487 -0.61098 -0.02866
V8 -0.01020 0.00628 -0.01312
V9 -0.00052 -0.00470 -0.00358
V10 -0.00154 -0.01429 0.00159
V11 0.00598 0.00463 0.01601
V12 0.00155 -0.01060 -0.00074
Nb1 -0.00819 -0.01244 -0.00227
Nb2 0.04856 0.16693 -0.00789
Nb3 -0.00483 0.01015 0.00859
Nb4 -0.00977 0.01467 -0.00338
Sn1 -0.00312 0.01012 0.00781
Sn2 0.01136 -0.00710 0.00261

V7 moved by -0.00551 -0.01395 -0.00004; energy -89164.360392
O1 -0.00100 -0.00653 -0.00160
O2 0.00552 0.00474 0.00011
O3 -0.00156 -0.00507 0.00391
O4 -0.00189 -0.00065 0.00205
O5 -0.00670 0.00282 0.00045
O6 0.00036 -0.00082 -0.00114
O7 0.00099 0.00133 0.00281
O8 -0.00505 -0.00326 0.00436
O9 -0.00164 -0.00136 -0.00103
O10 -0.00071 0.00067 -0.00591
O11 -0.01044 -0.05040 0.03240
O12 0.00213 -0.00123 0.00670
O13 -0.00202 -0.00395 0.00547
O14 -0.00209 0.00681 -0.00011
O15 0.01140 0.07382 0.01220
O16 -0.00045 0.00041 -0.00095
O17 0.00603 -0.21909 -0.13362
O18 -0.00044 -0.00619 0.00094
O19 0.02834 -0.00521 0.00235
O20 0.01419 0.00964 -0.02020
O21 -0.01032 -0.04523 0.00199
O22 -0.00707 0.01675 0.01479
O23 -0.00990 0.01394 -0.01583
O24 -0.00594 0.00990 0.00164
O25 0.01618 0.00685 0.01544
O26 -0.00083 -0.00488 0.00000
O27 0.00555 0.00623 -0.00363
O28 0.00049 0.00527 -0.00029
O29 -0.00233 -0.01074 -0.00582
O30 0.00020 -0.00270 -0.00120
O31 0.00051 0.01021 0.00299
O32 -0.00225 0.00036 0.00003
O33 0.00313 -0.00220 0.00160
O34 -0.00329 0.00612 -0.00268
O35 0.00192 -0.00097 0.00028
O36 0.00014 -0.00081 -0.00321
O37 -0.00538 0.01220 -0.02569
O38 0.00009 -0.00112 -0.00631
O39 -0.00108 0.00089 -0.00195
O40 0.00050 0.00037 0.00231
O41 -0.12256 -0.12831 0.06395
O42 0.00393 -0.01292 -0.00163
V1 0.00534 -0.00598 0.01554
V2 -0.00059 0.00011 0.00480
V3 -0.00506 -0.00475 -0.00148
V4 0.00515 0.00380 -0.00219
V5 -0.08986 -0.10775 0.03077
V6 -0.01563 0.00415 0.01819
V7 0.23359 0.59990 0.00178
V8 0.00898 -0.00654 0.01430
V9 -0.00199 0.00348 0.00224
V10 0.00155 0.01392 -0.00352
V11 -0.00521 -0.00357 -0.01630
V12 -0.00266 0.01045 -0.00188
Nb1 0.00889 0.01251 -0.00212
Nb2 -0.04907 -0.16828 0.01046
Nb3 0.00560 -0.00929 -0.00823
Nb4 0.01313 -0.01495 0.00342
Sn1 0.00390 -0.00893 -0.00931
Sn2 -0.01271 0.00601 -0.00244

V7 moved by 0.00576 -0.00137 0.01378; energy -89164.359880
O1 -0.00274 0.03022 -0.00065
O2 -0.00094 -0.00013 0.00038
O3 -0.01367 -0.02583 -0.00983
O4 0.00812 0.00006 0.00101
O5 -0.00576 0.00297 0.00079
O6 0.00893 -0.00368 -0.02889
O7 0.00592 -0.00434 0.00091
O8 -0.03262 0.01321 0.02708
O9 -0.02814 0.00921 -0.02986
O10 0.00220 0.00014 -0.00169
O11 0.03312 -0.05033 0.35368
O12 -0.00337 -0.00001 0.01574
O13 0.00041 0.00009 -0.00501
O14 -0.00256 0.00931 0.00118
O15 0.00005 -0.00496 0.00348
O16 -0.00003 0.01006 -0.00218
O17 0.01035 0.06991 0.10249
O18 -0.01625 -0.01029 0.00109
O19 0.00391 -0.00165 0.00063
O20 -0.00550 0.00484 0.01816
O21 0.18118 -0.07414 0.05878
O22 0.00521 -0.00497 -0.00744
O23 0.01061 -0.00634 0.01909
O24 0.00300 0.00244 0.00897
O25 -0.00590 -0.00196 -0.00873
O26 0.00390 -0.00189 0.00829
O27 -0.00298 -0.00238 0.00057
O28 0.00124 -0.00446 -0.00209
O29 0.00071 -0.00578 -0.01392
O30 0.00109 0.00032 -0.00184
O31 -0.00065 -0.00177 -0.00238
O32 0.00078 0.00144 -0.00053
O33 0.00249 0.00052 -0.00279
O34 -0.00122 0.00311 -0.00132
O35 -0.00505 0.00213 -0.00158
O36 -0.00064 -0.00042 -0.00165
O37 -0.00148 0.00178 -0.00610
O38 -0.00916 0.00276 -0.01841
O39 -0.00468 0.00130 -0.00903
O40 -0.00077 -0.00024 -0.00418
O41 -0.00153 -0.01855 0.04453
O42 0.00406 -0.00083 0.00169
V1 0.00212 -0.01690 -0.01909
V2 -0.00488 0.00175 0.02705
V3 0.00161 0.01858 0.01331
V4 0.02102 -0.00444 -0.02607
V5 -0.01164 -0.00920 0.00627
V6 -0.00377 -0.00664 -0.00538
V7 -0.32578 0.07719 -0.62178
V8 0.00452 -0.00207 0.01018
V9 -0.00212 -0.00207 0.00088
V10 0.00234 0.00416 0.03401
V11 0.00521 0.00149 0.01130
V12 -0.01098 0.00329 -0.01286
Nb1 0.12651 -0.03380 0.08688
Nb2 0.01096 0.04966 -0.02095
Nb3 -0.00386 0.00314 0.00995
Nb4 0.00013 -0.01922 -0.00631
Sn1 -0.00208 0.00340 -0.00307
Sn2 0.04904 -0.00921 0.00724

V7 moved by -0.00576 0.00137 -0.01378; energy -89164.359729
O1 0.00373 -0.03092 0.00015
O2 0.00090 -0.00069 -0.00106
O3 0.01368 0.02459 0.01007
O4 -0.00804 -0.00036 0.00006
O5 0.00474 -0.00338 -0.00068
O6 -0.01036 0.00499 0.03268
O7 -0.00582 0.00393 0.00090
O8 0.03242 -0.01349 -0.02479
O9 0.02867 -0.00931 0.03110
O10 -0.00162 -0.00007 -0.00098
O11 -0.03697 0.05551 -0.38685
O12 0.00399 -0.00091 -0.01506
O13 -0.00063 -0.00205 0.00622
O14 0.00167 -0.00880 -0.00270
O15 0.00061 0.00727 -0.00269
O16 -0.00002 -0.00867 0.00073
O17 -0.01067 -0.06316 -0.10302
O18 0.01488 0.00979 -0.00068
O19 -0.00511 0.00257 -0.00130
O20 0.00564 -0.00523 -0.01921
O21 -0.17296 0.07195 -0.06080
O22 -0.00482 0.00444 0.00684
O23 -0.01164 0.00672 -0.01895
O24 -0.00308 -0.00129 -0.00984
O25 0.00612 0.00215 0.00653
O26 -0.00421 0.00189 -0.00534
O27 0.00272 0.00252 -0.00291
O28 -0.00114 0.00447 0.00250
O29 -0.00022 0.00683 0.01437
O30 -0.00088 -0.00091 0.00174
O31 0.00004 0.00190 0.00284
O32 -0.00150 -0.00050 0.00151
O33 0.00006 -0.00024 0.00312
O34 0.00094 -0.00292 0.00186
O35 0.00298 -0.00129 0.00155
O36 0.00000 0.00064 0.00177
O37 0.00277 -0.00188 0.00788
O38 0.00907 -0.00254 0.01849
O39 0.00427 -0.00113 0.00855
O40 0.00024 -0.00039 0.00474
O41 0.00229 0.01870 -0.04457
O42 -0.00338 0.00045 0.00022
V1 -0.00103 0.01720 0.02097
V2 0.00553 -0.00206 -0.02897
V3 -0.00175 -0.01735 -0.01247
V4 -0.01922 0.00265 0.02574
V5 0.01160 0.00784 -0.00884
V6 0.00366 0.00773 0.00661
V7 0.32355 -0.08648 0.66034
V8 -0.00601 0.00183 -0.00932
V9 -0.00027 0.00100 -0.00227
V10 -0.00225 -0.00458 -0.03637
V11 -0.00462 0.00010 -0.01165
V12 0.01031 -0.00342 0.01040
Nb1 -0.12874 0.03478 -0.09311
Nb2 -0.01132 -0.05252 0.02332
Nb3 0.00498 -0.00240 -0.00981
Nb4 0.00263 0.01896 0.00603
Sn1 0.00287 -0.00239 0.00177
Sn2 -0.04930 0.00792 -0.00733

V8 moved by 0.01500 0.00000 -0.00001; energy -89164.363366
O1 -0.00062 -0.00125 -0.00010
O2 0.00359 0.00476 -0.00007
O3 -0.00315 -0.02643 -0.01060
O4 -0.01303 -0.01123 0.00238
O5 0.00285 -0.00270 0.00161
O6 -0.00663 -0.00036 0.00622
O7 -0.02614 0.00886 -0.00237
O8 0.00116 -0.00123 -0.00393
O9 -0.00061 -0.00037 -0.00303
O10 -0.00085 0.00249 -0.00342
O11 -0.00510 0.00101 -0.00764
O12 0.00291 -0.00300 0.01026
O13 -0.00929 -0.00876 0.00495
O14 -0.00228 0.01403 0.00087
O15 -0.00125 -0.02348 -0.00966
O16 -0.01292 -0.00998 0.00102
O17 -0.00103 0.00044 0.00038
O18 0.00288 0.00494 0.00063
O19 -0.02448 0.00946 -0.00577
O20 0.00114 -0.00128 -0.00459
O21 0.00327 -0.00194 0.00190
O22 -0.00534 -0.00201 0.00274
O23 -0.00615 0.00192 -0.00834
O24 0.00246 -0.00223 0.00819
O25 0.00035 0.00027 -0.00431
O26 -0.00117 0.00242 -0.00083
O27 0.02068 0.01795 -0.01183
O28 -0.00567 -0.00034 0.00145
O29 0.02279 0.00548 -0.00784
O30 -0.00493 -0.00001 0.00006
O31 0.02274 0.00397 -0.00794
O32 -0.00580 0.00119 0.00086
O33 0.00707 -0.00110 0.00025
O34 0.01804 -0.00875 -0.02292
O35 0.00543 -0.00066 0.00023
O36 0.01023 -0.00502 -0.01077
O37 0.05664 0.00053 -0.01547
O38 -0.00277 -0.00088 0.00208
O39 0.06261 -0.00131 -0.01136
O40 -0.00424 -0.00177 0.00219
O41 0.02123 0.01752 -0.00896
O42 -0.00153 0.01406 0.00260
V1 -0.00942 -0.00693 0.00978
V2 0.01386 0.00206 -0.00575
V3 0.01791 -0.01322 0.07615
V4 -0.00191 -0.01144 0.00292
V5 0.00743 -0.01345 0.07492
V6 -0.00257 -0.01038 0.00353
V7 -0.00967 -0.00761 0.00756
V8 -0.24568 0.01558 0.00514
V9 -0.00437 -0.00367 -0.00134
V10 -0.00196 0.01663 0.00569
V11 -0.00339 0.01640 0.00724
V12 0.02357 -0.00707 -0.03530
Nb1 0.01140 0.01512 0.00320
Nb2 0.01022 0.01263 0.00662
Nb3 0.01854 0.00403 -0.00520
Nb4 0.02493 -0.00773 -0.03335
Sn1 0.01473 0.00304 -0.00496
Sn2 0.01328 0.00073 -0.00595

V8 moved by -0.01500 0.00000 0.00001; energy -89164.363388
O1 0.00149 0.00084 -0.00044
O2 -0.00349 -0.00541 -0.00060
O3 0.00295 0.02500 0.01064
O4 0.01314 0.01077 -0.00137
O5 -0.00384 0.00230 -0.00151
O6 0.00523 0.00157 -0.00295
O7 0.02610 -0.00925 0.00414
O8 -0.00185 0.00114 0.00621
O9 0.00109 0.00027 0.00412
O10 0.00157 -0.00235 0.00159
O11 0.00662 -0.00215 0.00942
O12 -0.00230 0.00206 -0.00916
O13 0.00921 0.00696 -0.00376
O14 0.00135 -0.01329 -0.00232
O15 0.00193 0.02593 0.01064
O16 0.01304 0.01152 -0.00244
O17 0.00102 0.00225 -0.00006
O18 -0.00452 -0.00572 -0.00020
O19 0.02388 -0.00877 0.00521
O20 -0.00123 0.00115 0.00420
O21 -0.00219 0.00281 -0.00164
O22 0.00580 0.00153 -0.00339
O23 0.00530 -0.00156 0.00877
O24 -0.00257 0.00343 -0.00900
O25 -0.00040 0.00002 0.00181
O26 0.00084 -0.00250 0.00298
O27 -0.02097 -0.01781 0.00948
O28 0.00582 0.00020 -0.00109
O29 -0.02241 -0.00379 0.00864
O30 0.00532 -0.00029 -0.00027
O31 -0.02330 -0.00435 0.00828
O32 0.00496 -0.00049 0.00016
O33 -0.00542 0.00163 -0.00005
O34 -0.01835 0.00845 0.02205
O35 -0.00685 0.00131 -0.00020
O36 -0.01088 0.00556 0.01187
O37 -0.06066 0.00057 0.01359
O38 0.00278 0.00106 -0.00189
O39 -0.05740 0.00023 0.01406
O40 0.00369 0.00117 -0.00187
O41 -0.02010 -0.01725 0.01009
O42 0.00230 -0.01455 -0.00072
V1 0.01046 0.00695 -0.00813
V2 -0.01350 -0.00222 0.00411
V3 -0.01754 0.01442 -0.07434
V4 0.00412 0.00950 -0.00319
V5 -0.00834 0.01174 -0.07778
V6 0.00217 0.01143 -0.00289
V7 0.00818 0.00587 -0.00998
V8 0.24374 -0.01553 -0.00372
V9 0.00217 0.00256 0.00007
V10 0.00241 -0.01764 -0.00825
V11 0.00366 -0.01473 -0.00728
V12 -0.02436 0.00716 0.03274
Nb1 -0.01209 -0.01448 -0.00773
Nb2 -0.01029 -0.01529 -0.00472
Nb3 -0.01753 -0.00332 0.00551
Nb4 -0.02224 0.00725 0.03288
Sn1 -0.01393 -0.00202 0.00379
Sn2 -0.01379 -0.00185 0.00594

V8 moved by 0.00551 0.01395 0.00004; energy -89164.363374
O1 -0.00174 -0.00710 -0.00088
O2 -0.00009 -0.00144 -0.00123
O3 -0.00235 -0.00219 -0.00223
O4 0.00246 0.00307 0.00016
O5 -0.00033 -0.00043 0.00072
O6 -0.00496 0.00041 0.00392
O7 -0.00514 0.00157 -0.00006
O8 0.00163 -0.00177 -0.00480
O9 -0.01262 0.00148 -0.01738
O10 0.00179 -0.00072 -0.00121
O11 -0.00188 -0.00015 -0.00265
O12 -0.00097 0.00091 -0.00473
O13 -0.03974 -0.03688 0.01456
O14 0.00079 -0.00667 -0.00180
O15 -0.00180 -0.00046 -0.00193
O16 0.00172 0.00310 -0.00109
O17 -0.00219 -0.00520 -0.00050
O18 -0.00072 -0.00101 -0.00063
O19 -0.00584 0.00249 -0.00197
O20 0.00245 -0.00229 -0.00693
O21 0.00087 0.00019 0.00072
O22 -0.00374 -0.00066 0.00070
O23 -0.00314 0.00058 -0.00319
O24 -0.00118 0.00175 -0.00545
O25 -0.01109 0.00166 -0.01924
O26 0.00133 -0.00068 0.00229
O27 0.00330 0.00309 -0.00077
O28 -0.00187 0.00425 0.00113
O29 0.02472 0.02761 -0.03183
O30 0.00122 -0.00180 0.00051
O31 0.02340 0.02143 -0.02983
O32 0.00121 -0.00086 0.00116
O33 0.01987 -0.01015 0.00251
O34 0.00378 0.02337 0.00184
O35 0.01765 -0.00925 0.00232
O36 0.00359 0.02108 0.00091
O37 0.01436 0.01866 -0.00262
O38 -0.00161 -0.00104 0.00177
O39 0.01320 0.01782 -0.00314
O40 -0.00287 -0.00170 0.00225
O41 0.00412 0.00363 0.00091
O42 0.00170 -0.00690 -0.00012
V1 -0.00023 0.00312 0.00105
V2 0.00515 -0.00021 -0.00441
V3 0.00247 -0.00569 0.00963
V4 -0.00268 0.00374 0.00379
V5 0.00147 -0.00803 0.00888
V6 -0.00383 0.00539 0.00561
V7 -0.00160 0.00182 -0.00046
V8 -0.07609 -0.23329 -0.00973
V9 -0.01884 0.00648 -0.00430
V10 0.01304 0.08024 0.02792
V11 0.00929 0.07978 0.03073
V12 -0.00693 0.00117 0.00800
Nb1 0.01626 0.00445 0.00919
Nb2 0.01507 0.00360 0.01365
Nb3 0.00721 0.00048 -0.00314
Nb4 -0.00502 0.00112 0.00881
Sn1 0.00320 -0.00110 0.00057
Sn2 0.00278 -0.00187 0.00205

V8 moved by -0.00551 -0.01395 -0.00004; energy -89164.363385
O1 0.00257 0.00658 0.00022
O2 -0.00006 0.00045 0.00053
O3 0.00226 0.00158 0.00243
O4 -0.00198 -0.00342 0.00084
O5 -0.00064 -0.00002 -0.00067
O6 0.00339 0.00096 -0.00049
O7 0.00587 -0.00225 0.00194
O8 -0.00258 0.00183 0.00741
O9 0.01254 -0.00144 0.01774
O10 -0.00125 0.00075 -0.00203
O11 0.00333 -0.00089 0.00435
O12 0.00175 -0.00181 0.00624
O13 0.03975 0.03516 -0.01340
O14 -0.00174 0.00695 0.00023
O15 0.00239 0.00204 0.00272
O16 -0.00190 -0.00164 -0.00033
O17 0.00224 0.00804 0.00094
O18 -0.00068 0.00057 0.00109
O19 0.00450 -0.00150 0.00124
O20 -0.00228 0.00201 0.00620
O21 0.00020 0.00074 -0.00042
O22 0.00438 0.00002 -0.00148
O23 0.00237 -0.00031 0.00371
O24 0.00091 -0.00059 0.00426
O25 0.01160 -0.00148 0.01753
O26 -0.00150 0.00068 0.00129
O27 -0.00412 -0.00352 -0.00133
O28 0.00201 -0.00438 -0.00077
O29 -0.02260 -0.02131 0.03068
O30 -0.00111 0.00111 -0.00064
O31 -0.02564 -0.02633 0.03210
O32 -0.00173 0.00195 -0.00021
O33 -0.01660 0.01017 -0.00218
O34 -0.00405 -0.02303 -0.00139
O35 -0.02055 0.01044 -0.00236
O36 -0.00445 -0.02093 -0.00067
O37 -0.01411 -0.01796 0.00246
O38 0.00149 0.00131 -0.00172
O39 -0.01264 -0.01839 0.00403
O40 0.00252 0.00099 -0.00181
O41 -0.00246 -0.00278 -0.00001
O42 -0.00089 0.00683 0.00210
V1 0.00156 -0.00266 0.00065
V2 -0.00438 -0.00010 0.00281
V3 -0.00302 0.00738 -0.01012
V4 0.00452 -0.00546 -0.00491
V5 -0.00171 0.00588 -0.00941
V6 0.00382 -0.00459 -0.00415
V7 -0.00016 -0.00400 -0.00199
V8 0.07458 0.23286 0.01082
V9 0.01640 -0.00765 0.00293
V10 -0.01323 -0.07872 -0.02915
V11 -0.00836 -0.08075 -0.03216
V12 0.00574 -0.00122 -0.01112
Nb1 -0.01629 -0.00461 -0.01354
Nb2 -0.01581 -0.00546 -0.01200
Nb3 -0.00661 0.00045 0.00344
Nb4 0.00815 -0.00143 -0.00863
Sn1 -0.00277 0.00246 -0.00164
Sn2 -0.00295 0.00041 -0.00213

V8 moved by 0.00576 -0.00137 0.01378; energy -89164.363036
O1 0.00015 0.00174 -0.00012
O2 -0.00213 -0.00113 -0.00230
O3 -0.00604 -0.02745 -0.01091
O4 0.01313 0.01009 -0.00157
O5 0.00413 0.00030 -0.00227
O6 -0.00585 -0.00035 0.00722
O7 -0.02504 0.00983 -0.00467
O8 0.00421 -0.00294 -0.00951
O9 -0.00021 -0.00381 0.00421
O10 0.00002 0.00119 0.00087
O11 -0.00521 0.00140 -0.01145
O12 -0.00749 0.00387 -0.02604
O13 0.00080 -0.00036 0.00087
O14 0.00312 -0.01812 -0.00348
O15 -0.00502 -0.02523 -0.01074
O16 0.01107 0.00956 -0.00214
O17 -0.00041 0.00285 0.00009
O18 -0.00341 -0.00125 -0.00199
O19 -0.02587 0.01113 -0.00885
O20 0.00491 -0.00369 -0.01160
O21 0.00575 0.00057 -0.00208
O22 -0.00482 -0.00217 0.00388
O23 -0.00693 0.00249 -0.01212
O24 -0.00725 0.00510 -0.02578
O25 -0.00112 -0.00388 0.00196
O26 -0.00080 0.00149 0.00227
O27 0.01812 0.02047 -0.01400
O28 -0.00320 -0.00078 0.00398
O29 0.00336 -0.00483 0.02114
O30 -0.00098 0.00045 0.00216
O31 0.00280 -0.00547 0.02103
O32 -0.00133 0.00096 0.00353
O33 -0.00205 0.00134 0.00101
O34 -0.00103 0.00473 0.03928
O35 -0.00334 0.00101 0.00091
O36 0.00242 0.00366 0.02791
O37 0.04604 -0.00362 -0.00249
O38 0.00065 0.00066 0.00814
O39 0.04810 -0.00432 -0.00311
O40 0.00017 0.00046 0.00910
O41 0.01956 0.02115 -0.01215
O42 0.00428 -0.02040 -0.00190
V1 -0.00992 -0.01455 0.01567
V2 0.00479 0.00143 -0.01346
V3 0.03178 -0.01691 0.08002
V4 -0.00174 0.00629 0.00722
V5 0.02530 -0.01925 0.08271
V6 -0.00370 0.01002 0.00758
V7 -0.01172 -0.01463 0.01414
V8 -0.09229 0.01836 -0.27566
V9 0.00113 -0.00338 -0.00599
V10 0.00237 -0.00017 -0.01009
V11 0.00270 0.00214 -0.00877
V12 -0.03285 0.01104 0.05041
Nb1 0.01017 0.01765 0.00613
Nb2 0.01061 0.01641 0.01148
Nb3 0.00712 0.00321 -0.01540
Nb4 -0.02983 0.01123 0.04617
Sn1 0.00589 -0.00826 0.01383
Sn2 0.00697 -0.00735 0.01574

V8 moved by -0.00576 0.00137 -0.01378; energy -89164.363025
O1 0.00073 -0.00211 -0.00040
O2 0.00224 0.00048 0.00164
O3 0.00582 0.02602 0.01096
O4 -0.01294 -0.01048 0.00257
O5 -0.00510 -0.00069 0.00238
O6 0.00443 0.00159 -0.00386
O7 0.02499 -0.01021 0.00646
O8 -0.00489 0.00285 0.01180
O9 0.00072 0.00369 -0.00302
O10 0.00070 -0.00106 -0.00268
O11 0.00674 -0.00255 0.01325
O12 0.00810 -0.00481 0.02705
O13 -0.00089 -0.00146 0.00032
O14 -0.00406 0.01891 0.00204
O15 0.00572 0.02766 0.01170
O16 -0.01102 -0.00807 0.00070
O17 0.00040 -0.00020 0.00021
O18 0.00176 0.00046 0.00240
O19 0.02525 -0.01044 0.00827
O20 -0.00500 0.00356 0.01119
O21 -0.00467 0.00029 0.00233
O22 0.00531 0.00167 -0.00461
O23 0.00607 -0.00211 0.01252
O24 0.00715 -0.00391 0.02504
O25 0.00105 0.00420 -0.00456
O26 0.00048 -0.00157 -0.00015
O27 -0.01842 -0.02027 0.01160
O28 0.00335 0.00066 -0.00361
O29 -0.00300 0.00601 -0.02018
O30 0.00137 -0.00074 -0.00237
O31 -0.00336 0.00552 -0.02084
O32 0.00049 -0.00028 -0.00252
O33 0.00369 -0.00080 -0.00080
O34 0.00258 -0.00570 -0.04146
O35 0.00193 -0.00037 -0.00089
O36 -0.00458 -0.00247 -0.02542
O37 -0.05018 0.00463 0.00114
O38 -0.00061 -0.00048 -0.00800
O39 -0.04348 0.00349 0.00482
O40 -0.00075 -0.00107 -0.00872
O41 -0.01842 -0.02093 0.01334
O42 -0.00349 0.01986 0.00378
V1 0.01093 0.01447 -0.01399
V2 -0.00445 -0.00166 0.01178
V3 -0.03102 0.01800 -0.07819
V4 0.00396 -0.00824 -0.00746
V5 -0.02667 0.01770 -0.08574
V6 0.00329 -0.00893 -0.00696
V7 0.01027 0.01299 -0.01659
V8 0.09083 -0.01844 0.27742
V9 -0.00334 0.00228 0.00473
V10 -0.00191 -0.00097 0.00738
V11 -0.00243 -0.00033 0.00888
V12 0.03163 -0.01086 -0.05257
Nb1 -0.01088 -0.01699 -0.01077
Nb2 -0.01066 -0.01909 -0.00948
Nb3 -0.00605 -0.00244 0.01577
Nb4 0.03286 -0.01177 -0.04688
Sn1 -0.00511 0.00923 -0.01512
Sn2 -0.00749 0.00627 -0.01564

V9 moved by 0.01500 0.00000 -0.00001; energy -89164.363132
O1 -0.00215 -0.00273 0.00110
O2 0.00525 0.00211 -0.00280
O3 -0.00076 0.00172 0.00053
O4 -0.00025 -0.00139 0.00035
O5 -0.00210 0.00017 -0.00033
O6 -0.00955 0.00122 0.01198
O7 0.00196 -0.00063 0.00028
O8 0.00002 -0.00040 -0.00231
O9 -0.01601 0.00571 -0.02148
O10 0.02119 -0.00128 0.00046
O11 -0.00081 -0.00042 0.00034
O12 0.00018 -0.00050 0.00011
O13 -0.05062 -0.04210 0.01893
O14 0.00203 -0.00179 -0.00205
O15 -0.00035 0.00383 0.00117
O16 -0.00024 -0.00090 -0.00038
O17 -0.00246 -0.00098 0.00171
O18 0.00253 0.00036 -0.00184
O19 0.00129 -0.00023 -0.00055
O20 -0.00121 0.00008 -0.00095
O21 -0.00106 0.00064 -0.00013
O22 -0.00851 0.00089 0.00973
O23 -0.00210 0.00045 -0.00016
O24 -0.00005 0.00081 -0.00051
O25 -0.01366 0.00542 -0.02109
O26 0.01914 -0.00198 -0.01091
O27 0.00077 0.00156 -0.00044
O28 0.00218 -0.02217 -0.00247
O29 -0.00217 0.02213 0.00763
O30 0.00348 0.01354 -0.00444
O31 -0.00330 0.02134 0.00724
O32 0.00323 0.00654 -0.00120
O33 0.03310 0.00595 0.00612
O34 0.00099 0.00261 -0.00018
O35 0.03444 0.00240 0.00349
O36 0.00099 0.00207 -0.00125
O37 0.00108 0.00185 0.00140
O38 -0.00292 -0.00403 -0.00392
O39 0.00051 0.00181 0.00007
O40 -0.00359 -0.00453 -0.00547
O41 0.00147 0.00137 0.00139
O42 0.00302 -0.00620 -0.00136
V1 0.00228 0.00002 -0.00090
V2 0.02703 0.03489 -0.00263
V3 -0.00252 -0.00281 -0.00108
V4 -0.00733 0.00115 0.00686
V5 -0.00261 -0.00391 -0.00328
V6 -0.01258 0.00595 0.00320
V7 0.00074 -0.00076 -0.00305
V8 -0.00393 -0.01780 0.00263
V9 -0.27586 -0.01864 -0.01134
V10 0.10055 -0.02579 0.00418
V11 0.09707 -0.02091 0.00584
V12 -0.00239 0.00128 0.00038
Nb1 0.01956 -0.00302 0.00043
Nb2 0.01879 -0.00499 0.00143
Nb3 0.02705 0.03823 0.00032
Nb4 -0.00146 -0.00087 -0.00057
Sn1 0.00029 0.00171 0.00494
Sn2 0.00032 0.00193 0.00486

V9 moved by -0.01500 0.00000 0.00001; energy -89164.363159
O1 0.00298 0.00226 -0.00182
O2 -0.00463 -0.00240 0.00208
O3 0.00059 -0.00296 -0.00048
O4 0.00049 0.00100 0.00064
O5 0.00119 -0.00058 0.00038
O6 0.00797 0.00015 -0.00858
O7 -0.00192 0.00035 0.00151
O8 -0.00023 0.00016 0.00374
O9 0.01575 -0.00549 0.02147
O10 -0.01993 0.00118 0.00006
O11 0.00232 -0.00072 0.00142
O12 0.00040 -0.00047 0.00090
O13 0.05030 0.04013 -0.01767
O14 -0.00319 0.00357 0.00076
O15 0.00101 -0.00160 -0.00021
O16 0.00027 0.00240 -0.00104
O17 0.00250 0.00374 -0.00122
O18 -0.00474 -0.00153 0.00230
O19 -0.00194 0.00080 -0.00002
O20 0.00070 -0.00004 0.00134
O21 0.00205 0.00024 0.00043
O22 0.00916 -0.00155 -0.01047
O23 0.00127 -0.00008 0.00059
O24 -0.00004 0.00043 -0.00026
O25 0.01427 -0.00544 0.01968
O26 -0.01995 0.00206 0.01046
O27 -0.00119 -0.00149 -0.00187
O28 -0.00203 0.02213 0.00285
O29 0.00228 -0.02070 -0.00662
O30 -0.00336 -0.01360 0.00378
O31 0.00296 -0.02148 -0.00702
O32 -0.00420 -0.00633 0.00235
O33 -0.02626 -0.00676 -0.00474
O34 -0.00152 -0.00241 0.00095
O35 -0.04234 -0.00011 -0.00440
O36 -0.00148 -0.00191 0.00107
O37 -0.00006 -0.00178 -0.00006
O38 0.00284 0.00448 0.00421
O39 -0.00088 -0.00173 -0.00058
O40 0.00314 0.00362 0.00568
O41 -0.00022 -0.00104 -0.00029
O42 -0.00204 0.00468 0.00309
V1 -0.00113 0.00013 0.00276
V2 -0.02613 -0.03577 0.00099
V3 0.00264 0.00403 0.00200
V4 0.01059 -0.00386 -0.00546
V5 0.00178 0.00224 0.00124
V6 0.01106 -0.00408 -0.00402
V7 -0.00233 -0.00110 0.00043
V8 0.00267 0.01756 -0.00157
V9 0.27529 0.01771 0.01032
V10 -0.09703 0.02368 -0.00602
V11 -0.09930 0.02365 -0.00674
V12 0.00122 -0.00079 -0.00264
Nb1 -0.01978 0.00339 -0.00395
Nb2 -0.01929 0.00257 -0.00049
Nb3 -0.02679 -0.03688 -0.00007
Nb4 0.00453 0.00000 -0.00020
Sn1 0.00022 -0.00092 -0.00592
Sn2 -0.00056 -0.00281 -0.00504

V9 moved by 0.00551 0.01395 0.00004; energy -89164.363187
O1 0.00084 0.00625 0.00180
O2 -0.00026 -0.00024 -0.00332
O3 -0.00163 -0.00840 -0.00098
O4 -0.00186 -0.00498 0.00051
O5 -0.00330 0.00030 -0.00135
O6 -0.01783 0.00521 0.02564
O7 0.00470 -0.00426 -0.00178
O8 0.00150 -0.00028 -0.00160
O9 -0.00552 0.00258 -0.00454
O10 0.00449 0.01883 0.00405
O11 0.00201 -0.00093 0.00345
O12 -0.00021 -0.00103 -0.00095
O13 -0.00767 -0.00529 0.00339
O14 -0.00030 0.00959 0.00262
O15 -0.00097 -0.00527 -0.00018
O16 -0.00189 -0.00565 -0.00003
O17 0.00045 0.00744 0.00219
O18 -0.00206 -0.00133 -0.00301
O19 0.00391 -0.00325 -0.00189
O20 0.00025 0.00029 -0.00061
O21 -0.00238 0.00063 -0.00134
O22 -0.01708 0.00558 0.02277
O23 0.00057 0.00006 0.00278
O24 -0.00048 0.00011 -0.00149
O25 -0.00474 0.00284 -0.00540
O26 0.00232 0.01905 0.00066
O27 0.00152 0.00073 -0.00218
O28 0.00865 -0.06954 -0.00795
O29 -0.00068 0.00380 0.00170
O30 -0.02615 0.04770 -0.01997
O31 -0.00149 0.00448 0.00143
O32 -0.02134 0.06294 -0.02004
O33 0.00855 0.01386 -0.00257
O34 0.00126 -0.00136 0.00164
O35 0.00617 0.01240 -0.00354
O36 0.00068 -0.00083 0.00074
O37 0.00165 -0.00256 0.00008
O38 -0.00804 -0.00032 -0.01892
O39 0.00122 -0.00251 -0.00148
O40 -0.00844 0.00074 -0.01845
O41 0.00174 0.00012 -0.00009
O42 0.00082 0.00417 0.00274
V1 0.00045 -0.00440 -0.00144
V2 0.07672 0.07054 0.00733
V3 -0.00459 0.00925 0.00611
V4 0.00389 -0.01144 0.01169
V5 -0.00436 0.00720 0.00281
V6 0.00122 -0.00632 0.00700
V7 -0.00076 -0.00470 -0.00355
V8 -0.00475 0.00160 0.00045
V9 -0.11933 -0.24239 0.01407
V10 0.01644 -0.00820 0.00070
V11 0.01589 -0.00805 0.00205
V12 -0.00016 0.00222 -0.00365
Nb1 0.01032 -0.00342 -0.01425
Nb2 0.01072 -0.00630 -0.01177
Nb3 0.07636 0.07433 0.01061
Nb4 0.00000 0.00276 -0.00706
Sn1 0.00165 0.00734 0.01138
Sn2 0.00128 0.00828 0.01298

V9 moved by -0.00551 -0.01395 -0.00004; energy -89164.363216
O1 0.00003 -0.00669 -0.00236
O2 0.00050 -0.00022 0.00263
O3 0.00148 0.00701 0.00102
O4 0.00202 0.00456 0.00045
O5 0.00227 -0.00066 0.00143
O6 0.01682 -0.00404 -0.02278
O7 -0.00446 0.00380 0.00347
O8 -0.00196 0.00011 0.00355
O9 0.00600 -0.00272 0.00562
O10 -0.00360 -0.01886 -0.00523
O11 -0.00046 -0.00021 -0.00170
O12 0.00079 0.00007 0.00201
O13 0.00757 0.00349 -0.00220
O14 -0.00068 -0.00827 -0.00397
O15 0.00161 0.00764 0.00114
O16 0.00199 0.00714 -0.00133
O17 -0.00046 -0.00472 -0.00184
O18 0.00026 0.00039 0.00346
O19 -0.00475 0.00400 0.00136
O20 -0.00057 -0.00031 0.00059
O21 0.00351 0.00021 0.00162
O22 0.01706 -0.00598 -0.02290
O23 -0.00146 0.00031 -0.00232
O24 0.00039 0.00110 0.00070
O25 0.00471 -0.00250 0.00292
O26 -0.00292 -0.01905 0.00087
O27 -0.00182 -0.00060 -0.00013
O28 -0.00844 0.06924 0.00828
O29 0.00099 -0.00318 -0.00102
O30 0.02484 -0.05583 0.02165
O31 0.00092 -0.00383 -0.00092
O32 0.02187 -0.05397 0.01899
O33 -0.00701 -0.01354 0.00283
O34 -0.00156 0.00149 -0.00113
O35 -0.00761 -0.01172 0.00374
O36 -0.00136 0.00106 -0.00065
O37 -0.00078 0.00260 0.00119
O38 0.00824 0.00047 0.01935
O39 -0.00143 0.00260 0.00103
O40 0.00770 -0.00129 0.01841
O41 -0.00057 0.00017 0.00118
O42 0.00000 -0.00526 -0.00094
V1 0.00070 0.00442 0.00310
V2 -0.07814 -0.07178 -0.00898
V3 0.00439 -0.00781 -0.00517
V4 -0.00151 0.00912 -0.01135
V5 0.00383 -0.00907 -0.00483
V6 -0.00182 0.00776 -0.00699
V7 -0.00083 0.00296 0.00112
V8 0.00349 -0.00181 0.00060
V9 0.11753 0.24092 -0.01544
V10 -0.01645 0.00784 -0.00325
V11 -0.01505 0.00900 -0.00212
V12 -0.00073 -0.00193 0.00119
Nb1 -0.01131 0.00414 0.01021
Nb2 -0.01045 0.00354 0.01313
Nb3 -0.07338 -0.07223 -0.01021
Nb4 0.00272 -0.00337 0.00646
Sn1 -0.00099 -0.00643 -0.01229
Sn2 -0.00167 -0.00929 -0.01322

V9 moved by 0.00576 -0.00137 0.01378; energy -89164.363085
O1 0.00195 0.00019 -0.00173
O2 -0.01324 -0.01263 -0.00560
O3 -0.00047 -0.00315 -0.00193
O4 0.00268 0.00222 0.00013
O5 -0.00221 0.00006 -0.00099
O6 0.00099 -0.00056 -0.00261
O7 0.00289 -0.00420 0.00088
O8 0.01531 -0.00672 -0.02809
O9 -0.01112 0.00366 -0.01552
O10 -0.01917 0.02344 0.03787
O11 0.00151 -0.00018 -0.00278
O12 -0.00234 0.00054 -0.00856
O13 -0.02801 -0.02350 0.01130
O14 -0.00437 0.02495 -0.00209
O15 0.00004 -0.00160 -0.00152
O16 0.00244 0.00277 -0.00097
O17 0.00168 0.00190 -0.00107
O18 -0.01574 -0.01304 -0.00465
O19 0.00267 -0.00412 -0.00039
O20 0.01433 -0.00730 -0.02830
O21 -0.00120 0.00049 -0.00068
O22 0.00310 -0.00208 -0.00572
O23 0.00011 0.00065 -0.00333
O24 -0.00231 0.00122 -0.00910
O25 -0.00946 0.00315 -0.01507
O26 -0.01755 0.02228 0.02237
O27 0.00180 0.00016 -0.00172
O28 -0.00100 0.00686 0.00128
O29 -0.00124 0.01245 0.00591
O30 0.00975 -0.01024 0.02303
O31 -0.00195 0.01054 0.00522
O32 0.01072 -0.01247 0.02755
O33 0.01449 -0.00068 0.02329
O34 -0.00244 0.00307 0.00349
O35 0.01756 -0.00324 0.02243
O36 -0.00200 0.00291 0.00243
O37 0.00140 0.00024 0.00313
O38 -0.00024 -0.00371 0.00786
O39 0.00059 0.00049 0.00202
O40 -0.00031 -0.00509 0.00748
O41 0.00281 0.00030 -0.00004
O42 -0.00294 0.02391 -0.00102
V1 -0.00189 -0.00106 0.00339
V2 -0.00726 0.00024 -0.00930
V3 -0.00372 0.00508 0.00021
V4 0.02346 -0.01627 0.07413
V5 -0.00438 0.00384 -0.00143
V6 0.02287 -0.01586 0.07252
V7 -0.00363 -0.00198 0.00117
V8 -0.00225 -0.01102 -0.00401
V9 -0.11558 0.03459 -0.25617
V10 0.05790 -0.01444 0.00073
V11 0.05471 -0.00955 0.00173
V12 0.00279 -0.01644 0.00274
Nb1 0.00188 0.00307 0.02396
Nb2 0.00046 0.00293 0.02592
Nb3 -0.00891 0.00120 -0.00904
Nb4 0.00506 -0.01714 0.00322
Sn1 0.00441 0.00952 0.00277
Sn2 0.00455 0.00929 0.00331

V9 moved by -0.00576 0.00137 -0.01378; energy -89164.363124
O1 -0.00106 -0.00054 0.00128
O2 0.01284 0.01146 0.00492
O3 0.00028 0.00191 0.00214
O4 -0.00218 -0.00241 0.00102
O5 0.00121 -0.00051 0.00117
O6 -0.00296 0.00205 0.00691
O7 -0.00271 0.00359 0.00100
O8 -0.01681 0.00698 0.03171
O9 0.01156 -0.00368 0.01686
O10 0.01830 -0.02212 -0.03729
O11 -0.00001 -0.00090 0.00463
O12 0.00297 -0.00137 0.00969
O13 0.02789 0.02165 -0.01010
O14 0.00359 -0.02536 0.00048
O15 0.00064 0.00385 0.00235
O16 -0.00266 -0.00142 -0.00065
O17 -0.00172 0.00074 0.00130
O18 0.01473 0.01286 0.00507
O19 -0.00352 0.00508 -0.00028
O20 -0.01373 0.00683 0.02669
O21 0.00228 0.00044 0.00085
O22 -0.00210 0.00132 0.00411
O23 -0.00095 -0.00035 0.00369
O24 0.00218 -0.00010 0.00823
O25 0.00948 -0.00294 0.01231
O26 0.01887 -0.02389 -0.02123
O27 -0.00219 -0.00023 -0.00053
O28 0.00113 -0.00706 -0.00091
O29 0.00137 -0.01195 -0.00551
O30 -0.01084 0.00806 -0.02314
O31 0.00156 -0.00985 -0.00444
O32 -0.01032 0.01546 -0.02673
O33 -0.00852 0.00023 -0.02274
O34 0.00222 -0.00293 -0.00330
O35 -0.02304 0.00521 -0.02221
O36 0.00117 -0.00263 -0.00201
O37 -0.00055 -0.00011 -0.00226
O38 0.00006 0.00405 -0.00878
O39 -0.00077 -0.00047 -0.00209
O40 -0.00005 0.00433 -0.00613
O41 -0.00159 0.00018 0.00108
O42 0.00362 -0.02344 0.00300
V1 0.00296 0.00121 -0.00182
V2 0.00921 0.00014 0.00808
V3 0.00360 -0.00340 0.00029
V4 -0.02225 0.01520 -0.07764
V5 0.00384 -0.00601 -0.00015
V6 -0.02230 0.01602 -0.06897
V7 0.00217 0.00010 -0.00350
V8 0.00104 0.01079 0.00502
V9 0.11313 -0.03613 0.25319
V10 -0.05764 0.01405 -0.00290
V11 -0.05421 0.01079 -0.00212
V12 -0.00385 0.01590 -0.00576
Nb1 -0.00201 -0.00308 -0.03008
Nb2 -0.00106 -0.00494 -0.02262
Nb3 0.00853 -0.00098 0.00900
Nb4 -0.00210 0.01731 -0.00300
Sn1 -0.00355 -0.00818 -0.00455
Sn2 -0.00520 -0.01084 -0.00261

V10 moved by 0.01500 0.00000 -0.00001; energy -89164.359682
O1 -0.00183 -0.00560 -0.00657
O2 0.00439 0.00597 0.00433
O3 0.00018 0.00598 -0.00079
O4 -0.00287 -0.00216 0.00106
O5 0.00526 -0.00243 -0.00008
O6 -0.01555 0.00807 0.00602
O7 -0.00671 0.00392 0.00091
O8 0.00756 -0.00405 -0.01779
O9 0.03422 -0.00864 0.03462
O10 -0.00428 0.00165 0.02525
O11 -0.00229 0.00047 -0.00303
O12 0.00163 -0.00195 0.00422
O13 0.14069 0.08414 -0.05078
O14 -0.00262 0.00806 0.00058
O15 0.00099 -0.00243 0.00017
O16 0.00031 0.00171 -0.00053
O17 0.00343 0.00308 0.00021
O18 -0.00615 -0.00399 0.00100
O19 0.00064 -0.00121 -0.00006
O20 -0.00812 0.00417 0.01543
O21 -0.00078 0.00104 0.00145
O22 0.00972 -0.00212 -0.00797
O23 -0.00024 0.00041 -0.00091
O24 0.00057 0.00108 0.00179
O25 0.01417 -0.00923 0.02769
O26 -0.01041 0.00363 -0.03103
O27 -0.00177 -0.00077 -0.00142
O28 -0.00148 0.00878 0.00119
O29 0.06613 -0.00716 -0.00483
O30 -0.02365 -0.00972 -0.00205
O31 -0.00143 -0.02452 -0.00751
O32 -0.00219 0.01613 -0.00218
O33 0.34831 -0.12991 0.02810
O34 -0.00363 -0.00066 0.00447
O35 -0.02619 0.00728 -0.00016
O36 0.00213 -0.00658 -0.00081
O37 0.00329 -0.00281 0.00177
O38 -0.00505 0.00544 0.00052
O39 -0.00200 0.00103 -0.00307
O40 0.00470 0.00663 0.00214
O41 0.00150 -0.00042 -0.00088
O42 -0.00090 -0.00969 0.00526
V1 0.00014 0.00696 0.00787
V2 0.03172 -0.00980 -0.00591
V3 0.00531 -0.00561 0.00136
V4 0.00896 -0.00640 0.02277
V5 -0.00147 0.00483 0.00145
V6 0.00438 0.00037 -0.03331
V7 -0.00202 -0.00209 0.00127
V8 -0.00281 0.01511 0.00526
V9 0.09812 -0.02175 0.01903
V10 -0.73329 0.04005 -0.02077
V11 0.06959 0.06667 -0.03444
V12 0.00112 0.01162 -0.00754
Nb1 0.02690 -0.01076 0.04155
Nb2 -0.01711 0.00199 -0.01541
Nb3 -0.01409 -0.02580 0.00638
Nb4 0.00472 -0.00336 -0.00435
Sn1 -0.00204 -0.00471 -0.00469
Sn2 0.00220 0.00004 -0.00623

V10 moved by -0.01500 0.00000 0.00001; energy -89164.359567
O1 0.00281 0.00538 0.00603
O2 -0.00455 -0.00692 -0.00509
O3 -0.00030 -0.00737 0.00090
O4 0.00322 0.00186 -0.00003
O5 -0.00635 0.00205 0.00017
O6 0.01409 -0.00671 -0.00306
O7 0.00712 -0.00452 0.00090
O8 -0.00853 0.00414 0.02077
O9 -0.03381 0.00903 -0.03276
O10 0.00482 -0.00166 -0.02862
O11 0.00394 -0.00159 0.00490
O12 -0.00104 0.00107 -0.00315
O13 -0.13248 -0.07649 0.04695
O14 0.00175 -0.00766 -0.00208
O15 -0.00036 0.00456 0.00070
O16 -0.00033 -0.00025 -0.00093
O17 -0.00343 -0.00028 0.00014
O18 0.00469 0.00341 -0.00056
O19 -0.00161 0.00208 -0.00056
O20 0.00832 -0.00445 -0.01630
O21 0.00196 -0.00016 -0.00122
O22 -0.00927 0.00157 0.00727
O23 -0.00058 -0.00008 0.00137
O24 -0.00071 0.00008 -0.00271
O25 -0.01417 0.00946 -0.03020
O26 0.01045 -0.00372 0.03487
O27 0.00132 0.00072 -0.00081
O28 0.00164 -0.00890 -0.00081
O29 -0.06697 0.00942 0.00552
O30 0.02427 0.00941 0.00170
O31 0.00085 0.02537 0.00810
O32 0.00134 -0.01535 0.00301
O33 -0.37581 0.14613 -0.03162
O34 0.00347 0.00068 -0.00436
O35 0.02342 -0.00629 0.00016
O36 -0.00307 0.00694 0.00124
O37 -0.00265 0.00302 -0.00096
O38 0.00505 -0.00518 -0.00035
O39 0.00199 -0.00118 0.00310
O40 -0.00522 -0.00749 -0.00169
O41 -0.00031 0.00083 0.00188
O42 0.00166 0.00964 -0.00344
V1 0.00106 -0.00689 -0.00630
V2 -0.03140 0.00946 0.00413
V3 -0.00559 0.00728 -0.00083
V4 -0.00707 0.00463 -0.02413
V5 0.00106 -0.00675 -0.00305
V6 -0.00449 0.00054 0.03511
V7 0.00039 0.00014 -0.00363
V8 0.00180 -0.01475 -0.00444
V9 -0.10041 0.02092 -0.02038
V10 0.75698 -0.06987 0.02744
V11 -0.06822 -0.06492 0.03389
V12 -0.00202 -0.01194 0.00484
Nb1 -0.02876 0.01130 -0.04645
Nb2 0.01689 -0.00428 0.01753
Nb3 0.01503 0.02673 -0.00621
Nb4 -0.00197 0.00317 0.00431
Sn1 0.00273 0.00597 0.00352
Sn2 -0.00264 -0.00135 0.00631

V10 moved by 0.00551 0.01395 0.00004; energy -89164.359769
O1 0.00245 0.00602 -0.00420
O2 0.00199 0.00007 -0.00178
O3 0.00119 0.00274 0.00117
O4 -0.00550 -0.00625 -0.00031
O5 -0.00059 -0.00196 -0.00212
O6 0.00461 0.00370 -0.00204
O7 0.00679 -0.00366 0.00056
O8 -0.00224 0.00189 0.00644
O9 0.01248 0.04279 -0.01884
O10 -0.00164 0.00116 -0.00859
O11 0.00239 0.00121 0.00195
O12 0.00231 -0.00137 0.00692
O13 0.13332 0.13470 -0.05767
O14 -0.00077 -0.00368 -0.00038
O15 -0.00081 -0.01437 -0.00160
O16 0.00077 -0.00008 -0.00013
O17 0.00311 0.01401 0.00511
O18 -0.00028 0.00243 0.00152
O19 -0.00399 0.00143 -0.00080
O20 -0.00157 0.00142 0.00585
O21 -0.00023 0.00254 -0.00157
O22 0.00224 -0.00411 0.00402
O23 0.00305 -0.00115 0.00425
O24 -0.00097 -0.00039 -0.00270
O25 0.01426 -0.01029 0.03126
O26 -0.00031 0.00088 0.00905
O27 -0.00694 -0.00713 0.00106
O28 0.00187 -0.00794 -0.00077
O29 0.01361 0.34651 0.18430
O30 -0.00019 0.00509 -0.00043
O31 -0.00169 -0.03224 -0.00905
O32 -0.00068 0.00066 0.00072
O33 0.01138 0.05929 0.00428
O34 0.00365 -0.01021 -0.01003
O35 -0.03418 0.00952 -0.00142
O36 -0.01467 -0.00667 0.01952
O37 -0.00988 -0.00271 -0.01298
O38 0.00186 0.00468 0.00178
O39 0.00860 -0.01108 0.01392
O40 0.00693 -0.00883 -0.00096
O41 0.00141 0.00202 -0.00518
O42 -0.00294 0.01489 0.00382
V1 0.00494 0.00469 0.00229
V2 -0.00566 -0.00404 0.00106
V3 -0.00395 0.01018 -0.01268
V4 0.00164 -0.00184 -0.00773
V5 0.00669 0.00795 0.01547
V6 0.00348 -0.01203 0.00064
V7 -0.00250 -0.01520 0.00335
V8 0.01467 0.07818 0.00326
V9 0.01250 -0.00737 0.00169
V10 -0.23361 -0.68715 -0.08882
V11 0.08623 0.08037 -0.03820
V12 0.01488 -0.00282 -0.02046
Nb1 -0.01521 -0.01277 -0.00646
Nb2 -0.01804 0.00740 -0.02369
Nb3 -0.01120 0.01470 -0.00386
Nb4 -0.00092 0.00816 0.00614
Sn1 -0.00389 0.01058 0.00789
Sn2 -0.00022 -0.00457 -0.00379

V10 moved by -0.00551 -0.01395 -0.00004; energy -89164.359755
O1 -0.00146 -0.00609 0.00366
O2 -0.00224 -0.00101 0.00114
O3 -0.00135 -0.00415 -0.00103
O4 0.00605 0.00603 0.00136
O5 -0.00051 0.00158 0.00220
O6 -0.00597 -0.00242 0.00534
O7 -0.00631 0.00306 0.00127
O8 0.00113 -0.00177 -0.00334
O9 -0.01072 -0.04271 0.01915
O10 0.00208 -0.00111 0.00490
O11 -0.00059 -0.00237 0.00016
O12 -0.00170 0.00049 -0.00583
O13 -0.11931 -0.12620 0.05199
O14 -0.00016 0.00409 -0.00116
O15 0.00146 0.01638 0.00245
O16 -0.00093 0.00149 -0.00138
O17 -0.00305 -0.01119 -0.00471
O18 -0.00112 -0.00294 -0.00109
O19 0.00299 -0.00057 0.00014
O20 0.00180 -0.00171 -0.00672
O21 0.00138 -0.00167 0.00183
O22 -0.00158 0.00346 -0.00492
O23 -0.00384 0.00145 -0.00376
O24 0.00082 0.00156 0.00177
O25 -0.01407 0.01040 -0.03344
O26 0.00013 -0.00089 -0.00498
O27 0.00641 0.00702 -0.00328
O28 -0.00170 0.00766 0.00112
O29 -0.00976 -0.36932 -0.20077
O30 0.00013 -0.00620 0.00038
O31 0.00132 0.03416 0.00997
O32 0.00031 0.00106 0.00013
O33 -0.00690 -0.05985 -0.00468
O34 -0.00395 0.01040 0.01013
O35 0.03080 -0.00828 0.00126
O36 0.01409 0.00724 -0.01951
O37 0.01032 0.00320 0.01347
O38 -0.00202 -0.00440 -0.00200
O39 -0.00833 0.01091 -0.01362
O40 -0.00713 0.00799 0.00169
O41 -0.00011 -0.00156 0.00627
O42 0.00371 -0.01522 -0.00183
V1 -0.00367 -0.00464 -0.00071
V2 0.00644 0.00396 -0.00239
V3 0.00370 -0.00846 0.01313
V4 0.00024 0.00015 0.00627
V5 -0.00720 -0.00993 -0.01691
V6 -0.00324 0.01279 0.00086
V7 0.00084 0.01331 -0.00602
V8 -0.01589 -0.07924 -0.00221
V9 -0.01402 0.00604 -0.00315
V10 0.21193 0.69940 0.11316
V11 -0.08394 -0.07928 0.03693
V12 -0.01632 0.00291 0.01802
Nb1 0.01367 0.01317 0.00089
Nb2 0.01748 -0.00952 0.02573
Nb3 0.01155 -0.01401 0.00397
Nb4 0.00399 -0.00852 -0.00622
Sn1 0.00446 -0.00943 -0.00913
Sn2 -0.00017 0.00328 0.00403

V10 moved by 0.00576 -0.00137 0.01378; energy -89164.360551
O1 -0.01258 -0.02839 -0.00953
O2 0.00819 0.00163 0.00051
O3 -0.00216 0.03537 0.00067
O4 0.00005 -0.00003 0.00075
O5 0.00601 -0.00405 -0.00005
O6 -0.03214 0.01280 0.03234
O7 -0.00662 0.00415 0.00166
O8 0.01088 -0.00671 -0.03560
O9 -0.00687 -0.03274 0.24390
O10 -0.00166 0.00013 0.01704
O11 -0.02228 0.00617 -0.02609
O12 0.00210 -0.00044 0.00032
O13 0.00372 -0.01211 0.03713
O14 0.00019 -0.00223 -0.00238
O15 -0.00026 -0.00103 -0.00229
O16 0.00071 0.00137 -0.00151
O17 0.00075 -0.00178 -0.01213
O18 -0.00070 -0.00045 -0.00145
O19 -0.00489 0.00203 -0.00211
O20 -0.00008 -0.00049 -0.00276
O21 -0.00003 0.00110 -0.00294
O22 0.00142 0.00191 -0.00426
O23 -0.00760 0.00231 -0.01135
O24 -0.00074 0.00085 -0.00505
O25 -0.00139 0.00157 -0.00569
O26 -0.00833 0.00371 -0.02255
O27 -0.00214 -0.00122 -0.00016
O28 -0.00163 0.00856 0.00226
O29 0.01903 0.13162 0.12991
O30 -0.01513 -0.00969 0.00067
O31 0.00065 0.00113 0.00190
O32 0.00138 0.01087 -0.00056
O33 0.17939 -0.07051 0.06264
O34 0.00362 -0.00342 -0.00578
O35 0.00470 -0.00155 0.00126
O36 -0.00094 0.00257 0.00929
O37 -0.00381 -0.00029 -0.00661
O38 0.00368 -0.00063 0.00649
O39 0.00767 -0.00449 0.01482
O40 0.00284 0.00171 0.00843
O41 0.00233 0.00211 -0.00610
O42 0.00391 -0.00531 0.00157
V1 0.00175 0.01801 0.01621
V2 0.02199 -0.00358 -0.02614
V3 0.00225 -0.01843 -0.01879
V4 -0.00283 -0.00008 0.03155
V5 0.00483 0.00100 0.01079
V6 -0.01136 0.00531 -0.01292
V7 0.00216 0.00089 0.03325
V8 0.00355 0.02428 -0.00655
V9 0.04406 -0.00886 0.00749
V10 -0.31302 0.00594 -0.54907
V11 -0.01337 -0.00775 0.00290
V12 -0.00642 -0.00168 -0.00346
Nb1 0.13769 -0.03817 0.09035
Nb2 0.00570 -0.00562 0.01501
Nb3 -0.00428 -0.01864 -0.00495
Nb4 -0.00150 0.00204 0.00803
Sn1 -0.00200 0.00112 -0.00230
Sn2 -0.00043 -0.00191 0.00200

V10 moved by -0.00576 0.00137 -0.01378; energy -89164.360725
O1 0.01320 0.02761 0.00887
O2 -0.00820 -0.00257 -0.00116
O3 0.00190 -0.03605 -0.00055
O4 0.00033 -0.00024 0.00032
O5 -0.00697 0.00358 0.00018
O6 0.03000 -0.01124 -0.02837
O7 0.00688 -0.00465 0.00019
O8 -0.01184 0.00673 0.03796
O9 0.01061 0.02815 -0.21943
O10 0.00207 -0.00007 -0.02032
O11 0.02353 -0.00719 0.02763
O12 -0.00143 -0.00043 0.00086
O13 -0.00382 0.01002 -0.03465
O14 -0.00103 0.00245 0.00080
O15 0.00088 0.00320 0.00313
O16 -0.00080 0.00008 0.00000
O17 -0.00088 0.00430 0.01266
O18 -0.00063 -0.00005 0.00183
O19 0.00394 -0.00115 0.00144
O20 0.00025 0.00018 0.00187
O21 0.00105 -0.00015 0.00315
O22 -0.00087 -0.00252 0.00328
O23 0.00667 -0.00199 0.01167
O24 0.00059 0.00032 0.00410
O25 0.00117 -0.00124 0.00277
O26 0.00828 -0.00378 0.02629
O27 0.00166 0.00113 -0.00203
O28 0.00176 -0.00862 -0.00188
O29 -0.01830 -0.13710 -0.12814
O30 0.01518 0.00880 -0.00078
O31 -0.00110 0.00010 -0.00116
O32 -0.00193 -0.00958 0.00140
O33 -0.18408 0.07376 -0.05978
O34 -0.00375 0.00353 0.00579
O35 -0.00739 0.00263 -0.00147
O36 0.00007 -0.00221 -0.00865
O37 0.00436 0.00064 0.00714
O38 -0.00363 0.00079 -0.00653
O39 -0.00752 0.00430 -0.01450
O40 -0.00335 -0.00229 -0.00775
O41 -0.00091 -0.00148 0.00708
O42 -0.00310 0.00517 0.00042
V1 -0.00053 -0.01755 -0.01447
V2 -0.02121 0.00343 0.02408
V3 -0.00246 0.01965 0.01895
V4 0.00443 -0.00149 -0.03246
V5 -0.00539 -0.00316 -0.01215
V6 0.01124 -0.00450 0.01422
V7 -0.00367 -0.00298 -0.03555
V8 -0.00451 -0.02412 0.00759
V9 -0.04611 0.00759 -0.00822
V10 0.31511 0.00205 0.51597
V11 0.01368 0.00796 -0.00276
V12 0.00530 0.00142 0.00051
Nb1 -0.13532 0.03762 -0.09340
Nb2 -0.00557 0.00356 -0.01246
Nb3 0.00515 0.01922 0.00530
Nb4 0.00431 -0.00226 -0.00794
Sn1 0.00267 0.00010 0.00087
Sn2 0.00003 0.00054 -0.00173

V11 moved by 0.01500 0.00000 -0.00001; energy -89164.359418
O1 0.00413 0.00138 -0.00086
O2 -0.00527 -0.00413 0.00055
O3 0.00070 -0.00366 -0.00025
O4 0.00038 0.00062 0.00079
O5 -0.00135 -0.00002 0.00163
O6 0.01005 -0.00078 -0.00872
O7 0.00072 -0.00163 0.00084
O8 -0.00771 0.00349 0.01513
O9 0.01619 -0.00974 0.02877
O10 -0.01108 0.00413 -0.03111
O11 0.00093 -0.00031 -0.00013
O12 0.00113 -0.00006 0.00320
O13 0.13150 0.08072 -0.03467
O14 -0.00163 -0.00697 0.00348
O15 0.00068 0.00542 -0.00049
O16 -0.00258 -0.00067 0.00003
O17 -0.00150 -0.00266 -0.00575
O18 0.00340 0.00540 0.00413
O19 -0.00709 0.00450 -0.00074
O20 0.00693 -0.00425 -0.01697
O21 0.00582 -0.00163 0.00022
O22 -0.01323 0.00757 0.00169
O23 -0.00245 0.00083 -0.00279
O24 0.00103 -0.00072 0.00265
O25 0.03682 -0.00863 0.02508
O26 -0.00510 0.00145 0.02575
O27 0.00061 -0.00092 -0.00218
O28 -0.00095 0.00850 0.00072
O29 -0.00214 -0.02464 -0.00701
O30 0.00164 0.01549 -0.00065
O31 0.06861 -0.02322 -0.01386
O32 -0.02649 -0.01245 0.00025
O33 -0.02371 0.00795 -0.00010
O34 0.00356 -0.00797 -0.00151
O35 0.39970 -0.14317 0.04048
O36 -0.00426 0.00050 0.00533
O37 -0.00202 0.00174 -0.00399
O38 0.00382 0.00770 0.00232
O39 0.00400 -0.00328 0.00172
O40 -0.00539 0.00569 0.00045
O41 -0.00062 -0.00044 0.00009
O42 -0.00151 0.00784 0.00233
V1 -0.00100 -0.00001 0.00243
V2 -0.01425 -0.02450 0.00678
V3 -0.00146 0.00654 0.00256
V4 0.00484 -0.00254 -0.02978
V5 0.00444 -0.00617 0.00235
V6 0.00945 -0.00561 0.02042
V7 -0.00107 0.00506 0.00521
V8 -0.00413 0.01043 0.00589
V9 0.09650 -0.02291 0.01530
V10 0.06844 0.06407 -0.03835
V11 -0.77746 0.07791 -0.02578
V12 0.00220 -0.00364 -0.00616
Nb1 -0.01959 0.00387 -0.01559
Nb2 0.01821 -0.00914 0.04170
Nb3 0.03460 -0.00958 -0.00317
Nb4 0.00336 0.01208 -0.00817
Sn1 0.00294 0.00127 -0.00651
Sn2 -0.00235 -0.00615 -0.00496

V11 moved by -0.01500 0.00000 0.00001; energy -89164.359534
O1 -0.00324 -0.00188 0.00032
O2 0.00498 0.00310 -0.00124
O3 -0.00083 0.00256 0.00041
O4 -0.00003 -0.00093 0.00027
O5 0.00025 -0.00040 -0.00147
O6 -0.01151 0.00211 0.01218
O7 -0.00033 0.00102 0.00098
O8 0.00655 -0.00336 -0.01208
O9 -0.01567 0.00970 -0.02751
O10 0.01122 -0.00397 0.02644
O11 0.00056 -0.00078 0.00188
O12 -0.00048 -0.00081 -0.00199
O13 -0.13982 -0.09235 0.04016
O14 0.00079 0.00700 -0.00494
O15 -0.00007 -0.00310 0.00136
O16 0.00246 0.00206 -0.00151
O17 0.00138 0.00517 0.00605
O18 -0.00460 -0.00575 -0.00365
O19 0.00600 -0.00354 0.00008
O20 -0.00655 0.00384 0.01554
O21 -0.00463 0.00250 0.00002
O22 0.01377 -0.00825 -0.00215
O23 0.00146 -0.00049 0.00311
O24 -0.00114 0.00185 -0.00350
O25 -0.03674 0.00832 -0.02799
O26 0.00502 -0.00139 -0.02097
O27 -0.00098 0.00087 -0.00002
O28 0.00108 -0.00874 -0.00038
O29 0.00239 0.02472 0.00748
O30 -0.00146 -0.01641 0.00058
O31 -0.06771 0.02288 0.01467
O32 0.02567 0.01364 0.00064
O33 0.02758 -0.00790 0.00055
O34 -0.00356 0.00799 0.00155
O35 -0.37090 0.12858 -0.03600
O36 0.00330 -0.00011 -0.00470
O37 0.00259 -0.00137 0.00458
O38 -0.00385 -0.00728 -0.00245
O39 -0.00383 0.00311 -0.00153
O40 0.00487 -0.00637 0.00007
O41 0.00193 0.00095 0.00091
O42 0.00220 -0.00764 -0.00034
V1 0.00218 0.00027 -0.00088
V2 0.01492 0.02427 -0.00817
V3 0.00109 -0.00498 -0.00216
V4 -0.00318 0.00091 0.02782
V5 -0.00484 0.00399 -0.00382
V6 -0.00913 0.00613 -0.01810
V7 -0.00055 -0.00689 -0.00751
V8 0.00269 -0.01130 -0.00465
V9 -0.09880 0.02149 -0.01644
V10 -0.06937 -0.06480 0.03637
V11 0.75248 -0.04775 0.01567
V12 -0.00311 0.00330 0.00312
Nb1 0.01907 -0.00367 0.01049
Nb2 -0.01710 0.00667 -0.03902
Nb3 -0.03359 0.01047 0.00359
Nb4 -0.00059 -0.01203 0.00805
Sn1 -0.00218 0.00004 0.00517
Sn2 0.00190 0.00469 0.00509

V11 moved by 0.00551 0.01395 0.00004; energy -89164.359872
O1 0.00348 0.01290 0.00461
O2 0.00004 0.00224 0.00101
O3 -0.00133 -0.01625 -0.00197
O4 0.00064 -0.00081 0.00091
O5 -0.00143 0.00181 -0.00162
O6 0.00156 -0.00285 0.00591
O7 -0.00336 0.00052 0.00077
O8 -0.00218 0.00131 0.00789
O9 0.01647 -0.01064 0.03277
O10 0.00019 0.00070 0.00498
O11 0.00420 -0.00190 0.00502
O12 -0.00056 -0.00124 -0.00214
O13 0.12263 0.13511 -0.04030
O14 -0.00372 0.01429 0.00198
O15 0.00166 0.00425 0.00158
O16 -0.00514 -0.00473 -0.00190
O17 0.00211 0.00721 -0.00406
O18 0.00075 -0.00021 -0.00108
O19 0.00525 -0.00278 0.00007
O20 -0.00175 0.00199 0.00499
O21 0.00055 -0.00148 -0.00195
O22 0.00570 0.00306 -0.00300
O23 0.00141 0.00195 0.00133
O24 0.00183 -0.00033 0.00519
O25 0.01173 0.04276 -0.02624
O26 -0.00164 0.00106 -0.00424
O27 0.00030 0.00164 -0.00635
O28 0.00212 -0.01030 -0.00089
O29 -0.00246 -0.03424 -0.00943
O30 -0.00004 0.00034 -0.00011
O31 -0.00582 0.34919 0.19594
O32 -0.00107 0.00790 -0.00080
O33 -0.03158 0.00982 -0.00098
O34 -0.01418 -0.00965 0.01901
O35 0.01533 0.05543 0.00625
O36 0.00372 -0.00871 -0.00944
O37 0.00782 -0.01048 0.01401
O38 0.00639 -0.00706 -0.00016
O39 -0.01071 -0.00254 -0.01332
O40 0.00384 0.00468 0.00233
O41 -0.00613 -0.00729 0.00270
O42 0.00018 -0.00486 0.00138
V1 -0.00059 -0.01417 0.00563
V2 -0.01059 0.01363 -0.00503
V3 0.00774 0.00948 0.01591
V4 0.00455 -0.01105 -0.00082
V5 -0.00299 0.00861 -0.01377
V6 0.00113 0.00007 -0.00694
V7 0.00345 0.00397 0.00024
V8 0.01241 0.07884 0.00507
V9 0.01365 -0.00910 0.00362
V10 0.08549 0.07909 -0.04217
V11 -0.21038 -0.68286 -0.11159
V12 -0.00295 0.00698 0.00489
Nb1 -0.01924 0.00916 -0.02741
Nb2 -0.01474 -0.01471 -0.00390
Nb3 -0.00779 -0.00325 0.00089
Nb4 0.01838 -0.00196 -0.01975
Sn1 0.00012 -0.00311 -0.00340
Sn2 -0.00445 0.00852 0.00793

V11 moved by -0.00551 -0.01395 -0.00004; energy -89164.359850
O1 -0.00267 -0.01342 -0.00522
O2 -0.00019 -0.00318 -0.00169
O3 0.00118 0.01527 0.00213
O4 -0.00019 0.00052 0.00016
O5 0.00035 -0.00220 0.00172
O6 -0.00321 0.00425 -0.00233
O7 0.00375 -0.00105 0.00108
O8 0.00114 -0.00124 -0.00511
O9 -0.01623 0.01076 -0.03201
O10 0.00034 -0.00069 -0.00879
O11 -0.00274 0.00082 -0.00330
O12 0.00121 0.00034 0.00337
O13 -0.13749 -0.14842 0.04760
O14 0.00283 -0.01380 -0.00357
O15 -0.00101 -0.00191 -0.00073
O16 0.00486 0.00609 0.00040
O17 -0.00222 -0.00483 0.00440
O18 -0.00203 -0.00026 0.00147
O19 -0.00637 0.00369 -0.00074
O20 0.00210 -0.00237 -0.00625
O21 0.00063 0.00233 0.00224
O22 -0.00526 -0.00362 0.00231
O23 -0.00253 -0.00157 -0.00121
O24 -0.00193 0.00148 -0.00602
O25 -0.01312 -0.04283 0.02438
O26 0.00160 -0.00108 0.00840
O27 -0.00077 -0.00169 0.00406
O28 -0.00200 0.01022 0.00125
O29 0.00252 0.03356 0.00969
O30 -0.00009 -0.00173 0.00007
O31 0.00053 -0.32731 -0.17925
O32 0.00081 -0.00622 0.00163
O33 0.03547 -0.00984 0.00144
O34 0.01366 0.00941 -0.01849
O35 -0.01948 -0.05388 -0.00563
O36 -0.00454 0.00896 0.00999
O37 -0.00740 0.01089 -0.01367
O38 -0.00669 0.00745 -0.00013
O39 0.01102 0.00216 0.01371
O40 -0.00416 -0.00542 -0.00160
O41 0.00754 0.00784 -0.00170
O42 0.00062 0.00470 0.00058
V1 0.00183 0.01434 -0.00374
V2 0.01181 -0.01368 0.00367
V3 -0.00798 -0.00799 -0.01560
V4 -0.00292 0.00940 -0.00045
V5 0.00249 -0.01077 0.01237
V6 -0.00115 0.00068 0.00879
V7 -0.00516 -0.00577 -0.00261
V8 -0.01370 -0.07847 -0.00397
V9 -0.01728 0.00801 -0.00496
V10 -0.08722 -0.07953 0.04098
V11 0.23510 0.67549 0.08648
V12 0.00179 -0.00705 -0.00777
Nb1 0.01908 -0.00910 0.02268
Nb2 0.01545 0.01237 0.00682
Nb3 0.00840 0.00394 -0.00085
Nb4 -0.01504 0.00142 0.01930
Sn1 0.00054 0.00429 0.00204
Sn2 0.00414 -0.00982 -0.00781

V11 moved by 0.00576 -0.00137 0.01378; energy -89164.360691
O1 0.00125 -0.00255 -0.01379
O2 0.00035 -0.00041 -0.00219
O3 -0.00068 -0.00294 -0.00277
O4 0.00078 0.00018 -0.00029
O5 -0.00076 0.00025 -0.00301
O6 0.00084 0.00309 -0.00254
O7 -0.00406 0.00107 -0.00070
O8 -0.00039 -0.00027 -0.00173
O9 -0.00028 0.00117 -0.00214
O10 -0.00859 0.00408 -0.02440
O11 -0.00604 0.00158 -0.01063
O12 -0.00054 -0.00019 -0.00413
O13 0.00932 -0.00812 0.03237
O14 0.00359 -0.00492 -0.00033
O15 -0.00186 0.03597 0.00102
O16 -0.00019 0.00104 -0.00036
O17 -0.01251 -0.02531 -0.00861
O18 0.00679 0.00134 0.00072
O19 -0.00715 0.00490 -0.00007
O20 0.01177 -0.00834 -0.03728
O21 0.00685 -0.00341 0.00034
O22 -0.02992 0.01326 0.02652
O23 -0.02372 0.00669 -0.02544
O24 0.00183 0.00078 -0.00157
O25 -0.01728 -0.02979 0.21826
O26 -0.00211 0.00011 0.01879
O27 0.00100 0.00143 -0.00750
O28 -0.00109 0.00807 0.00181
O29 0.00089 -0.00031 0.00126
O30 0.00294 0.00940 0.00025
O31 0.01212 0.12978 0.12627
O32 -0.01577 -0.01035 0.00239
O33 0.00544 -0.00101 0.00110
O34 -0.00001 0.00275 0.01021
O35 0.20231 -0.07362 0.06306
O36 0.00330 -0.00312 -0.00556
O37 0.00660 -0.00400 0.01509
O38 0.00306 0.00226 0.00859
O39 -0.00405 -0.00069 -0.00646
O40 0.00429 -0.00106 0.00557
O41 -0.00104 -0.00077 0.00134
O42 0.00108 -0.00281 -0.00044
V1 0.00391 0.00245 0.03578
V2 -0.00499 -0.01723 -0.00569
V3 0.00533 0.00322 0.01130
V4 -0.00902 0.00323 -0.01192
V5 0.00318 -0.01972 -0.01883
V6 -0.00335 0.00146 0.03154
V7 0.00046 0.01631 0.01365
V8 0.00310 0.02499 -0.00653
V9 0.04398 -0.00920 0.00482
V10 -0.01034 -0.00543 0.00047
V11 -0.32128 0.00101 -0.51714
V12 -0.00298 0.00230 0.00593
Nb1 0.00385 -0.00529 0.01182
Nb2 0.12909 -0.03614 0.09656
Nb3 0.02102 -0.00331 -0.02390
Nb4 -0.00757 -0.00308 -0.00194
Sn1 -0.00040 -0.00044 0.00279
Sn2 -0.00235 -0.00037 -0.00175

V11 moved by -0.00576 0.00137 -0.01378; energy -89164.360557
O1 -0.00025 0.00234 0.01299
O2 -0.00054 -0.00050 0.00157
O3 0.00055 0.00177 0.00293
O4 -0.00042 -0.00051 0.00136
O5 -0.00015 -0.00072 0.00315
O6 -0.00232 -0.00175 0.00612
O7 0.00436 -0.00162 0.00255
O8 -0.00051 0.00033 0.00445
O9 0.00096 -0.00131 0.00364
O10 0.00903 -0.00395 0.02123
O11 0.00764 -0.00267 0.01251
O12 0.00119 -0.00071 0.00535
O13 -0.00917 0.00677 -0.03229
O14 -0.00457 0.00538 -0.00123
O15 0.00262 -0.03432 -0.00013
O16 0.00011 0.00036 -0.00113
O17 0.01276 0.02838 0.00904
O18 -0.00834 -0.00186 -0.00030
O19 0.00625 -0.00410 -0.00059
O20 -0.01164 0.00813 0.03685
O21 -0.00580 0.00436 -0.00011
O22 0.03108 -0.01411 -0.02777
O23 0.02315 -0.00644 0.02610
O24 -0.00200 0.00036 0.00067
O25 0.01549 0.03445 -0.24383
O26 0.00199 -0.00014 -0.01541
O27 -0.00158 -0.00165 0.00532
O28 0.00125 -0.00834 -0.00147
O29 -0.00073 0.00033 -0.00078
O30 -0.00277 -0.01016 -0.00035
O31 -0.01318 -0.12324 -0.12678
O32 0.01527 0.01154 -0.00148
O33 -0.00254 0.00117 -0.00060
O34 -0.00018 -0.00274 -0.01028
O35 -0.19628 0.07147 -0.06573
O36 -0.00422 0.00342 0.00614
O37 -0.00605 0.00435 -0.01464
O38 -0.00306 -0.00211 -0.00871
O39 0.00420 0.00047 0.00672
O40 -0.00489 0.00049 -0.00506
O41 0.00237 0.00127 -0.00037
O42 -0.00036 0.00275 0.00244
V1 -0.00283 -0.00207 -0.03423
V2 0.00555 0.01718 0.00403
V3 -0.00547 -0.00154 -0.01101
V4 0.01103 -0.00504 0.01105
V5 -0.00369 0.01806 0.01760
V6 0.00354 -0.00077 -0.03041
V7 -0.00212 -0.01849 -0.01615
V8 -0.00460 -0.02571 0.00758
V9 -0.04669 0.00820 -0.00674
V10 0.01083 0.00592 -0.00331
V11 0.31716 -0.00799 0.54733
V12 0.00204 -0.00246 -0.00891
Nb1 -0.00479 0.00533 -0.01696
Nb2 -0.13205 0.03460 -0.09633
Nb3 -0.02026 0.00410 0.02468
Nb4 0.01061 0.00293 0.00194
Sn1 0.00106 0.00167 -0.00421
Sn2 0.00196 -0.00094 0.00197

V12 moved by 0.01500 0.00000 -0.00001; energy -89164.359702
O1 -0.00174 -0.00382 -0.00120
O2 -0.00025 -0.00101 0.00026
O3 -0.00860 0.00062 0.00217
O4 0.30076 0.12645 0.03532
O5 0.02317 -0.01079 0.00628
O6 -0.00879 0.00407 0.00689
O7 -0.02698 0.00368 -0.00176
O8 -0.00404 -0.00053 0.00333
O9 -0.00998 -0.00439 0.00041
O10 -0.00137 0.00208 -0.00734
O11 -0.00638 0.00243 0.00595
O12 0.13272 -0.05705 0.11961
O13 -0.00224 -0.00352 0.00166
O14 0.00046 -0.00535 -0.00117
O15 0.00060 0.00869 0.00233
O16 0.00888 0.01045 -0.00690
O17 -0.00037 0.00252 0.00141
O18 -0.00616 -0.01124 -0.00409
O19 -0.00629 0.00236 -0.00457
O20 -0.00441 0.00294 0.00761
O21 0.01123 -0.00217 0.00428
O22 0.00415 -0.00124 -0.00549
O23 -0.00040 0.00116 0.00137
O24 0.00100 -0.00973 0.02842
O25 0.00273 -0.00062 0.00235
O26 -0.00092 -0.00016 -0.00144
O27 0.00033 0.00895 -0.00334
O28 -0.00307 0.00327 -0.00513
O29 -0.00310 -0.00675 0.00288
O30 -0.00151 0.00276 -0.00526
O31 -0.00025 0.00857 0.00407
O32 -0.00509 -0.00316 -0.00049
O33 0.00816 -0.00509 0.00105
O34 -0.00740 0.00382 0.01291
O35 -0.00592 0.00226 -0.00111
O36 0.20474 -0.05213 -0.18908
O37 0.00583 -0.00072 0.01091
O38 -0.00173 0.00130 -0.00685
O39 -0.01170 0.00511 -0.00763
O40 -0.00592 -0.00927 -0.02022
O41 -0.00614 -0.00505 0.00402
O42 0.04280 -0.03344 -0.00450
V1 -0.01118 -0.00695 0.00317
V2 0.01333 -0.00925 0.01107
V3 0.03105 -0.01641 0.00604
V4 0.00762 0.00642 0.00274
V5 0.00602 -0.00284 -0.00784
V6 0.00700 -0.01715 -0.00184
V7 0.00646 -0.00144 -0.01563
V8 0.02321 -0.01638 -0.04627
V9 -0.00304 0.00046 0.00385
V10 0.00153 0.01614 -0.00658
V11 0.00302 -0.00313 -0.00446
V12 -0.73156 -0.01083 0.05013
Nb1 0.02682 0.00260 -0.00434
Nb2 -0.00269 -0.00681 -0.00229
Nb3 0.00792 0.00273 0.01722
Nb4 -0.00930 0.00206 -0.01841
Sn1 0.02977 0.07727 -0.01425
Sn2 -0.01281 0.00723 0.03980

V12 moved by -0.01500 0.00000 0.00001; energy -89164.359639
O1 0.00259 0.00332 0.00066
O2 0.00050 0.00044 -0.00090
O3 0.00830 -0.00193 -0.00203
O4 -0.32242 -0.14101 -0.03779
O5 -0.02420 0.01045 -0.00620
O6 0.00729 -0.00280 -0.00327
O7 0.02732 -0.00403 0.00358
O8 0.00319 0.00048 -0.00080
O9 0.01031 0.00417 0.00081
O10 0.00178 -0.00192 0.00384
O11 0.00796 -0.00364 -0.00442
O12 -0.13091 0.05306 -0.11253
O13 0.00213 0.00169 -0.00045
O14 -0.00135 0.00577 -0.00035
O15 0.00006 -0.00639 -0.00144
O16 -0.00909 -0.00921 0.00554
O17 0.00034 0.00005 -0.00113
O18 0.00489 0.01082 0.00456
O19 0.00561 -0.00157 0.00399
O20 0.00431 -0.00307 -0.00803
O21 -0.01036 0.00309 -0.00415
O22 -0.00365 0.00067 0.00468
O23 -0.00050 -0.00082 -0.00101
O24 -0.00117 0.01110 -0.02945
O25 -0.00268 0.00086 -0.00478
O26 0.00076 0.00013 0.00496
O27 -0.00062 -0.00876 0.00099
O28 0.00324 -0.00336 0.00560
O29 0.00337 0.00750 -0.00223
O30 0.00158 -0.00375 0.00520
O31 -0.00025 -0.00810 -0.00352
O32 0.00462 0.00450 0.00143
O33 -0.00522 0.00532 -0.00076
O34 0.00712 -0.00366 -0.01258
O35 0.00350 -0.00131 0.00110
O36 -0.19988 0.04836 0.17680
O37 -0.00494 0.00079 -0.00980
O38 0.00175 -0.00112 0.00687
O39 0.01149 -0.00501 0.00745
O40 0.00547 0.00871 0.02086
O41 0.00743 0.00549 -0.00301
O42 -0.04213 0.03379 0.00643
V1 0.01226 0.00701 -0.00140
V2 -0.01278 0.00925 -0.01295
V3 -0.03116 0.01771 -0.00540
V4 -0.00591 -0.00812 -0.00372
V5 -0.00671 0.00084 0.00606
V6 -0.00698 0.01690 0.00310
V7 -0.00800 -0.00030 0.01359
V8 -0.02459 0.01597 0.04723
V9 0.00054 -0.00159 -0.00507
V10 -0.00167 -0.01650 0.00405
V11 -0.00231 0.00436 0.00418
V12 0.74632 0.03402 -0.04261
Nb1 -0.02726 -0.00194 -0.00051
Nb2 0.00259 0.00442 0.00432
Nb3 -0.00714 -0.00214 -0.01715
Nb4 0.01235 -0.00236 0.01840
Sn1 -0.02942 -0.07807 0.01320
Sn2 0.01235 -0.00862 -0.03996

V12 moved by 0.00551 0.01395 0.00004; energy -89164.360260
O1 0.00046 -0.01006 -0.00367
O2 -0.02777 -0.02912 -0.00310
O3 -0.00098 0.00649 0.00146
O4 0.24514 0.16827 0.03462
O5 0.01898 -0.02231 0.00696
O6 -0.00309 0.00291 0.00142
O7 -0.01192 -0.00495 -0.00003
O8 -0.00245 -0.00014 0.00031
O9 -0.01102 -0.00005 0.00047
O10 0.01048 -0.01176 0.02644
O11 0.00059 0.00421 0.00085
O12 -0.00020 0.05443 -0.03605
O13 -0.00335 -0.00410 0.00182
O14 -0.00015 -0.00711 -0.00214
O15 0.00020 -0.00516 -0.00099
O16 0.00121 0.00148 0.00075
O17 0.00229 0.00685 0.00028
O18 -0.00284 0.00495 -0.00244
O19 0.00341 -0.00008 0.00131
O20 0.02196 -0.01404 -0.03501
O21 -0.00384 0.00648 0.00161
O22 0.00633 -0.00340 -0.00811
O23 0.00719 -0.00335 0.00814
O24 -0.00317 -0.01014 0.01660
O25 -0.00059 -0.00024 -0.00368
O26 -0.00083 -0.00011 -0.00002
O27 0.00666 0.00178 -0.00346
O28 -0.00301 0.00550 -0.00378
O29 0.00047 0.00598 0.00213
O30 0.00896 0.00862 0.00217
O31 0.00041 -0.00503 -0.00319
O32 -0.00614 -0.00739 0.00180
O33 -0.00634 -0.00039 0.00350
O34 -0.00305 0.00061 0.00454
O35 0.00438 -0.00138 0.00164
O36 0.02462 0.04680 -0.00160
O37 0.00107 0.00042 0.00057
O38 0.00052 0.00119 0.00148
O39 -0.00205 0.00114 -0.00309
O40 -0.00820 -0.01015 -0.01614
O41 0.00042 0.00094 0.00103
O42 -0.01424 0.18548 0.01324
V1 -0.02380 0.01862 -0.00225
V2 -0.00310 -0.01485 0.00229
V3 0.00289 -0.00553 0.00239
V4 0.00530 0.00327 0.00475
V5 -0.00160 0.00152 -0.00029
V6 -0.01646 0.13043 0.01642
V7 0.00042 -0.01115 -0.00355
V8 0.00121 -0.00198 -0.00185
V9 -0.00103 0.00166 -0.01573
V10 0.01094 -0.00120 -0.01013
V11 -0.00138 0.00722 0.00290
V12 -0.27799 -0.60036 -0.01061
Nb1 0.01529 -0.00302 0.00094
Nb2 -0.01853 0.01069 0.02418
Nb3 0.00905 0.00602 0.01544
Nb4 0.00007 0.00780 -0.01158
Sn1 0.04943 0.09722 -0.01284
Sn2 -0.00120 -0.01049 -0.00908

V12 moved by -0.00551 -0.01395 -0.00004; energy -89164.360279
O1 0.00043 0.00977 0.00318
O2 0.02772 0.02811 0.00243
O3 0.00091 -0.00768 -0.00134
O4 -0.26552 -0.17593 -0.03649
O5 -0.02037 0.02243 -0.00702
O6 0.00150 -0.00154 0.00225
O7 0.01238 0.00436 0.00188
O8 0.00144 0.00021 0.00243
O9 0.01126 0.00000 0.00080
O10 -0.01003 0.01171 -0.03018
O11 0.00095 -0.00528 0.00078
O12 -0.00028 -0.05357 0.03722
O13 0.00327 0.00230 -0.00062
O14 -0.00071 0.00734 0.00055
O15 0.00045 0.00722 0.00180
O16 -0.00149 -0.00030 -0.00214
O17 -0.00228 -0.00409 0.00001
O18 0.00160 -0.00512 0.00284
O19 -0.00405 0.00087 -0.00183
O20 -0.02161 0.01361 0.03386
O21 0.00464 -0.00546 -0.00139
O22 -0.00574 0.00278 0.00716
O23 -0.00809 0.00368 -0.00785
O24 0.00303 0.01136 -0.01773
O25 0.00060 0.00048 0.00112
O26 0.00073 0.00011 0.00408
O27 -0.00715 -0.00199 0.00127
O28 0.00318 -0.00573 0.00417
O29 -0.00016 -0.00516 -0.00158
O30 -0.00891 -0.00967 -0.00218
O31 -0.00091 0.00552 0.00377
O32 0.00579 0.00895 -0.00089
O33 0.00947 0.00058 -0.00308
O34 0.00291 -0.00057 -0.00443
O35 -0.00704 0.00242 -0.00166
O36 -0.02699 -0.04602 0.00235
O37 -0.00031 -0.00031 0.00024
O38 -0.00052 -0.00099 -0.00154
O39 0.00207 -0.00119 0.00305
O40 0.00782 0.00956 0.01706
O41 0.00089 -0.00045 -0.00002
O42 0.01041 -0.16749 -0.00920
V1 0.02550 -0.01860 0.00389
V2 0.00378 0.01480 -0.00399
V3 -0.00333 0.00730 -0.00190
V4 -0.00363 -0.00489 -0.00600
V5 0.00092 -0.00344 -0.00129
V6 0.01602 -0.12822 -0.01451
V7 -0.00192 0.00915 0.00136
V8 -0.00291 0.00226 0.00361
V9 -0.00158 -0.00284 0.01426
V10 -0.01104 0.00065 0.00753
V11 0.00219 -0.00605 -0.00314
V12 0.30633 0.58626 0.00795
Nb1 -0.01567 0.00308 -0.00595
Nb2 0.01823 -0.01285 -0.02153
Nb3 -0.00842 -0.00527 -0.01541
Nb4 0.00296 -0.00794 0.01180
Sn1 -0.04954 -0.09715 0.01167
Sn2 0.00084 0.00889 0.00853

V12 moved by 0.00576 -0.00137 0.01378; energy -89164.359596
O1 0.00024 0.00171 0.00197
O2 0.00082 -0.00015 0.00142
O3 -0.00300 0.00499 0.00714
O4 0.13021 0.05185 0.06769
O5 0.00869 0.00072 0.00702
O6 -0.00583 0.00340 0.00862
O7 -0.00877 0.00017 0.00126
O8 -0.00563 0.00102 0.01018
O9 0.00645 -0.00040 0.00969
O10 0.00023 0.00056 0.00062
O11 0.00431 -0.00137 0.01319
O12 0.18680 -0.12820 0.32997
O13 0.00101 -0.00023 -0.00009
O14 0.00040 -0.00555 -0.00152
O15 0.00016 0.00534 0.00045
O16 0.01445 0.01872 -0.01312
O17 -0.00131 -0.00690 -0.00241
O18 -0.01696 -0.02404 -0.00923
O19 -0.02231 0.00742 -0.01175
O20 -0.00266 0.00080 0.00406
O21 0.03461 -0.01150 -0.00734
O22 0.00310 -0.00176 -0.00666
O23 -0.00149 0.00163 0.00163
O24 0.00229 -0.00279 0.01772
O25 -0.00239 0.00090 -0.00712
O26 -0.00281 0.00083 -0.01023
O27 -0.00609 -0.00171 0.00529
O28 -0.00238 -0.00089 -0.00406
O29 0.00370 0.00812 -0.00167
O30 -0.01066 0.00260 -0.00736
O31 0.00012 -0.00948 -0.00444
O32 -0.00337 -0.00158 -0.00126
O33 -0.00027 0.00241 -0.00181
O34 0.00661 -0.00253 -0.01039
O35 0.00229 -0.00057 -0.00072
O36 -0.08452 0.03474 0.18670
O37 -0.00345 0.00222 -0.01851
O38 -0.00342 0.00124 -0.01438
O39 0.00828 -0.00385 0.00316
O40 -0.00403 -0.00390 -0.00801
O41 0.00423 0.00387 -0.00159
O42 0.01598 -0.02247 0.03491
V1 0.00390 -0.01028 -0.00711
V2 0.02036 -0.00301 0.01286
V3 0.00495 -0.00079 -0.01697
V4 0.01986 0.00901 0.00680
V5 0.01262 -0.01232 0.01435
V6 0.00172 -0.00499 -0.00515
V7 -0.02051 0.00946 -0.00852
V8 -0.02201 0.01483 0.04819
V9 -0.00062 -0.00316 0.00612
V10 -0.00661 -0.00964 -0.00368
V11 -0.00221 0.00586 0.00766
V12 -0.25084 0.03494 -0.71194
Nb1 -0.00022 -0.00134 -0.02292
Nb2 0.00407 0.00028 0.00480
Nb3 0.00648 0.00428 0.01431
Nb4 -0.02028 -0.00495 -0.00038
Sn1 0.00788 0.03271 -0.01555
Sn2 -0.00215 0.01374 0.10809

V12 moved by -0.00576 0.00137 -0.01378; energy -89164.359820
O1 0.00061 -0.00215 -0.00248
O2 -0.00075 -0.00057 -0.00202
O3 0.00278 -0.00603 -0.00685
O4 -0.13300 -0.05579 -0.06484
O5 -0.00946 -0.00109 -0.00676
O6 0.00434 -0.00209 -0.00508
O7 0.00878 -0.00063 0.00054
O8 0.00450 -0.00095 -0.00721
O9 -0.00596 0.00035 -0.00857
O10 0.00008 -0.00046 -0.00481
O11 -0.00280 0.00025 -0.01125
O12 -0.16991 0.11489 -0.30129
O13 -0.00103 -0.00155 0.00125
O14 -0.00126 0.00567 -0.00005
O15 0.00050 -0.00293 0.00047
O16 -0.01425 -0.01704 0.01144
O17 0.00127 0.00946 0.00270
O18 0.01538 0.02320 0.00945
O19 0.02098 -0.00645 0.01085
O20 0.00262 -0.00094 -0.00454
O21 -0.03293 0.01217 0.00738
O22 -0.00248 0.00116 0.00568
O23 0.00063 -0.00127 -0.00117
O24 -0.00237 0.00388 -0.01814
O25 0.00248 -0.00067 0.00467
O26 0.00269 -0.00084 0.01427
O27 0.00558 0.00168 -0.00744
O28 0.00253 0.00096 0.00444
O29 -0.00354 -0.00776 0.00215
O30 0.01087 -0.00390 0.00742
O31 -0.00054 0.01032 0.00506
O32 0.00300 0.00315 0.00211
O33 0.00362 -0.00232 0.00213
O34 -0.00676 0.00267 0.01050
O35 -0.00508 0.00163 0.00066
O36 0.09073 -0.03725 -0.19039
O37 0.00402 -0.00199 0.01926
O38 0.00341 -0.00103 0.01410
O39 -0.00812 0.00376 -0.00316
O40 0.00351 0.00324 0.00837
O41 -0.00301 -0.00345 0.00265
O42 -0.01475 0.02235 -0.03207
V1 -0.00273 0.01028 0.00862
V2 -0.01986 0.00282 -0.01437
V3 -0.00503 0.00222 0.01718
V4 -0.01782 -0.01033 -0.00815
V5 -0.01281 0.01007 -0.01591
V6 -0.00130 0.00451 0.00681
V7 0.01865 -0.01106 0.00594
V8 0.02086 -0.01518 -0.04653
V9 -0.00194 0.00211 -0.00728
V10 0.00631 0.00944 0.00149
V11 0.00303 -0.00487 -0.00797
V12 0.22891 -0.01547 0.68048
Nb1 -0.00024 0.00164 0.01770
Nb2 -0.00429 -0.00267 -0.00269
Nb3 -0.00571 -0.00384 -0.01388
Nb4 0.02278 0.00464 0.00021
Sn1 -0.00716 -0.03134 0.01409
Sn2 0.00142 -0.01463 -0.10520

Nb1 moved by 0.01500 0.00000 -0.00001; energy -89164.362636
O1 0.02548 -0.00080 -0.01864
O2 -0.00896 0.00064 0.00115
O3 0.02380 -0.00065 -0.01758
O4 -0.00927 -0.00120 0.00124
O5 0.01433 -0.00583 -0.00005
O6 0.02460 -0.00644 -0.01671
O7 0.01299 -0.00476 0.00111
O8 0.01237 -0.00478 -0.00751
O9 0.11982 -0.01533 -0.00389
O10 -0.00525 -0.00151 0.00071
O11 0.03722 0.00255 -0.05664
O12 -0.00474 -0.00330 0.00610
O13 0.03638 0.02877 -0.01830
O14 -0.00469 0.02463 0.00261
O15 -0.00099 -0.00122 0.00112
O16 0.00522 0.00900 -0.00009
O17 -0.00451 -0.04000 -0.01701
O18 -0.02070 -0.01537 0.00326
O19 0.00472 -0.00413 0.00322
O20 -0.00994 -0.00209 0.00706
O21 -0.03703 0.01530 -0.00648
O22 0.00270 -0.00236 -0.00737
O23 -0.00228 -0.00055 -0.00665
O24 -0.00090 0.00492 -0.00255
O25 -0.01000 0.00259 -0.01556
O26 0.00490 -0.00336 0.01596
O27 -0.02429 -0.02406 0.01060
O28 -0.00393 0.02748 0.00439
O29 -0.00166 -0.03042 -0.02041
O30 -0.02272 -0.01790 0.00299
O31 -0.00083 0.00186 0.00147
O32 0.00654 0.00985 0.00033
O33 -0.03619 0.01622 -0.00761
O34 0.00045 -0.00045 -0.00495
O35 0.00375 -0.00391 0.00276
O36 -0.01215 -0.00309 0.00744
O37 -0.00622 0.00276 -0.01124
O38 0.00494 -0.00361 0.01786
O39 0.00062 -0.00122 -0.00439
O40 -0.00149 0.00439 -0.00331
O41 0.03445 0.02882 -0.01821
O42 -0.00989 0.00071 0.00335
V1 -0.00049 0.05083 0.01875
V2 0.04533 -0.01719 -0.06805
V3 -0.00153 0.04618 0.01559
V4 0.03819 -0.01625 -0.05479
V5 -0.01634 -0.01146 0.01085
V6 0.02676 0.00267 -0.00853
V7 0.02059 -0.01899 0.12805
V8 0.01126 0.01276 0.00831
V9 0.01849 0.00315 -0.00652
V10 0.02770 -0.02711 0.13240
V11 -0.01885 -0.01222 0.01159
V12 0.02656 0.00588 -0.01199
Nb1 -0.34210 0.01956 -0.00628
Nb2 0.02019 0.02183 0.00957
Nb3 -0.00458 -0.02168 0.00521
Nb4 -0.00134 -0.01931 0.00316
Sn1 -0.00907 -0.00394 -0.00484
Sn2 0.02263 0.00306 -0.01206

Nb1 moved by -0.01500 0.00000 0.00001; energy -89164.362604
O1 -0.02520 0.00012 0.01790
O2 0.00886 -0.00162 -0.00182
O3 -0.02383 -0.00052 0.01739
O4 0.00960 0.00102 -0.00015
O5 -0.01543 0.00546 0.00019
O6 -0.02591 0.00709 0.01761
O7 -0.01251 0.00411 0.00071
O8 -0.01369 0.00541 0.01198
O9 -0.13159 0.01888 -0.00336
O10 0.00580 0.00152 -0.00364
O11 -0.03091 -0.00476 0.06042
O12 0.00533 0.00243 -0.00506
O13 -0.03631 -0.03048 0.01950
O14 0.00372 -0.02388 -0.00410
O15 0.00165 0.00347 -0.00023
O16 -0.00526 -0.00752 -0.00142
O17 0.00447 0.04241 0.01713
O18 0.01897 0.01462 -0.00286
O19 -0.00547 0.00488 -0.00385
O20 0.01006 0.00173 -0.00791
O21 0.03782 -0.01429 0.00660
O22 -0.00205 0.00172 0.00636
O23 0.00154 0.00082 0.00724
O24 0.00076 -0.00370 0.00166
O25 0.01000 -0.00236 0.01304
O26 -0.00501 0.00328 -0.01237
O27 0.02374 0.02390 -0.01279
O28 0.00411 -0.02773 -0.00404
O29 0.00192 0.03071 0.02091
O30 0.02301 0.01722 -0.00310
O31 0.00032 -0.00128 -0.00093
O32 -0.00704 -0.00857 0.00060
O33 0.03858 -0.01582 0.00799
O34 -0.00076 0.00061 0.00530
O35 -0.00610 0.00486 -0.00277
O36 0.01137 0.00341 -0.00710
O37 0.00707 -0.00263 0.01222
O38 -0.00496 0.00383 -0.01807
O39 -0.00088 0.00128 0.00398
O40 0.00102 -0.00505 0.00393
O41 -0.03288 -0.02814 0.01903
O42 0.01064 -0.00097 -0.00139
V1 0.00156 -0.05064 -0.01722
V2 -0.04504 0.01704 0.06645
V3 0.00145 -0.04401 -0.01464
V4 -0.03584 0.01440 0.05331
V5 0.01554 0.00937 -0.01254
V6 -0.02677 -0.00162 0.00979
V7 -0.02177 0.01672 -0.12819
V8 -0.01235 -0.01296 -0.00732
V9 -0.02081 -0.00445 0.00504
V10 -0.02774 0.02690 -0.13534
V11 0.01953 0.01335 -0.01180
V12 -0.02756 -0.00614 0.00916
Nb1 0.34941 -0.02166 0.00808
Nb2 -0.02050 -0.02383 -0.00717
Nb3 0.00529 0.02245 -0.00486
Nb4 0.00427 0.01880 -0.00330
Sn1 0.00968 0.00507 0.00343
Sn2 -0.02288 -0.00426 0.01244

Nb1 moved by 0.00551 0.01395 0.00004; energy -89164.362845
O1 0.03360 -0.00515 -0.06062
O2 0.00348 -0.00243 0.00124
O3 0.03479 0.02885 -0.06584
O4 0.00234 -0.00331 0.00190
O5 0.03669 -0.02172 0.00084
O6 0.00915 0.01421 -0.00228
O7 0.03820 -0.02296 0.00171
O8 0.00521 0.01563 0.00658
O9 0.01993 0.01431 0.00190
O10 -0.00326 -0.00220 0.00164
O11 0.00767 0.01136 -0.00519
O12 -0.00375 -0.00299 0.00478
O13 0.00978 0.00753 -0.00068
O14 0.00236 -0.00593 -0.00334
O15 -0.00356 -0.01078 -0.00013
O16 0.00082 -0.00073 -0.00242
O17 -0.00255 0.00422 -0.00199
O18 0.00381 0.00423 0.00006
O19 0.00054 -0.00054 0.00219
O20 -0.00801 -0.00022 0.00222
O21 -0.00582 0.00392 -0.00087
O22 0.00344 -0.00301 -0.01043
O23 -0.02310 0.00202 -0.03611
O24 0.00528 -0.00171 0.00202
O25 -0.00488 0.00129 -0.00796
O26 -0.00174 0.00153 -0.00538
O27 -0.08569 -0.08259 0.03762
O28 0.00261 -0.00417 -0.00241
O29 -0.00092 0.00460 -0.00120
O30 0.00376 0.00384 -0.00027
O31 -0.00248 -0.00752 0.00073
O32 0.00093 -0.00119 -0.00168
O33 -0.00536 0.00356 -0.00118
O34 0.00189 -0.00225 -0.00768
O35 -0.00117 -0.00030 0.00196
O36 -0.00947 0.00000 0.00320
O37 -0.00175 0.00004 -0.00353
O38 -0.00131 0.00160 -0.00558
O39 -0.01594 -0.00050 -0.03131
O40 0.00496 -0.00255 0.00072
O41 0.00865 0.00761 -0.00031
O42 -0.00335 0.00953 0.00274
V1 0.03179 0.17471 0.06577
V2 -0.00941 -0.00593 0.00931
V3 0.02992 0.17540 0.06483
V4 -0.01193 -0.00385 0.01546
V5 -0.00417 0.00377 -0.00331
V6 0.00957 -0.00227 -0.00585
V7 -0.00013 -0.01715 0.01338
V8 0.01748 0.00368 0.01502
V9 0.00304 -0.00186 0.00129
V10 -0.00010 -0.01868 0.01411
V11 -0.00302 0.00294 -0.00222
V12 0.01145 -0.00170 -0.00829
Nb1 -0.10804 -0.29608 -0.02486
Nb2 0.02918 0.00348 0.02244
Nb3 -0.00782 0.00596 0.01111
Nb4 -0.00556 0.00607 0.00817
Sn1 -0.04219 0.01952 -0.01208
Sn2 0.00415 -0.00318 0.00006

Nb1 moved by -0.00551 -0.01395 -0.00004; energy -89164.362819
O1 -0.02861 0.01535 0.05793
O2 -0.00371 0.00149 -0.00189
O3 -0.03927 -0.04572 0.06883
O4 -0.00189 0.00302 -0.00082
O5 -0.03750 0.02114 -0.00081
O6 -0.01143 -0.01283 0.00723
O7 -0.03789 0.02247 0.00022
O8 -0.00580 -0.01615 -0.00507
O9 -0.01831 -0.01448 -0.00038
O10 0.00363 0.00226 -0.00516
O11 -0.00747 -0.01236 0.00616
O12 0.00450 0.00205 -0.00366
O13 -0.00951 -0.00902 0.00171
O14 -0.00332 0.00659 0.00182
O15 0.00419 0.01290 0.00087
O16 -0.00091 0.00213 0.00087
O17 0.00255 -0.00133 0.00230
O18 -0.00531 -0.00478 0.00038
O19 -0.00139 0.00133 -0.00290
O20 0.00817 -0.00006 -0.00324
O21 0.00694 -0.00302 0.00105
O22 -0.00275 0.00237 0.00930
O23 0.02224 -0.00179 0.03633
O24 -0.00546 0.00289 -0.00304
O25 0.00494 -0.00104 0.00550
O26 0.00167 -0.00154 0.00946
O27 0.08499 0.08231 -0.03973
O28 -0.00238 0.00362 0.00268
O29 0.00102 -0.00455 0.00155
O30 -0.00360 -0.00482 0.00013
O31 0.00210 0.00855 0.00006
O32 -0.00134 0.00276 0.00259
O33 0.00836 -0.00332 0.00154
O34 -0.00214 0.00237 0.00791
O35 -0.00159 0.00141 -0.00193
O36 0.00866 0.00022 -0.00272
O37 0.00238 0.00018 0.00422
O38 0.00123 -0.00137 0.00522
O39 0.01583 0.00055 0.03127
O40 -0.00538 0.00189 0.00007
O41 -0.00744 -0.00721 0.00133
O42 0.00408 -0.00960 -0.00075
V1 -0.03056 -0.17196 -0.06307
V2 0.00959 0.00617 -0.00998
V3 -0.03000 -0.17550 -0.06503
V4 0.01416 0.00180 -0.01748
V5 0.00365 -0.00568 0.00199
V6 -0.00927 0.00288 0.00746
V7 -0.00162 0.01522 -0.01593
V8 -0.01866 -0.00384 -0.01412
V9 -0.00549 0.00047 -0.00278
V10 0.00023 0.01822 -0.01531
V11 0.00373 -0.00223 0.00166
V12 -0.01263 0.00163 0.00533
Nb1 0.10805 0.30158 0.01846
Nb2 -0.02940 -0.00579 -0.01969
Nb3 0.00841 -0.00508 -0.01082
Nb4 0.00855 -0.00648 -0.00813
Sn1 0.04278 -0.01831 0.01064
Sn2 -0.00463 0.00202 0.00041

Nb1 moved by 0.00576 -0.00137 0.01378; energy -89164.362179
O1 0.00467 0.00724 0.02022
O2 -0.00099 0.00314 0.00498
O3 0.00200 -0.00089 0.02520
O4 -0.00246 -0.00011 0.00497
O5 -0.00224 0.00012 0.00295
O6 0.01314 -0.00011 0.02265
O7 -0.00311 0.00170 0.00406
O8 0.00873 0.00743 0.04656
O9 0.10921 -0.01665 0.02106
O10 0.00304 0.00034 0.01915
O11 0.02660 0.00275 -0.03964
O12 0.00282 -0.00034 0.01656
O13 0.02900 0.03010 -0.01994
O14 0.00650 -0.03214 -0.00614
O15 0.00084 0.00545 0.00110
O16 -0.00564 -0.00096 -0.00462
O17 -0.01016 -0.04276 -0.01733
O18 0.01948 0.01344 -0.00387
O19 0.00571 0.00234 -0.00408
O20 -0.00953 -0.00139 0.01154
O21 -0.03677 0.01626 -0.00984
O22 0.00855 -0.00499 -0.01545
O23 0.00195 -0.00627 0.01186
O24 -0.00083 0.00337 0.00403
O25 -0.00817 0.00300 -0.01912
O26 -0.01061 0.00563 -0.04907
O27 0.00265 0.00267 -0.00077
O28 0.00666 -0.03449 -0.00631
O29 -0.00697 -0.03059 -0.01979
O30 0.02144 0.01703 -0.00449
O31 0.00059 0.00850 0.00087
O32 -0.00599 -0.00288 -0.00274
O33 -0.04270 0.01808 -0.01007
O34 0.00514 -0.00279 -0.01178
O35 0.00944 0.00090 -0.00354
O36 -0.00940 -0.00312 0.00899
O37 -0.00581 0.00430 -0.01815
O38 -0.00975 0.00522 -0.04141
O39 0.00385 -0.00658 0.01356
O40 -0.00130 0.00256 0.00202
O41 0.02905 0.03161 -0.02025
O42 -0.00445 -0.00466 0.00640
V1 -0.00011 -0.00420 -0.02122
V2 -0.05800 0.02262 0.08709
V3 -0.00164 -0.01030 -0.02595
V4 -0.05920 0.02384 0.09687
V5 -0.01552 -0.02448 0.02214
V6 0.00658 0.00485 -0.02666
V7 0.04337 -0.02129 0.12579
V8 0.00764 0.01403 0.00975
V9 0.00898 -0.01157 0.02161
V10 0.05161 -0.02920 0.12671
V11 -0.01900 -0.02542 0.02200
V12 0.00772 0.00702 -0.02434
Nb1 -0.13709 0.01861 -0.37751
Nb2 0.01351 0.02549 0.00858
Nb3 -0.00358 0.01500 0.01474
Nb4 -0.00090 0.01291 0.00973
Sn1 0.00301 -0.00654 -0.01286
Sn2 0.00839 -0.01282 0.02322

Nb1 moved by -0.00576 0.00137 -0.01378; energy -89164.362221
O1 -0.00460 -0.00904 -0.02059
O2 0.00084 -0.00413 -0.00564
O3 -0.00197 0.00120 -0.02548
O4 0.00285 -0.00011 -0.00388
O5 0.00106 -0.00044 -0.00280
O6 -0.01190 0.00004 -0.02345
O7 0.00363 -0.00237 -0.00222
O8 -0.01268 -0.00551 -0.03875
O9 -0.12130 0.01984 -0.02625
O10 -0.00248 -0.00030 -0.02243
O11 -0.02032 -0.00482 0.04327
O12 -0.00222 -0.00052 -0.01538
O13 -0.02897 -0.03191 0.02122
O14 -0.00739 0.03262 0.00461
O15 -0.00019 -0.00328 -0.00022
O16 0.00553 0.00238 0.00311
O17 0.01007 0.04524 0.01750
O18 -0.02094 -0.01401 0.00423
O19 -0.00652 -0.00150 0.00342
O20 0.00966 0.00105 -0.01233
O21 0.03760 -0.01528 0.01004
O22 -0.00792 0.00436 0.01447
O23 -0.00269 0.00647 -0.01115
O24 0.00068 -0.00216 -0.00488
O25 0.00824 -0.00279 0.01669
O26 0.01062 -0.00575 0.05308
O27 -0.00314 -0.00278 -0.00144
O28 -0.00648 0.03406 0.00664
O29 0.00721 0.03048 0.02026
O30 -0.02099 -0.01754 0.00429
O31 -0.00108 -0.00742 -0.00028
O32 0.00530 0.00393 0.00368
O33 0.04577 -0.01787 0.01051
O34 -0.00539 0.00295 0.01197
O35 -0.01238 0.00022 0.00339
O36 0.00857 0.00341 -0.00858
O37 0.00645 -0.00398 0.01883
O38 0.00955 -0.00494 0.04100
O39 -0.00388 0.00652 -0.01369
O40 0.00082 -0.00320 -0.00148
O41 -0.02755 -0.03088 0.02107
O42 0.00520 0.00449 -0.00443
V1 0.00125 0.00400 0.02247
V2 0.05855 -0.02278 -0.08843
V3 0.00139 0.01240 0.02671
V4 0.06042 -0.02532 -0.09778
V5 0.01479 0.02228 -0.02358
V6 -0.00653 -0.00394 0.02803
V7 -0.04412 0.01898 -0.12639
V8 -0.00879 -0.01429 -0.00871
V9 -0.01134 0.01031 -0.02311
V10 -0.05247 0.02936 -0.12947
V11 0.02007 0.02631 -0.02237
V12 -0.00874 -0.00722 0.02147
Nb1 0.14544 -0.02131 0.37513
Nb2 -0.01382 -0.02742 -0.00631
Nb3 0.00444 -0.01412 -0.01427
Nb4 0.00384 -0.01324 -0.00985
Sn1 -0.00236 0.00771 0.01146
Sn2 -0.00868 0.01151 -0.02285

Nb2 moved by 0.01500 0.00000 -0.00001; energy -89164.362500
O1 -0.00389 -0.04205 -0.01830
O2 -0.01894 -0.01524 0.00281
O3 -0.00128 -0.00292 0.00087
O4 0.00571 0.00799 0.00105
O5 -0.03930 0.01385 -0.00440
O6 0.00214 -0.00126 -0.00616
O7 0.00473 -0.00416 0.00408
O8 -0.01058 -0.00210 0.00876
O9 -0.01070 0.00274 -0.01360
O10 0.00584 -0.00333 0.01273
O11 -0.00113 -0.00096 -0.00700
O12 -0.00077 0.00380 -0.00300
O13 0.03506 0.02742 -0.01674
O14 -0.01162 0.00213 0.00187
O15 0.02630 -0.00103 -0.01783
O16 -0.00910 0.00120 -0.00036
O17 0.02663 0.00149 -0.01969
O18 -0.00932 0.00077 0.00106
O19 0.01226 -0.00412 0.00076
O20 0.01839 -0.00957 -0.01998
O21 0.01558 -0.00583 0.00059
O22 0.02743 -0.00876 -0.02056
O23 0.03856 0.00299 -0.05286
O24 -0.00627 -0.00267 0.00463
O25 0.12980 -0.01835 0.00680
O26 -0.00499 -0.00141 0.00341
O27 0.03378 0.02836 -0.01990
O28 -0.00269 0.02576 0.00319
O29 -0.00033 0.00183 0.00134
O30 0.00697 0.00823 0.00033
O31 0.00048 -0.02961 -0.01999
O32 -0.02328 -0.01848 0.00337
O33 0.00490 -0.00383 0.00285
O34 -0.01189 -0.00529 0.00540
O35 -0.03657 0.01496 -0.00890
O36 0.00043 -0.00004 -0.00447
O37 0.00290 0.00029 -0.00452
O38 -0.00119 0.00461 -0.00350
O39 -0.00722 0.00320 -0.01229
O40 0.00586 -0.00468 0.01646
O41 -0.02364 -0.02442 0.01232
O42 -0.00342 0.02494 0.00406
V1 0.02610 -0.01866 0.12723
V2 -0.00524 -0.01950 0.00462
V3 -0.01571 -0.00989 0.01299
V4 0.02625 0.00072 -0.00878
V5 -0.00391 0.04418 0.01580
V6 0.03451 -0.01726 -0.05440
V7 -0.00159 0.05180 0.01664
V8 0.00951 0.01234 0.00905
V9 0.01773 0.00342 -0.00732
V10 -0.01684 -0.01247 0.01102
V11 0.01800 -0.02332 0.13204
V12 -0.00318 -0.01871 0.00229
Nb1 0.02011 0.02336 0.00645
Nb2 -0.36274 0.03098 -0.00339
Nb3 0.04366 -0.01909 -0.06549
Nb4 0.03510 0.00828 -0.01099
Sn1 0.02304 0.00339 -0.01066
Sn2 -0.01040 -0.00608 -0.00178

Nb2 moved by -0.01500 0.00000 0.00001; energy -89164.362536
O1 0.00482 0.04198 0.01799
O2 0.01918 0.01460 -0.00348
O3 0.00111 0.00167 -0.00075
O4 -0.00541 -0.00837 0.00002
O5 0.03864 -0.01440 0.00463
O6 -0.00373 0.00263 0.00981
O7 -0.00461 0.00371 -0.00227
O8 0.00970 0.00223 -0.00603
O9 0.01114 -0.00276 0.01473
O10 -0.00538 0.00346 -0.01604
O11 0.00254 -0.00009 0.00862
O12 0.00141 -0.00476 0.00415
O13 -0.03527 -0.02931 0.01791
O14 0.01073 -0.00164 -0.00341
O15 -0.02573 0.00334 0.01902
O16 0.00906 0.00010 -0.00116
O17 -0.02610 0.00133 0.02021
O18 0.00790 -0.00123 -0.00063
O19 -0.01340 0.00510 -0.00139
O20 -0.01771 0.00843 0.01686
O21 -0.01439 0.00667 -0.00037
O22 -0.02706 0.00897 0.02237
O23 -0.04467 -0.00148 0.05108
O24 0.00618 0.00380 -0.00544
O25 -0.11838 0.01530 -0.00067
O26 0.00483 0.00144 -0.00013
O27 -0.03454 -0.02867 0.01790
O28 0.00282 -0.02593 -0.00283
O29 0.00060 -0.00121 -0.00073
O30 -0.00692 -0.00910 -0.00046
O31 -0.00099 0.03060 0.02069
O32 0.02269 0.01968 -0.00249
O33 -0.00214 0.00409 -0.00255
O34 0.01167 0.00536 -0.00515
O35 0.03464 -0.01416 0.00882
O36 -0.00115 0.00027 0.00473
O37 -0.00200 -0.00019 0.00571
O38 0.00115 -0.00439 0.00340
O39 0.00707 -0.00321 0.01214
O40 -0.00637 0.00404 -0.01584
O41 0.02507 0.02503 -0.01136
O42 0.00426 -0.02554 -0.00215
V1 -0.02546 0.01925 -0.12803
V2 0.00599 0.01939 -0.00626
V3 0.01583 0.01154 -0.01241
V4 -0.02442 -0.00269 0.00786
V5 0.00331 -0.04687 -0.01782
V6 -0.03508 0.01826 0.05642
V7 0.00008 -0.05379 -0.01896
V8 -0.01090 -0.01258 -0.00800
V9 -0.02031 -0.00453 0.00614
V10 0.01683 0.01206 -0.01340
V11 -0.01738 0.02428 -0.13192
V12 0.00214 0.01885 -0.00507
Nb1 -0.02058 -0.02340 -0.01151
Nb2 0.35610 -0.03127 -0.00063
Nb3 -0.04267 0.01994 0.06600
Nb4 -0.03224 -0.00839 0.01095
Sn1 -0.02256 -0.00231 0.00918
Sn2 0.01007 0.00484 0.00201

Nb2 moved by 0.00551 0.01395 0.00004; energy -89164.362862
O1 -0.00224 0.00184 -0.00258
O2 0.00577 0.00512 -0.00092
O3 -0.00398 -0.01245 -0.00013
O4 0.00095 -0.00171 -0.00068
O5 -0.00731 0.00328 -0.00042
O6 0.00241 -0.00168 -0.00788
O7 0.00107 -0.00093 0.00293
O8 -0.00920 -0.00048 0.00442
O9 -0.00494 0.00126 -0.00594
O10 -0.00191 0.00179 -0.01033
O11 -0.02079 0.00137 -0.03515
O12 0.00518 -0.00257 0.00294
O13 0.00960 0.00750 -0.00015
O14 -0.00436 0.00945 0.00125
O15 0.04389 0.04730 -0.06772
O16 0.00326 -0.00274 0.00066
O17 0.02778 -0.01820 -0.05848
O18 0.00345 -0.00257 0.00165
O19 0.03720 -0.02302 0.00258
O20 0.00346 0.01628 0.00928
O21 0.03665 -0.02240 0.00297
O22 0.00960 0.01149 -0.00428
O23 0.00891 0.01070 -0.00416
O24 -0.00612 -0.00241 0.00414
O25 0.01834 0.01416 -0.00009
O26 -0.00293 -0.00273 0.00555
O27 0.00857 0.00770 -0.00183
O28 0.00279 -0.00703 -0.00225
O29 -0.00242 -0.00772 0.00022
O30 0.00105 -0.00204 -0.00152
O31 -0.00119 0.00505 -0.00119
O32 0.00363 0.00588 0.00024
O33 0.00251 -0.00059 0.00169
O34 -0.01036 -0.00081 0.00110
O35 -0.00822 0.00414 -0.00166
O36 0.00182 -0.00216 -0.00731
O37 -0.01149 0.00033 -0.03137
O38 0.00422 -0.00171 0.00052
O39 -0.00224 0.00003 -0.00392
O40 -0.00181 0.00162 -0.00592
O41 -0.08407 -0.08265 0.03857
O42 0.00355 -0.00857 -0.00168
V1 0.00199 -0.01646 0.01662
V2 -0.00616 0.00611 0.00739
V3 -0.00367 0.00524 -0.00255
V4 0.00990 -0.00162 -0.00807
V5 0.02365 0.17497 0.06501
V6 -0.01603 -0.00043 0.02225
V7 0.03091 0.17190 0.05841
V8 0.01618 0.00385 0.01620
V9 0.00214 -0.00275 0.00207
V10 -0.00316 0.00241 -0.00183
V11 -0.00074 -0.01833 0.01453
V12 -0.00675 0.00701 0.00504
Nb1 0.02850 0.00500 0.01798
Nb2 -0.10382 -0.29606 -0.03289
Nb3 -0.01192 -0.00442 0.01285
Nb4 0.01753 0.00024 -0.00680
Sn1 0.00464 -0.00314 -0.00094
Sn2 -0.04326 0.01732 -0.00837

Nb2 moved by -0.00551 -0.01395 -0.00004; energy -89164.362924
O1 0.00311 -0.00244 0.00204
O2 -0.00579 -0.00601 0.00021
O3 0.00385 0.01132 0.00039
O4 -0.00058 0.00143 0.00178
O5 0.00627 -0.00369 0.00060
O6 -0.00404 0.00304 0.01163
O7 -0.00085 0.00044 -0.00104
O8 0.00826 0.00054 -0.00148
O9 0.00533 -0.00131 0.00703
O10 0.00235 -0.00176 0.00651
O11 0.02231 -0.00238 0.03714
O12 -0.00451 0.00166 -0.00165
O13 -0.00995 -0.00953 0.00144
O14 0.00351 -0.00921 -0.00283
O15 -0.03871 -0.02931 0.06588
O16 -0.00343 0.00418 -0.00219
O17 -0.03200 0.01082 0.06111
O18 -0.00475 0.00208 -0.00124
O19 -0.03818 0.02385 -0.00333
O20 -0.00365 -0.01589 -0.00897
O21 -0.03577 0.02348 -0.00265
O22 -0.00816 -0.01231 0.00184
O23 -0.00838 -0.01043 0.00538
O24 0.00583 0.00363 -0.00499
O25 -0.01949 -0.01372 -0.00293
O26 0.00294 0.00269 -0.00158
O27 -0.00894 -0.00770 -0.00039
O28 -0.00269 0.00712 0.00265
O29 0.00253 0.00791 0.00016
O30 -0.00109 0.00091 0.00142
O31 0.00084 -0.00383 0.00201
O32 -0.00414 -0.00440 0.00066
O33 0.00083 0.00069 -0.00138
O34 0.01011 0.00101 -0.00101
O35 0.00565 -0.00314 0.00162
O36 -0.00264 0.00244 0.00771
O37 0.01228 -0.00017 0.03218
O38 -0.00431 0.00194 -0.00079
O39 0.00232 -0.00011 0.00405
O40 0.00138 -0.00228 0.00674
O41 0.08566 0.08340 -0.03770
O42 -0.00272 0.00812 0.00360
V1 -0.00067 0.01666 -0.01484
V2 0.00704 -0.00629 -0.00895
V3 0.00347 -0.00378 0.00279
V4 -0.00836 0.00011 0.00674
V5 -0.02431 -0.17547 -0.06582
V6 0.01564 0.00163 -0.01974
V7 -0.03264 -0.17643 -0.06187
V8 -0.01745 -0.00419 -0.01506
V9 -0.00482 0.00167 -0.00334
V10 0.00303 -0.00239 -0.00021
V11 0.00129 0.01948 -0.01592
V12 0.00566 -0.00698 -0.00798
Nb1 -0.02905 -0.00469 -0.02342
Nb2 0.10279 0.28790 0.03645
Nb3 0.01313 0.00482 -0.01332
Nb4 -0.01443 -0.00062 0.00689
Sn1 -0.00388 0.00418 -0.00065
Sn2 0.04296 -0.01867 0.00865

Nb2 moved by 0.00576 -0.00137 0.01378; energy -89164.362064
O1 -0.00913 -0.04502 -0.01861
O2 0.01860 0.01265 -0.00522
O3 0.00066 0.00356 0.00079
O4 -0.00442 -0.00198 -0.00201
O5 -0.03732 0.01424 -0.00754
O6 0.00735 -0.00384 -0.01373
O7 0.00708 0.00082 -0.00323
O8 -0.00992 -0.00138 0.01296
O9 -0.00854 0.00275 -0.01658
O10 -0.01047 0.00544 -0.04935
O11 0.00282 -0.00689 0.01291
O12 -0.00015 0.00143 0.00473
O13 0.03083 0.03117 -0.02070
O14 -0.00617 -0.00233 0.00521
O15 0.00244 0.00095 0.02754
O16 -0.00159 0.00054 0.00444
O17 0.00400 0.00891 0.02145
O18 -0.00106 0.00301 0.00522
O19 -0.00248 0.00201 0.00265
O20 0.00219 0.01140 0.05413
O21 -0.00103 0.00100 0.00279
O22 0.00906 -0.00022 0.02233
O23 0.02216 0.00519 -0.04076
O24 0.00184 0.00118 0.01539
O25 0.12921 -0.02065 0.03588
O26 0.00214 0.00008 0.02130
O27 0.02823 0.03093 -0.02207
O28 0.00496 -0.02974 -0.00481
O29 0.00129 0.00715 0.00037
O30 -0.00410 -0.00354 -0.00207
O31 -0.00560 -0.03087 -0.02093
O32 0.01803 0.01652 -0.00256
O33 0.01459 -0.00016 -0.00310
O34 -0.00912 -0.00538 0.00716
O35 -0.04395 0.01805 -0.01086
O36 0.00531 -0.00345 -0.01168
O37 0.00261 -0.00748 0.01428
O38 -0.00138 0.00285 0.00016
O39 -0.00773 0.00436 -0.01768
O40 -0.00988 0.00552 -0.03733
O41 0.00340 0.00279 0.00091
O42 0.00669 -0.03173 -0.00389
V1 0.04568 -0.01958 0.12548
V2 -0.00322 0.01194 0.01273
V3 -0.01572 -0.02209 0.02300
V4 0.00742 0.00164 -0.02613
V5 -0.00119 -0.01027 -0.02799
V6 -0.05518 0.02735 0.09537
V7 -0.00126 -0.00576 -0.02353
V8 0.00719 0.01542 0.01182
V9 0.00705 -0.01162 0.01887
V10 -0.02192 -0.02412 0.02207
V11 0.04530 -0.02791 0.13338
V12 -0.00391 0.01492 0.00687
Nb1 0.01289 0.02726 0.00530
Nb2 -0.14735 0.00947 -0.39690
Nb3 -0.05146 0.02519 0.07917
Nb4 0.01327 0.00794 -0.02604
Sn1 0.00882 -0.01235 0.02022
Sn2 0.00212 -0.00730 -0.01158

Nb2 moved by -0.00576 0.00137 -0.01378; energy -89164.362063
O1 0.01009 0.04481 0.01821
O2 -0.01865 -0.01348 0.00459
O3 -0.00082 -0.00475 -0.00067
O4 0.00479 0.00166 0.00307
O5 0.03655 -0.01473 0.00769
O6 -0.00891 0.00520 0.01733
O7 -0.00688 -0.00134 0.00507
O8 0.00900 0.00149 -0.01029
O9 0.00891 -0.00274 0.01760
O10 0.01077 -0.00526 0.04563
O11 -0.00139 0.00591 -0.01140
O12 0.00080 -0.00236 -0.00360
O13 -0.03091 -0.03288 0.02174
O14 0.00528 0.00274 -0.00675
O15 -0.00196 -0.00025 -0.02629
O16 0.00147 0.00081 -0.00595
O17 -0.00319 -0.00485 -0.02139
O18 -0.00034 -0.00347 -0.00479
O19 0.00131 -0.00102 -0.00332
O20 0.00144 -0.01399 -0.06015
O21 0.00231 -0.00020 -0.00257
O22 -0.01085 0.00092 -0.02005
O23 -0.02807 -0.00391 0.03923
O24 -0.00194 -0.00004 -0.01629
O25 -0.11606 0.01765 -0.03123
O26 -0.00234 -0.00009 -0.01769
O27 -0.02885 -0.03123 0.02004
O28 -0.00484 0.02972 0.00519
O29 -0.00106 -0.00697 0.00021
O30 0.00436 0.00286 0.00191
O31 0.00510 0.03223 0.02163
O32 -0.01881 -0.01557 0.00353
O33 -0.01125 0.00023 0.00355
O34 0.00891 0.00547 -0.00695
O35 0.04125 -0.01705 0.01073
O36 -0.00610 0.00369 0.01205
O37 -0.00191 0.00769 -0.01335
O38 0.00135 -0.00263 -0.00019
O39 0.00779 -0.00455 0.01778
O40 0.00952 -0.00623 0.03809
O41 -0.00204 -0.00224 0.00009
O42 -0.00592 0.03143 0.00584
V1 -0.04541 0.02015 -0.12553
V2 0.00381 -0.01217 -0.01445
V3 0.01573 0.02382 -0.02261
V4 -0.00559 -0.00350 0.02509
V5 0.00072 0.00766 0.02617
V6 0.05571 -0.02679 -0.09382
V7 -0.00034 0.00417 0.02147
V8 -0.00850 -0.01564 -0.01078
V9 -0.00954 0.01062 -0.02004
V10 0.02150 0.02391 -0.02427
V11 -0.04377 0.02842 -0.13306
V12 0.00285 -0.01496 -0.00967
Nb1 -0.01335 -0.02732 -0.01021
Nb2 0.13711 -0.00816 0.39677
Nb3 0.05234 -0.02436 -0.07901
Nb4 -0.01037 -0.00810 0.02596
Sn1 -0.00826 0.01354 -0.02166
Sn2 -0.00250 0.00600 0.01179

Nb3 moved by 0.01500 0.00000 -0.00001; energy -89164.360145
O1 0.00159 0.00739 0.00151
O2 0.00831 0.00857 -0.00476
O3 -0.00016 0.00324 0.00250
O4 -0.00473 -0.01071 -0.00398
O5 -0.00601 0.00155 -0.00505
O6 -0.00519 0.00381 0.00951
O7 0.00833 -0.00186 0.00985
O8 0.00434 -0.00144 -0.00473
O9 -0.00001 0.00110 0.00173
O10 0.00530 -0.00656 0.02211
O11 0.00496 -0.00136 0.00656
O12 -0.00074 -0.00006 -0.00450
O13 0.00143 0.00873 -0.00233
O14 -0.00356 -0.00142 -0.00690
O15 -0.00597 -0.00900 0.00568
O16 -0.00170 0.00913 -0.01121
O17 0.00147 0.01840 0.00635
O18 -0.00639 -0.00523 -0.00111
O19 0.01055 -0.00605 0.00124
O20 -0.00923 0.00642 0.01972
O21 -0.00688 0.00420 -0.00179
O22 0.12896 -0.03807 -0.11457
O23 0.00687 -0.00118 0.01369
O24 -0.00227 0.00196 -0.00805
O25 -0.01524 0.00626 -0.00986
O26 -0.00432 -0.00501 -0.01378
O27 -0.00899 -0.00722 0.00352
O28 0.03717 -0.03689 -0.00545
O29 -0.00060 -0.00137 -0.00048
O30 0.00026 -0.00278 0.00089
O31 -0.01054 0.00844 0.00343
O32 0.32696 0.14243 0.04171
O33 0.02492 -0.00909 0.00661
O34 -0.00883 0.00320 0.00145
O35 -0.03210 0.00640 -0.00427
O36 -0.00343 -0.00071 0.00074
O37 -0.00810 -0.00818 0.00833
O38 -0.00103 0.00234 -0.00496
O39 -0.00611 0.00243 0.00748
O40 0.12383 -0.05949 0.12693
O41 -0.00359 -0.00409 0.00244
O42 0.00057 -0.00418 0.00092
V1 0.00608 -0.00037 -0.00703
V2 0.00501 -0.02018 -0.00501
V3 0.01158 -0.00052 -0.01783
V4 0.00613 0.00506 0.01482
V5 0.00087 0.01743 -0.01170
V6 -0.00681 0.00219 -0.02080
V7 0.00251 -0.00781 -0.00806
V8 0.01737 0.00025 0.00024
V9 0.02547 0.06898 -0.01423
V10 -0.01405 -0.00719 -0.00058
V11 0.03391 -0.02147 0.00556
V12 0.00685 0.00620 0.00258
Nb1 -0.00490 -0.00678 -0.00568
Nb2 0.04275 -0.03139 -0.07649
Nb3 -0.67331 -0.02632 -0.02163
Nb4 0.02230 -0.00898 0.02261
Sn1 -0.01732 0.00874 0.03892
Sn2 -0.00458 -0.00194 0.00726

Nb3 moved by -0.01500 0.00000 0.00001; energy -89164.360048
O1 -0.00072 -0.00774 -0.00200
O2 -0.00859 -0.00963 0.00417
O3 -0.00005 -0.00472 -0.00240
O4 0.00521 0.01053 0.00510
O5 0.00510 -0.00197 0.00523
O6 0.00326 -0.00233 -0.00538
O7 -0.00838 0.00134 -0.00819
O8 -0.00539 0.00152 0.00763
O9 0.00035 -0.00113 -0.00067
O10 -0.00482 0.00679 -0.02584
O11 -0.00344 0.00025 -0.00471
O12 0.00135 -0.00085 0.00563
O13 -0.00139 -0.01030 0.00343
O14 0.00270 0.00191 0.00549
O15 0.00668 0.01146 -0.00475
O16 0.00153 -0.00796 0.00982
O17 -0.00149 -0.01576 -0.00605
O18 0.00508 0.00477 0.00152
O19 -0.01125 0.00682 -0.00188
O20 0.00948 -0.00675 -0.02074
O21 0.00797 -0.00334 0.00200
O22 -0.12453 0.03416 0.10527
O23 -0.00774 0.00153 -0.01328
O24 0.00218 -0.00081 0.00732
O25 0.01547 -0.00604 0.00762
O26 0.00417 0.00507 0.01767
O27 0.00873 0.00733 -0.00586
O28 -0.03715 0.03785 0.00588
O29 0.00087 0.00209 0.00108
O30 0.00003 0.00189 -0.00099
O31 0.00980 -0.00778 -0.00282
O32 -0.34898 -0.15590 -0.04459
O33 -0.02213 0.00940 -0.00631
O34 0.00858 -0.00309 -0.00097
O35 0.02981 -0.00525 0.00429
O36 0.00278 0.00089 -0.00063
O37 0.00895 0.00798 -0.00693
O38 0.00086 -0.00200 0.00437
O39 0.00593 -0.00245 -0.00811
O40 -0.12313 0.05592 -0.12060
O41 0.00470 0.00439 -0.00133
O42 0.00019 0.00403 0.00105
V1 -0.00505 0.00041 0.00869
V2 -0.00404 0.01892 0.00328
V3 -0.01170 0.00214 0.01897
V4 -0.00435 -0.00692 -0.01621
V5 -0.00157 -0.01929 0.00956
V6 0.00697 -0.00149 0.02251
V7 -0.00399 0.00605 0.00562
V8 -0.01863 -0.00028 0.00086
V9 -0.02805 -0.07110 0.01313
V10 0.01392 0.00663 -0.00162
V11 -0.03325 0.02230 -0.00607
V12 -0.00802 -0.00635 -0.00533
Nb1 0.00467 0.00706 0.00022
Nb2 -0.04326 0.02901 0.07881
Nb3 0.69113 0.04877 0.02871
Nb4 -0.01956 0.00886 -0.02318
Sn1 0.01811 -0.00767 -0.04073
Sn2 0.00407 0.00078 -0.00675

Nb3 moved by 0.00551 0.01395 0.00004; energy -89164.360286
O1 0.00057 -0.00494 -0.00176
O2 0.00167 0.00158 0.00052
O3 0.00197 0.00419 0.00003
O4 -0.00296 0.00377 -0.00345
O5 0.00144 0.00012 0.00086
O6 0.02338 -0.01181 -0.03213
O7 -0.00249 0.00694 0.00306
O8 0.00529 -0.00342 -0.00817
O9 0.01001 -0.00439 0.01063
O10 0.00114 -0.00599 0.01450
O11 0.00132 -0.00138 -0.00062
O12 0.00010 -0.00100 0.00076
O13 0.00832 0.00188 -0.00150
O14 -0.00382 0.00274 -0.00525
O15 0.00205 0.01419 0.00270
O16 0.01261 0.01155 0.00469
O17 0.00035 -0.00364 -0.00298
O18 -0.00781 -0.00821 0.00131
O19 -0.00398 -0.00165 0.00398
O20 -0.00211 0.00196 0.00350
O21 0.00358 -0.00089 0.00185
O22 0.01513 0.03401 0.00099
O23 -0.00052 0.00097 -0.00047
O24 0.00048 0.00174 -0.00035
O25 -0.00217 0.00150 -0.00501
O26 -0.00631 -0.00532 -0.01398
O27 -0.00051 0.00080 -0.00051
O28 -0.02179 0.20045 0.02774
O29 0.00131 -0.01031 -0.00359
O30 -0.02722 -0.03024 -0.00179
O31 -0.00215 0.00769 0.00235
O32 0.27720 0.17992 0.03931
O33 0.02073 -0.02650 0.00916
O34 -0.00242 0.00275 -0.00197
O35 -0.01428 -0.00357 -0.00182
O36 -0.00290 -0.00021 -0.00071
O37 -0.01038 -0.00502 0.01133
O38 0.00850 -0.01168 0.02424
O39 0.00081 0.00422 0.00034
O40 -0.01126 0.05275 -0.05229
O41 -0.00539 -0.00549 0.00312
O42 0.00092 -0.01121 -0.00056
V1 0.00042 0.00114 0.00180
V2 -0.01618 0.12517 0.01857
V3 0.00074 -0.00917 -0.00258
V4 0.00917 0.00580 0.01524
V5 0.01101 -0.00043 -0.02058
V6 -0.00231 0.01013 -0.01160
V7 -0.00053 0.00679 0.00051
V8 0.00944 -0.00141 0.00172
V9 0.04304 0.08452 -0.01325
V10 -0.02949 0.02116 -0.00761
V11 0.00346 -0.00717 0.00210
V12 0.00454 0.00692 0.00372
Nb1 -0.02241 0.01123 0.02071
Nb2 -0.00311 -0.00945 0.00699
Nb3 -0.27150 -0.59994 -0.02984
Nb4 -0.00022 -0.01786 0.00961
Sn1 -0.00222 -0.00997 -0.00356
Sn2 -0.00223 0.00368 -0.02001

Nb3 moved by -0.00551 -0.01395 -0.00004; energy -89164.360279
O1 0.00027 0.00432 0.00117
O2 -0.00197 -0.00270 -0.00109
O3 -0.00212 -0.00539 0.00009
O4 0.00335 -0.00379 0.00447
O5 -0.00227 -0.00056 -0.00060
O6 -0.02486 0.01302 0.03560
O7 0.00232 -0.00729 -0.00124
O8 -0.00627 0.00344 0.01091
O9 -0.00974 0.00437 -0.00977
O10 -0.00061 0.00613 -0.01797
O11 0.00016 0.00027 0.00236
O12 0.00050 0.00011 0.00035
O13 -0.00859 -0.00397 0.00278
O14 0.00296 -0.00235 0.00377
O15 -0.00126 -0.01141 -0.00179
O16 -0.01254 -0.01003 -0.00605
O17 -0.00040 0.00601 0.00322
O18 0.00641 0.00764 -0.00087
O19 0.00310 0.00245 -0.00452
O20 0.00247 -0.00234 -0.00474
O21 -0.00241 0.00173 -0.00160
O22 -0.01485 -0.03425 -0.00267
O23 -0.00043 -0.00062 0.00065
O24 -0.00056 -0.00058 -0.00036
O25 0.00255 -0.00139 0.00275
O26 0.00623 0.00535 0.01765
O27 0.00024 -0.00068 -0.00182
O28 0.01760 -0.18350 -0.02445
O29 -0.00106 0.01121 0.00425
O30 0.02748 0.02926 0.00162
O31 0.00172 -0.00726 -0.00184
O32 -0.29842 -0.18659 -0.04135
O33 -0.01861 0.02767 -0.00917
O34 0.00211 -0.00257 0.00239
O35 0.01224 0.00440 0.00189
O36 0.00222 0.00045 0.00081
O37 0.01104 0.00494 -0.00978
O38 -0.00851 0.01181 -0.02436
O39 -0.00107 -0.00408 -0.00087
O40 0.01015 -0.05176 0.05348
O41 0.00647 0.00576 -0.00197
O42 -0.00014 0.01087 0.00247
V1 0.00059 -0.00097 -0.00001
V2 0.01638 -0.12386 -0.01993
V3 -0.00076 0.01048 0.00351
V4 -0.00734 -0.00748 -0.01649
V5 -0.01151 -0.00174 0.01818
V6 0.00234 -0.00919 0.01336
V7 -0.00096 -0.00840 -0.00289
V8 -0.01062 0.00106 -0.00059
V9 -0.04613 -0.08612 0.01213
V10 0.03035 -0.02180 0.00538
V11 -0.00308 0.00871 -0.00256
V12 -0.00560 -0.00703 -0.00636
Nb1 0.02204 -0.01079 -0.02551
Nb2 0.00192 0.00754 -0.00330
Nb3 0.29973 0.58796 0.02991
Nb4 0.00298 0.01757 -0.00993
Sn1 0.00313 0.01078 0.00128
Sn2 0.00167 -0.00488 0.02004

Nb3 moved by 0.00576 -0.00137 0.01378; energy -89164.360061
O1 -0.00012 0.00166 -0.00158
O2 0.01628 0.01829 -0.01100
O3 -0.00138 -0.01076 -0.00361
O4 -0.01589 -0.02362 -0.00987
O5 -0.02097 0.00640 -0.01086
O6 -0.00145 0.00019 0.00241
O7 0.04012 -0.01367 -0.01122
O8 0.00368 -0.00261 -0.00841
O9 -0.00218 0.00147 -0.00018
O10 0.00354 -0.00083 0.00933
O11 -0.00252 0.00006 -0.00661
O12 -0.00295 0.00132 -0.01350
O13 -0.00578 -0.00112 0.00633
O14 -0.00235 -0.00434 -0.00517
O15 0.00489 0.01056 -0.00332
O16 -0.01442 0.01001 -0.01395
O17 0.00010 -0.01016 -0.00522
O18 -0.00395 -0.00320 -0.00151
O19 0.00171 0.00247 -0.00169
O20 0.01196 -0.00673 -0.02234
O21 0.00083 0.00123 -0.00149
O22 -0.04843 0.02552 0.11185
O23 -0.00907 0.00321 -0.02316
O24 -0.00384 0.00218 -0.01658
O25 0.01392 -0.00582 0.00603
O26 -0.00320 -0.00197 -0.00495
O27 0.00583 0.00604 -0.00488
O28 0.01562 -0.02163 0.02321
O29 -0.00005 0.00246 0.00269
O30 -0.00140 -0.00338 0.00086
O31 -0.00648 0.00920 0.00876
O32 0.13923 0.05447 0.06163
O33 0.01041 0.00388 0.00728
O34 -0.00524 0.00302 0.00577
O35 -0.01278 0.00185 -0.00020
O36 -0.00414 -0.00008 0.00468
O37 0.00372 -0.00084 0.01065
O38 0.00123 0.00076 0.00544
O39 0.00262 -0.00101 0.01249
O40 0.19356 -0.13755 0.33067
O41 0.00132 0.00075 0.00006
O42 0.00151 -0.00644 -0.00048
V1 0.01425 -0.01108 0.01894
V2 -0.00043 0.00246 -0.00694
V3 -0.02523 0.01173 -0.00499
V4 0.00421 0.00571 0.01251
V5 -0.00744 -0.00881 -0.00611
V6 -0.02222 -0.00216 0.00609
V7 -0.00068 0.00425 0.00705
V8 0.00100 -0.00112 -0.01343
V9 0.00582 0.03091 -0.01329
V10 0.00289 -0.01156 -0.00846
V11 0.01100 -0.00572 -0.02088
V12 0.01807 0.01100 0.00816
Nb1 0.00474 0.00505 0.00723
Nb2 -0.04235 0.02360 0.07649
Nb3 -0.29109 0.03388 -0.62899
Nb4 0.02827 -0.00135 0.01985
Sn1 -0.00271 0.01061 0.10998
Sn2 -0.00160 -0.00871 0.00845

Nb3 moved by -0.00576 0.00137 -0.01378; energy -89164.360218
O1 0.00100 -0.00188 0.00111
O2 -0.01603 -0.01884 0.01020
O3 0.00117 0.00930 0.00371
O4 0.01594 0.02292 0.01070
O5 0.01961 -0.00669 0.01081
O6 -0.00043 0.00128 0.00166
O7 -0.03918 0.01291 0.01275
O8 -0.00459 0.00264 0.01106
O9 0.00249 -0.00147 0.00123
O10 -0.00288 0.00091 -0.01197
O11 0.00403 -0.00118 0.00838
O12 0.00352 -0.00226 0.01452
O13 0.00566 -0.00058 -0.00508
O14 0.00144 0.00513 0.00369
O15 -0.00417 -0.00812 0.00416
O16 0.01473 -0.00896 0.01273
O17 -0.00013 0.01269 0.00546
O18 0.00249 0.00261 0.00188
O19 -0.00258 -0.00170 0.00102
O20 -0.01166 0.00639 0.02128
O21 0.00037 -0.00045 0.00170
O22 0.05396 -0.02863 -0.11596
O23 0.00806 -0.00281 0.02351
O24 0.00376 -0.00101 0.01572
O25 -0.01367 0.00601 -0.00836
O26 0.00296 0.00197 0.00793
O27 -0.00620 -0.00600 0.00261
O28 -0.01504 0.02152 -0.02206
O29 0.00032 -0.00165 -0.00203
O30 0.00176 0.00276 -0.00096
O31 0.00579 -0.00859 -0.00807
O32 -0.14294 -0.05713 -0.05877
O33 -0.00765 -0.00348 -0.00686
O34 0.00502 -0.00290 -0.00545
O35 0.01039 -0.00086 0.00019
O36 0.00338 0.00029 -0.00441
O37 -0.00269 0.00088 -0.00948
O38 -0.00139 -0.00046 -0.00599
O39 -0.00290 0.00108 -0.01267
O40 -0.17868 0.12516 -0.30526
O41 -0.00010 -0.00037 0.00099
O42 -0.00071 0.00598 0.00241
V1 -0.01285 0.01095 -0.01730
V2 0.00142 -0.00393 0.00524
V3 0.02478 -0.00996 0.00555
V4 -0.00220 -0.00774 -0.01329
V5 0.00681 0.00680 0.00431
V6 0.02168 0.00296 -0.00487
V7 -0.00092 -0.00596 -0.00939
V8 -0.00227 0.00096 0.01438
V9 -0.00810 -0.03166 0.01186
V10 -0.00281 0.01083 0.00604
V11 -0.01026 0.00674 0.02035
V12 -0.01878 -0.01078 -0.01085
Nb1 -0.00500 -0.00482 -0.01246
Nb2 0.04186 -0.02584 -0.07349
Nb3 0.27383 -0.01443 0.60271
Nb4 -0.02582 0.00084 -0.02005
Sn1 0.00319 -0.00924 -0.10883
Sn2 0.00120 0.00782 -0.00792

Nb4 moved by 0.01500 0.00000 -0.00001; energy -89164.359973
O1 0.00012 0.00194 0.00121
O2 -0.00465 -0.01099 -0.00475
O3 0.00047 0.00732 0.00159
O4 0.01024 0.00967 -0.00436
O5 0.00691 -0.00144 0.00719
O6 0.00374 -0.00064 -0.00445
O7 -0.00479 0.00139 -0.00401
O8 -0.00534 0.00320 0.00946
O9 0.00339 -0.00086 0.00437
O10 -0.00091 0.00020 -0.00560
O11 -0.00001 0.00087 0.00107
O12 0.00328 -0.01018 0.02852
O13 -0.00296 -0.00415 0.00208
O14 0.03499 -0.03594 -0.00786
O15 -0.01073 0.00243 0.00274
O16 0.29771 0.13192 0.04313
O17 -0.00270 -0.00244 -0.00077
O18 0.00069 0.00058 0.00101
O19 -0.02924 0.00520 -0.00357
O20 -0.00319 -0.00106 0.00025
O21 0.02500 -0.01071 0.00673
O22 -0.01093 0.00461 0.00612
O23 -0.00942 0.00313 0.00417
O24 0.12087 -0.05391 0.11498
O25 -0.01376 -0.00627 -0.00010
O26 -0.00156 0.00245 -0.00347
O27 -0.00787 -0.00600 0.00272
O28 -0.00280 -0.00021 -0.00608
O29 0.00020 0.00912 0.00435
O30 -0.00528 -0.00469 -0.00108
O31 -0.00342 -0.00606 0.00339
O32 -0.00272 0.00702 -0.00922
O33 -0.00427 0.00254 -0.00125
O34 0.19737 -0.05451 -0.17898
O35 0.00689 -0.00536 0.00166
O36 -0.00692 0.00349 0.01237
O37 -0.01070 0.00467 -0.00641
O38 -0.00479 -0.00747 -0.01876
O39 0.00618 -0.00119 0.01129
O40 -0.00223 0.00093 -0.00691
O41 0.00126 0.01058 -0.00237
O42 0.00117 -0.00514 0.00076
V1 0.01148 -0.00146 -0.01281
V2 0.00629 0.00414 0.01480
V3 0.00533 -0.00043 -0.00709
V4 0.00672 -0.02107 -0.00430
V5 0.03398 -0.02100 0.00547
V6 0.00604 0.00758 0.00499
V7 -0.01273 -0.00846 0.00158
V8 0.02308 -0.01629 -0.04507
V9 -0.00424 -0.00094 0.00434
V10 0.00327 -0.00438 -0.00625
V11 0.00234 0.01795 -0.00886
V12 -0.01142 0.00274 -0.02003
Nb1 -0.00313 -0.00630 -0.00460
Nb2 0.03345 0.00252 0.00048
Nb3 0.02132 -0.00974 0.02000
Nb4 -0.70218 -0.00998 0.03562
Sn1 -0.01607 0.00787 0.03755
Sn2 0.02716 0.07321 -0.01696

Nb4 moved by -0.01500 0.00000 0.00001; energy -89164.359992
O1 0.00079 -0.00220 -0.00171
O2 0.00438 0.00995 0.00403
O3 -0.00063 -0.00863 -0.00147
O4 -0.00973 -0.00978 0.00532
O5 -0.00766 0.00101 -0.00695
O6 -0.00519 0.00194 0.00789
O7 0.00481 -0.00186 0.00575
O8 0.00467 -0.00329 -0.00717
O9 -0.00299 0.00083 -0.00333
O10 0.00145 -0.00014 0.00242
O11 0.00159 -0.00198 0.00079
O12 -0.00262 0.00910 -0.02721
O13 0.00298 0.00244 -0.00095
O14 -0.03571 0.03545 0.00629
O15 0.01163 -0.00015 -0.00186
O16 -0.27888 -0.11856 -0.04105
O17 0.00275 0.00526 0.00110
O18 -0.00247 -0.00143 -0.00060
O19 0.02832 -0.00456 0.00297
O20 0.00324 0.00091 -0.00086
O21 -0.02387 0.01155 -0.00646
O22 0.01148 -0.00515 -0.00712
O23 0.00853 -0.00270 -0.00345
O24 -0.12218 0.05792 -0.12153
O25 0.01396 0.00676 -0.00256
O26 0.00152 -0.00259 0.00732
O27 0.00741 0.00595 -0.00493
O28 0.00292 -0.00005 0.00631
O29 0.00007 -0.00834 -0.00374
O30 0.00534 0.00381 0.00095
O31 0.00290 0.00650 -0.00289
O32 0.00225 -0.00557 0.01004
O33 0.00712 -0.00228 0.00156
O34 -0.20363 0.05883 0.19120
O35 -0.00939 0.00634 -0.00166
O36 0.00619 -0.00326 -0.01213
O37 0.01157 -0.00463 0.00738
O38 0.00473 0.00758 0.01862
O39 -0.00642 0.00128 -0.01160
O40 0.00170 -0.00155 0.00739
O41 -0.00013 -0.01041 0.00352
O42 -0.00042 0.00494 0.00119
V1 -0.01037 0.00148 0.01407
V2 -0.00563 -0.00411 -0.01619
V3 -0.00532 0.00198 0.00777
V4 -0.00497 0.02054 0.00339
V5 -0.03464 0.01934 -0.00715
V6 -0.00587 -0.00679 -0.00368
V7 0.01127 0.00665 -0.00415
V8 -0.02417 0.01623 0.04621
V9 0.00178 -0.00031 -0.00585
V10 -0.00335 0.00383 0.00394
V11 -0.00157 -0.01688 0.00888
V12 0.01023 -0.00286 0.01713
Nb1 0.00243 0.00667 -0.00007
Nb2 -0.03384 -0.00527 0.00164
Nb3 -0.02034 0.01035 -0.01927
Nb4 0.69257 -0.01081 -0.04589
Sn1 0.01673 -0.00660 -0.03841
Sn2 -0.02731 -0.07271 0.01682

Nb4 moved by 0.00551 0.01395 0.00004; energy -89164.360545
O1 0.00237 0.00407 -0.00025
O2 -0.00333 0.00270 -0.00377
O3 0.00015 -0.00555 -0.00114
O4 0.00197 0.00152 0.00181
O5 -0.00358 0.00626 0.00169
O6 0.00511 -0.00215 -0.00617
O7 0.00264 -0.00024 0.00188
O8 0.02036 -0.01229 -0.03056
O9 0.00027 -0.00060 -0.00127
O10 -0.00064 -0.00043 -0.00371
O11 0.00891 -0.00433 0.01055
O12 -0.00163 -0.01006 0.01712
O13 -0.00423 -0.00498 0.00219
O14 -0.02086 0.19307 0.02065
O15 -0.00128 0.00934 0.00234
O16 0.25110 0.16213 0.04208
O17 -0.00056 -0.01179 -0.00395
O18 -0.02674 -0.02646 -0.00218
O19 -0.01201 -0.00414 -0.00102
O20 -0.00225 -0.00073 -0.00168
O21 0.02341 -0.02986 0.01005
O22 -0.00324 0.00276 -0.00063
O23 -0.00094 0.00416 0.00006
O24 -0.00780 0.04542 -0.04289
O25 -0.01481 -0.00169 0.00018
O26 0.00830 -0.01094 0.02761
O27 -0.00025 0.00087 -0.00069
O28 -0.00308 0.00247 -0.00464
O29 0.00070 -0.00525 -0.00333
O30 -0.00672 -0.00843 0.00082
O31 -0.00011 0.00632 0.00231
O32 0.01084 0.01104 0.00429
O33 0.00749 -0.00180 0.00195
O34 0.02260 0.03644 -0.00486
O35 -0.00764 -0.00052 0.00347
O36 -0.00323 0.00068 0.00472
O37 -0.00152 0.00122 -0.00259
O38 -0.00734 -0.00801 -0.01577
O39 0.00055 0.00060 -0.00018
O40 0.00023 0.00067 0.00118
O41 0.00914 0.00381 -0.00252
O42 0.00070 -0.00885 -0.00020
V1 0.00148 -0.00897 -0.00131
V2 0.00853 0.00611 0.01385
V3 -0.00082 0.00195 0.00122
V4 -0.01632 0.12089 0.01557
V5 0.00141 -0.00982 0.00144
V6 0.00557 0.00650 0.00657
V7 -0.03131 0.02134 -0.00622
V8 0.00131 -0.00226 -0.00157
V9 -0.00274 0.00240 -0.01563
V10 -0.00141 0.00751 0.00140
V11 0.01178 0.00119 -0.01155
V12 -0.00257 0.00797 -0.01333
Nb1 -0.01897 0.01095 0.01879
Nb2 0.01983 -0.00221 0.00519
Nb3 -0.00028 -0.01787 0.00834
Nb4 -0.26716 -0.56338 -0.02643
Sn1 -0.00149 -0.00939 -0.00489
Sn2 0.05009 0.09063 -0.01435

Nb4 moved by -0.00551 -0.01395 -0.00004; energy -89164.360514
O1 -0.00150 -0.00454 -0.00026
O2 0.00307 -0.00392 0.00315
O3 -0.00029 0.00448 0.00133
O4 -0.00139 -0.00154 -0.00083
O5 0.00288 -0.00680 -0.00157
O6 -0.00664 0.00349 0.00977
O7 -0.00262 -0.00025 -0.00016
O8 -0.02145 0.01246 0.03352
O9 0.00017 0.00056 0.00243
O10 0.00112 0.00044 0.00007
O11 -0.00731 0.00322 -0.00857
O12 0.00226 0.00910 -0.01572
O13 0.00426 0.00326 -0.00107
O14 0.02492 -0.21012 -0.02496
O15 0.00183 -0.00721 -0.00145
O16 -0.23373 -0.15465 -0.04063
O17 0.00056 0.01433 0.00421
O18 0.02522 0.02602 0.00260
O19 0.01097 0.00504 0.00037
O20 0.00247 0.00044 0.00084
O21 -0.02178 0.02988 -0.00954
O22 0.00390 -0.00342 -0.00042
O23 0.00011 -0.00387 0.00052
O24 0.00850 -0.04587 0.04189
O25 0.01518 0.00198 -0.00289
O26 -0.00837 0.01100 -0.02354
O27 -0.00021 -0.00094 -0.00153
O28 0.00320 -0.00256 0.00497
O29 -0.00043 0.00603 0.00391
O30 0.00665 0.00733 -0.00093
O31 -0.00044 -0.00598 -0.00173
O32 -0.01131 -0.00958 -0.00350
O33 -0.00438 0.00200 -0.00162
O34 -0.02182 -0.03663 0.00525
O35 0.00508 0.00155 -0.00356
O36 0.00235 -0.00034 -0.00421
O37 0.00217 -0.00104 0.00345
O38 0.00719 0.00816 0.01536
O39 -0.00064 -0.00057 0.00018
O40 -0.00075 -0.00131 -0.00060
O41 -0.00774 -0.00311 0.00346
O42 0.00003 0.00885 0.00220
V1 -0.00044 0.00925 0.00277
V2 -0.00767 -0.00624 -0.01518
V3 0.00080 -0.00048 -0.00073
V4 0.01861 -0.12371 -0.01712
V5 -0.00171 0.00756 -0.00296
V6 -0.00541 -0.00581 -0.00505
V7 0.02895 -0.02306 0.00376
V8 -0.00203 0.00158 0.00180
V9 0.00025 -0.00365 0.01433
V10 0.00122 -0.00800 -0.00374
V11 -0.01112 0.00013 0.01165
V12 0.00141 -0.00824 0.01020
Nb1 0.01843 -0.01077 -0.02408
Nb2 -0.02033 0.00023 -0.00292
Nb3 0.00104 0.01854 -0.00794
Nb4 0.24422 0.57737 0.02640
Sn1 0.00208 0.01085 0.00428
Sn2 -0.04961 -0.09095 0.01437

Nb4 moved by 0.00576 -0.00137 0.01378; energy -89164.360199
O1 -0.00078 -0.00942 -0.00340
O2 -0.01560 -0.02365 -0.01017
O3 -0.00025 0.00236 -0.00079
O4 0.01665 0.01833 -0.00970
O5 0.03606 -0.01283 -0.01034
O6 0.00312 -0.00138 -0.00618
O7 -0.01907 0.00574 -0.00984
O8 -0.00236 0.00017 0.00392
O9 -0.00245 0.00079 -0.00547
O10 -0.00339 0.00145 -0.01646
O11 -0.00060 0.00114 0.00171
O12 0.00375 -0.00314 0.01707
O13 0.00121 -0.00003 -0.00003
O14 0.01213 -0.02224 0.02199
O15 -0.00421 0.00644 0.00860
O16 0.12726 0.05560 0.05741
O17 -0.00024 0.00376 0.00260
O18 -0.00024 -0.00050 0.00179
O19 -0.01064 0.00090 0.00014
O20 -0.00473 0.00086 0.00741
O21 0.00948 0.00265 0.00742
O22 -0.00725 0.00383 0.00892
O23 0.00367 -0.00092 0.01292
O24 0.17237 -0.11540 0.30079
O25 0.00631 -0.00019 0.00972
O26 0.00102 0.00040 0.00929
O27 0.00485 0.00484 -0.00411
O28 -0.00196 -0.00475 -0.00463
O29 0.00031 -0.00888 -0.00412
O30 -0.00371 -0.00371 -0.00118
O31 0.00300 0.00733 -0.00149
O32 -0.01666 0.00982 -0.01336
O33 0.00523 -0.00015 -0.00075
O34 -0.09234 0.03825 0.16850
O35 -0.00155 0.00335 -0.00186
O36 0.00604 -0.00252 -0.01024
O37 0.00771 -0.00346 0.00397
O38 -0.00340 -0.00328 -0.00767
O39 -0.00436 0.00195 -0.01859
O40 -0.00435 0.00131 -0.01488
O41 -0.00503 -0.00147 0.00686
O42 0.00102 -0.00380 0.00044
V1 -0.02249 0.01069 -0.00479
V2 0.00486 0.00647 0.01207
V3 0.01184 -0.00946 0.01589
V4 -0.00008 0.00010 -0.00862
V5 0.00580 -0.00326 -0.01876
V6 0.01918 0.00921 0.01001
V7 0.00329 -0.01205 -0.00871
V8 -0.02120 0.01376 0.04243
V9 -0.00265 -0.00792 0.00534
V10 -0.00220 0.00481 0.00684
V11 -0.00765 -0.00836 -0.00320
V12 -0.02162 -0.00463 -0.00174
Nb1 0.00343 0.00316 0.00388
Nb2 0.00183 -0.00203 -0.02151
Nb3 0.03036 -0.00076 0.01881
Nb4 -0.22073 0.00841 -0.62919
Sn1 -0.00369 0.01149 0.10335
Sn2 0.00570 0.03080 -0.01827

Nb4 moved by -0.00576 0.00137 -0.01378; energy -89164.360017
O1 0.00169 0.00917 0.00289
O2 0.01563 0.02307 0.00973
O3 0.00010 -0.00375 0.00089
O4 -0.01656 -0.01887 0.01090
O5 -0.03777 0.01267 0.01071
O6 -0.00465 0.00270 0.00977
O7 0.01968 -0.00639 0.01186
O8 0.00161 -0.00025 -0.00156
O9 0.00282 -0.00083 0.00656
O10 0.00388 -0.00139 0.01265
O11 0.00214 -0.00227 0.00003
O12 -0.00319 0.00229 -0.01630
O13 -0.00125 -0.00173 0.00121
O14 -0.01338 0.02245 -0.02438
O15 0.00497 -0.00444 -0.00793
O16 -0.12399 -0.05072 -0.06038
O17 0.00027 -0.00101 -0.00231
O18 -0.00136 -0.00022 -0.00142
O19 0.00999 -0.00012 -0.00076
O20 0.00508 -0.00116 -0.00853
O21 -0.00861 -0.00181 -0.00735
O22 0.00774 -0.00440 -0.00976
O23 -0.00452 0.00127 -0.01266
O24 -0.18720 0.12752 -0.32648
O25 -0.00639 0.00043 -0.01224
O26 -0.00098 -0.00051 -0.00461
O27 -0.00525 -0.00487 0.00186
O28 0.00211 0.00429 0.00495
O29 -0.00013 0.00919 0.00467
O30 0.00375 0.00267 0.00114
O31 -0.00342 -0.00637 0.00219
O32 0.01579 -0.00805 0.01397
O33 -0.00174 0.00027 0.00121
O34 0.08642 -0.03564 -0.16564
O35 -0.00144 -0.00216 0.00177
O36 -0.00696 0.00279 0.01077
O37 -0.00722 0.00375 -0.00322
O38 0.00341 0.00348 0.00784
O39 0.00451 -0.00209 0.01867
O40 0.00383 -0.00194 0.01559
O41 0.00639 0.00192 -0.00593
O42 -0.00030 0.00394 0.00154
V1 0.02396 -0.01081 0.00659
V2 -0.00423 -0.00628 -0.01379
V3 -0.01233 0.01123 -0.01539
V4 0.00145 -0.00036 0.00724
V5 -0.00639 0.00140 0.01753
V6 -0.01930 -0.00886 -0.00827
V7 -0.00489 0.01029 0.00644
V8 0.01993 -0.01395 -0.04207
V9 0.00002 0.00647 -0.00699
V10 0.00189 -0.00500 -0.00913
V11 0.00862 0.00923 0.00277
V12 0.02098 0.00449 -0.00102
Nb1 -0.00402 -0.00280 -0.00865
Nb2 -0.00210 -0.00029 0.02407
Nb3 -0.02909 0.00168 -0.01856
Nb4 0.24147 -0.02652 0.65597
Sn1 0.00471 -0.01057 -0.10722
Sn2 -0.00616 -0.03230 0.01860

Sn1 moved by 0.01500 0.00000 -0.00001; energy -89164.362735
O1 0.00242 0.03233 0.00785
O2 0.00382 0.01959 -0.00832
O3 0.00131 0.03287 0.00828
O4 0.00559 0.02484 -0.00822
O5 0.05900 -0.00642 0.02664
O6 0.00022 0.00413 0.00177
O7 0.05147 -0.00284 0.02512
O8 0.00017 0.00357 0.00184
O9 0.00072 0.00324 0.00055
O10 -0.00254 -0.00461 -0.00726
O11 0.00176 0.00226 0.00169
O12 -0.00287 -0.00520 -0.00607
O13 0.00134 0.00092 0.00090
O14 0.00287 -0.00514 -0.00343
O15 -0.00284 -0.00080 0.00222
O16 0.00669 0.00368 -0.00339
O17 -0.00104 0.00386 0.00075
O18 -0.00115 -0.00182 0.00001
O19 -0.00191 0.00071 -0.00090
O20 -0.00959 0.00154 0.01175
O21 0.00252 0.00047 -0.00044
O22 -0.00261 0.00058 -0.00027
O23 -0.01712 0.00635 -0.02404
O24 0.02225 -0.00960 -0.02359
O25 -0.00242 0.00041 -0.00210
O26 0.00011 -0.00006 0.00260
O27 -0.05180 -0.04435 0.02206
O28 0.00314 -0.00398 -0.00247
O29 -0.00020 0.00327 0.00103
O30 -0.00005 -0.00191 0.00023
O31 -0.00292 -0.00063 0.00286
O32 0.00651 0.00364 -0.00224
O33 0.00363 -0.00003 -0.00015
O34 -0.00289 0.00071 0.00033
O35 -0.00398 0.00114 -0.00043
O36 -0.00891 -0.00024 0.00938
O37 -0.00033 -0.00018 0.00129
O38 0.00009 0.00020 -0.00048
O39 -0.01323 0.00589 -0.02227
O40 0.02045 -0.01036 -0.02073
O41 0.00083 0.00119 0.00114
O42 0.00277 -0.02684 -0.00156
V1 0.10757 -0.02680 0.00193
V2 -0.00181 -0.00008 -0.00016
V3 0.10438 -0.02534 0.00020
V4 -0.00089 0.00000 -0.00057
V5 0.00191 -0.00138 -0.00317
V6 0.02888 0.04135 -0.00052
V7 -0.00245 -0.00404 -0.00343
V8 0.01368 -0.00256 0.00020
V9 -0.00116 0.00077 0.00381
V10 -0.00226 -0.00372 -0.00295
V11 0.00278 -0.00077 -0.00228
V12 0.02892 0.04165 -0.00146
Nb1 -0.00961 -0.04180 0.00045
Nb2 0.02269 -0.00564 0.00025
Nb3 -0.01721 0.00441 0.00479
Nb4 -0.01511 0.00446 0.00243
Sn1 -0.33081 -0.01406 0.00146
Sn2 -0.00078 0.00115 0.00714

Sn1 moved by -0.01500 0.00000 0.00001; energy -89164.362724
O1 -0.00161 -0.03265 -0.00839
O2 -0.00380 -0.02082 0.00768
O3 -0.00141 -0.03426 -0.00815
O4 -0.00538 -0.02462 0.00923
O5 -0.04920 0.00283 -0.02324
O6 -0.00178 -0.00280 0.00184
O7 -0.06223 0.00546 -0.02677
O8 -0.00106 -0.00355 0.00077
O9 -0.00031 -0.00328 0.00053
O10 0.00304 0.00480 0.00409
O11 -0.00027 -0.00336 0.00008
O12 0.00353 0.00417 0.00725
O13 -0.00135 -0.00268 0.00028
O14 -0.00372 0.00545 0.00187
O15 0.00351 0.00305 -0.00140
O16 -0.00665 -0.00219 0.00187
O17 0.00103 -0.00116 -0.00046
O18 -0.00029 0.00123 0.00041
O19 0.00112 0.00008 0.00028
O20 0.00967 -0.00169 -0.01245
O21 -0.00145 0.00045 0.00067
O22 0.00328 -0.00121 -0.00078
O23 0.01618 -0.00596 0.02433
O24 -0.02171 0.01056 0.02223
O25 0.00249 -0.00018 -0.00033
O26 -0.00030 0.00003 0.00077
O27 0.05143 0.04438 -0.02433
O28 -0.00304 0.00396 0.00287
O29 0.00045 -0.00257 -0.00041
O30 0.00016 0.00111 -0.00037
O31 0.00241 0.00120 -0.00223
O32 -0.00716 -0.00246 0.00321
O33 -0.00084 0.00026 0.00044
O34 0.00252 -0.00053 0.00015
O35 0.00161 -0.00018 0.00043
O36 0.00828 0.00039 -0.00926
O37 0.00119 0.00026 -0.00025
O38 -0.00010 0.00002 0.00042
O39 0.01309 -0.00587 0.02211
O40 -0.02162 0.00996 0.02190
O41 0.00037 -0.00081 -0.00009
O42 -0.00200 0.02659 0.00351
V1 -0.10539 0.02647 -0.00004
V2 0.00249 -0.00012 -0.00149
V3 -0.10553 0.02728 0.00026
V4 0.00276 -0.00167 -0.00036
V5 -0.00250 -0.00054 0.00146
V6 -0.02857 -0.04081 0.00195
V7 0.00096 0.00218 0.00105
V8 -0.01494 0.00238 0.00076
V9 -0.00127 -0.00192 -0.00515
V10 0.00219 0.00326 0.00060
V11 -0.00213 0.00188 0.00195
V12 -0.03031 -0.04144 -0.00136
Nb1 0.00913 0.04214 -0.00539
Nb2 -0.02295 0.00325 0.00216
Nb3 0.01831 -0.00375 -0.00420
Nb4 0.01775 -0.00467 -0.00288
Sn1 0.33164 0.01506 -0.00268
Sn2 0.00030 -0.00242 -0.00691

Sn1 moved by 0.00551 0.01395 0.00004; energy -89164.362564
O1 -0.00011 0.00196 0.00117
O2 -0.01695 0.08783 -0.02638
O3 -0.00077 0.00101 0.00155
O4 -0.00788 0.10942 -0.02921
O5 0.00776 0.00910 0.00367
O6 0.00085 -0.00070 0.00215
O7 0.01082 0.00927 0.00534
O8 0.00060 -0.00117 0.00223
O9 0.00348 -0.00396 0.00209
O10 -0.01011 0.00045 -0.02349
O11 0.00309 -0.00384 0.00084
O12 -0.00969 -0.00119 -0.02202
O13 0.00095 -0.00098 -0.00006
O14 0.00005 0.00459 0.00228
O15 0.00088 0.00919 0.00275
O16 -0.00090 0.00100 -0.00411
O17 -0.00198 -0.00654 -0.00084
O18 -0.00277 -0.00573 -0.00008
O19 -0.00407 0.00112 -0.00214
O20 -0.01789 0.00625 0.02659
O21 0.00604 -0.00379 -0.00225
O22 0.00071 -0.00021 -0.00191
O23 -0.00558 0.00266 -0.00478
O24 -0.00313 0.01869 0.01721
O25 0.00150 -0.00029 0.00141
O26 -0.00017 -0.00053 0.00194
O27 -0.00775 -0.00395 0.00203
O28 0.00071 0.00535 0.00358
O29 -0.00075 -0.00563 -0.00093
O30 -0.00214 -0.00674 0.00071
O31 -0.00019 0.00596 0.00285
O32 -0.00131 0.00098 -0.00237
O33 0.00826 -0.00425 -0.00158
O34 0.00112 0.00002 -0.00192
O35 -0.00604 0.00144 -0.00148
O36 -0.01891 0.00321 0.02338
O37 0.00152 0.00008 0.00331
O38 -0.00043 -0.00053 -0.00227
O39 -0.00457 0.00248 -0.00468
O40 -0.00392 0.01822 0.02074
O41 0.00164 0.00035 -0.00031
O42 0.01020 -0.07954 -0.00623
V1 0.01546 -0.00697 0.00216
V2 0.00020 0.00378 -0.00308
V3 0.01552 -0.00656 0.00171
V4 0.00061 0.00299 -0.00390
V5 0.00031 -0.00602 -0.00357
V6 0.08247 0.08394 0.00963
V7 -0.00537 0.00905 0.00373
V8 0.00707 -0.00370 -0.00970
V9 0.00002 0.00626 0.01005
V10 -0.00543 0.01020 0.00187
V11 0.00149 -0.00353 -0.00250
V12 0.08295 0.08423 0.00759
Nb1 -0.00787 0.00528 -0.00476
Nb2 0.01072 -0.00737 -0.01377
Nb3 0.00161 -0.01169 0.00775
Nb4 0.00219 -0.01127 0.00802
Sn1 -0.13519 -0.32732 -0.01589
Sn2 0.00106 0.00759 0.01593

Sn1 moved by -0.00551 -0.01395 -0.00004; energy -89164.362547
O1 0.00098 -0.00253 -0.00171
O2 0.01308 -0.10179 0.02823
O3 0.00061 -0.00210 -0.00135
O4 0.01234 -0.09613 0.02758
O5 -0.00952 -0.00951 -0.00378
O6 -0.00241 0.00204 0.00153
O7 -0.00990 -0.00976 -0.00326
O8 -0.00171 0.00127 0.00072
O9 -0.00309 0.00394 -0.00086
O10 0.01063 -0.00040 0.01946
O11 -0.00150 0.00270 0.00095
O12 0.01021 0.00028 0.02309
O13 -0.00102 -0.00083 0.00124
O14 -0.00091 -0.00460 -0.00391
O15 -0.00021 -0.00693 -0.00187
O16 0.00089 0.00052 0.00258
O17 0.00197 0.00916 0.00109
O18 0.00142 0.00526 0.00046
O19 0.00323 -0.00026 0.00150
O20 0.01842 -0.00663 -0.02789
O21 -0.00489 0.00467 0.00240
O22 0.00003 -0.00046 0.00074
O23 0.00485 -0.00239 0.00535
O24 0.00313 -0.01813 -0.01889
O25 -0.00151 0.00054 -0.00405
O26 0.00009 0.00051 0.00240
O27 0.00739 0.00396 -0.00430
O28 -0.00056 -0.00535 -0.00317
O29 0.00101 0.00629 0.00149
O30 0.00215 0.00554 -0.00075
O31 -0.00032 -0.00540 -0.00225
O32 0.00088 0.00059 0.00325
O33 -0.00483 0.00438 0.00202
O34 -0.00147 0.00016 0.00234
O35 0.00316 -0.00033 0.00143
O36 0.01799 -0.00295 -0.02301
O37 -0.00063 0.00001 -0.00226
O38 0.00041 0.00074 0.00205
O39 0.00426 -0.00236 0.00429
O40 0.00333 -0.01823 -0.01922
O41 -0.00041 0.00010 0.00135
O42 -0.00947 0.07954 0.00821
V1 -0.01465 0.00728 -0.00064
V2 0.00051 -0.00384 0.00146
V3 -0.01535 0.00790 -0.00098
V4 0.00113 -0.00444 0.00247
V5 -0.00089 0.00397 0.00180
V6 -0.08311 -0.08422 -0.00756
V7 0.00375 -0.01085 -0.00601
V8 -0.00816 0.00342 0.01063
V9 -0.00266 -0.00742 -0.01153
V10 0.00522 -0.01055 -0.00432
V11 -0.00061 0.00465 0.00232
V12 -0.08315 -0.08360 -0.01056
Nb1 0.00741 -0.00501 -0.00051
Nb2 -0.01126 0.00524 0.01657
Nb3 -0.00077 0.01225 -0.00713
Nb4 0.00057 0.01117 -0.00841
Sn1 0.13548 0.32789 0.01464
Sn2 -0.00156 -0.00897 -0.01545

Sn1 moved by 0.00576 -0.00137 0.01378; energy -89164.362017
O1 0.00219 0.02074 0.00684
O2 0.00744 -0.01265 0.01534
O3 0.00142 0.02112 0.00741
O4 0.00599 -0.01493 0.01599
O5 0.03433 -0.00474 0.02779
O6 -0.00423 0.00504 0.00804
O7 0.03432 -0.00383 0.02915
O8 -0.00357 0.00449 0.00802
O9 0.00261 0.00071 0.00420
O10 0.00202 -0.00496 0.00855
O11 0.00334 -0.00037 0.00524
O12 0.00117 -0.00568 0.01018
O13 0.00242 -0.00142 -0.00053
O14 -0.00598 0.02998 -0.00260
O15 0.00348 0.00258 -0.00184
O16 -0.01755 -0.01328 -0.00678
O17 -0.00051 -0.00199 -0.00222
O18 0.00175 0.00206 -0.00005
O19 -0.00220 0.00038 -0.00114
O20 0.00069 -0.00106 -0.00331
O21 0.00360 -0.00573 -0.00029
O22 0.01893 -0.00874 -0.03158
O23 -0.01116 0.00372 -0.01705
O24 -0.04007 0.04258 0.10368
O25 0.00101 0.00139 -0.00677
O26 -0.00282 0.00141 -0.00928
O27 -0.03314 -0.02912 0.01498
O28 -0.00412 0.02897 -0.00176
O29 -0.00005 -0.00260 -0.00168
O30 0.00256 0.00201 -0.00035
O31 0.00228 -0.00012 -0.00166
O32 -0.01852 -0.01530 -0.00547
O33 0.00297 -0.00531 -0.00048
O34 0.01531 -0.00620 -0.02561
O35 -0.00162 0.00019 -0.00088
O36 0.00010 -0.00038 -0.00147
O37 0.00166 0.00097 -0.00477
O38 -0.00269 0.00118 -0.01039
O39 -0.00811 0.00313 -0.01587
O40 -0.03788 0.04055 0.09331
O41 0.00310 -0.00060 -0.00066
O42 -0.00056 0.00483 0.00215
V1 0.06663 -0.01568 -0.00158
V2 0.00461 -0.02031 0.00201
V3 0.06410 -0.01493 -0.00231
V4 0.00610 -0.02128 0.00291
V5 -0.00506 -0.00154 0.00379
V6 -0.00963 0.00221 -0.01195
V7 -0.00578 0.00719 -0.00211
V8 0.00063 0.00189 0.01790
V9 0.00348 0.00906 0.00264
V10 -0.00460 0.00715 -0.00140
V11 -0.00382 -0.00009 0.00508
V12 -0.00900 0.00189 -0.01267
Nb1 -0.00723 -0.02769 -0.01317
Nb2 -0.00074 0.00096 0.02779
Nb3 0.02952 -0.01394 0.09317
Nb4 0.02940 -0.01558 0.08970
Sn1 -0.12351 0.01176 -0.41035
Sn2 0.00498 0.00987 0.00417

Sn1 moved by -0.00576 0.00137 -0.01378; energy -89164.362032
O1 -0.00135 -0.02121 -0.00738
O2 -0.00759 0.01249 -0.01637
O3 -0.00155 -0.02238 -0.00725
O4 -0.00568 0.01383 -0.01452
O5 -0.03104 0.00320 -0.02726
O6 0.00268 -0.00372 -0.00443
O7 -0.03871 0.00447 -0.02782
O8 0.00253 -0.00441 -0.00516
O9 -0.00217 -0.00076 -0.00307
O10 -0.00158 0.00506 -0.01222
O11 -0.00182 -0.00075 -0.00340
O12 -0.00053 0.00471 -0.00892
O13 -0.00246 -0.00035 0.00170
O14 0.00507 -0.02953 0.00095
O15 -0.00279 -0.00024 0.00273
O16 0.01747 0.01466 0.00523
O17 0.00050 0.00466 0.00252
O18 -0.00309 -0.00256 0.00048
O19 0.00140 0.00042 0.00053
O20 -0.00056 0.00083 0.00256
O21 -0.00248 0.00656 0.00051
O22 -0.01836 0.00817 0.03066
O23 0.01033 -0.00339 0.01754
O24 0.03722 -0.03866 -0.09489
O25 -0.00096 -0.00114 0.00426
O26 0.00271 -0.00139 0.01310
O27 0.03281 0.02917 -0.01727
O28 0.00430 -0.02926 0.00222
O29 0.00036 0.00348 0.00229
O30 -0.00264 -0.00314 0.00023
O31 -0.00284 0.00045 0.00220
O32 0.01814 0.01690 0.00639
O33 -0.00009 0.00561 0.00077
O34 -0.01558 0.00633 0.02600
O35 -0.00077 0.00077 0.00090
O36 -0.00072 0.00058 0.00154
O37 -0.00068 -0.00095 0.00596
O38 0.00267 -0.00098 0.01021
O39 0.00777 -0.00301 0.01542
O40 0.04002 -0.04403 -0.10236
O41 -0.00192 0.00095 0.00174
O42 0.00130 -0.00494 -0.00018
V1 -0.06525 0.01571 0.00318
V2 -0.00382 0.02041 -0.00353
V3 -0.06446 0.01650 0.00310
V4 -0.00427 0.01949 -0.00418
V5 0.00444 -0.00043 -0.00567
V6 0.01003 -0.00138 0.01361
V7 0.00423 -0.00894 -0.00032
V8 -0.00188 -0.00205 -0.01677
V9 -0.00606 -0.01033 -0.00395
V10 0.00458 -0.00775 -0.00095
V11 0.00445 0.00136 -0.00528
V12 0.00765 -0.00218 0.00978
Nb1 0.00675 0.02802 0.00802
Nb2 0.00045 -0.00336 -0.02553
Nb3 -0.02876 0.01451 -0.09403
Nb4 -0.02663 0.01547 -0.08880
Sn1 0.12470 -0.01052 0.40916
Sn2 -0.00545 -0.01107 -0.00394

Sn2 moved by 0.01500 0.00000 -0.00001; energy -89164.362526
O1 -0.00063 0.00190 0.00027
O2 -0.00011 -0.00166 -0.00037
O3 -0.00315 -0.00269 0.00183
O4 0.00619 0.00231 -0.00174
O5 0.00151 -0.00079 -0.00060
O6 -0.00315 0.00140 0.00169
O7 -0.00128 0.00004 0.00041
O8 -0.01089 0.00122 0.01418
O9 -0.00241 0.00046 -0.00048
O10 0.00054 0.00014 -0.00061
O11 -0.01500 0.00543 -0.02438
O12 0.01611 -0.00676 -0.01209
O13 0.00126 0.00085 0.00101
O14 0.00192 -0.02302 -0.00344
O15 0.00117 0.03567 0.00920
O16 0.00959 0.02933 -0.01102
O17 0.00235 0.03409 0.00790
O18 0.00546 0.02894 -0.00968
O19 0.07681 -0.00669 0.01340
O20 0.00064 0.00367 0.00043
O21 0.05923 0.00074 0.01509
O22 0.00174 0.00361 -0.00054
O23 0.00063 0.00287 0.00086
O24 -0.00319 -0.00457 -0.00575
O25 0.00067 0.00347 -0.00133
O26 -0.00293 -0.00534 -0.00411
O27 0.00034 0.00113 -0.00053
O28 0.00344 -0.00421 -0.00185
O29 -0.00244 -0.00097 0.00223
O30 0.00661 0.00257 -0.00209
O31 -0.00058 0.00344 0.00089
O32 -0.00051 -0.00159 0.00099
O33 -0.00128 0.00068 -0.00040
O34 -0.00854 -0.00013 0.00786
O35 0.00055 0.00024 -0.00037
O36 -0.00165 0.00033 -0.00131
O37 -0.01004 0.00611 -0.02335
O38 0.01700 -0.00740 -0.01110
O39 -0.00089 -0.00014 0.00029
O40 -0.00005 -0.00015 -0.00005
O41 -0.05270 -0.04554 0.02382
O42 0.00320 -0.00395 -0.00113
V1 -0.00162 -0.00257 -0.00108
V2 -0.01329 0.00405 0.00039
V3 0.00168 0.00043 -0.00186
V4 0.03067 0.04060 -0.00324
V5 0.10575 -0.02916 0.00769
V6 -0.00225 0.00051 0.00024
V7 0.10509 -0.02983 0.00473
V8 0.01296 -0.00238 0.00254
V9 -0.00082 0.00083 0.00456
V10 0.00226 -0.00125 -0.00261
V11 -0.00166 -0.00311 -0.00183
V12 -0.01298 0.00377 0.00241
Nb1 0.02253 -0.00410 -0.00347
Nb2 -0.01039 -0.04349 0.00397
Nb3 -0.00393 0.00010 0.00043
Nb4 0.02887 0.04251 -0.00070
Sn1 -0.00016 0.00215 0.00539
Sn2 -0.35826 -0.03413 -0.00157

Sn2 moved by -0.01500 0.00000 0.00001; energy -89164.362535
O1 0.00151 -0.00231 -0.00079
O2 0.00001 0.00082 -0.00029
O3 0.00298 0.00142 -0.00164
O4 -0.00596 -0.00268 0.00282
O5 -0.00249 0.00035 0.00072
O6 0.00153 -0.00005 0.00201
O7 0.00144 -0.00053 0.00142
O8 0.01004 -0.00129 -0.01159
O9 0.00278 -0.00049 0.00151
O10 0.00003 -0.00009 -0.00240
O11 0.01661 -0.00660 0.02631
O12 -0.01597 0.00614 0.01384
O13 -0.00134 -0.00264 0.00016
O14 -0.00282 0.02348 0.00191
O15 -0.00057 -0.03326 -0.00832
O16 -0.00933 -0.02804 0.00951
O17 -0.00228 -0.03148 -0.00757
O18 -0.00713 -0.02918 0.01008
O19 -0.06521 0.00404 -0.01156
O20 -0.00053 -0.00391 -0.00115
O21 -0.07020 0.00327 -0.01763
O22 -0.00111 -0.00421 -0.00043
O23 -0.00144 -0.00254 -0.00041
O24 0.00304 0.00588 0.00484
O25 -0.00063 -0.00323 -0.00113
O26 0.00280 0.00516 0.00761
O27 -0.00070 -0.00110 -0.00173
O28 -0.00325 0.00391 0.00219
O29 0.00270 0.00163 -0.00170
O30 -0.00636 -0.00329 0.00193
O31 0.00009 -0.00289 -0.00035
O32 -0.00004 0.00281 -0.00003
O33 0.00408 -0.00043 0.00069
O34 0.00816 0.00038 -0.00740
O35 -0.00292 0.00073 0.00037
O36 0.00098 -0.00011 0.00143
O37 0.01082 -0.00597 0.02430
O38 -0.01657 0.00734 0.01045
O39 0.00071 0.00019 -0.00051
O40 -0.00046 -0.00050 0.00062
O41 0.05391 0.04592 -0.02276
O42 -0.00249 0.00386 0.00310
V1 0.00267 0.00270 0.00269
V2 0.01368 -0.00411 -0.00235
V3 -0.00178 0.00104 0.00248
V4 -0.02914 -0.04195 0.00212
V5 -0.10519 0.02669 -0.00921
V6 0.00222 0.00024 0.00101
V7 -0.10775 0.02846 -0.00743
V8 -0.01417 0.00214 -0.00141
V9 -0.00166 -0.00204 -0.00590
V10 -0.00227 0.00083 0.00036
V11 0.00237 0.00426 0.00159
V12 0.01224 -0.00399 -0.00484
Nb1 -0.02303 0.00448 -0.00162
Nb2 0.01007 0.04112 -0.00171
Nb3 0.00469 0.00073 -0.00008
Nb4 -0.02564 -0.04323 0.00062
Sn1 0.00092 -0.00100 -0.00680
Sn2 0.35736 0.03310 0.00207

Sn2 moved by 0.00551 0.01395 0.00004; energy -89164.362069
O1 -0.00154 -0.00858 -0.00142
O2 -0.00127 -0.00531 -0.00012
O3 0.00035 0.00748 0.00236
O4 -0.00121 -0.00087 -0.00227
O5 0.00483 -0.00484 -0.00267
O6 0.00043 0.00062 -0.00068
O7 -0.00303 0.00031 -0.00067
O8 -0.02013 0.00606 0.03001
O9 0.00179 -0.00051 0.00336
O10 0.00004 -0.00023 -0.00226
O11 -0.00525 0.00243 -0.00580
O12 -0.00260 0.01843 0.01303
O13 0.00093 -0.00111 0.00003
O14 0.00966 -0.07218 -0.00888
O15 -0.00036 0.00325 0.00181
O16 -0.00226 0.12437 -0.03882
O17 -0.00038 0.00500 0.00184
O18 -0.00587 0.12881 -0.03768
O19 0.01300 0.00911 0.00168
O20 0.00162 -0.00149 0.00007
O21 0.01238 0.01150 0.00229
O22 0.00270 -0.00232 0.00004
O23 0.00187 -0.00312 -0.00027
O24 -0.00851 0.00000 -0.01909
O25 0.00355 -0.00371 0.00029
O26 -0.01005 -0.00009 -0.02021
O27 0.00123 0.00034 -0.00218
O28 0.00038 0.01056 0.00480
O29 0.00023 0.00583 0.00262
O30 -0.00138 -0.00092 -0.00276
O31 -0.00072 -0.00521 -0.00110
O32 -0.00224 -0.00739 0.00199
O33 -0.00334 0.00074 -0.00155
O34 -0.01665 0.00346 0.01949
O35 0.00483 -0.00364 -0.00164
O36 0.00211 -0.00028 -0.00412
O37 -0.00284 0.00242 -0.00373
O38 -0.00353 0.01935 0.01650
O39 0.00105 -0.00007 0.00241
O40 -0.00066 -0.00097 -0.00143
O41 -0.00728 -0.00433 0.00395
O42 0.00064 0.00740 0.00417
V1 -0.00438 0.01035 0.00652
V2 0.00359 -0.01331 0.01090
V3 -0.00024 -0.00428 -0.00249
V4 0.08657 0.07788 0.00704
V5 0.01388 -0.00856 0.00107
V6 -0.00120 0.00252 -0.00299
V7 0.01665 -0.00966 0.00175
V8 0.00545 -0.00249 -0.00620
V9 0.00100 0.00787 0.01124
V10 0.00081 -0.00442 -0.00362
V11 -0.00498 0.01005 0.00276
V12 0.00243 -0.01150 0.01026
Nb1 0.01160 -0.00542 -0.01738
Nb2 -0.00900 0.00332 -0.00008
Nb3 -0.00241 0.00497 -0.00706
Nb4 0.07883 0.07920 0.00983
Sn1 0.00189 0.00884 0.01209
Sn2 -0.16301 -0.38569 0.01298

Sn2 moved by -0.00551 -0.01395 -0.00004; energy -89164.362086
O1 0.00242 0.00826 0.00095
O2 0.00108 0.00435 -0.00050
O3 -0.00053 -0.00876 -0.00223
O4 0.00148 0.00049 0.00335
O5 -0.00589 0.00446 0.00288
O6 -0.00212 0.00077 0.00450
O7 0.00323 -0.00085 0.00251
O8 0.01883 -0.00593 -0.02684
O9 -0.00133 0.00046 -0.00210
O10 0.00040 0.00025 -0.00170
O11 0.00666 -0.00349 0.00745
O12 0.00316 -0.01884 -0.01132
O13 -0.00093 -0.00062 0.00112
O14 -0.01053 0.07237 0.00732
O15 0.00101 -0.00117 -0.00100
O16 -0.00174 -0.13797 0.04138
O17 0.00039 -0.00214 -0.00152
O18 0.00861 -0.11494 0.03473
O19 -0.01470 -0.00834 -0.00247
O20 -0.00131 0.00117 -0.00112
O21 -0.01053 -0.01054 -0.00191
O22 -0.00209 0.00172 -0.00108
O23 -0.00277 0.00348 0.00069
O24 0.00848 0.00118 0.01827
O25 -0.00349 0.00393 -0.00290
O26 0.00989 0.00004 0.02463
O27 -0.00163 -0.00037 -0.00007
O28 -0.00026 -0.01093 -0.00451
O29 0.00004 -0.00518 -0.00207
O30 0.00142 -0.00020 0.00269
O31 0.00022 0.00575 0.00170
O32 0.00184 0.00906 -0.00114
O33 0.00677 -0.00061 0.00193
O34 0.01655 -0.00333 -0.01929
O35 -0.00768 0.00474 0.00155
O36 -0.00279 0.00050 0.00430
O37 0.00380 -0.00239 0.00492
O38 0.00350 -0.01966 -0.01711
O39 -0.00127 0.00013 -0.00266
O40 0.00017 0.00033 0.00216
O41 0.00849 0.00473 -0.00290
O42 0.00009 -0.00718 -0.00212
V1 0.00557 -0.01029 -0.00501
V2 -0.00290 0.01338 -0.01277
V3 0.00012 0.00588 0.00317
V4 -0.08404 -0.07853 -0.00885
V5 -0.01470 0.00675 -0.00290
V6 0.00133 -0.00199 0.00472
V7 -0.01794 0.00762 -0.00403
V8 -0.00682 0.00236 0.00731
V9 -0.00360 -0.00915 -0.01258
V10 -0.00112 0.00404 0.00123
V11 0.00576 -0.00895 -0.00291
V12 -0.00330 0.01117 -0.01278
Nb1 -0.01185 0.00555 0.01190
Nb2 0.00868 -0.00559 0.00265
Nb3 0.00321 -0.00430 0.00742
Nb4 -0.07677 -0.08024 -0.00967
Sn1 -0.00112 -0.00758 -0.01370
Sn2 0.16254 0.38508 -0.01364

Sn2 moved by 0.00576 -0.00137 0.01378; energy -89164.362486
O1 -0.00010 -0.00435 -0.00289
O2 0.00274 0.00220 -0.00058
O3 0.00262 0.00160 -0.00182
O4 -0.01972 -0.01651 -0.00551
O5 0.00345 -0.00591 0.00002
O6 0.02006 -0.00738 -0.03337
O7 -0.00194 -0.00002 -0.00054
O8 0.00079 -0.00126 -0.00289
O9 0.00244 0.00071 -0.00343
O10 -0.00343 0.00172 -0.01424
O11 -0.00941 0.00292 -0.01623
O12 -0.02999 0.03634 0.07209
O13 0.00273 -0.00109 -0.00042
O14 -0.00152 0.00670 0.00073
O15 0.00096 0.02057 0.00692
O16 0.00570 -0.02652 0.02015
O17 0.00147 0.02009 0.00618
O18 0.00684 -0.02041 0.01690
O19 0.03926 -0.00410 0.01458
O20 -0.00356 0.00474 0.00682
O21 0.03593 -0.00192 0.01919
O22 -0.00371 0.00449 0.00596
O23 0.00158 0.00059 0.00393
O24 0.00022 -0.00537 0.01003
O25 0.00210 0.00088 0.00221
O26 0.00146 -0.00548 0.01409
O27 0.00227 -0.00056 -0.00209
O28 -0.00434 0.03134 -0.00267
O29 0.00224 0.00112 -0.00122
O30 -0.02038 -0.01781 -0.00591
O31 -0.00030 -0.00342 -0.00199
O32 0.00285 0.00347 -0.00004
O33 0.00109 -0.00001 -0.00095
O34 0.00176 -0.00116 -0.00351
O35 0.00159 -0.00469 -0.00026
O36 0.01574 -0.00601 -0.02904
O37 -0.00590 0.00296 -0.01411
O38 -0.03051 0.04036 0.06692
O39 0.00134 0.00056 -0.00438
O40 -0.00335 0.00043 -0.01083
O41 -0.03011 -0.02634 0.01475
O42 -0.00526 0.03398 -0.00104
V1 -0.00457 0.00787 0.00033
V2 0.02866 -0.01471 0.09405
V3 -0.00446 -0.00059 0.00361
V4 -0.01159 0.00112 -0.01543
V5 0.05929 -0.01599 0.00172
V6 0.00613 -0.02314 0.00486
V7 0.06022 -0.01696 0.00043
V8 -0.00097 0.00333 0.02031
V9 0.00336 0.01022 0.00256
V10 -0.00449 -0.00194 0.00267
V11 -0.00496 0.00780 -0.00024
V12 0.03072 -0.02078 0.08759
Nb1 -0.00307 0.00316 0.02729
Nb2 -0.00533 -0.02709 -0.00966
Nb3 0.00524 -0.02273 0.00417
Nb4 -0.01012 0.00204 -0.01408
Sn1 0.00641 0.01335 0.00324
Sn2 -0.13617 0.03757 -0.33494

Sn2 moved by -0.00576 0.00137 -0.01378; energy -89164.362478
O1 0.00099 0.00397 0.00237
O2 -0.00293 -0.00314 -0.00009
O3 -0.00281 -0.00295 0.00192
O4 0.02008 0.01626 0.00663
O5 -0.00449 0.00555 0.00011
O6 -0.02156 0.00868 0.03690
O7 0.00211 -0.00048 0.00235
O8 -0.00170 0.00127 0.00552
O9 -0.00204 -0.00076 0.00454
O10 0.00393 -0.00171 0.01078
O11 0.01090 -0.00402 0.01792
O12 0.03245 -0.03970 -0.08035
O13 -0.00277 -0.00070 0.00159
O14 0.00065 -0.00635 -0.00228
O15 -0.00031 -0.01835 -0.00608
O16 -0.00590 0.02851 -0.02223
O17 -0.00144 -0.01731 -0.00586
O18 -0.00818 0.01912 -0.01600
O19 -0.03656 0.00403 -0.01541
O20 0.00382 -0.00505 -0.00781
O21 -0.03860 0.00369 -0.01895
O22 0.00431 -0.00508 -0.00692
O23 -0.00244 -0.00025 -0.00357
O24 -0.00035 0.00660 -0.01103
O25 -0.00208 -0.00065 -0.00471
O26 -0.00153 0.00540 -0.01007
O27 -0.00261 0.00062 -0.00020
O28 0.00446 -0.03142 0.00292
O29 -0.00193 -0.00026 0.00184
O30 0.02037 0.01671 0.00576
O31 -0.00025 0.00377 0.00254
O32 -0.00319 -0.00188 0.00095
O33 0.00180 0.00026 0.00126
O34 -0.00214 0.00135 0.00404
O35 -0.00396 0.00561 0.00029
O36 -0.01648 0.00627 0.02926
O37 0.00687 -0.00294 0.01542
O38 0.02871 -0.03746 -0.05865
O39 -0.00164 -0.00044 0.00403
O40 0.00286 -0.00106 0.01151
O41 0.03130 0.02671 -0.01368
O42 0.00604 -0.03424 0.00310
V1 0.00569 -0.00785 0.00134
V2 -0.02797 0.01480 -0.09463
V3 0.00439 0.00211 -0.00283
V4 0.01303 -0.00289 0.01408
V5 -0.05972 0.01400 -0.00365
V6 -0.00611 0.02405 -0.00327
V7 -0.06196 0.01516 -0.00277
V8 -0.00027 -0.00356 -0.01940
V9 -0.00588 -0.01141 -0.00397
V10 0.00445 0.00141 -0.00506
V11 0.00558 -0.00647 -0.00002
V12 -0.03163 0.02051 -0.09131
Nb1 0.00258 -0.00277 -0.03217
Nb2 0.00502 0.02477 0.01213
Nb3 -0.00455 0.02323 -0.00396
Nb4 0.01333 -0.00216 0.01406
Sn1 -0.00569 -0.01228 -0.00462
Sn2 0.13599 -0.03887 0.33641
```

The force constants are Φ(iα, jβ) = −ΔF(jβ)/Δu(iα), with the forces at rest taken off. In the first cell the force on O1 changes by -0.08110 eV/Å along its shift, so its spring that way is 0.08110/0.015 = 5.407 eV/Å² from this one sense. The two senses are averaged, and symmetry supplies the other atoms.

An exact Φ is symmetric, and each row sums to zero over the atoms, since moving the whole crystal costs nothing. The raw one is asymmetric by 0.013 eV/Å² in root mean square and 0.11 at most, and its sums miss zero by up to 0.00058. Both faults were taken out. That repair, weighted by the masses and applied to a mode's eigenvector, measures the mode's noise, which is taken as no less than the root-mean-square asymmetry divided by the mode's mean mass, weighted by the squared displacements. For the lowest mode its size is 0.00157 eV/Å²/amu, which is worth 521.47 × √0.00157 = 20.7 cm⁻¹. A mode whose frequency is under its own noise can't be told from zero.

Each site's own block of Φ gives the springs that hold it when all other atoms stand still, and the frequencies at which it would rattle alone:

| Site | Atoms | Principal springs (eV/Å²) | Lone frequencies (cm⁻¹) |
| --- | --- | --- | --- |
| O1 | 1 | 4.17 7.95 30.96 | 266 368 725 |
| O2 | 1 | 4.21 8.93 35.28 | 267 390 774 |
| O3 | 1 | 4.27 8.81 29.47 | 269 387 708 |
| O4 | 1 | 4.25 8.81 35.33 | 269 387 775 |
| O5 | 1 | 3.40 4.28 40.54 | 240 270 830 |
| O6 | 1 | 3.99 4.40 33.31 | 260 273 752 |
| O7 | 1 | 3.37 4.33 40.27 | 239 271 827 |
| O8 | 1 | 3.93 4.77 33.11 | 258 285 750 |
| O9 | 1 | 4.19 10.85 28.70 | 267 429 698 |
| O10 | 1 | 4.21 6.79 38.17 | 267 340 806 |
| O11 | 1 | 4.10 8.89 32.01 | 264 389 738 |
| O12 | 1 | 4.02 9.24 35.14 | 261 396 773 |
| O13 | 1 | 3.49 3.66 37.73 | 244 249 801 |
| O14 | 1 | 2.87 3.36 41.26 | 221 239 837 |
| O15 | 1 | 4.41 9.16 28.66 | 274 395 698 |
| O16 | 1 | 3.76 9.29 34.22 | 253 397 763 |
| O17 | 1 | 4.27 8.10 30.93 | 269 371 725 |
| O18 | 1 | 4.07 10.17 35.52 | 263 416 777 |
| O19 | 1 | 3.37 4.09 42.52 | 239 264 850 |
| O20 | 1 | 3.87 4.61 33.88 | 257 280 759 |
| O21 | 1 | 3.31 4.19 40.79 | 237 267 833 |
| O22 | 1 | 3.52 4.03 34.82 | 245 262 769 |
| O23 | 1 | 4.02 8.91 33.60 | 262 389 756 |
| O24 | 1 | 3.56 10.07 35.16 | 246 414 773 |
| O25 | 1 | 4.19 10.81 29.26 | 267 429 705 |
| O26 | 1 | 4.11 6.58 37.82 | 264 334 802 |
| O27 | 1 | 3.39 3.61 37.12 | 240 248 794 |
| O28 | 1 | 3.02 3.50 39.76 | 226 244 822 |
| O29 | 1 | 4.13 6.08 38.92 | 265 322 813 |
| O30 | 1 | 4.12 7.80 37.19 | 265 364 795 |
| O31 | 1 | 4.08 6.40 37.92 | 263 330 803 |
| O32 | 1 | 3.75 7.29 34.88 | 252 352 770 |
| O33 | 1 | 3.60 4.44 37.02 | 247 275 793 |
| O34 | 1 | 3.46 4.06 40.87 | 243 263 833 |
| O35 | 1 | 3.59 4.39 38.70 | 247 273 811 |
| O36 | 1 | 3.74 4.32 40.15 | 252 271 826 |
| O37 | 1 | 3.93 8.55 36.11 | 259 381 783 |
| O38 | 1 | 4.19 8.87 35.71 | 267 388 779 |
| O39 | 1 | 3.92 8.06 38.29 | 258 370 807 |
| O40 | 1 | 3.74 10.32 35.46 | 252 419 776 |
| O41 | 1 | 3.43 3.72 37.57 | 241 251 799 |
| O42 | 1 | 3.29 3.66 38.51 | 236 250 809 |
| V1 | 1 | 42.24 45.21 52.34 | 475 491 529 |
| V2 | 1 | 40.99 47.12 53.16 | 468 502 533 |
| V3 | 1 | 39.49 46.66 53.96 | 459 499 537 |
| V4 | 1 | 42.48 46.62 53.76 | 476 499 536 |
| V5 | 1 | 39.54 46.68 53.53 | 459 499 535 |
| V6 | 1 | 40.33 47.07 53.22 | 464 501 533 |
| V7 | 1 | 42.31 45.04 51.83 | 475 490 526 |
| V8 | 1 | 15.59 17.59 20.52 | 288 306 331 |
| V9 | 1 | 15.27 18.93 19.05 | 286 318 319 |
| V10 | 1 | 35.23 48.86 55.32 | 434 511 543 |
| V11 | 1 | 35.22 49.09 55.69 | 434 512 545 |
| V12 | 1 | 41.13 48.06 53.97 | 469 506 537 |
| Nb1 | 1 | 20.75 23.96 27.53 | 246 265 284 |
| Nb2 | 1 | 20.00 24.95 29.74 | 242 270 295 |
| Nb3 | 1 | 40.31 42.96 47.91 | 343 355 374 |
| Nb4 | 1 | 39.80 45.02 50.59 | 341 363 385 |
| Sn1 | 1 | 21.44 23.57 30.05 | 222 232 262 |
| Sn2 | 1 | 22.40 24.23 28.16 | 227 236 254 |

### The modes

Dividing Φ by the square roots of the two masses gives the dynamical matrix, whose eigenvalues are the squared frequencies. Three are the crystal's rigid translations, which leaves 177 optical modes. The matrix was first split by the point group's representations, so that each mode has a label however close two frequencies lie. By symmetry the optical modes are 177A, allowed in both Raman and infrared spectra.

For the highest mode the eigenvalue is 3.8111 eV/Å²/amu, and 521.47 × √3.8111 = 1018.0 cm⁻¹. These are transverse frequencies, without the field of a long polar wave. The number of atoms that take part is the inverse of the sum of the squares of their shares of the kinetic energy.

| Mode | cm⁻¹ | THz | Symmetry | Allowed in | Atoms taking part | Kinetic energy and motion |
| --- | --- | --- | --- | --- | --- | --- |
| 1 | 53.8 | 1.61 | A | Raman and infrared | 20.5 | O 42%, V 26%, Sn 20% |
| 2 | 60.5 | 1.81 | A | Raman and infrared | 24.7 | O 44%, V 29%, Nb 15% |
| 3 | 63.2 | 1.89 | A | Raman and infrared | 31.9 | O 45%, V 22%, Nb 19% |
| 4 | 66.9 | 2.01 | A | Raman and infrared | 24.2 | O 44%, Nb 22%, Sn 17% |
| 5 | 68.7 | 2.06 | A | Raman and infrared | 25.3 | O 48%, Nb 30%, V 20% |
| 6 | 73.9 | 2.22 | A | Raman and infrared | 19.6 | O 41%, Sn 23%, V 21% |
| 7 | 77.8 | 2.33 | A | Raman and infrared | 32.1 | O 53%, V 25%, Nb 20% |
| 8 | 80.4 | 2.41 | A | Raman and infrared | 25.9 | O 43%, V 29%, Nb 19% |
| 9 | 81.5 | 2.44 | A | Raman and infrared | 39.8 | O 69% |
| 10 | 83.5 | 2.50 | A | Raman and infrared | 27.1 | O 44%, V 26%, Nb 23% |
| 11 | 86.2 | 2.58 | A | Raman and infrared | 33.9 | O 49%, V 31%, Nb 18% |
| 12 | 91.2 | 2.74 | A | Raman and infrared | 26.0 | O 47%, V 36% |
| 13 | 96.2 | 2.88 | A | Raman and infrared | 27.4 | O 52%, V 22% |
| 14 | 96.3 | 2.89 | A | Raman and infrared | 37.5 | O 54%, V 29% |
| 15 | 98.0 | 2.94 | A | Raman and infrared | 35.2 | O 48%, V 26%, Nb 21% |
| 16 | 101.8 | 3.05 | A | Raman and infrared | 24.1 | O 46%, V 27%, Nb 24% |
| 17 | 105.3 | 3.16 | A | Raman and infrared | 31.1 | O 52%, V 32% |
| 18 | 111.6 | 3.35 | A | Raman and infrared | 25.0 | O 57%, V 21% |
| 19 | 112.5 | 3.37 | A | Raman and infrared | 26.5 | O 46%, V 23%, Sn 16% |
| 20 | 117.8 | 3.53 | A | Raman and infrared | 41.9 | O 62%, V 26% |
| 21 | 122.0 | 3.66 | A | Raman and infrared | 41.1 | O 62%, V 24% |
| 22 | 125.1 | 3.75 | A | Raman and infrared | 30.0 | O 54%, V 29% |
| 23 | 127.7 | 3.83 | A | Raman and infrared | 33.2 | O 64%, V 27% |
| 24 | 131.4 | 3.94 | A | Raman and infrared | 35.4 | O 69%, V 19% |
| 25 | 132.6 | 3.98 | A | Raman and infrared | 31.2 | O 69%, V 22% |
| 26 | 136.3 | 4.09 | A | Raman and infrared | 21.8 | O 68%, V 25% |
| 27 | 139.2 | 4.17 | A | Raman and infrared | 34.8 | O 60%, V 24% |
| 28 | 140.8 | 4.22 | A | Raman and infrared | 33.9 | O 62%, V 17% |
| 29 | 142.8 | 4.28 | A | Raman and infrared | 23.7 | O 59%, V 30% |
| 30 | 146.3 | 4.39 | A | Raman and infrared | 29.2 | O 68%, V 21% |
| 31 | 153.9 | 4.61 | A | Raman and infrared | 27.0 | O 68%, Nb 16% |
| 32 | 157.3 | 4.71 | A | Raman and infrared | 25.9 | O 81% |
| 33 | 159.3 | 4.77 | A | Raman and infrared | 22.0 | O 81% |
| 34 | 161.5 | 4.84 | A | Raman and infrared | 24.3 | O 72% |
| 35 | 163.5 | 4.90 | A | Raman and infrared | 26.3 | O 79% |
| 36 | 166.0 | 4.98 | A | Raman and infrared | 32.3 | O 85% |
| 37 | 167.9 | 5.03 | A | Raman and infrared | 32.0 | O 77% |
| 38 | 173.4 | 5.20 | A | Raman and infrared | 21.1 | O 81% |
| 39 | 174.3 | 5.23 | A | Raman and infrared | 24.5 | O 84% |
| 40 | 176.8 | 5.30 | A | Raman and infrared | 27.4 | O 70% |
| 41 | 181.4 | 5.44 | A | Raman and infrared | 27.6 | O 72% |
| 42 | 185.2 | 5.55 | A | Raman and infrared | 22.3 | O 74% |
| 43 | 189.6 | 5.69 | A | Raman and infrared | 42.7 | O 71%, V 15% |
| 44 | 192.7 | 5.78 | A | Raman and infrared | 35.2 | O 64% |
| 45 | 194.2 | 5.82 | A | Raman and infrared | 30.9 | O 78% |
| 46 | 197.7 | 5.93 | A | Raman and infrared | 36.9 | O 72% |
| 47 | 199.1 | 5.97 | A | Raman and infrared | 30.0 | O 68%, Nb 16% |
| 48 | 203.7 | 6.11 | A | Raman and infrared | 16.5 | O 74% |
| 49 | 206.4 | 6.19 | A | Raman and infrared | 20.8 | O 79% |
| 50 | 209.8 | 6.29 | A | Raman and infrared | 26.9 | O 76% |
| 51 | 213.4 | 6.40 | A | Raman and infrared | 25.0 | O 77% |
| 52 | 215.3 | 6.45 | A | Raman and infrared | 26.6 | O 76% |
| 53 | 216.7 | 6.50 | A | Raman and infrared | 29.0 | O 66% |
| 54 | 221.5 | 6.64 | A | Raman and infrared | 17.4 | O 70% |
| 55 | 223.9 | 6.71 | A | Raman and infrared | 29.7 | O 72% |
| 56 | 226.4 | 6.79 | A | Raman and infrared | 31.2 | O 73% |
| 57 | 229.5 | 6.88 | A | Raman and infrared | 22.7 | O 69%, V 17% |
| 58 | 234.4 | 7.03 | A | Raman and infrared | 12.3 | O 72% |
| 59 | 236.0 | 7.07 | A | Raman and infrared | 14.9 | O 79% |
| 60 | 237.8 | 7.13 | A | Raman and infrared | 18.1 | O 76% |
| 61 | 239.1 | 7.17 | A | Raman and infrared | 27.1 | O 66%, V 19% |
| 62 | 240.9 | 7.22 | A | Raman and infrared | 16.0 | O 65% |
| 63 | 242.9 | 7.28 | A | Raman and infrared | 23.2 | O 70% |
| 64 | 246.9 | 7.40 | A | Raman and infrared | 18.4 | O 70%, V 23% |
| 65 | 249.6 | 7.48 | A | Raman and infrared | 27.3 | O 65%, V 18% |
| 66 | 252.8 | 7.58 | A | Raman and infrared | 25.2 | O 71%, V 17% |
| 67 | 255.2 | 7.65 | A | Raman and infrared | 27.8 | O 77% |
| 68 | 257.7 | 7.72 | A | Raman and infrared | 15.6 | O 78% |
| 69 | 263.4 | 7.90 | A | Raman and infrared | 25.1 | O 69%, V 21% |
| 70 | 269.0 | 8.06 | A | Raman and infrared | 33.9 | O 70%, V 23% |
| 71 | 270.4 | 8.11 | A | Raman and infrared | 24.1 | O 73% |
| 72 | 273.8 | 8.21 | A | Raman and infrared | 28.8 | O 77% |
| 73 | 276.2 | 8.28 | A | Raman and infrared | 21.1 | O 69%, V 18% |
| 74 | 277.1 | 8.31 | A | Raman and infrared | 24.6 | O 77%, V 19% |
| 75 | 282.2 | 8.46 | A | Raman and infrared | 28.8 | O 77% |
| 76 | 284.4 | 8.53 | A | Raman and infrared | 23.0 | O 79% |
| 77 | 288.6 | 8.65 | A | Raman and infrared | 28.1 | O 78% |
| 78 | 289.2 | 8.67 | A | Raman and infrared | 32.3 | O 79% |
| 79 | 293.6 | 8.80 | A | Raman and infrared | 31.0 | O 78% |
| 80 | 296.5 | 8.89 | A | Raman and infrared | 25.7 | O 80%, V 16% |
| 81 | 298.6 | 8.95 | A | Raman and infrared | 33.2 | O 79%, V 15% |
| 82 | 304.7 | 9.13 | A | Raman and infrared | 30.7 | O 78%, V 15% |
| 83 | 305.5 | 9.16 | A | Raman and infrared | 24.1 | O 72%, V 23% |
| 84 | 308.7 | 9.25 | A | Raman and infrared | 36.3 | O 81%, V 17% |
| 85 | 309.4 | 9.28 | A | Raman and infrared | 21.7 | O 73%, V 17% |
| 86 | 311.1 | 9.33 | A | Raman and infrared | 34.6 | O 73%, V 20% |
| 87 | 313.2 | 9.39 | A | Raman and infrared | 31.5 | O 77%, V 20% |
| 88 | 317.2 | 9.51 | A | Raman and infrared | 31.6 | O 74%, V 19% |
| 89 | 317.8 | 9.53 | A | Raman and infrared | 23.4 | O 88% |
| 90 | 320.2 | 9.60 | A | Raman and infrared | 28.9 | O 84% |
| 91 | 323.0 | 9.68 | A | Raman and infrared | 34.1 | O 80% |
| 92 | 327.7 | 9.82 | A | Raman and infrared | 30.6 | O 74%, V 23% |
| 93 | 329.4 | 9.88 | A | Raman and infrared | 35.3 | O 76%, V 21% |
| 94 | 335.1 | 10.05 | A | Raman and infrared | 34.1 | O 78%, V 15% |
| 95 | 338.7 | 10.16 | A | Raman and infrared | 28.8 | O 76%, V 18% |
| 96 | 342.8 | 10.28 | A | Raman and infrared | 28.8 | O 72%, V 23% |
| 97 | 346.6 | 10.39 | A | Raman and infrared | 29.6 | O 79%, V 17% |
| 98 | 349.4 | 10.47 | A | Raman and infrared | 29.4 | O 72%, V 19% |
| 99 | 351.9 | 10.55 | A | Raman and infrared | 26.5 | O 65%, V 25% |
| 100 | 353.5 | 10.60 | A | Raman and infrared | 29.9 | O 73%, V 23% |
| 101 | 361.3 | 10.83 | A | Raman and infrared | 28.1 | O 76%, V 18% |
| 102 | 363.8 | 10.91 | A | Raman and infrared | 32.0 | O 71%, V 23% |
| 103 | 369.2 | 11.07 | A | Raman and infrared | 27.0 | O 60%, V 35% |
| 104 | 370.7 | 11.11 | A | Raman and infrared | 24.1 | O 59%, V 39% |
| 105 | 373.8 | 11.21 | A | Raman and infrared | 18.5 | O 60%, V 31% |
| 106 | 380.4 | 11.40 | A | Raman and infrared | 24.0 | O 63%, V 32% |
| 107 | 385.5 | 11.56 | A | Raman and infrared | 12.7 | O 77%, V 20% |
| 108 | 386.4 | 11.58 | A | Raman and infrared | 18.8 | O 67%, V 25% |
| 109 | 388.2 | 11.64 | A | Raman and infrared | 21.2 | O 69%, V 25% |
| 110 | 391.3 | 11.73 | A | Raman and infrared | 18.3 | O 67%, V 28% |
| 111 | 393.2 | 11.79 | A | Raman and infrared | 21.2 | O 75%, V 22% |
| 112 | 397.5 | 11.92 | A | Raman and infrared | 10.1 | O 86% |
| 113 | 401.2 | 12.03 | A | Raman and infrared | 27.1 | O 76%, V 19% |
| 114 | 404.2 | 12.12 | A | Raman and infrared | 19.5 | O 73%, V 19% |
| 115 | 405.1 | 12.15 | A | Raman and infrared | 14.2 | O 77%, V 18% |
| 116 | 411.7 | 12.34 | A | Raman and infrared | 10.4 | O 74%, V 22% |
| 117 | 420.0 | 12.59 | A | Raman and infrared | 17.7 | O 80% |
| 118 | 420.7 | 12.61 | A | Raman and infrared | 13.9 | O 77%, V 16% |
| 119 | 428.0 | 12.83 | A | Raman and infrared | 17.8 | O 74%, V 22% |
| 120 | 432.2 | 12.96 | A | Raman and infrared | 21.4 | O 77%, V 20% |
| 121 | 434.1 | 13.01 | A | Raman and infrared | 16.6 | O 74%, V 16% |
| 122 | 435.8 | 13.07 | A | Raman and infrared | 21.9 | O 56%, V 36% |
| 123 | 442.8 | 13.28 | A | Raman and infrared | 10.8 | O 72%, V 21% |
| 124 | 447.7 | 13.42 | A | Raman and infrared | 13.4 | O 64%, V 27% |
| 125 | 451.9 | 13.55 | A | Raman and infrared | 17.8 | O 63%, V 28% |
| 126 | 459.4 | 13.77 | A | Raman and infrared | 13.7 | O 70%, V 18% |
| 127 | 464.0 | 13.91 | A | Raman and infrared | 18.5 | O 70%, V 18% |
| 128 | 466.7 | 13.99 | A | Raman and infrared | 20.1 | O 61%, V 29% |
| 129 | 480.5 | 14.40 | A | Raman and infrared | 7.5 | O 72% |
| 130 | 489.8 | 14.68 | A | Raman and infrared | 13.8 | O 60%, V 21% |
| 131 | 495.9 | 14.87 | A | Raman and infrared | 8.4 | V 68%, O 30% |
| 132 | 502.1 | 15.05 | A | Raman and infrared | 9.1 | V 59%, O 37% |
| 133 | 510.8 | 15.31 | A | Raman and infrared | 8.6 | O 68%, V 25% |
| 134 | 511.9 | 15.35 | A | Raman and infrared | 10.1 | V 58%, O 38% |
| 135 | 534.6 | 16.03 | A | Raman and infrared | 5.8 | O 53%, V 40% |
| 136 | 645.8 | 19.36 | A | Raman and infrared | 6.9 | O 73%, V 26%; stretches V–O |
| 137 | 659.2 | 19.76 | A | Raman and infrared | 7.4 | O 73%, V 21%; stretches V–O |
| 138 | 670.5 | 20.10 | A | Raman and infrared | 11.1 | O 68%, V 30%; stretches V–O |
| 139 | 672.3 | 20.15 | A | Raman and infrared | 11.0 | O 67%, V 31%; stretches V–O |
| 140 | 687.8 | 20.62 | A | Raman and infrared | 14.8 | O 74%, V 22%; stretches V–O |
| 141 | 701.1 | 21.02 | A | Raman and infrared | 15.4 | O 74%, V 22%; stretches V–O |
| 142 | 727.6 | 21.81 | A | Raman and infrared | 11.4 | O 75%, V 20%; stretches V–O |
| 143 | 733.5 | 21.99 | A | Raman and infrared | 10.0 | O 73%, V 25%; stretches V–O |
| 144 | 741.7 | 22.23 | A | Raman and infrared | 8.6 | O 75% |
| 145 | 756.6 | 22.68 | A | Raman and infrared | 12.7 | O 70%, V 26%; stretches V–O |
| 146 | 765.6 | 22.95 | A | Raman and infrared | 8.1 | O 79% |
| 147 | 768.2 | 23.03 | A | Raman and infrared | 18.6 | O 72%, V 26%; stretches V–O |
| 148 | 771.9 | 23.14 | A | Raman and infrared | 24.5 | O 73%, V 23%; stretches V–O |
| 149 | 785.8 | 23.56 | A | Raman and infrared | 11.6 | O 76%; stretches V–O |
| 150 | 789.7 | 23.67 | A | Raman and infrared | 18.5 | O 77%, V 17%; stretches V–O |
| 151 | 806.8 | 24.19 | A | Raman and infrared | 17.1 | O 73%, V 24%; stretches V–O |
| 152 | 816.7 | 24.48 | A | Raman and infrared | 16.1 | O 72%, V 27%; stretches V–O |
| 153 | 820.1 | 24.59 | A | Raman and infrared | 17.5 | O 70%, V 29%; stretches V–O |
| 154 | 823.4 | 24.69 | A | Raman and infrared | 16.2 | O 70%, V 30%; stretches V–O |
| 155 | 835.1 | 25.04 | A | Raman and infrared | 13.5 | O 71%, V 29%; stretches V–O |
| 156 | 842.6 | 25.26 | A | Raman and infrared | 9.4 | O 71%, V 28%; stretches V–O |
| 157 | 853.5 | 25.59 | A | Raman and infrared | 12.1 | O 72%, V 27%; stretches V–O |
| 158 | 855.0 | 25.63 | A | Raman and infrared | 20.3 | O 72%, V 27%; stretches V–O |
| 159 | 881.6 | 26.43 | A | Raman and infrared | 22.1 | O 70%, V 29%; stretches V–O |
| 160 | 889.5 | 26.67 | A | Raman and infrared | 11.2 | O 69%, V 30%; stretches V–O |
| 161 | 930.0 | 27.88 | A | Raman and infrared | 16.9 | O 83%, V 16%; stretches V–O |
| 162 | 933.4 | 27.98 | A | Raman and infrared | 20.8 | O 85%; stretches V–O |
| 163 | 935.8 | 28.05 | A | Raman and infrared | 16.2 | O 88%; stretches V–O |
| 164 | 948.4 | 28.43 | A | Raman and infrared | 11.2 | O 86%; stretches V–O |
| 165 | 955.4 | 28.64 | A | Raman and infrared | 10.8 | O 86%; stretches V–O |
| 166 | 972.1 | 29.14 | A | Raman and infrared | 6.2 | O 96%; stretches V–O |
| 167 | 973.6 | 29.19 | A | Raman and infrared | 10.4 | O 96%; stretches V–O |
| 168 | 974.9 | 29.23 | A | Raman and infrared | 12.4 | O 97%; stretches V–O |
| 169 | 979.2 | 29.36 | A | Raman and infrared | 19.0 | O 96%; stretches V–O |
| 170 | 979.6 | 29.37 | A | Raman and infrared | 10.5 | O 95%; stretches V–O |
| 171 | 983.9 | 29.50 | A | Raman and infrared | 25.4 | O 93%; stretches V–O |
| 172 | 988.3 | 29.63 | A | Raman and infrared | 8.0 | O 95%; stretches V–O |
| 173 | 999.0 | 29.95 | A | Raman and infrared | 16.3 | O 84%; stretches V–O |
| 174 | 1004.2 | 30.10 | A | Raman and infrared | 16.7 | O 84%; stretches V–O |
| 175 | 1008.6 | 30.24 | A | Raman and infrared | 28.1 | O 83%, V 17%; stretches V–O |
| 176 | 1015.1 | 30.43 | A | Raman and infrared | 19.0 | O 78%, V 21%; stretches V–O |
| 177 | 1018.0 | 30.52 | A | Raman and infrared | 18.8 | O 80%, V 19%; stretches V–O |

The eigenvectors of the lowest and highest modes follow, weighted by mass and of unit length, with one partner of any degenerate set:

| Atom | 54 cm⁻¹ (A) | 60 cm⁻¹ (A) | 63 cm⁻¹ (A) | 1015 cm⁻¹ (A) | 1018 cm⁻¹ (A) |
| --- | --- | --- | --- | --- | --- |
| O1 | -0.018 0.057 0.034 | -0.026 -0.018 -0.038 | 0.102 0.067 0.008 | 0.017 0.135 0.037 | -0.006 -0.013 0.001 |
| O2 | -0.082 -0.014 0.078 | -0.009 0.036 0.001 | -0.015 -0.090 -0.052 | 0.009 0.022 -0.008 | 0.018 0.008 0.008 |
| O3 | -0.036 0.066 0.029 | 0.014 -0.024 0.028 | 0.103 0.073 0.028 | -0.014 -0.136 -0.031 | 0.006 0.057 0.026 |
| O4 | -0.084 -0.015 0.068 | 0.016 0.016 -0.011 | -0.004 -0.098 -0.055 | -0.017 -0.014 0.003 | -0.005 -0.003 0.013 |
| O5 | -0.103 -0.024 0.120 | 0.023 0.011 -0.036 | -0.033 -0.074 0.022 | -0.061 0.028 -0.002 | -0.055 0.019 0.001 |
| O6 | 0.017 0.033 -0.034 | -0.114 0.002 -0.056 | -0.009 0.066 -0.029 | 0.124 -0.044 -0.171 | -0.018 0.009 0.023 |
| O7 | -0.109 -0.018 0.165 | 0.026 0.025 -0.046 | -0.034 -0.060 0.024 | 0.073 -0.034 0.004 | 0.101 -0.036 0.019 |
| O8 | 0.067 0.017 -0.003 | 0.113 -0.018 0.068 | 0.043 0.078 0.006 | -0.094 0.041 0.155 | -0.021 0.006 0.016 |
| O9 | 0.015 0.035 -0.024 | -0.068 -0.038 0.098 | 0.039 0.082 0.042 | -0.070 0.029 -0.082 | 0.004 0.005 0.015 |
| O10 | 0.010 0.020 -0.067 | -0.084 0.011 0.096 | -0.062 -0.083 0.004 | -0.104 0.068 -0.255 | 0.080 -0.051 0.176 |
| O11 | 0.033 0.006 -0.059 | 0.045 -0.016 -0.077 | 0.064 0.096 0.002 | 0.056 -0.025 0.098 | -0.002 0.003 -0.017 |
| O12 | 0.001 0.009 -0.062 | 0.068 0.016 -0.067 | -0.015 -0.086 -0.048 | 0.014 -0.012 0.070 | 0.031 -0.016 0.118 |
| O13 | 0.047 -0.043 -0.070 | -0.112 0.066 0.153 | -0.067 0.136 0.037 | 0.006 0.006 -0.005 | 0.010 0.006 -0.006 |
| O14 | 0.072 -0.019 0.000 | 0.089 0.030 0.005 | -0.101 -0.055 0.051 | -0.003 0.036 0.013 | 0.000 -0.013 -0.011 |
| O15 | -0.014 -0.036 -0.055 | -0.013 -0.083 -0.003 | 0.087 0.049 0.028 | 0.000 0.040 0.005 | -0.014 -0.121 -0.043 |
| O16 | 0.058 0.024 -0.023 | 0.060 0.045 -0.050 | 0.009 -0.087 -0.064 | 0.028 0.031 -0.003 | 0.056 0.063 -0.012 |
| O17 | -0.013 -0.027 -0.023 | -0.046 -0.070 -0.013 | 0.111 0.037 0.026 | -0.004 -0.032 -0.002 | 0.013 0.040 0.008 |
| O18 | 0.056 0.008 -0.046 | 0.076 0.046 -0.043 | 0.012 -0.087 -0.076 | -0.046 -0.054 0.010 | -0.092 -0.076 -0.010 |
| O19 | 0.060 0.023 -0.099 | 0.089 0.037 -0.104 | 0.002 -0.042 -0.013 | -0.175 0.069 -0.024 | -0.327 0.121 -0.060 |
| O20 | -0.132 -0.014 -0.065 | 0.034 -0.071 0.088 | 0.020 0.059 0.024 | 0.040 -0.018 -0.069 | 0.002 -0.001 0.009 |
| O21 | 0.062 0.049 -0.061 | 0.091 0.051 -0.100 | 0.002 -0.060 -0.028 | 0.153 -0.060 0.019 | 0.173 -0.059 0.018 |
| O22 | 0.089 -0.041 0.066 | -0.128 -0.025 -0.013 | -0.012 0.053 -0.001 | -0.068 0.026 0.086 | 0.043 -0.024 -0.068 |
| O23 | -0.073 0.002 0.093 | 0.000 -0.046 -0.040 | 0.047 0.064 0.023 | -0.030 0.017 -0.046 | 0.012 -0.006 0.029 |
| O24 | -0.026 -0.008 0.115 | 0.039 0.018 -0.013 | -0.032 -0.066 -0.028 | 0.011 -0.002 0.004 | 0.005 0.001 -0.015 |
| O25 | 0.030 -0.025 -0.079 | -0.087 -0.049 0.103 | 0.040 0.084 0.053 | 0.029 -0.014 0.028 | -0.008 -0.006 -0.021 |
| O26 | 0.044 -0.022 0.001 | -0.021 0.015 0.079 | -0.042 -0.059 -0.013 | 0.088 -0.065 0.256 | -0.082 0.049 -0.192 |
| O27 | -0.136 0.087 0.123 | 0.035 -0.033 -0.019 | -0.050 0.135 0.034 | 0.003 -0.001 0.000 | -0.040 -0.039 0.032 |
| O28 | 0.042 -0.005 0.010 | -0.071 0.016 -0.023 | -0.115 -0.058 0.026 | 0.001 0.005 -0.003 | -0.009 0.039 0.000 |
| O29 | -0.006 -0.025 0.004 | -0.025 0.052 0.022 | 0.098 0.068 0.033 | -0.007 0.061 0.020 | 0.015 0.232 0.100 |
| O30 | 0.030 0.005 -0.017 | -0.063 -0.013 0.067 | -0.021 -0.094 -0.047 | 0.169 0.127 0.006 | -0.110 -0.072 -0.010 |
| O31 | -0.041 -0.020 -0.049 | -0.008 0.045 0.032 | 0.091 0.070 0.044 | 0.010 -0.068 -0.028 | -0.002 -0.235 -0.106 |
| O32 | 0.034 0.039 -0.043 | -0.083 -0.007 0.092 | -0.045 -0.086 -0.024 | -0.108 -0.108 0.002 | 0.035 0.037 -0.004 |
| O33 | 0.047 0.038 -0.046 | -0.094 -0.022 0.131 | -0.047 -0.058 0.030 | -0.295 0.117 -0.035 | 0.145 -0.046 0.023 |
| O34 | 0.101 -0.056 0.080 | 0.068 0.011 -0.011 | 0.032 0.080 -0.001 | 0.093 -0.038 -0.122 | 0.148 -0.064 -0.206 |
| O35 | 0.024 0.028 -0.052 | -0.083 -0.038 0.108 | -0.042 -0.065 0.041 | 0.314 -0.121 0.038 | -0.156 0.048 -0.028 |
| O36 | -0.133 -0.001 -0.060 | -0.017 0.043 -0.065 | -0.006 0.085 -0.025 | -0.094 0.036 0.127 | -0.174 0.071 0.255 |
| O37 | 0.037 -0.016 -0.086 | 0.032 0.002 -0.066 | 0.062 0.098 0.010 | -0.028 0.019 -0.053 | -0.038 0.018 -0.098 |
| O38 | 0.069 -0.010 -0.042 | 0.036 0.031 -0.072 | -0.022 -0.062 -0.055 | 0.001 0.010 -0.054 | -0.046 0.024 -0.150 |
| O39 | -0.065 -0.019 0.092 | -0.008 0.037 0.005 | 0.039 0.087 0.039 | 0.040 -0.028 0.082 | 0.067 -0.036 0.160 |
| O40 | -0.073 -0.003 0.104 | -0.007 0.026 -0.023 | -0.050 -0.062 -0.032 | -0.013 0.000 0.003 | 0.018 -0.012 0.073 |
| O41 | 0.080 -0.062 -0.081 | 0.118 -0.122 -0.107 | -0.007 0.100 -0.023 | -0.008 -0.004 0.005 | 0.079 0.075 -0.049 |
| O42 | -0.072 0.003 -0.019 | 0.022 0.015 -0.007 | -0.108 -0.064 0.069 | -0.001 -0.018 -0.007 | 0.001 0.003 0.016 |
| V1 | -0.150 0.051 0.179 | 0.020 -0.034 -0.066 | 0.039 0.105 0.054 | 0.033 -0.072 -0.002 | 0.038 0.008 -0.025 |
| V2 | 0.066 0.004 -0.046 | -0.116 0.031 -0.045 | -0.092 -0.071 -0.060 | -0.137 -0.051 0.072 | 0.097 -0.002 0.064 |
| V3 | -0.155 0.053 0.188 | 0.022 -0.006 -0.017 | 0.034 0.125 0.074 | -0.048 0.077 -0.022 | -0.058 0.023 -0.113 |
| V4 | 0.110 -0.022 -0.026 | 0.136 0.038 0.064 | -0.044 -0.066 -0.023 | 0.008 0.034 -0.183 | 0.103 -0.002 0.103 |
| V5 | 0.071 -0.036 -0.151 | 0.095 -0.084 -0.139 | 0.076 0.110 0.018 | 0.092 -0.055 0.031 | 0.135 -0.045 0.115 |
| V6 | -0.132 -0.001 -0.035 | -0.004 0.011 0.086 | -0.087 -0.090 0.012 | 0.041 -0.039 0.153 | -0.058 0.031 -0.099 |
| V7 | 0.069 -0.019 -0.112 | 0.092 -0.077 -0.147 | 0.086 0.094 0.001 | -0.081 0.052 -0.053 | -0.106 -0.011 0.013 |
| V8 | -0.031 -0.038 0.003 | 0.024 0.049 -0.061 | 0.114 0.145 0.022 | -0.005 0.003 0.005 | -0.011 0.005 0.002 |
| V9 | 0.051 0.036 -0.075 | -0.142 -0.011 0.172 | -0.078 -0.149 -0.001 | 0.002 0.007 0.002 | 0.003 -0.001 0.000 |
| V10 | 0.042 -0.002 -0.062 | -0.139 0.009 0.183 | 0.009 0.100 0.080 | 0.155 -0.100 0.032 | -0.077 -0.100 -0.072 |
| V11 | 0.026 -0.012 -0.117 | -0.124 0.000 0.182 | 0.012 0.102 0.094 | -0.165 0.097 -0.006 | 0.069 0.098 0.083 |
| V12 | -0.141 -0.001 -0.038 | 0.028 0.042 -0.068 | -0.073 -0.076 -0.036 | 0.045 0.004 -0.086 | 0.069 -0.020 -0.176 |
| Nb1 | 0.072 0.120 -0.104 | -0.034 -0.052 0.030 | 0.163 0.231 0.019 | 0.001 0.003 0.006 | 0.008 -0.010 -0.008 |
| Nb2 | -0.051 -0.079 -0.001 | -0.150 -0.195 0.123 | 0.126 0.176 0.074 | 0.006 -0.003 -0.004 | -0.007 0.021 0.011 |
| Nb3 | 0.119 -0.022 0.082 | -0.201 0.023 0.039 | -0.173 -0.107 -0.032 | 0.064 0.023 -0.016 | -0.030 -0.004 -0.005 |
| Nb4 | 0.179 -0.064 0.130 | 0.155 0.074 -0.052 | -0.071 -0.081 -0.047 | -0.044 -0.002 0.031 | -0.070 0.007 0.069 |
| Sn1 | -0.279 -0.014 0.282 | 0.053 0.051 -0.044 | -0.072 -0.244 -0.061 | 0.000 -0.004 0.000 | -0.004 0.000 -0.012 |
| Sn2 | 0.146 0.034 -0.157 | 0.249 0.100 -0.199 | 0.010 -0.226 -0.138 | 0.000 0.004 -0.003 | 0.010 -0.005 0.009 |

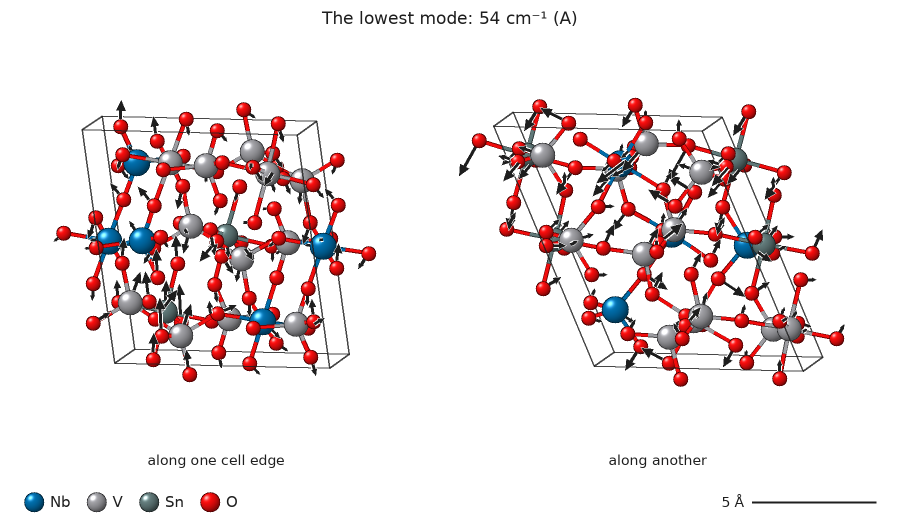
The lowest mode of polymorph S2389 of Nb2V6SnO21, at 54 cm⁻¹ (A). Its kinetic energy and motion: O 42%, V 26%, Sn 20%. The arrows give the atoms' displacements, much enlarged and seen along two edges of the cell. Those under 15% of the largest are left out.

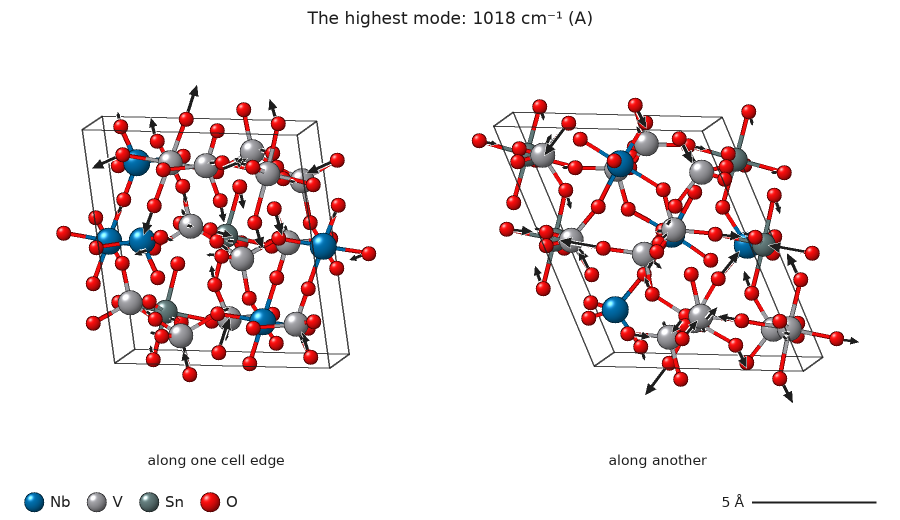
The highest mode of polymorph S2389 of Nb2V6SnO21, at 1018 cm⁻¹ (A). Its kinetic energy and motion: O 80%, V 19%; stretches V–O. The arrows give the atoms' displacements, much enlarged and seen along two edges of the cell. Those under 15% of the largest are left out.

### Convergence and error bars

To test the settings, a mode was frozen in, by 0.03 Å for the atom that moves most, in both senses. The table has its normal coordinate Q in Å √amu, and the returned forces projected on it, in eV/(Å √amu). The frequency is 521.47 times the root of (F₋ − F₊)/2Q.

| Mode | k-mesh | Cutoff (eV) | Q | F₊ | F₋ | cm⁻¹ |
| --- | --- | --- | --- | --- | --- | --- |
| 193 cm⁻¹ (A) | 3×3×3 | 500 | 0.57792 | -0.079171 | 0.078811 | 192.79 |
| 193 cm⁻¹ (A) | 4×4×4 | 500 | 0.57792 | -0.079151 | 0.078810 | 192.78 |
| 193 cm⁻¹ (A) | 3×3×3 | 650 | 0.57792 | -0.079209 | 0.078840 | 192.83 |
| 1018 cm⁻¹ (A) | 3×3×3 | 500 | 0.33920 | -1.320510 | 1.266407 | 1018.31 |
| 1018 cm⁻¹ (A) | 4×4×4 | 500 | 0.33920 | -1.320514 | 1.266405 | 1018.31 |
| 1018 cm⁻¹ (A) | 3×3×3 | 650 | 0.33920 | -1.319082 | 1.267363 | 1018.22 |

So the mode at 193 cm⁻¹ (A) moves by 0.01 for the finer mesh, 0.04 for the higher cutoff, 0.14 for freezing the mode in place of single atoms and 1.56 for the noise in the force constants, which add in quadrature to ±1.6 cm⁻¹.

So the mode at 1018 cm⁻¹ (A) moves by 0.00 for the finer mesh, 0.09 for the higher cutoff, 0.29 for freezing the mode in place of single atoms and 1.00 for the noise in the force constants, which add in quadrature to ±1.1 cm⁻¹.

The error bars are numerical, and rounded up. They leave out the functional's own error, which is usually the larger, and all effects of temperature.

### Against the learned potential

The search for structures calculated the same modes in its learned interatomic potential, which is neither PET-MAD nor PET-OMat, and returned the frequencies in the last column.

| Place | DFT (cm⁻¹) | Potential (cm⁻¹) |
| --- | --- | --- |
| 1 | 54 | 53 |
| 2 | 60 | 59 |
| 3 | 63 | 64 |
| 4 | 67 | 65 |
| 5 | 69 | 71 |
| 6 | 74 | 74 |
| 7 | 78 | 77 |
| 8 | 80 | 79 |
| 9 | 81 | 84 |
| 10 | 83 | 85 |
| 11 | 86 | 88 |
| 12 | 91 | 91 |
| 13 | 96 | 94 |
| 14 | 96 | 96 |
| 15 | 98 | 97 |
| 16 | 102 | 102 |
| 17 | 105 | 105 |
| 18 | 112 | 106 |
| 19 | 113 | 110 |
| 20 | 118 | 117 |
| 21 | 122 | 120 |
| 22 | 125 | 124 |
| 23 | 128 | 127 |
| 24 | 131 | 130 |
| 25 | 133 | 131 |
| 26 | 136 | 132 |
| 27 | 139 | 135 |
| 28 | 141 | 137 |
| 29 | 143 | 138 |
| 30 | 146 | 143 |
| 31 | 154 | 148 |
| 32 | 157 | 152 |
| 33 | 159 | 155 |
| 34 | 161 | 161 |
| 35 | 164 | 162 |
| 36 | 166 | 163 |
| 37 | 168 | 164 |
| 38 | 173 | 171 |
| 39 | 174 | 173 |
| 40 | 177 | 175 |
| 41 | 181 | 178 |
| 42 | 185 | 182 |
| 43 | 190 | 189 |
| 44 | 193 | 191 |
| 45 | 194 | 194 |
| 46 | 198 | 201 |
| 47 | 199 | 202 |
| 48 | 204 | 205 |
| 49 | 206 | 208 |
| 50 | 210 | 211 |
| 51 | 213 | 213 |
| 52 | 215 | 214 |
| 53 | 217 | 215 |
| 54 | 222 | 220 |
| 55 | 224 | 221 |
| 56 | 226 | 225 |
| 57 | 230 | 227 |
| 58 | 234 | 233 |
| 59 | 236 | 234 |
| 60 | 238 | 234 |
| 61 | 239 | 236 |
| 62 | 241 | 239 |
| 63 | 243 | 242 |
| 64 | 247 | 247 |
| 65 | 250 | 249 |
| 66 | 253 | 253 |
| 67 | 255 | 256 |
| 68 | 258 | 257 |
| 69 | 263 | 261 |
| 70 | 269 | 267 |
| 71 | 270 | 269 |
| 72 | 274 | 274 |
| 73 | 276 | 275 |
| 74 | 277 | 280 |
| 75 | 282 | 283 |
| 76 | 284 | 287 |
| 77 | 289 | 287 |
| 78 | 289 | 289 |
| 79 | 294 | 292 |
| 80 | 296 | 295 |
| 81 | 299 | 297 |
| 82 | 305 | 299 |
| 83 | 306 | 304 |
| 84 | 309 | 306 |
| 85 | 309 | 308 |
| 86 | 311 | 310 |
| 87 | 313 | 312 |
| 88 | 317 | 316 |
| 89 | 318 | 317 |
| 90 | 320 | 321 |
| 91 | 323 | 322 |
| 92 | 328 | 328 |
| 93 | 329 | 329 |
| 94 | 335 | 335 |
| 95 | 339 | 337 |
| 96 | 343 | 339 |
| 97 | 347 | 342 |
| 98 | 349 | 344 |
| 99 | 352 | 346 |
| 100 | 353 | 347 |
| 101 | 361 | 352 |
| 102 | 364 | 356 |
| 103 | 369 | 360 |
| 104 | 371 | 362 |
| 105 | 374 | 370 |
| 106 | 380 | 372 |
| 107 | 386 | 378 |
| 108 | 386 | 380 |
| 109 | 388 | 384 |
| 110 | 391 | 385 |
| 111 | 393 | 387 |
| 112 | 398 | 393 |
| 113 | 401 | 394 |
| 114 | 404 | 395 |
| 115 | 405 | 399 |
| 116 | 412 | 406 |
| 117 | 420 | 412 |
| 118 | 421 | 416 |
| 119 | 428 | 419 |
| 120 | 432 | 426 |
| 121 | 434 | 429 |
| 122 | 436 | 434 |
| 123 | 443 | 438 |
| 124 | 448 | 446 |
| 125 | 452 | 448 |
| 126 | 459 | 454 |
| 127 | 464 | 462 |
| 128 | 467 | 471 |
| 129 | 480 | 479 |
| 130 | 490 | 493 |
| 131 | 496 | 493 |
| 132 | 502 | 499 |
| 133 | 511 | 507 |
| 134 | 512 | 521 |
| 135 | 535 | 545 |
| 136 | 646 | 598 |
| 137 | 659 | 629 |
| 138 | 670 | 633 |
| 139 | 672 | 647 |
| 140 | 688 | 662 |
| 141 | 701 | 672 |
| 142 | 728 | 711 |
| 143 | 734 | 723 |
| 144 | 742 | 737 |
| 145 | 757 | 755 |
| 146 | 766 | 761 |
| 147 | 768 | 766 |
| 148 | 772 | 776 |
| 149 | 786 | 779 |
| 150 | 790 | 791 |
| 151 | 807 | 802 |
| 152 | 817 | 809 |
| 153 | 820 | 816 |
| 154 | 823 | 819 |
| 155 | 835 | 831 |
| 156 | 843 | 845 |
| 157 | 854 | 850 |
| 158 | 855 | 852 |
| 159 | 882 | 874 |
| 160 | 889 | 887 |
| 161 | 930 | 922 |
| 162 | 933 | 924 |
| 163 | 936 | 934 |
| 164 | 948 | 936 |
| 165 | 955 | 939 |
| 166 | 972 | 947 |
| 167 | 974 | 960 |
| 168 | 975 | 963 |
| 169 | 979 | 967 |
| 170 | 980 | 970 |
| 171 | 984 | 976 |
| 172 | 988 | 984 |
| 173 | 999 | 990 |
| 174 | 1004 | 1000 |
| 175 | 1009 | 1006 |
| 176 | 1015 | 1012 |
| 177 | 1018 | 1019 |

Paired in order of frequency, the learned potential's 177 optical modes differ from DFT's by 8 cm⁻¹ in root mean square, and by 47 at most. Above 100 cm⁻¹ the potential is 0.7% lower at the median. Its lowest is 53 cm⁻¹ and its highest 1019. Each method is on its own relaxed cell.

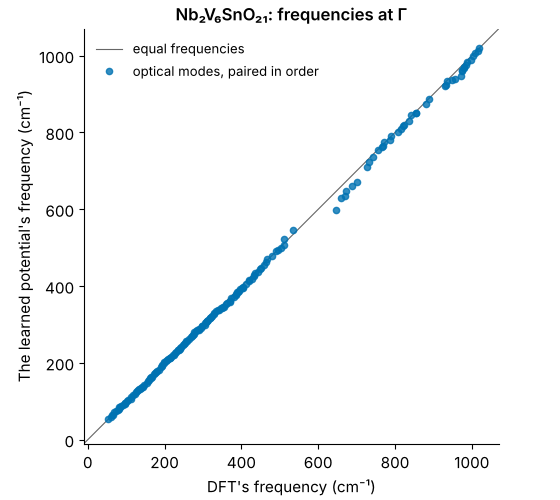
The optical frequencies at Γ of polymorph S2389 of Nb2V6SnO21, in the learned potential against DFT, paired in order of frequency and not by symmetry. An imaginary frequency is drawn as negative.

```
Our DFT code, r²SCAN+rVV10+U with spin, the search for a lower electronic state: 60 atoms (P1 at rest), 2×2×2 k-points, 500 eV, 77 s on one NVIDIA GB200 GPU
Our DFT code, r²SCAN+rVV10+U with spin, a relaxation of the cell and the atoms: 60 atoms (P1 at rest), 3×3×3 k-points, 500 eV, 3.9 min on one NVIDIA GB200 GPU
Our DFT code, r²SCAN+rVV10+U with spin, the forces and stress at rest: 60 atoms (P1 at rest), 3×3×3 k-points, 500 eV, 14 s on one NVIDIA GB200 GPU
Our DFT code, r²SCAN+rVV10+U with spin, the forces of a displaced cell: 60 atoms (P1 at rest), 3×3×3 k-points, 500 eV, 19 s (median of 360 runs) on one NVIDIA GB200 GPU
Our DFT code, r²SCAN+rVV10+U with spin, the forces of a frozen mode: 60 atoms (P1 at rest), 3×3×3 k-points, 500 eV, 32 s (median of 4 runs) on one NVIDIA GB200 GPU
Our DFT code, r²SCAN+rVV10+U with spin, the forces of a frozen mode: 60 atoms (P1 at rest), 4×4×4 k-points, 500 eV, 66 s (median of 4 runs) on one NVIDIA GB200 GPU
Our DFT code, r²SCAN+rVV10+U with spin, the forces of a frozen mode: 60 atoms (P1 at rest), 3×3×3 k-points, 650 eV, 43 s (median of 4 runs) on one NVIDIA GB200 GPU
```

### Limits

Only Γ was calculated, so these modes say nothing of distortions that enlarge the cell. They are harmonic, at 0 K.

## Permittivity and Born charges: polymorph S2389 of Nb2V6SnO21

### The electrons' response

A steady field polarises the electrons while the nuclei stay where they are. Density-functional perturbation theory gives that response, local fields included, here in HSE06 in our DFT code, starting from a mesh of 2×2×2 k-points. The cell is the one that was relaxed for the vibrations, in r²SCAN+rVV10 with a Hubbard U of 5.39 eV on V, and the axes are its Cartesian ones. The gap in this run is 2.29 eV.

It printed the following, with the sites numbered from 0 in the order O1, O2, O3, O4, O5, O6, O7, O8, O9, O10, O11, O12, O13, O14, O15, O16, O17, O18, O19, O20, O21, O22, O23, O24, O25, O26, O27, O28, O29, O30, O31, O32, O33, O34, O35, O36, O37, O38, O39, O40, O41, O42, V1, V2, V3, V4, V5, V6, V7, V8, V9, V10, V11, V12, Nb1, Nb2, Nb3, Nb4, Sn1, Sn2.

```
  ε∞ (high-frequency dielectric tensor):
        4.247391     0.070138     0.045953
        0.070132     4.490940     0.110072
        0.045959     0.110068     4.368392
  Born effective charges Z* (e; rows j = field, columns β = displacement):
    site 0:
        -0.98845   -1.21823   -0.15430
        -0.80810   -5.59807   -1.07356
        -0.24734   -1.26589   -1.34613
    site 1:
        -2.66466   -1.44871   -0.17215
        -1.58697   -2.41759   -0.06966
        -0.05605   -0.11215   -1.00750
    site 2:
        -0.93975   -1.00572   -0.07663
        -0.71472   -6.08880   -1.02590
        -0.15566   -1.09346   -1.29619
    site 3:
        -2.75326   -1.49731   -0.20306
        -1.63658   -2.45959    0.03696
        -0.01158   -0.02292   -0.92609
    site 4:
        -4.34564    1.15756   -0.34867
         1.36167   -1.50410    0.19830
        -0.36757    0.17093   -0.95792
    site 5:
        -2.69638    0.81781    3.01254
         0.76467   -1.26828   -1.08432
         2.67763   -1.14432   -5.12679
    site 6:
        -4.32400    1.13949   -0.36565
         1.41097   -1.57170    0.21404
        -0.33458    0.17062   -0.96525
    site 7:
        -2.32672    0.71837    2.56653
         0.71959   -1.33424   -1.21963
         2.48229   -1.30850   -5.48353
    site 8:
        -2.89044    0.68261   -2.27145
         0.64262   -1.10478    0.98314
        -2.38546    0.88680   -4.25220
    site 9:
        -1.00208    0.27571   -0.78529
         0.25992   -0.89725    0.41385
        -0.93192    0.48674   -3.53931
    site 10:
        -2.26798    0.47580   -1.86502
         0.34932   -1.01354    0.67903
        -1.97445    0.68115   -3.98065
    site 11:
        -1.15968    0.14972   -0.77593
         0.19777   -1.15917    0.41461
        -0.91803    0.42602   -3.75109
    site 12:
        -3.65807   -2.69234    1.13702
        -2.90541   -3.12642    1.22045
         1.35960    1.37250   -1.24098
    site 13:
        -0.89257    1.12501    0.15585
         0.90231   -6.17201   -0.68286
         0.19723   -0.82351   -0.73559
    site 14:
        -0.95517   -0.88320   -0.04892
        -0.62309   -6.11784   -1.09581
        -0.15094   -1.13594   -1.28502
    site 15:
        -2.78772   -1.25830   -0.24112
        -1.43285   -2.47131    0.07084
        -0.11883   -0.00221   -1.19245
    site 16:
        -1.01876   -1.24448   -0.14778
        -0.86831   -5.51852   -1.02396
        -0.23931   -1.11877   -1.27438
    site 17:
        -2.75745   -1.37982   -0.19446
        -1.46991   -2.20189   -0.03665
        -0.08981   -0.09096   -1.01766
    site 18:
        -4.19105    1.14945   -0.55874
         1.46854   -1.61418    0.30621
        -0.55324    0.25766   -0.97475
    site 19:
        -2.26567    0.79633    2.54943
         0.84014   -1.44572   -1.48145
         2.43174   -1.47327   -5.45204
    site 20:
        -4.31307    1.22749   -0.51335
         1.34530   -1.56712    0.27983
        -0.53023    0.23543   -1.00411
    site 21:
        -2.75789    0.88089    2.73869
         0.85466   -1.45960   -1.17533
         2.50595   -1.21628   -4.79609
    site 22:
        -2.30496    0.47807   -1.85367
         0.36818   -1.03885    0.66149
        -2.05435    0.69134   -3.86789
    site 23:
        -1.31261    0.09156   -0.59981
         0.16054   -1.29012    0.36032
        -0.77778    0.37510   -3.65268
    site 24:
        -2.62627    0.55713   -2.12326
         0.52791   -1.11462    0.94722
        -2.35374    0.89728   -4.51962
    site 25:
        -0.88336    0.22384   -0.66004
         0.20803   -0.89625    0.38758
        -0.84112    0.38004   -3.64218
    site 26:
        -3.26170   -2.48821    1.28256
        -3.27755   -3.69549    1.52916
         1.58033    1.52534   -1.28029
    site 27:
        -0.78147    0.84837    0.14906
         0.83107   -6.57386   -0.76654
         0.27982   -1.00778   -0.85223
    site 28:
        -0.64003   -0.37880   -0.12368
        -0.18067   -3.59707   -0.99354
        -0.11328   -0.77576   -1.20619
    site 29:
        -2.70329   -1.51399   -0.09994
        -1.70510   -2.38713    0.00428
         0.00113    0.02444   -0.77312
    site 30:
        -0.65425   -0.27595   -0.07318
        -0.04743   -3.64348   -1.03691
        -0.08067   -0.86378   -1.26205
    site 31:
        -2.83266   -1.59748   -0.10337
        -1.74660   -2.86409    0.07300
        -0.03950    0.09511   -1.01703
    site 32:
        -4.62597    1.36484   -0.56352
         1.40991   -1.35008    0.30834
        -0.51216    0.26893   -0.89911
    site 33:
        -2.29465    0.58775    1.93743
         0.66405   -1.27411   -0.95483
         1.78884   -0.92609   -3.79662
    site 34:
        -4.51026    1.27177   -0.55437
         1.38613   -1.30918    0.30276
        -0.51673    0.27956   -0.86598
    site 35:
        -1.98062    0.56371    1.90464
         0.54700   -1.07864   -0.83827
         1.69180   -0.87882   -3.58715
    site 36:
        -1.39973    0.25541   -1.04407
         0.17827   -0.96439    0.57036
        -1.06744    0.58890   -3.40338
    site 37:
        -1.09353    0.14361   -0.62179
         0.20363   -1.08006    0.21987
        -0.84022    0.33095   -3.86890
    site 38:
        -1.54514    0.33822   -1.26092
         0.24447   -0.95094    0.54166
        -1.21277    0.56651   -3.10582
    site 39:
        -1.36903    0.14333   -0.66557
         0.22646   -1.23633    0.24516
        -0.80090    0.39101   -3.68526
    site 40:
        -3.29987   -2.52115    1.28006
        -3.25801   -3.71924    1.49712
         1.57973    1.54990   -1.27011
    site 41:
        -0.80575    1.16454    0.13196
         0.84313   -6.48565   -0.59764
         0.18807   -0.75539   -0.63725
    site 42:
         5.09745    0.64959    0.99112
         0.63267    5.83486    0.09521
         0.00002   -0.58870    4.31885
    site 43:
         4.31420   -0.38197   -0.84616
         0.32031    5.32353    0.86968
        -0.77028    0.37214    5.32436
    site 44:
         5.03020    0.60745    0.62061
         0.66827    6.09414    0.24041
        -0.22237   -0.58610    3.84979
    site 45:
         4.20875   -0.52063   -0.61995
         0.11561    5.10818    0.73915
        -0.75304    0.33041    5.26921
    site 46:
         4.85160    0.58674    0.67093
         0.55585    6.16727    0.20104
        -0.21197   -0.65366    4.08018
    site 47:
         4.22764   -0.54498   -0.60350
         0.10428    5.40642    0.86269
        -0.63893    0.36145    5.27046
    site 48:
         5.04698    0.62435    1.05939
         0.63425    5.82979   -0.04940
         0.05562   -0.69344    4.37892
    site 49:
         3.98913   -0.44204   -0.70921
        -0.22725    4.63374    0.40670
         1.14501    1.07057    5.76943
    site 50:
         5.54115    1.28407    0.60289
        -0.12296    4.43768   -0.85633
         0.19612    0.23501    4.47289
    site 51:
         5.55847    0.15583    1.12737
         0.26706    4.90643   -0.35416
         0.08755   -0.85265    4.50368
    site 52:
         5.33346    0.25024    1.06903
         0.22204    4.95526   -0.23681
         0.01365   -0.82705    4.64729
    site 53:
         4.09375   -0.44646   -0.49832
         0.32294    5.31999    0.63873
        -0.32535    0.19488    4.65555
    site 54:
         7.59091   -0.28650   -1.52249
         0.12331    9.15045   -0.07242
         1.92399    1.63187   10.01110
    site 55:
         7.43213   -0.32765   -1.32872
         0.13417    9.22547    0.13402
         2.09163    1.72376    9.69287
    site 56:
         5.05620   -0.42662   -0.81751
         0.28193    6.10696    1.05729
        -0.72329    0.41860    5.81330
    site 57:
         4.78222   -0.51750   -0.63898
         0.14011    5.76827    0.82457
        -0.43797    0.27504    5.29492
    site 58:
         6.37649    1.33918    0.94566
        -0.32738    5.37186   -0.91769
        -0.03417    0.43281    5.50866
    site 59:
         6.35086    1.17220    0.72176
        -0.50017    5.02099   -0.89138
         0.11530    0.51857    5.93712
  Z* charge neutrality: 3.229e-4 e pre-enforcement
```

The principal values of the electronic permittivity ε∞ are 4.226, 4.304 and 4.577, with a mean of 4.369. Their square roots, 2.056, 2.075 and 2.139, are the refractive indices well below the gap and above the vibrations.

The log of the vibrations tells of the spins and the U.

With spin, this code has no perturbation theory for an electric field in r²SCAN, so that is in the hybrid HSE06, without a U, on the same structure and in the same spin order.

### Born charges

A Born charge Z*(αβ) is the dipole along α that appears for each Å that the atom moves along β, which is also the force along β in a field along α. The charges have to sum to zero over the cell. Our DFT code's raw ones missed that by 0.00032 e, which it took off itself. The printed tensors come to the following in e, for one atom of each site:

| Site | Atoms | Mean | Principal values of the symmetric part |
| --- | --- | --- | --- |
| O1 | 1 | -2.644 | -6.11 -1.06 -0.77 |
| O2 | 1 | -2.030 | -4.07 -1.02 -1.00 |
| O3 | 1 | -2.775 | -6.45 -1.09 -0.79 |
| O4 | 1 | -2.046 | -4.18 -1.07 -0.88 |
| O5 | 1 | -2.269 | -4.86 -1.04 -0.90 |
| O6 | 1 | -3.030 | -7.31 -0.97 -0.80 |
| O7 | 1 | -2.287 | -4.86 -1.09 -0.91 |
| O8 | 1 | -3.048 | -7.24 -0.98 -0.92 |
| O9 | 1 | -2.749 | -6.25 -1.15 -0.85 |
| O10 | 1 | -1.813 | -3.89 -0.90 -0.65 |
| O11 | 1 | -2.421 | -5.37 -1.03 -0.86 |
| O12 | 1 | -2.023 | -4.07 -1.10 -0.90 |
| O13 | 1 | -2.675 | -6.79 -0.74 -0.50 |
| O14 | 1 | -2.600 | -6.46 -0.72 -0.62 |
| O15 | 1 | -2.786 | -6.47 -1.06 -0.83 |
| O16 | 1 | -2.150 | -3.99 -1.38 -1.08 |
| O17 | 1 | -2.604 | -6.00 -1.03 -0.78 |
| O18 | 1 | -1.992 | -3.94 -1.06 -0.98 |
| O19 | 1 | -2.260 | -4.84 -1.08 -0.86 |
| O20 | 1 | -3.054 | -7.30 -0.96 -0.90 |
| O21 | 1 | -2.295 | -4.91 -1.07 -0.90 |
| O22 | 1 | -3.005 | -6.99 -1.08 -0.95 |
| O23 | 1 | -2.404 | -5.34 -0.99 -0.88 |
| O24 | 1 | -2.085 | -3.90 -1.24 -1.12 |
| O25 | 1 | -2.754 | -6.23 -1.15 -0.88 |
| O26 | 1 | -1.807 | -3.89 -0.90 -0.63 |
| O27 | 1 | -2.746 | -7.12 -0.59 -0.53 |
| O28 | 1 | -2.736 | -6.83 -0.78 -0.60 |
| O29 | 1 | -1.814 | -3.92 -0.92 -0.61 |
| O30 | 1 | -1.955 | -4.16 -0.94 -0.76 |
| O31 | 1 | -1.853 | -3.99 -0.93 -0.64 |
| O32 | 1 | -2.238 | -4.52 -1.23 -0.96 |
| O33 | 1 | -2.292 | -5.22 -0.91 -0.74 |
| O34 | 1 | -2.455 | -5.37 -1.04 -0.96 |
| O35 | 1 | -2.228 | -5.08 -0.90 -0.71 |
| O36 | 1 | -2.215 | -5.02 -0.82 -0.81 |
| O37 | 1 | -1.922 | -3.98 -0.95 -0.83 |
| O38 | 1 | -2.014 | -4.08 -1.10 -0.86 |
| O39 | 1 | -1.867 | -3.92 -0.87 -0.82 |
| O40 | 1 | -2.097 | -3.94 -1.26 -1.08 |
| O41 | 1 | -2.763 | -7.15 -0.61 -0.53 |
| O42 | 1 | -2.643 | -6.74 -0.65 -0.54 |
| V1 | 1 | 5.084 | 3.93 5.11 6.21 |
| V2 | 1 | 4.987 | 3.81 4.99 6.16 |
| V3 | 1 | 4.991 | 3.78 4.80 6.39 |
| V4 | 1 | 4.862 | 3.87 4.74 5.98 |
| V5 | 1 | 5.033 | 3.95 4.76 6.39 |
| V6 | 1 | 4.968 | 3.94 4.83 6.14 |
| V7 | 1 | 5.085 | 3.85 5.22 6.18 |
| V8 | 1 | 4.797 | 3.71 4.55 6.13 |
| V9 | 1 | 4.817 | 3.85 4.76 5.84 |
| V10 | 1 | 4.990 | 3.84 5.28 5.84 |
| V11 | 1 | 4.979 | 4.00 5.30 5.64 |
| V12 | 1 | 4.690 | 3.86 4.65 5.56 |
| Nb1 | 1 | 8.917 | 7.56 8.72 10.48 |
| Nb2 | 1 | 8.783 | 7.33 8.58 10.44 |
| Nb3 | 1 | 5.659 | 4.50 5.59 6.89 |
| Nb4 | 1 | 5.282 | 4.43 5.14 6.28 |
| Sn1 | 1 | 5.752 | 4.88 5.69 6.69 |
| Sn2 | 1 | 5.770 | 4.86 5.81 6.63 |

The mean Born charges are -2.37 on O (nominally -2), +4.94 on V (nominally +5), +7.16 on Nb (nominally +5) and +5.76 on Sn (nominally +2). A Born charge differs from the ion's own charge because electrons shift along the bonds as their lengths change. The nominal charges are only those assumed for the formula, and needn't be the ions' own.

### The lattice's part

In a slow field the ions move too, along the modes that were calculated for the vibrations at Γ. A mode with the mass-weighted eigenvector e has the dipole p(α) = Σ Z*(αβ) e(β)/√m, summed over the atoms, and adds 4π(e²/4πε₀) p(α) p(β)/(V ω²) to the permittivity, where e²/4πε₀ = 14.400 eV Å.

For the mode that adds most, at 193 cm⁻¹ (A), |p|² is 1.54470 e²/amu, ω² is 0.13649 eV/Å²/amu and V is 821.79 Å³. So it adds 4π × 14.400 × 1.54470/(821.79 × 0.13649) = 2.492 to the trace, or 0.831 to the mean. All the real modes that carry a dipole follow.

| cm⁻¹ | Symmetry | Dipole p (e/√amu) | Δε xx | yy | zz | yz | xz | xy | Mean |
| --- | --- | --- | --- | --- | --- | --- | --- | --- | --- |
| 53.8 | A | 0.0395 0.0033 -0.0405 | 0.032 | 0.000 | 0.034 | -0.003 | -0.033 | 0.003 | 0.022 |
| 60.5 | A | -0.0345 -0.0817 0.0167 | 0.020 | 0.109 | 0.005 | -0.022 | -0.009 | 0.046 | 0.044 |
| 63.2 | A | -0.0010 0.0713 0.0384 | 0.000 | 0.076 | 0.022 | 0.041 | -0.001 | -0.001 | 0.033 |
| 66.9 | A | -0.0426 -0.0413 -0.0313 | 0.024 | 0.023 | 0.013 | 0.017 | 0.018 | 0.024 | 0.020 |
| 68.7 | A | 0.0499 0.0357 0.0459 | 0.032 | 0.016 | 0.027 | 0.021 | 0.029 | 0.023 | 0.025 |
| 73.9 | A | 0.0497 0.0263 -0.0041 | 0.027 | 0.008 | 0.000 | -0.001 | -0.002 | 0.014 | 0.012 |
| 77.8 | A | 0.0068 -0.0467 0.0380 | 0.000 | 0.022 | 0.014 | -0.018 | 0.003 | -0.003 | 0.012 |
| 80.4 | A | 0.0462 0.1793 0.0332 | 0.020 | 0.297 | 0.010 | 0.055 | 0.014 | 0.077 | 0.109 |
| 81.5 | A | -0.0484 0.0090 0.0570 | 0.021 | 0.001 | 0.029 | 0.005 | -0.025 | -0.004 | 0.017 |
| 83.5 | A | -0.1995 -0.0573 0.0763 | 0.342 | 0.028 | 0.050 | -0.038 | -0.131 | 0.098 | 0.140 |
| 86.2 | A | -0.0017 -0.1447 -0.0493 | 0.000 | 0.169 | 0.020 | 0.058 | 0.001 | 0.002 | 0.063 |
| 91.2 | A | -0.1380 0.0394 0.0498 | 0.137 | 0.011 | 0.018 | 0.014 | -0.049 | -0.039 | 0.055 |
| 96.2 | A | 0.0513 0.0762 -0.0082 | 0.017 | 0.038 | 0.000 | -0.004 | -0.003 | 0.025 | 0.018 |
| 96.3 | A | 0.0054 0.0299 -0.0406 | 0.000 | 0.006 | 0.011 | -0.008 | -0.001 | 0.001 | 0.006 |
| 98.0 | A | -0.0173 -0.0440 -0.0859 | 0.002 | 0.012 | 0.046 | 0.024 | 0.009 | 0.005 | 0.020 |
| 101.8 | A | -0.2219 -0.1116 -0.0313 | 0.285 | 0.072 | 0.006 | 0.020 | 0.040 | 0.143 | 0.121 |
| 105.3 | A | -0.0193 0.0936 -0.0167 | 0.002 | 0.047 | 0.002 | -0.008 | 0.002 | -0.010 | 0.017 |
| 111.6 | A | 0.0416 0.0023 -0.0297 | 0.008 | 0.000 | 0.004 | 0.000 | -0.006 | 0.000 | 0.004 |
| 112.5 | A | -0.0445 -0.0671 0.0070 | 0.009 | 0.021 | 0.000 | -0.002 | -0.001 | 0.014 | 0.010 |
| 117.8 | A | 0.0655 -0.0159 -0.0392 | 0.019 | 0.001 | 0.007 | 0.003 | -0.011 | -0.005 | 0.009 |
| 122.0 | A | -0.1170 0.1075 -0.0240 | 0.055 | 0.046 | 0.002 | -0.010 | 0.011 | -0.051 | 0.035 |
| 125.1 | A | 0.0658 -0.1330 0.1336 | 0.017 | 0.068 | 0.068 | -0.068 | 0.034 | -0.034 | 0.051 |
| 127.7 | A | -0.0344 0.0201 0.0128 | 0.004 | 0.001 | 0.001 | 0.001 | -0.002 | -0.003 | 0.002 |
| 131.4 | A | 0.2008 -0.1005 0.0103 | 0.140 | 0.035 | 0.000 | -0.004 | 0.007 | -0.070 | 0.058 |
| 132.6 | A | -0.0677 0.1215 0.0766 | 0.016 | 0.050 | 0.020 | 0.032 | -0.018 | -0.028 | 0.029 |
| 136.3 | A | 0.0325 0.0053 0.1283 | 0.003 | 0.000 | 0.053 | 0.002 | 0.013 | 0.001 | 0.019 |
| 139.2 | A | 0.0797 -0.0346 0.4709 | 0.020 | 0.004 | 0.686 | -0.050 | 0.116 | -0.009 | 0.236 |
| 140.8 | A | -0.1697 -0.2148 0.3691 | 0.087 | 0.139 | 0.412 | -0.240 | -0.189 | 0.110 | 0.213 |
| 142.8 | A | -0.0232 -0.4065 -0.0457 | 0.002 | 0.485 | 0.006 | 0.055 | 0.003 | 0.028 | 0.164 |
| 146.3 | A | 0.0425 0.0576 0.0443 | 0.005 | 0.009 | 0.005 | 0.007 | 0.005 | 0.007 | 0.007 |
| 153.9 | A | 0.1629 0.0881 -0.0263 | 0.067 | 0.020 | 0.002 | -0.006 | -0.011 | 0.036 | 0.030 |
| 157.3 | A | 0.0662 -0.0294 0.0111 | 0.011 | 0.002 | 0.000 | -0.001 | 0.002 | -0.005 | 0.004 |
| 159.3 | A | -0.0942 -0.3056 -0.0151 | 0.021 | 0.221 | 0.001 | 0.011 | 0.003 | 0.068 | 0.081 |
| 161.5 | A | -0.0071 0.0491 -0.3169 | 0.000 | 0.006 | 0.231 | -0.036 | 0.005 | -0.001 | 0.079 |
| 163.5 | A | -0.0993 0.1332 -0.1494 | 0.022 | 0.040 | 0.050 | -0.045 | 0.033 | -0.030 | 0.037 |
| 166.0 | A | -0.2231 -0.3065 -0.2337 | 0.108 | 0.204 | 0.119 | 0.156 | 0.113 | 0.149 | 0.144 |
| 167.9 | A | -0.2788 -0.3227 -0.1228 | 0.165 | 0.221 | 0.032 | 0.084 | 0.073 | 0.191 | 0.139 |
| 173.4 | A | -0.1524 0.0987 -0.0505 | 0.046 | 0.019 | 0.005 | -0.010 | 0.015 | -0.030 | 0.024 |
| 174.3 | A | -0.1005 0.1692 0.0074 | 0.020 | 0.056 | 0.000 | 0.002 | -0.001 | -0.034 | 0.025 |
| 176.8 | A | -0.0064 -0.2448 0.0606 | 0.000 | 0.115 | 0.007 | -0.028 | -0.001 | 0.003 | 0.041 |
| 181.4 | A | 0.2333 0.1169 0.3222 | 0.099 | 0.025 | 0.189 | 0.068 | 0.137 | 0.050 | 0.104 |
| 185.2 | A | -0.3833 0.1802 0.2547 | 0.256 | 0.057 | 0.113 | 0.080 | -0.170 | -0.121 | 0.142 |
| 189.6 | A | 0.0220 0.4565 0.5261 | 0.001 | 0.347 | 0.461 | 0.400 | 0.019 | 0.017 | 0.270 |
| 192.7 | A | 0.5170 0.7688 0.8284 | 0.431 | 0.954 | 1.107 | 1.028 | 0.691 | 0.641 | 0.831 |
| 194.2 | A | 0.1861 -0.0736 -0.0271 | 0.055 | 0.009 | 0.001 | 0.003 | -0.008 | -0.022 | 0.022 |
| 197.7 | A | 0.1275 -0.1387 0.1370 | 0.025 | 0.029 | 0.029 | -0.029 | 0.027 | -0.027 | 0.028 |
| 199.1 | A | -0.4809 -0.0813 -0.2549 | 0.349 | 0.010 | 0.098 | 0.031 | 0.185 | 0.059 | 0.153 |
| 203.7 | A | -0.0383 -0.0332 -0.0919 | 0.002 | 0.002 | 0.012 | 0.004 | 0.005 | 0.002 | 0.005 |
| 206.4 | A | -0.1369 -0.1296 0.0245 | 0.026 | 0.024 | 0.001 | -0.004 | -0.005 | 0.025 | 0.017 |
| 209.8 | A | -0.2458 -0.2181 -0.0821 | 0.082 | 0.065 | 0.009 | 0.024 | 0.027 | 0.073 | 0.052 |
| 213.4 | A | 0.3122 -0.2668 -0.0389 | 0.128 | 0.094 | 0.002 | 0.014 | -0.016 | -0.109 | 0.075 |
| 215.3 | A | -0.1067 -0.1645 0.2363 | 0.015 | 0.035 | 0.072 | -0.050 | -0.033 | 0.023 | 0.041 |
| 216.7 | A | 0.5563 -0.1080 -0.1303 | 0.395 | 0.015 | 0.022 | 0.018 | -0.092 | -0.077 | 0.144 |
| 221.5 | A | 0.1561 -0.5827 -0.1333 | 0.030 | 0.414 | 0.022 | 0.095 | -0.025 | -0.111 | 0.155 |
| 223.9 | A | 0.0380 0.3700 0.2355 | 0.002 | 0.163 | 0.066 | 0.104 | 0.011 | 0.017 | 0.077 |
| 226.4 | A | 0.1224 -0.4477 -0.2384 | 0.018 | 0.234 | 0.066 | 0.125 | -0.034 | -0.064 | 0.106 |
| 229.5 | A | -0.1071 -0.0738 0.3373 | 0.013 | 0.006 | 0.129 | -0.028 | -0.041 | 0.009 | 0.050 |
| 234.4 | A | -0.1069 0.0916 -0.1248 | 0.012 | 0.009 | 0.017 | -0.012 | 0.015 | -0.011 | 0.013 |
| 236.0 | A | 0.1798 -0.1947 0.0371 | 0.035 | 0.041 | 0.001 | -0.008 | 0.007 | -0.038 | 0.026 |
| 237.8 | A | -0.1230 -0.4125 0.1863 | 0.016 | 0.180 | 0.037 | -0.081 | -0.024 | 0.054 | 0.078 |
| 239.1 | A | 0.1799 0.0805 0.3132 | 0.034 | 0.007 | 0.103 | 0.026 | 0.059 | 0.015 | 0.048 |
| 240.9 | A | 0.2069 0.6221 0.1312 | 0.044 | 0.399 | 0.018 | 0.084 | 0.028 | 0.133 | 0.154 |
| 242.9 | A | -0.1917 -0.0619 0.3199 | 0.037 | 0.004 | 0.104 | -0.020 | -0.062 | 0.012 | 0.048 |
| 246.9 | A | 0.2465 -0.1927 0.3505 | 0.060 | 0.036 | 0.121 | -0.066 | 0.085 | -0.047 | 0.072 |
| 249.6 | A | 0.0840 0.4127 -0.0104 | 0.007 | 0.164 | 0.000 | -0.004 | -0.001 | 0.033 | 0.057 |
| 252.8 | A | -0.0209 0.4671 -0.3221 | 0.000 | 0.204 | 0.097 | -0.141 | 0.006 | -0.009 | 0.101 |
| 255.2 | A | 0.1868 0.5868 -0.0964 | 0.032 | 0.317 | 0.009 | -0.052 | -0.017 | 0.101 | 0.119 |
| 257.7 | A | -0.3741 -0.5261 0.3361 | 0.126 | 0.250 | 0.102 | -0.159 | -0.113 | 0.177 | 0.159 |
| 263.4 | A | 0.3757 0.6345 0.0768 | 0.122 | 0.347 | 0.005 | 0.042 | 0.025 | 0.206 | 0.158 |
| 269.0 | A | -0.1221 0.5427 -0.4416 | 0.012 | 0.244 | 0.161 | -0.198 | 0.045 | -0.055 | 0.139 |
| 270.4 | A | -0.2997 -0.3161 -0.1135 | 0.074 | 0.082 | 0.011 | 0.029 | 0.028 | 0.078 | 0.055 |
| 273.8 | A | 0.0170 -0.0224 -0.1285 | 0.000 | 0.000 | 0.013 | 0.002 | -0.002 | 0.000 | 0.005 |
| 276.2 | A | 0.5259 -0.1404 0.7743 | 0.217 | 0.015 | 0.471 | -0.085 | 0.320 | -0.058 | 0.234 |
| 277.1 | A | -0.2612 -0.1700 -0.0176 | 0.053 | 0.023 | 0.000 | 0.002 | 0.004 | 0.035 | 0.025 |
| 282.2 | A | 0.0288 -0.5912 0.0026 | 0.001 | 0.263 | 0.000 | -0.001 | 0.000 | -0.013 | 0.088 |
| 284.4 | A | 0.2387 -0.0421 0.3113 | 0.042 | 0.001 | 0.072 | -0.010 | 0.055 | -0.007 | 0.038 |
| 288.6 | A | 0.3322 0.1594 0.4498 | 0.079 | 0.018 | 0.145 | 0.052 | 0.107 | 0.038 | 0.081 |
| 289.2 | A | 0.2831 0.1396 0.4568 | 0.057 | 0.014 | 0.149 | 0.046 | 0.093 | 0.028 | 0.074 |
| 293.6 | A | -0.1088 0.0047 0.5296 | 0.008 | 0.000 | 0.195 | 0.002 | -0.040 | 0.000 | 0.068 |
| 296.5 | A | 0.3411 -0.1043 -0.0947 | 0.079 | 0.007 | 0.006 | 0.007 | -0.022 | -0.024 | 0.031 |
| 298.6 | A | -0.2876 0.6911 0.8559 | 0.056 | 0.321 | 0.492 | 0.397 | -0.165 | -0.134 | 0.290 |
| 304.7 | A | -0.4677 0.4816 0.0975 | 0.141 | 0.150 | 0.006 | 0.030 | -0.029 | -0.145 | 0.099 |
| 305.5 | A | 0.1520 0.1643 -0.1459 | 0.015 | 0.017 | 0.014 | -0.015 | -0.014 | 0.016 | 0.015 |
| 308.7 | A | 0.0693 -0.2361 0.3220 | 0.003 | 0.035 | 0.065 | -0.048 | 0.014 | -0.010 | 0.034 |
| 309.4 | A | 0.2568 0.2713 0.4298 | 0.041 | 0.046 | 0.116 | 0.073 | 0.069 | 0.044 | 0.068 |
| 311.1 | A | -0.1989 -0.2271 0.0456 | 0.024 | 0.032 | 0.001 | -0.006 | -0.006 | 0.028 | 0.019 |
| 313.2 | A | -0.1293 -0.0604 -0.5098 | 0.010 | 0.002 | 0.159 | 0.019 | 0.040 | 0.005 | 0.057 |
| 317.2 | A | 0.1170 -0.1438 -0.2265 | 0.008 | 0.012 | 0.031 | 0.019 | -0.016 | -0.010 | 0.017 |
| 317.8 | A | 0.4201 0.2776 -0.4937 | 0.105 | 0.046 | 0.144 | -0.081 | -0.123 | 0.069 | 0.098 |
| 320.2 | A | 0.1640 0.2237 -0.0733 | 0.016 | 0.029 | 0.003 | -0.010 | -0.007 | 0.021 | 0.016 |
| 323.0 | A | 0.0784 0.1229 -0.3292 | 0.004 | 0.009 | 0.062 | -0.023 | -0.015 | 0.006 | 0.025 |
| 327.7 | A | 0.0562 -0.2173 0.6488 | 0.002 | 0.026 | 0.235 | -0.079 | 0.020 | -0.007 | 0.088 |
| 329.4 | A | -0.0623 -0.0636 -0.2850 | 0.002 | 0.002 | 0.045 | 0.010 | 0.010 | 0.002 | 0.016 |
| 335.1 | A | -0.4318 -0.0559 0.0105 | 0.099 | 0.002 | 0.000 | 0.000 | -0.002 | 0.013 | 0.034 |
| 338.7 | A | 0.0316 0.1059 0.0177 | 0.001 | 0.006 | 0.000 | 0.001 | 0.000 | 0.002 | 0.002 |
| 342.8 | A | 0.1110 0.1441 -0.2844 | 0.006 | 0.011 | 0.041 | -0.021 | -0.016 | 0.008 | 0.019 |
| 346.6 | A | 0.2037 0.1011 -0.0014 | 0.021 | 0.005 | 0.000 | 0.000 | 0.000 | 0.010 | 0.009 |
| 349.4 | A | 0.0976 0.1106 0.0971 | 0.005 | 0.006 | 0.005 | 0.005 | 0.005 | 0.005 | 0.005 |
| 351.9 | A | -0.5254 -0.1269 -0.0407 | 0.133 | 0.008 | 0.001 | 0.002 | 0.010 | 0.032 | 0.047 |
| 353.5 | A | -0.4594 0.0261 0.2363 | 0.101 | 0.000 | 0.027 | 0.003 | -0.052 | -0.006 | 0.043 |
| 361.3 | A | -0.3756 0.0440 0.1085 | 0.065 | 0.001 | 0.005 | 0.002 | -0.019 | -0.008 | 0.024 |
| 363.8 | A | 0.4550 -0.1179 -0.2878 | 0.094 | 0.006 | 0.037 | 0.015 | -0.059 | -0.024 | 0.046 |
| 369.2 | A | 0.1340 0.0181 -0.1471 | 0.008 | 0.000 | 0.010 | -0.001 | -0.009 | 0.001 | 0.006 |
| 370.7 | A | 0.2397 0.2198 -0.2619 | 0.025 | 0.021 | 0.030 | -0.025 | -0.027 | 0.023 | 0.025 |
| 373.8 | A | 0.2370 -0.4421 -0.5117 | 0.024 | 0.084 | 0.112 | 0.097 | -0.052 | -0.045 | 0.073 |
| 380.4 | A | -0.1698 -0.5012 -0.2891 | 0.012 | 0.104 | 0.035 | 0.060 | 0.020 | 0.035 | 0.050 |
| 385.5 | A | 0.1036 0.2777 0.4135 | 0.004 | 0.031 | 0.069 | 0.046 | 0.017 | 0.012 | 0.035 |
| 386.4 | A | -0.2092 -0.8129 -0.3037 | 0.018 | 0.265 | 0.037 | 0.099 | 0.025 | 0.068 | 0.107 |
| 388.2 | A | -0.3412 0.1053 0.4591 | 0.046 | 0.004 | 0.084 | 0.019 | -0.062 | -0.014 | 0.045 |
| 391.3 | A | 0.0362 -0.2639 0.6061 | 0.001 | 0.027 | 0.144 | -0.063 | 0.009 | -0.004 | 0.057 |
| 393.2 | A | -0.1759 0.4299 -0.6397 | 0.012 | 0.072 | 0.159 | -0.107 | 0.044 | -0.029 | 0.081 |
| 397.5 | A | -0.1419 -0.2292 -0.1397 | 0.008 | 0.020 | 0.007 | 0.012 | 0.008 | 0.012 | 0.012 |
| 401.2 | A | 0.3932 0.9089 -0.4808 | 0.058 | 0.307 | 0.086 | -0.163 | -0.070 | 0.133 | 0.150 |
| 404.2 | A | 0.0614 0.1708 -0.0671 | 0.001 | 0.011 | 0.002 | -0.004 | -0.002 | 0.004 | 0.005 |
| 405.1 | A | -0.0005 0.3797 0.1789 | 0.000 | 0.053 | 0.012 | 0.025 | 0.000 | 0.000 | 0.021 |
| 411.7 | A | -0.0740 0.1691 -0.0214 | 0.002 | 0.010 | 0.000 | -0.001 | 0.001 | -0.004 | 0.004 |
| 420.0 | A | -0.1955 0.3881 -0.2811 | 0.013 | 0.051 | 0.027 | -0.037 | 0.019 | -0.026 | 0.030 |
| 420.7 | A | 0.0151 0.2510 -0.3378 | 0.000 | 0.021 | 0.039 | -0.029 | -0.002 | 0.001 | 0.020 |
| 428.0 | A | 0.3867 -0.3511 0.1808 | 0.049 | 0.040 | 0.011 | -0.021 | 0.023 | -0.044 | 0.033 |
| 432.2 | A | 0.9193 0.1573 0.1434 | 0.271 | 0.008 | 0.007 | 0.007 | 0.042 | 0.046 | 0.095 |
| 434.1 | A | -0.2510 0.4863 -0.5237 | 0.020 | 0.075 | 0.087 | -0.081 | 0.042 | -0.039 | 0.061 |
| 435.8 | A | 0.0832 0.3436 0.0288 | 0.002 | 0.037 | 0.000 | 0.003 | 0.001 | 0.009 | 0.013 |
| 442.8 | A | -0.0217 0.6314 -0.1604 | 0.000 | 0.122 | 0.008 | -0.031 | 0.001 | -0.004 | 0.043 |
| 447.7 | A | 0.1228 -0.2651 0.0908 | 0.005 | 0.021 | 0.002 | -0.007 | 0.003 | -0.010 | 0.009 |
| 451.9 | A | -0.0079 0.0032 0.2637 | 0.000 | 0.000 | 0.020 | 0.000 | -0.001 | 0.000 | 0.007 |
| 459.4 | A | -0.0799 0.2444 0.1989 | 0.002 | 0.017 | 0.011 | 0.014 | -0.005 | -0.006 | 0.010 |
| 464.0 | A | 0.1012 -0.0885 0.2131 | 0.003 | 0.002 | 0.013 | -0.005 | 0.006 | -0.002 | 0.006 |
| 466.7 | A | -0.0587 -0.0627 -0.0001 | 0.001 | 0.001 | 0.000 | 0.000 | 0.000 | 0.001 | 0.001 |
| 480.5 | A | 0.2955 -0.3045 0.0779 | 0.023 | 0.024 | 0.002 | -0.006 | 0.006 | -0.023 | 0.016 |
| 489.8 | A | -0.3045 0.3629 0.3114 | 0.023 | 0.033 | 0.024 | 0.028 | -0.024 | -0.028 | 0.027 |
| 495.9 | A | 0.0027 -0.0714 -0.1548 | 0.000 | 0.001 | 0.006 | 0.003 | 0.000 | 0.000 | 0.002 |
| 502.1 | A | -0.3437 0.1971 -0.1117 | 0.028 | 0.009 | 0.003 | -0.005 | 0.009 | -0.016 | 0.013 |
| 510.8 | A | 0.6860 -0.4129 0.2181 | 0.108 | 0.039 | 0.011 | -0.021 | 0.034 | -0.065 | 0.053 |
| 511.9 | A | -0.1056 -0.0305 -0.1168 | 0.003 | 0.000 | 0.003 | 0.001 | 0.003 | 0.001 | 0.002 |
| 534.6 | A | -0.0354 -0.0477 -0.0385 | 0.000 | 0.000 | 0.000 | 0.000 | 0.000 | 0.000 | 0.000 |
| 645.8 | A | -0.2442 -1.4790 2.1843 | 0.009 | 0.314 | 0.685 | -0.464 | -0.077 | 0.052 | 0.336 |
| 659.2 | A | -1.2601 2.5034 2.4092 | 0.219 | 0.864 | 0.800 | 0.831 | -0.418 | -0.435 | 0.627 |
| 670.5 | A | 0.3572 -0.6844 -0.5969 | 0.017 | 0.062 | 0.047 | 0.054 | -0.028 | -0.033 | 0.042 |
| 672.3 | A | 0.1973 -1.8015 -1.1554 | 0.005 | 0.430 | 0.177 | 0.276 | -0.030 | -0.047 | 0.204 |
| 687.8 | A | -1.5642 -1.5959 0.4232 | 0.310 | 0.322 | 0.023 | -0.085 | -0.084 | 0.316 | 0.218 |
| 701.1 | A | 0.2715 -0.3788 -0.4392 | 0.009 | 0.017 | 0.023 | 0.020 | -0.015 | -0.013 | 0.017 |
| 727.6 | A | 0.4207 0.5183 -0.0207 | 0.020 | 0.030 | 0.000 | -0.001 | -0.001 | 0.025 | 0.017 |
| 733.5 | A | 0.5140 0.1438 0.1297 | 0.029 | 0.002 | 0.002 | 0.002 | 0.007 | 0.008 | 0.011 |
| 741.7 | A | -0.1502 -0.0260 0.0058 | 0.002 | 0.000 | 0.000 | 0.000 | 0.000 | 0.000 | 0.001 |
| 756.6 | A | -0.6078 0.1305 0.0006 | 0.039 | 0.002 | 0.000 | 0.000 | 0.000 | -0.008 | 0.013 |
| 765.6 | A | 1.6393 0.0302 0.5130 | 0.275 | 0.000 | 0.027 | 0.002 | 0.086 | 0.005 | 0.100 |
| 768.2 | A | -0.3574 -1.3407 1.0677 | 0.013 | 0.182 | 0.116 | -0.145 | -0.039 | 0.049 | 0.104 |
| 771.9 | A | -0.8216 0.4300 -0.0056 | 0.068 | 0.019 | 0.000 | 0.000 | 0.000 | -0.035 | 0.029 |
| 785.8 | A | -0.7427 0.6355 1.4684 | 0.053 | 0.039 | 0.209 | 0.090 | -0.106 | -0.046 | 0.101 |
| 789.7 | A | 1.2131 2.4377 -1.0421 | 0.141 | 0.571 | 0.104 | -0.244 | -0.121 | 0.284 | 0.272 |
| 806.8 | A | -0.7093 -0.7808 -0.9110 | 0.046 | 0.056 | 0.076 | 0.065 | 0.059 | 0.051 | 0.060 |
| 816.7 | A | 0.7269 -0.3503 0.0803 | 0.047 | 0.011 | 0.001 | -0.003 | 0.005 | -0.023 | 0.020 |
| 820.1 | A | 2.4738 0.8518 -0.1296 | 0.545 | 0.065 | 0.001 | -0.010 | -0.029 | 0.188 | 0.204 |
| 823.4 | A | -0.0793 -0.2455 -1.7679 | 0.001 | 0.005 | 0.276 | 0.038 | 0.012 | 0.002 | 0.094 |
| 835.1 | A | -0.5072 0.2762 -0.7035 | 0.022 | 0.007 | 0.042 | -0.017 | 0.031 | -0.012 | 0.024 |
| 842.6 | A | 1.2337 -0.0262 1.5993 | 0.128 | 0.000 | 0.216 | -0.004 | 0.166 | -0.003 | 0.115 |
| 853.5 | A | -1.4450 0.3574 -0.1343 | 0.172 | 0.011 | 0.001 | -0.004 | 0.016 | -0.042 | 0.061 |
| 855.0 | A | -1.3509 0.5018 -0.8405 | 0.149 | 0.021 | 0.058 | -0.035 | 0.093 | -0.056 | 0.076 |
| 881.6 | A | 0.2097 0.3489 -0.2900 | 0.003 | 0.009 | 0.006 | -0.008 | -0.005 | 0.006 | 0.006 |
| 889.5 | A | 1.3366 -1.7248 -0.1736 | 0.135 | 0.225 | 0.002 | 0.023 | -0.018 | -0.174 | 0.121 |
| 930.0 | A | 0.2177 0.5169 0.3010 | 0.003 | 0.018 | 0.006 | 0.011 | 0.005 | 0.008 | 0.009 |
| 933.4 | A | -0.0405 -0.1818 0.5584 | 0.000 | 0.002 | 0.021 | -0.007 | -0.002 | 0.001 | 0.008 |
| 935.8 | A | -0.0765 0.0264 0.0504 | 0.000 | 0.000 | 0.000 | 0.000 | 0.000 | 0.000 | 0.000 |
| 948.4 | A | 0.0107 0.0030 -0.4077 | 0.000 | 0.000 | 0.011 | 0.000 | 0.000 | 0.000 | 0.004 |
| 955.4 | A | -0.0332 0.1992 -0.3800 | 0.000 | 0.003 | 0.009 | -0.005 | 0.001 | 0.000 | 0.004 |
| 972.1 | A | -0.0902 -0.1963 0.2749 | 0.001 | 0.002 | 0.005 | -0.003 | -0.002 | 0.001 | 0.003 |
| 973.6 | A | 0.1381 0.1915 0.1401 | 0.001 | 0.002 | 0.001 | 0.002 | 0.001 | 0.002 | 0.002 |
| 974.9 | A | -0.0707 0.4657 -0.1631 | 0.000 | 0.014 | 0.002 | -0.005 | 0.001 | -0.002 | 0.005 |
| 979.2 | A | 0.0646 0.4625 -0.0388 | 0.000 | 0.013 | 0.000 | -0.001 | 0.000 | 0.002 | 0.005 |
| 979.6 | A | 0.0323 0.2829 -0.0359 | 0.000 | 0.005 | 0.000 | -0.001 | 0.000 | 0.001 | 0.002 |
| 983.9 | A | -0.1076 0.2150 -0.1335 | 0.001 | 0.003 | 0.001 | -0.002 | 0.001 | -0.001 | 0.002 |
| 988.3 | A | 0.0395 0.1827 -0.0277 | 0.000 | 0.002 | 0.000 | 0.000 | 0.000 | 0.000 | 0.001 |
| 999.0 | A | -0.1125 -0.0931 -0.1694 | 0.001 | 0.001 | 0.002 | 0.001 | 0.001 | 0.001 | 0.001 |
| 1004.2 | A | -0.1932 -0.1472 -0.1449 | 0.002 | 0.001 | 0.001 | 0.001 | 0.002 | 0.002 | 0.002 |
| 1008.6 | A | 0.0347 0.0751 0.0258 | 0.000 | 0.000 | 0.000 | 0.000 | 0.000 | 0.000 | 0.000 |
| 1015.1 | A | -0.0590 -0.0635 -0.0561 | 0.000 | 0.000 | 0.000 | 0.000 | 0.000 | 0.000 | 0.000 |
| 1018.0 | A | 0.1406 -0.0482 -0.0267 | 0.001 | 0.000 | 0.000 | 0.000 | 0.000 | 0.000 | 0.000 |

With ε∞, the static permittivity is:

```
13.317   1.791   0.593
 1.791  17.914   1.928
 0.593   1.928  16.123
```

Its principal values are 12.70, 14.98 and 19.67, with a mean of 15.78, of which the lattice gives 72%. It is the value at fixed cell shape, harmonic and at 0 K.

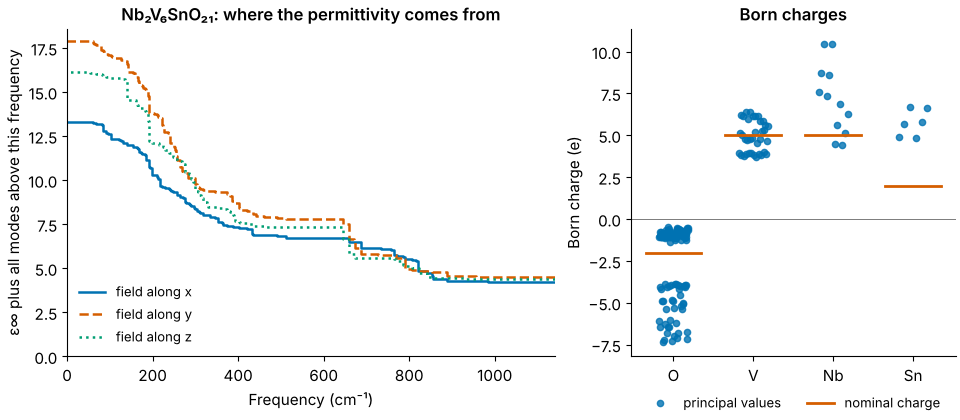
Left: the diagonal entries of the permittivity of polymorph S2389 of Nb2V6SnO21, as ε∞ plus what each real polar mode adds, summed from the highest mode down, so that they reach the static values at zero frequency. Right: the three principal values of the Born charge of each site, by element.

### Longitudinal modes

A long longitudinal wave of polarisation carries its own field, which stiffens it. For a wave along the unit vector q, the dynamical matrix gains 4π(e²/4πε₀) (q·p)(q·p)′/(V q·ε∞·q) between any two polar modes. The table has the polar modes' frequencies in cm⁻¹, in order, without that field and for waves along each axis. A row needn't be one mode throughout, since the field mixes them.

| No field | q along x | q along y | q along z |
| --- | --- | --- | --- |
| 53.8 | 53.8 | 53.8 | 53.8 |
| 60.5 | 60.5 | 60.6 | 60.5 |
| 63.2 | 63.2 | 63.3 | 63.2 |
| 66.9 | 67.0 | 67.0 | 67.0 |
| 68.7 | 68.8 | 68.7 | 68.8 |
| 73.9 | 74.0 | 73.9 | 73.9 |
| 77.8 | 77.8 | 77.9 | 77.9 |
| 80.4 | 80.5 | 81.0 | 80.4 |
| 81.5 | 81.5 | 81.5 | 81.5 |
| 83.5 | 84.4 | 83.5 | 83.6 |
| 86.2 | 86.2 | 86.6 | 86.2 |
| 91.2 | 91.7 | 91.3 | 91.3 |
| 96.2 | 96.2 | 96.2 | 96.2 |
| 96.3 | 96.3 | 96.3 | 96.3 |
| 98.0 | 98.0 | 98.1 | 98.2 |
| 101.8 | 102.9 | 102.0 | 101.8 |
| 105.3 | 105.3 | 105.5 | 105.3 |
| 111.6 | 111.6 | 111.6 | 111.6 |
| 112.5 | 112.5 | 112.6 | 112.5 |
| 117.8 | 117.9 | 117.8 | 117.8 |
| 122.0 | 122.3 | 122.2 | 122.0 |
| 125.1 | 125.1 | 125.3 | 125.2 |
| 127.7 | 127.7 | 127.7 | 127.7 |
| 131.4 | 132.0 | 131.5 | 131.4 |
| 132.6 | 132.8 | 132.8 | 132.7 |
| 136.3 | 136.3 | 136.3 | 136.4 |
| 139.2 | 139.2 | 139.2 | 140.0 |
| 140.8 | 141.2 | 141.0 | 142.8 |
| 142.8 | 142.8 | 144.5 | 143.9 |
| 146.3 | 146.3 | 146.4 | 146.4 |
| 153.9 | 154.2 | 153.9 | 153.9 |
| 157.3 | 157.3 | 157.3 | 157.3 |
| 159.3 | 159.3 | 159.9 | 159.3 |
| 161.5 | 161.5 | 161.5 | 162.2 |
| 163.5 | 163.6 | 163.6 | 163.8 |
| 166.0 | 166.3 | 166.5 | 166.5 |
| 167.9 | 168.8 | 169.0 | 168.1 |
| 173.4 | 173.6 | 173.5 | 173.5 |
| 174.3 | 174.4 | 174.5 | 174.3 |
| 176.8 | 176.8 | 177.3 | 176.8 |
| 181.4 | 181.8 | 181.5 | 182.0 |
| 185.2 | 186.4 | 185.4 | 185.5 |
| 189.6 | 189.6 | 190.2 | 190.4 |
| 192.7 | 193.9 | 194.2 | 194.2 |
| 194.2 | 195.2 | 197.1 | 197.4 |
| 197.7 | 197.8 | 198.6 | 198.4 |
| 199.1 | 202.4 | 199.5 | 202.8 |
| 203.7 | 203.8 | 203.7 | 204.4 |
| 206.4 | 206.6 | 206.5 | 206.4 |
| 209.8 | 210.4 | 210.2 | 209.9 |
| 213.4 | 214.0 | 213.8 | 213.4 |
| 215.3 | 215.3 | 215.4 | 215.8 |
| 216.7 | 220.7 | 216.7 | 217.0 |
| 221.5 | 223.2 | 222.7 | 221.7 |
| 223.9 | 224.0 | 224.8 | 224.4 |
| 226.4 | 226.8 | 228.6 | 226.8 |
| 229.5 | 229.7 | 229.6 | 230.7 |
| 234.4 | 234.5 | 234.5 | 234.6 |
| 236.0 | 236.3 | 236.1 | 236.0 |
| 237.8 | 237.9 | 238.4 | 237.9 |
| 239.1 | 239.5 | 239.2 | 239.8 |
| 240.9 | 241.4 | 242.9 | 241.0 |
| 242.9 | 243.5 | 243.6 | 243.8 |
| 246.9 | 247.6 | 247.1 | 248.0 |
| 249.6 | 249.7 | 250.3 | 249.6 |
| 252.8 | 252.8 | 253.5 | 253.6 |
| 255.2 | 255.4 | 256.5 | 255.3 |
| 257.7 | 259.0 | 260.2 | 258.6 |
| 263.4 | 264.8 | 266.4 | 263.4 |
| 269.0 | 269.1 | 270.1 | 269.8 |
| 270.4 | 271.2 | 273.8 | 270.5 |
| 273.8 | 273.8 | 274.9 | 273.9 |
| 276.2 | 276.9 | 276.5 | 277.1 |
| 277.1 | 279.9 | 277.8 | 279.5 |
| 282.2 | 282.2 | 284.4 | 282.2 |
| 284.4 | 285.0 | 286.9 | 284.9 |
| 288.6 | 288.9 | 288.9 | 288.9 |
| 289.2 | 291.0 | 290.0 | 290.7 |
| 293.6 | 293.8 | 293.6 | 294.9 |
| 296.5 | 297.3 | 296.5 | 296.5 |
| 298.6 | 299.8 | 302.0 | 303.9 |
| 304.7 | 305.4 | 305.4 | 304.8 |
| 305.5 | 307.2 | 307.5 | 305.9 |
| 308.7 | 308.7 | 309.0 | 308.9 |
| 309.4 | 310.2 | 310.7 | 311.0 |
| 311.1 | 312.0 | 313.1 | 311.2 |
| 313.2 | 313.6 | 314.8 | 315.4 |
| 317.2 | 317.2 | 317.3 | 317.3 |
| 317.8 | 319.7 | 319.3 | 320.2 |
| 320.2 | 321.8 | 322.3 | 321.2 |
| 323.0 | 323.3 | 324.4 | 324.4 |
| 327.7 | 327.8 | 329.0 | 329.2 |
| 329.4 | 329.5 | 329.9 | 335.1 |
| 335.1 | 337.2 | 335.2 | 338.6 |
| 338.7 | 338.8 | 338.9 | 339.0 |
| 342.8 | 342.9 | 343.0 | 345.5 |
| 346.6 | 346.9 | 346.7 | 346.6 |
| 349.4 | 349.4 | 349.5 | 349.6 |
| 351.9 | 352.7 | 352.1 | 351.9 |
| 353.5 | 356.8 | 353.5 | 354.4 |
| 361.3 | 362.2 | 361.3 | 361.4 |
| 363.8 | 367.4 | 363.9 | 364.6 |
| 369.2 | 369.5 | 369.2 | 369.3 |
| 370.7 | 371.9 | 370.9 | 371.1 |
| 373.8 | 375.4 | 374.7 | 375.8 |
| 380.4 | 380.9 | 381.4 | 381.0 |
| 385.5 | 385.6 | 385.6 | 385.9 |
| 386.4 | 386.7 | 388.2 | 386.9 |
| 388.2 | 390.0 | 389.6 | 389.1 |
| 391.3 | 391.3 | 391.7 | 392.2 |
| 393.2 | 393.7 | 394.7 | 397.3 |
| 397.5 | 397.7 | 397.8 | 399.2 |
| 401.2 | 403.3 | 404.0 | 404.1 |
| 404.2 | 404.4 | 404.6 | 404.8 |
| 405.1 | 405.1 | 410.9 | 411.5 |
| 411.7 | 411.8 | 413.7 | 411.9 |
| 420.0 | 420.3 | 420.5 | 420.3 |
| 420.7 | 420.7 | 423.0 | 424.0 |
| 428.0 | 428.5 | 429.1 | 428.5 |
| 432.2 | 434.0 | 432.3 | 432.3 |
| 434.1 | 435.8 | 435.1 | 435.8 |
| 435.8 | 442.8 | 438.1 | 439.8 |
| 442.8 | 444.5 | 446.8 | 443.8 |
| 447.7 | 448.4 | 451.9 | 447.9 |
| 451.9 | 451.9 | 453.1 | 453.3 |
| 459.4 | 459.6 | 460.9 | 460.1 |
| 464.0 | 464.2 | 464.2 | 464.9 |
| 466.7 | 466.8 | 466.8 | 466.7 |
| 480.5 | 481.3 | 481.4 | 480.5 |
| 489.8 | 490.7 | 491.2 | 490.8 |
| 495.9 | 495.9 | 495.9 | 496.1 |
| 502.1 | 502.9 | 502.5 | 502.2 |
| 510.8 | 511.9 | 511.9 | 511.2 |
| 511.9 | 516.2 | 512.4 | 512.1 |
| 534.6 | 534.6 | 534.6 | 534.6 |
| 645.8 | 646.0 | 648.2 | 651.0 |
| 659.2 | 664.2 | 666.6 | 669.0 |
| 670.5 | 671.0 | 670.7 | 671.1 |
| 672.3 | 672.5 | 682.8 | 687.2 |
| 687.8 | 698.3 | 700.7 | 699.7 |
| 701.1 | 702.5 | 722.3 | 720.6 |
| 727.6 | 728.2 | 732.6 | 727.6 |
| 733.5 | 734.5 | 734.9 | 733.8 |
| 741.7 | 741.7 | 741.7 | 741.7 |
| 756.6 | 757.2 | 756.6 | 756.6 |
| 765.6 | 768.0 | 765.6 | 766.0 |
| 768.2 | 770.0 | 771.2 | 771.9 |
| 771.9 | 776.2 | 774.0 | 772.3 |
| 785.8 | 786.7 | 786.1 | 788.3 |
| 789.7 | 795.1 | 805.2 | 799.3 |
| 806.8 | 807.7 | 815.8 | 810.9 |
| 816.7 | 816.9 | 818.1 | 816.7 |
| 820.1 | 823.4 | 823.3 | 820.2 |
| 823.4 | 833.6 | 834.7 | 832.4 |
| 835.1 | 837.4 | 842.6 | 837.4 |
| 842.6 | 847.4 | 850.3 | 853.2 |
| 853.5 | 854.4 | 854.1 | 853.7 |
| 855.0 | 881.1 | 867.6 | 881.1 |
| 881.6 | 883.5 | 882.0 | 889.3 |
| 889.5 | 929.6 | 927.4 | 925.1 |
| 930.0 | 933.4 | 933.2 | 931.0 |
| 933.4 | 935.7 | 935.8 | 935.8 |
| 935.8 | 948.4 | 948.4 | 945.4 |
| 948.4 | 955.4 | 954.6 | 953.6 |
| 955.4 | 971.9 | 965.8 | 969.9 |
| 972.1 | 973.3 | 972.4 | 973.4 |
| 973.6 | 974.8 | 973.8 | 974.6 |
| 974.9 | 979.1 | 977.2 | 979.2 |
| 979.2 | 979.5 | 979.5 | 979.5 |
| 979.6 | 983.6 | 983.5 | 983.4 |
| 983.9 | 988.2 | 987.9 | 988.2 |
| 988.3 | 998.4 | 998.8 | 997.1 |
| 999.0 | 1002.8 | 1003.7 | 1003.0 |
| 1004.2 | 1008.6 | 1008.5 | 1008.6 |
| 1008.6 | 1014.8 | 1014.9 | 1014.4 |
| 1015.1 | 1016.9 | 1017.9 | 1017.7 |
| 1018.0 | 1035.4 | 1042.9 | 1020.0 |

The Lyddane–Sachs–Teller relation checks the bookkeeping: the product of the squared frequencies with the field, over that without it, has to equal ε(0)/ε∞ along q. Along x the product is 3.135, and 13.317/4.247 = 3.135. Along y the product is 3.989, and 17.914/4.491 = 3.989. Along z the product is 3.691, and 16.123/4.368 = 3.691.

Over all directions the highest polar vibration reaches 1043 cm⁻¹, against 1018 without the field.

### Error bars

The response was calculated again on the same structure on a mesh of 3×3×2, to see how much rests on the k-points. That run printed:

```
  ε∞ (high-frequency dielectric tensor):
        4.261892     0.071575     0.046120
        0.071569     4.503528     0.110755
        0.046127     0.110751     4.372225
  Born effective charges Z* (e; rows j = field, columns β = displacement):
    site 0:
        -0.98820   -1.21945   -0.15451
        -0.80801   -5.59659   -1.07320
        -0.24757   -1.26622   -1.34587
    site 1:
        -2.66434   -1.44847   -0.17218
        -1.58711   -2.41749   -0.06974
        -0.05596   -0.11201   -1.00752
    site 2:
        -0.93917   -1.00573   -0.07647
        -0.71485   -6.08843   -1.02576
        -0.15588   -1.09316   -1.29574
    site 3:
        -2.75339   -1.49727   -0.20301
        -1.63665   -2.45956    0.03706
        -0.01149   -0.02282   -0.92602
    site 4:
        -4.34551    1.15774   -0.34905
         1.36185   -1.50391    0.19838
        -0.36745    0.17086   -0.95789
    site 5:
        -2.69667    0.81809    3.01369
         0.76528   -1.26811   -1.08472
         2.67706   -1.14411   -5.12614
    site 6:
        -4.32403    1.13980   -0.36582
         1.41146   -1.57165    0.21412
        -0.33445    0.17061   -0.96511
    site 7:
        -2.32598    0.71778    2.56484
         0.71938   -1.33393   -1.21887
         2.48215   -1.30836   -5.48362
    site 8:
        -2.89009    0.68251   -2.27083
         0.64231   -1.10435    0.98261
        -2.38534    0.88681   -4.25189
    site 9:
        -1.00182    0.27571   -0.78558
         0.26003   -0.89735    0.41444
        -0.93209    0.48674   -3.53965
    site 10:
        -2.26728    0.47564   -1.86572
         0.34906   -1.01342    0.67929
        -1.97413    0.68127   -3.98070
    site 11:
        -1.15945    0.14979   -0.77561
         0.19776   -1.15928    0.41443
        -0.91807    0.42606   -3.75104
    site 12:
        -3.65825   -2.69326    1.13746
        -2.90458   -3.12580    1.21964
         1.35883    1.37158   -1.24057
    site 13:
        -0.89232    1.12509    0.15561
         0.90204   -6.17136   -0.68268
         0.19712   -0.82351   -0.73539
    site 14:
        -0.95465   -0.88325   -0.04882
        -0.62322   -6.11753   -1.09575
        -0.15117   -1.13573   -1.28455
    site 15:
        -2.78779   -1.25811   -0.24112
        -1.43277   -2.47120    0.07091
        -0.11874   -0.00215   -1.19235
    site 16:
        -1.01860   -1.24581   -0.14801
        -0.86822   -5.51688   -1.02364
        -0.23953   -1.11898   -1.27409
    site 17:
        -2.75708   -1.37957   -0.19453
        -1.47019   -2.20179   -0.03672
        -0.08977   -0.09086   -1.01766
    site 18:
        -4.19082    1.14971   -0.55887
         1.46920   -1.61417    0.30637
        -0.55310    0.25759   -0.97464
    site 19:
        -2.26497    0.79560    2.54798
         0.83975   -1.44513   -1.48049
         2.43169   -1.47317   -5.45235
    site 20:
        -4.31311    1.22768   -0.51371
         1.34533   -1.56689    0.27990
        -0.53008    0.23528   -1.00405
    site 21:
        -2.75800    0.88112    2.73963
         0.85515   -1.45937   -1.17553
         2.50539   -1.21603   -4.79550
    site 22:
        -2.30422    0.47792   -1.85435
         0.36785   -1.03873    0.66165
        -2.05400    0.69143   -3.86790
    site 23:
        -1.31227    0.09160   -0.59955
         0.16046   -1.29017    0.35999
        -0.77788    0.37515   -3.65262
    site 24:
        -2.62608    0.55705   -2.12307
         0.52747   -1.11418    0.94668
        -2.35357    0.89726   -4.51932
    site 25:
        -0.88316    0.22383   -0.66043
         0.20805   -0.89637    0.38776
        -0.84130    0.38004   -3.64237
    site 26:
        -3.26008   -2.48697    1.28174
        -3.27795   -3.69575    1.52933
         1.58015    1.52554   -1.27940
    site 27:
        -0.78134    0.84905    0.14929
         0.83085   -6.57449   -0.76677
         0.27963   -1.00772   -0.85203
    site 28:
        -0.63927   -0.37833   -0.12407
        -0.18019   -3.59677   -0.99418
        -0.11335   -0.77521   -1.20599
    site 29:
        -2.70305   -1.51375   -0.09966
        -1.70507   -2.38608    0.00428
         0.00095    0.02418   -0.77313
    site 30:
        -0.65357   -0.27538   -0.07347
        -0.04688   -3.64323   -1.03755
        -0.08071   -0.86357   -1.26193
    site 31:
        -2.83211   -1.59704   -0.10310
        -1.74668   -2.86315    0.07300
        -0.03954    0.09492   -1.01697
    site 32:
        -4.62197    1.36392   -0.56283
         1.40806   -1.34940    0.30809
        -0.51109    0.26867   -0.89896
    site 33:
        -2.29434    0.58813    1.93689
         0.66396   -1.27419   -0.95463
         1.78856   -0.92607   -3.79627
    site 34:
        -4.50758    1.27135   -0.55421
         1.38500   -1.30869    0.30277
        -0.51543    0.27925   -0.86589
    site 35:
        -1.97995    0.56377    1.90339
         0.54643   -1.07837   -0.83710
         1.69146   -0.87869   -3.58657
    site 36:
        -1.39925    0.25538   -1.04425
         0.17777   -0.96450    0.57025
        -1.06727    0.58912   -3.40357
    site 37:
        -1.09333    0.14348   -0.62138
         0.20362   -1.08006    0.21938
        -0.84030    0.33099   -3.86880
    site 38:
        -1.54481    0.33828   -1.26135
         0.24422   -0.95105    0.54180
        -1.21265    0.56663   -3.10590
    site 39:
        -1.36864    0.14315   -0.66509
         0.22647   -1.23629    0.24462
        -0.80100    0.39104   -3.68513
    site 40:
        -3.29834   -2.51983    1.27933
        -3.25860   -3.71955    1.49738
         1.57957    1.55014   -1.26918
    site 41:
        -0.80562    1.16463    0.13187
         0.84297   -6.48477   -0.59761
         0.18807   -0.75553   -0.63715
    site 42:
         5.09564    0.64943    0.99270
         0.63307    5.83401    0.09458
        -0.00012   -0.58865    4.31835
    site 43:
         4.31396   -0.38234   -0.84681
         0.31991    5.32332    0.87045
        -0.76960    0.37209    5.32367
    site 44:
         5.02859    0.60663    0.62158
         0.66848    6.09398    0.24020
        -0.22238   -0.58656    3.84885
    site 45:
         4.20757   -0.52080   -0.61888
         0.11594    5.10744    0.73866
        -0.75276    0.33020    5.26896
    site 46:
         4.84990    0.58603    0.67174
         0.55616    6.16729    0.20094
        -0.21197   -0.65406    4.07934
    site 47:
         4.22661   -0.54511   -0.60276
         0.10438    5.40540    0.86195
        -0.63878    0.36126    5.27044
    site 48:
         5.04547    0.62420    1.06094
         0.63473    5.82881   -0.05016
         0.05549   -0.69343    4.37839
    site 49:
         3.98848   -0.44282   -0.70714
        -0.22737    4.63372    0.40645
         1.14528    1.07015    5.76953
    site 50:
         5.53685    1.28431    0.60217
        -0.12102    4.43660   -0.85626
         0.19501    0.23574    4.47349
    site 51:
         5.55594    0.15677    1.12646
         0.26732    4.90530   -0.35270
         0.08739   -0.85231    4.50282
    site 52:
         5.33140    0.25077    1.06847
         0.22199    4.95420   -0.23549
         0.01333   -0.82649    4.64661
    site 53:
         4.09285   -0.44665   -0.49814
         0.32354    5.31929    0.63806
        -0.32517    0.19478    4.65498
    site 54:
         7.58999   -0.28543   -1.52278
         0.12369    9.14901   -0.07290
         1.92417    1.63174   10.01067
    site 55:
         7.43151   -0.32651   -1.32881
         0.13484    9.22372    0.13349
         2.09170    1.72358    9.69255
    site 56:
         5.05560   -0.42715   -0.81821
         0.28174    6.10650    1.05800
        -0.72272    0.41852    5.81256
    site 57:
         4.78139   -0.51800   -0.63903
         0.14046    5.76784    0.82431
        -0.43775    0.27496    5.29437
    site 58:
         6.37717    1.33905    0.94578
        -0.32794    5.37228   -0.91754
        -0.03414    0.43267    5.50867
    site 59:
         6.35157    1.17203    0.72166
        -0.50074    5.02129   -0.89123
         0.11530    0.51851    5.93714
  Z* charge neutrality: 3.620e-4 e pre-enforcement
```

Its mean ε∞ is 4.3792, and its Born charges differ from the first run's by at most 0.005 e.

The mean of ε∞ is 4.37 ± 0.02. Worked out again, it changes by 0.010 with the field's response from the other k-mesh.

The mean static permittivity is 15.78 ± 0.19. Worked out again, it changes by 0.184 with every frequency raised by 0.08%, as the tests moved the first frozen mode, with its noise added in quadrature; by 0.008 with the field's response from the other k-mesh. In quadrature those give 0.185.

The error bars are numerical, and rounded up. They leave out the functional's own error, which is usually the larger, and all effects of temperature.

```
Our DFT code, HSE06 with spin, ε∞ and the Born charges: 60 atoms (P1 at rest), 2×2×2 k-points, 500 eV, 8.7 min on one NVIDIA GB200 GPU
Our DFT code, HSE06 with spin, ε∞ and the Born charges on the finer mesh: 60 atoms (P1 at rest), 3×3×2 k-points, 500 eV, 24.8 min on one NVIDIA GB200 GPU
```

### Limits

The static value is harmonic, at 0 K and fixed cell shape, and leaves out any conduction by ions or electrons.

## Raman spectrum: polymorph S2389 of Nb2V6SnO21

### The Raman tensors

A vibration scatters light if it changes the polarisability. The modes are from r²SCAN+rVV10 with a Hubbard U of 5.39 eV on V. Each allowed mode was frozen in, by 0.03 Å for the atom that moves most and in both senses, and ε∞ was calculated for both in HSE06, in our DFT code, on a mesh of 2×2×2 k-points. The slope of the polarisability is V/4π times that of ε∞, and was averaged over the symmetry. This took the place of third-order perturbation theory, which was used only without spin.

The log of the vibrations tells of the spins and the U.

Our DFT code returned these values of ε∞, as xx, yy, zz, yz, xz and xy, with the normal coordinate Q in Å √amu:

| cm⁻¹ | Symmetry | Q | At +Q | At −Q |
| --- | --- | --- | --- | --- |
| 53.8 | A | 0.5912 | 4.243940 4.490203 4.369728 0.110134 0.046040 0.071291 | 4.251195 4.492079 4.367358 0.109982 0.045849 0.068995 |
| 60.5 | A | 0.5969 | 4.248549 4.491759 4.368581 0.110041 0.045843 0.070168 | 4.246650 4.490663 4.368675 0.110148 0.046014 0.070165 |
| 63.2 | A | 0.7684 | 4.248947 4.491767 4.368908 0.110211 0.046024 0.069839 | 4.247108 4.491166 4.368778 0.109944 0.045784 0.070365 |
| 66.9 | A | 0.7063 | 4.246245 4.492114 4.368879 0.109682 0.048441 0.072636 | 4.249325 4.490319 4.368568 0.110426 0.043314 0.067547 |
| 68.7 | A | 0.6384 | 4.257237 4.493586 4.366304 0.111270 0.045229 0.067702 | 4.238439 4.488876 4.371388 0.108868 0.046602 0.072388 |
| 73.9 | A | 0.4826 | 4.248060 4.492253 4.369036 0.111298 0.045021 0.070042 | 4.247036 4.489921 4.368038 0.108859 0.046888 0.070220 |
| 77.8 | A | 0.5589 | 4.245048 4.490574 4.369575 0.109814 0.045643 0.072028 | 4.250418 4.492022 4.367918 0.110315 0.046244 0.068274 |
| 80.4 | A | 0.6168 | 4.242623 4.488286 4.369413 0.109506 0.046761 0.072040 | 4.252847 4.494144 4.368055 0.110601 0.045124 0.068021 |
| 81.5 | A | 0.5758 | 4.246121 4.493724 4.367440 0.109403 0.045898 0.073512 | 4.249435 4.489040 4.370204 0.110752 0.045924 0.066908 |
| 83.5 | A | 0.5446 | 4.247210 4.490829 4.369328 0.111250 0.044408 0.069975 | 4.248082 4.491646 4.368031 0.108865 0.047489 0.070292 |
| 86.2 | A | 0.6548 | 4.245457 4.491601 4.369601 0.109921 0.045972 0.071329 | 4.250114 4.491089 4.368104 0.110215 0.045904 0.068844 |
| 91.2 | A | 0.4508 | 4.249878 4.491866 4.369409 0.110323 0.046640 0.069082 | 4.245314 4.490295 4.367662 0.109751 0.045388 0.071217 |
| 96.2 | A | 0.5903 | 4.249015 4.493404 4.367849 0.109306 0.047611 0.070160 | 4.246603 4.489184 4.369703 0.110816 0.044284 0.070042 |
| 96.3 | A | 0.6369 | 4.248457 4.489492 4.364821 0.111110 0.043983 0.069480 | 4.247127 4.493064 4.372609 0.109050 0.047903 0.070834 |
| 98.0 | A | 0.6740 | 4.246073 4.489826 4.370722 0.109787 0.046615 0.071810 | 4.249723 4.492813 4.366808 0.110353 0.045406 0.068503 |
| 101.8 | A | 0.4778 | 4.248515 4.491380 4.367761 0.109599 0.046273 0.069919 | 4.246565 4.490822 4.369381 0.110562 0.045665 0.070314 |
| 105.3 | A | 0.5645 | 4.246824 4.491490 4.368752 0.110117 0.046186 0.069602 | 4.248556 4.491153 4.368765 0.110053 0.045741 0.070649 |
| 111.6 | A | 0.4474 | 4.251942 4.492032 4.368539 0.110649 0.045159 0.069644 | 4.243252 4.490186 4.368523 0.109493 0.046701 0.070712 |
| 112.5 | A | 0.6984 | 4.245220 4.491896 4.370361 0.111312 0.045620 0.072634 | 4.250329 4.490396 4.367266 0.108824 0.046339 0.067607 |
| 117.8 | A | 0.5577 | 4.247736 4.489128 4.369029 0.109981 0.046455 0.071574 | 4.247792 4.493741 4.368673 0.110248 0.045372 0.068771 |
| 122.0 | A | 0.5799 | 4.238921 4.492548 4.374638 0.112000 0.043999 0.074292 | 4.256703 4.489968 4.363019 0.108021 0.047700 0.066029 |
| 125.1 | A | 0.5524 | 4.248251 4.490455 4.369148 0.110418 0.046300 0.069701 | 4.247250 4.492148 4.368472 0.109833 0.045617 0.070616 |
| 127.7 | A | 0.5474 | 4.249299 4.494978 4.367444 0.109806 0.045233 0.066862 | 4.246180 4.487651 4.370175 0.110300 0.046647 0.073431 |
| 131.4 | A | 0.5563 | 4.243630 4.492462 4.373418 0.111201 0.045783 0.070263 | 4.252406 4.490466 4.364552 0.108716 0.046107 0.069935 |
| 132.6 | A | 0.4797 | 4.247471 4.494500 4.371159 0.110222 0.046216 0.069770 | 4.248005 4.487926 4.366221 0.109892 0.045602 0.070515 |
| 136.3 | A | 0.3806 | 4.247808 4.491014 4.367724 0.109708 0.045854 0.070904 | 4.247406 4.491390 4.369544 0.110421 0.045846 0.069326 |
| 139.2 | A | 0.4674 | 4.251170 4.492967 4.367559 0.109436 0.046835 0.069591 | 4.244606 4.489465 4.369633 0.110490 0.045167 0.070501 |
| 140.8 | A | 0.5428 | 4.250264 4.489191 4.369091 0.109377 0.045691 0.069225 | 4.245252 4.493257 4.368243 0.110662 0.046306 0.070933 |
| 142.8 | A | 0.3993 | 4.247784 4.493225 4.368290 0.110546 0.045589 0.070192 | 4.247423 4.488735 4.368804 0.109400 0.046328 0.069994 |
| 146.3 | A | 0.4254 | 4.248144 4.492197 4.367365 0.110247 0.045888 0.070691 | 4.247341 4.490314 4.370002 0.109844 0.045984 0.069485 |
| 153.9 | A | 0.3754 | 4.251222 4.491748 4.370565 0.110631 0.045849 0.068531 | 4.243921 4.490182 4.366391 0.109371 0.045978 0.071708 |
| 157.3 | A | 0.4468 | 4.250196 4.492023 4.364542 0.109247 0.045570 0.069918 | 4.245562 4.490439 4.372919 0.110724 0.046482 0.070406 |
| 159.3 | A | 0.3888 | 4.241112 4.490557 4.371704 0.110871 0.044472 0.071506 | 4.254399 4.492071 4.366017 0.109090 0.047596 0.068770 |
| 161.5 | A | 0.3933 | 4.242883 4.490410 4.369655 0.110806 0.045016 0.070974 | 4.252601 4.492013 4.367694 0.109261 0.046923 0.069248 |
| 163.5 | A | 0.4231 | 4.251747 4.493224 4.368377 0.110233 0.046556 0.069663 | 4.243823 4.489390 4.369191 0.109830 0.045417 0.070584 |
| 166.0 | A | 0.4335 | 4.245989 4.491269 4.368658 0.110101 0.046308 0.070682 | 4.249393 4.490942 4.368777 0.109934 0.045600 0.069664 |
| 167.9 | A | 0.4821 | 4.251648 4.491833 4.369249 0.109851 0.045945 0.069189 | 4.243935 4.490282 4.368113 0.109865 0.045995 0.071066 |
| 173.4 | A | 0.3043 | 4.254936 4.490630 4.367163 0.108263 0.047691 0.068607 | 4.240492 4.491726 4.370212 0.111872 0.044180 0.071563 |
| 174.3 | A | 0.3642 | 4.243227 4.491629 4.368843 0.112399 0.043930 0.071092 | 4.252180 4.490679 4.368701 0.107799 0.047947 0.069207 |
| 176.8 | A | 0.3853 | 4.251983 4.490972 4.367745 0.110454 0.046387 0.068724 | 4.243736 4.491451 4.369670 0.109758 0.045401 0.071367 |
| 181.4 | A | 0.3888 | 4.248531 4.490169 4.370198 0.108794 0.047823 0.069550 | 4.246750 4.492077 4.367027 0.111450 0.044009 0.070713 |
| 185.2 | A | 0.4277 | 4.244786 4.491935 4.369151 0.111379 0.044009 0.070311 | 4.250804 4.490684 4.368611 0.108820 0.047860 0.070047 |
| 189.6 | A | 0.5740 | 4.250281 4.489689 4.371327 0.110274 0.046069 0.068467 | 4.245498 4.492749 4.366366 0.109695 0.045688 0.071608 |
| 192.7 | A | 0.5779 | 4.249288 4.491001 4.367691 0.110305 0.046210 0.069413 | 4.245980 4.491112 4.369383 0.108979 0.045549 0.070508 |
| 194.2 | A | 0.4919 | 4.260306 4.489277 4.360826 0.107773 0.044239 0.066274 | 4.236521 4.493718 4.378017 0.111974 0.047782 0.073830 |
| 197.7 | A | 0.4594 | 4.244921 4.492082 4.372119 0.110719 0.047561 0.072431 | 4.250984 4.490704 4.365658 0.109364 0.044343 0.067734 |
| 199.1 | A | 0.4141 | 4.252825 4.487403 4.367490 0.109296 0.047613 0.068100 | 4.242469 4.494592 4.369450 0.110686 0.044242 0.071883 |
| 203.7 | A | 0.2850 | 4.251256 4.489033 4.372114 0.109341 0.046099 0.068989 | 4.243898 4.493113 4.365123 0.110740 0.045821 0.071210 |
| 206.4 | A | 0.3181 | 4.247906 4.490199 4.372416 0.110578 0.045417 0.070205 | 4.247339 4.492190 4.364725 0.109543 0.046544 0.070097 |
| 209.8 | A | 0.3866 | 4.247077 4.490484 4.366480 0.110099 0.044865 0.071678 | 4.248506 4.492237 4.371069 0.109990 0.047054 0.068537 |
| 213.4 | A | 0.3470 | 4.244345 4.490339 4.367033 0.110256 0.046042 0.072497 | 4.250747 4.492177 4.370249 0.109940 0.045924 0.067866 |
| 215.3 | A | 0.4219 | 4.245798 4.491540 4.369773 0.108469 0.047650 0.067999 | 4.249727 4.491182 4.367814 0.111636 0.044248 0.072302 |
| 216.7 | A | 0.4592 | 4.251842 4.486443 4.372658 0.108375 0.048375 0.065584 | 4.243622 4.495889 4.364932 0.111647 0.043529 0.074551 |
| 221.5 | A | 0.3158 | 4.247500 4.492157 4.367976 0.112938 0.043965 0.072804 | 4.247461 4.488927 4.368827 0.106989 0.047812 0.067187 |
| 223.9 | A | 0.4524 | 4.243685 4.486145 4.374519 0.110599 0.046335 0.071472 | 4.252287 4.496443 4.363170 0.109393 0.045723 0.068720 |
| 226.4 | A | 0.4749 | 4.245988 4.491269 4.365667 0.104117 0.048607 0.067525 | 4.249681 4.490228 4.371850 0.115435 0.043054 0.072347 |
| 229.5 | A | 0.3417 | 4.249139 4.489833 4.367920 0.110321 0.045457 0.069805 | 4.246309 4.492563 4.369348 0.109712 0.046644 0.070512 |
| 234.4 | A | 0.2664 | 4.248347 4.491535 4.368213 0.110336 0.045574 0.070339 | 4.246645 4.490487 4.368766 0.109770 0.046321 0.069874 |
| 236.0 | A | 0.2869 | 4.246823 4.491246 4.372837 0.110634 0.046486 0.070252 | 4.248437 4.491165 4.364482 0.109389 0.045344 0.069995 |
| 237.8 | A | 0.2919 | 4.242905 4.489782 4.375443 0.111329 0.046859 0.071631 | 4.252544 4.492481 4.361777 0.108640 0.045089 0.068468 |
| 239.1 | A | 0.4394 | 4.258504 4.495525 4.367994 0.106303 0.048431 0.064109 | 4.238789 4.487526 4.369824 0.113253 0.044074 0.075623 |
| 240.9 | A | 0.2979 | 4.246092 4.491584 4.371631 0.112069 0.046600 0.071470 | 4.249141 4.490414 4.365373 0.107945 0.045318 0.068642 |
| 242.9 | A | 0.3729 | 4.254398 4.490978 4.362560 0.109645 0.046839 0.068351 | 4.241279 4.491585 4.374976 0.110474 0.045043 0.071803 |
| 246.9 | A | 0.3278 | 4.247270 4.490348 4.364811 0.111272 0.045232 0.071478 | 4.248124 4.492322 4.372737 0.108793 0.046780 0.068699 |
| 249.6 | A | 0.4137 | 4.250130 4.490738 4.363550 0.107147 0.048667 0.069963 | 4.245650 4.491918 4.374301 0.112792 0.043219 0.070176 |
| 252.8 | A | 0.3251 | 4.248761 4.490178 4.371298 0.112237 0.044558 0.070295 | 4.246755 4.492269 4.366100 0.107787 0.047342 0.070020 |
| 255.2 | A | 0.3935 | 4.241823 4.496898 4.367440 0.107111 0.044056 0.071590 | 4.254103 4.486217 4.370029 0.112737 0.047346 0.068558 |
| 257.7 | A | 0.2883 | 4.246222 4.492491 4.366544 0.109224 0.046343 0.070777 | 4.249030 4.489938 4.370475 0.110877 0.045651 0.069437 |
| 263.4 | A | 0.4581 | 4.246336 4.491739 4.366067 0.110342 0.044136 0.069662 | 4.249642 4.491937 4.371857 0.109408 0.047632 0.070504 |
| 269.0 | A | 0.4805 | 4.249120 4.489341 4.367484 0.110605 0.047942 0.069929 | 4.247349 4.494128 4.370530 0.109648 0.043755 0.070593 |
| 270.4 | A | 0.3517 | 4.248347 4.497829 4.369758 0.108606 0.045022 0.070481 | 4.247295 4.484872 4.367728 0.111513 0.046953 0.069794 |
| 273.8 | A | 0.4103 | 4.255478 4.495394 4.360878 0.106856 0.049307 0.070807 | 4.240201 4.487437 4.377154 0.112950 0.042694 0.069899 |
| 276.2 | A | 0.3923 | 4.244418 4.488502 4.366251 0.112270 0.042711 0.071003 | 4.251640 4.494165 4.371379 0.107776 0.049439 0.069174 |
| 277.1 | A | 0.3903 | 4.248045 4.486770 4.370222 0.113791 0.047155 0.070788 | 4.247776 4.496425 4.367710 0.106061 0.044749 0.069629 |
| 282.2 | A | 0.4783 | 4.259657 4.499212 4.369661 0.109415 0.049158 0.069185 | 4.237493 4.485401 4.368853 0.110645 0.042918 0.071317 |
| 284.4 | A | 0.3172 | 4.248257 4.492018 4.367898 0.107928 0.044795 0.070144 | 4.247321 4.490510 4.369519 0.112154 0.047139 0.070129 |
| 288.6 | A | 0.4369 | 4.252976 4.487909 4.365704 0.109598 0.050726 0.068574 | 4.242942 4.495191 4.372476 0.110125 0.041392 0.071671 |
| 289.2 | A | 0.4057 | 4.255457 4.490002 4.374905 0.107853 0.049149 0.066992 | 4.241029 4.493176 4.362732 0.111904 0.042923 0.073220 |
| 293.6 | A | 0.4413 | 4.239391 4.494093 4.372897 0.110024 0.044464 0.071912 | 4.256645 4.489228 4.365061 0.109995 0.047738 0.068706 |
| 296.5 | A | 0.3411 | 4.257054 4.490034 4.367581 0.109380 0.050436 0.068811 | 4.239150 4.492909 4.370303 0.110705 0.041638 0.071304 |
| 298.6 | A | 0.4901 | 4.256626 4.490526 4.372883 0.109872 0.048500 0.067027 | 4.241403 4.492865 4.364712 0.109729 0.043988 0.072832 |
| 304.7 | A | 0.3913 | 4.252696 4.489837 4.363881 0.109219 0.044790 0.070902 | 4.243546 4.493171 4.373689 0.110891 0.047023 0.069357 |
| 305.5 | A | 0.3868 | 4.239234 4.498326 4.364663 0.112869 0.044993 0.076333 | 4.256882 4.485162 4.373207 0.107184 0.047131 0.064024 |
| 308.7 | A | 0.4583 | 4.257591 4.493628 4.369484 0.106229 0.046606 0.073178 | 4.239420 4.490016 4.368899 0.114039 0.045300 0.066951 |
| 309.4 | A | 0.3216 | 4.249798 4.501511 4.366191 0.109538 0.046378 0.072047 | 4.245265 4.481162 4.370909 0.110548 0.045558 0.068423 |
| 311.1 | A | 0.4647 | 4.263285 4.481781 4.387641 0.107219 0.050341 0.059186 | 4.233476 4.502536 4.350258 0.112529 0.041145 0.081243 |
| 313.2 | A | 0.3933 | 4.252068 4.485858 4.370728 0.109292 0.048568 0.070605 | 4.243773 4.497306 4.367236 0.110813 0.043301 0.069762 |
| 317.2 | A | 0.4502 | 4.255504 4.486739 4.365365 0.108820 0.044042 0.068186 | 4.241324 4.497498 4.373222 0.111311 0.048236 0.072660 |
| 317.8 | A | 0.3988 | 4.248167 4.494934 4.368850 0.109138 0.045946 0.070439 | 4.248190 4.488618 4.369002 0.110878 0.046105 0.070083 |
| 320.2 | A | 0.4424 | 4.255583 4.481427 4.373792 0.108452 0.047910 0.064030 | 4.240930 4.502621 4.364628 0.111621 0.044119 0.076440 |
| 323.0 | A | 0.5003 | 4.257300 4.492871 4.378355 0.111426 0.055524 0.066995 | 4.238886 4.491109 4.359441 0.108744 0.036200 0.073087 |
| 327.7 | A | 0.4965 | 4.246302 4.490084 4.369005 0.112525 0.048274 0.070565 | 4.250686 4.493806 4.370154 0.107774 0.044479 0.069782 |
| 329.4 | A | 0.4895 | 4.247984 4.492335 4.366165 0.110676 0.045590 0.070270 | 4.248613 4.492391 4.372941 0.109035 0.046763 0.070071 |
| 335.1 | A | 0.4806 | 4.244926 4.501186 4.360981 0.107130 0.044892 0.072504 | 4.252099 4.483506 4.378521 0.113007 0.047126 0.067856 |
| 338.7 | A | 0.4246 | 4.246866 4.489461 4.374523 0.113555 0.046714 0.070274 | 4.249390 4.494541 4.363830 0.106550 0.045220 0.070253 |
| 342.8 | A | 0.4953 | 4.242046 4.492504 4.359915 0.106743 0.042814 0.073330 | 4.255419 4.492288 4.379506 0.113787 0.049361 0.066500 |
| 346.6 | A | 0.4238 | 4.250076 4.486366 4.365887 0.105610 0.038845 0.066823 | 4.246973 4.497899 4.373174 0.114580 0.053578 0.073557 |
| 349.4 | A | 0.4393 | 4.245687 4.492742 4.370367 0.107958 0.047191 0.072429 | 4.250278 4.491309 4.368144 0.111630 0.044862 0.068063 |
| 351.9 | A | 0.4165 | 4.247680 4.486087 4.371436 0.111293 0.042337 0.068888 | 4.248225 4.498164 4.367221 0.109099 0.049691 0.071745 |
| 353.5 | A | 0.4344 | 4.250706 4.484253 4.363473 0.107602 0.044707 0.066116 | 4.247351 4.500210 4.375159 0.112165 0.048275 0.073206 |
| 361.3 | A | 0.3950 | 4.243473 4.502568 4.369398 0.108451 0.044834 0.070821 | 4.252599 4.481782 4.367758 0.111690 0.048221 0.069963 |
| 363.8 | A | 0.4183 | 4.250184 4.485993 4.365989 0.109531 0.046520 0.063192 | 4.247056 4.498121 4.371884 0.110250 0.046115 0.076435 |
| 369.2 | A | 0.4642 | 4.245545 4.482682 4.370437 0.111917 0.052901 0.074163 | 4.253806 4.501486 4.368119 0.107568 0.040524 0.065689 |
| 370.7 | A | 0.4582 | 4.253719 4.499741 4.372604 0.110263 0.042602 0.069096 | 4.245942 4.483893 4.367322 0.109277 0.051660 0.070668 |
| 373.8 | A | 0.3646 | 4.243869 4.494217 4.360550 0.105970 0.046638 0.071548 | 4.252454 4.489910 4.376922 0.113478 0.045578 0.068639 |
| 380.4 | A | 0.4838 | 4.254946 4.504407 4.365197 0.108735 0.038224 0.071876 | 4.241840 4.480646 4.372325 0.110670 0.053902 0.068485 |
| 385.5 | A | 0.2544 | 4.254483 4.497086 4.364344 0.110117 0.045001 0.066036 | 4.241555 4.486002 4.373237 0.110082 0.046838 0.074306 |
| 386.4 | A | 0.3442 | 4.251258 4.489521 4.364583 0.110504 0.053265 0.067128 | 4.244921 4.494220 4.373498 0.109582 0.038936 0.073501 |
| 388.2 | A | 0.3803 | 4.238432 4.489683 4.369480 0.113092 0.041771 0.072629 | 4.257071 4.492580 4.371208 0.106817 0.049745 0.067554 |
| 391.3 | A | 0.2932 | 4.251379 4.486827 4.374621 0.108501 0.050539 0.066468 | 4.244122 4.495025 4.363212 0.111686 0.041059 0.073522 |
| 393.2 | A | 0.3647 | 4.248342 4.488164 4.367282 0.106677 0.052920 0.069962 | 4.248664 4.495601 4.371318 0.113908 0.039640 0.070560 |
| 397.5 | A | 0.2304 | 4.242893 4.485661 4.367878 0.111370 0.038232 0.070296 | 4.252515 4.496657 4.369500 0.108737 0.053969 0.069992 |
| 401.2 | A | 0.4260 | 4.242839 4.484260 4.368452 0.111038 0.046062 0.068008 | 4.254185 4.496148 4.369630 0.108712 0.047278 0.071804 |
| 404.2 | A | 0.3061 | 4.241248 4.494675 4.365233 0.107706 0.049361 0.074117 | 4.254130 4.487826 4.372152 0.112581 0.042790 0.066318 |
| 405.1 | A | 0.2698 | 4.252836 4.491424 4.371636 0.112977 0.043941 0.068260 | 4.242733 4.491840 4.365782 0.107518 0.048254 0.072597 |
| 411.7 | A | 0.2668 | 4.250389 4.491740 4.372153 0.110879 0.049849 0.071590 | 4.245036 4.490653 4.366157 0.109527 0.042078 0.068681 |
| 420.0 | A | 0.2998 | 4.248452 4.496502 4.369596 0.110981 0.049489 0.070027 | 4.247421 4.486509 4.369184 0.109202 0.043260 0.070141 |
| 420.7 | A | 0.3011 | 4.259536 4.493050 4.375504 0.111118 0.047849 0.065195 | 4.236392 4.490547 4.362377 0.108895 0.044360 0.075469 |
| 428.0 | A | 0.3130 | 4.259643 4.498275 4.375298 0.111827 0.047293 0.070394 | 4.236540 4.484986 4.363103 0.108249 0.045334 0.069864 |
| 432.2 | A | 0.3849 | 4.239372 4.486454 4.363016 0.109261 0.045940 0.069747 | 4.257169 4.497110 4.376750 0.110628 0.047342 0.070804 |
| 434.1 | A | 0.3064 | 4.247909 4.489124 4.370794 0.111161 0.045698 0.069099 | 4.247368 4.493255 4.366919 0.108976 0.046194 0.071054 |
| 435.8 | A | 0.4544 | 4.238788 4.481417 4.364788 0.110202 0.050131 0.071844 | 4.257637 4.500464 4.373255 0.109621 0.041812 0.068364 |
| 442.8 | A | 0.2316 | 4.249732 4.495055 4.370159 0.109497 0.045096 0.070044 | 4.245193 4.486310 4.366504 0.110516 0.046761 0.070172 |
| 447.7 | A | 0.2828 | 4.247682 4.493952 4.370733 0.108865 0.046327 0.070260 | 4.247571 4.488301 4.367039 0.111369 0.045366 0.070026 |
| 451.9 | A | 0.3029 | 4.254546 4.497251 4.384073 0.114221 0.050223 0.069812 | 4.241015 4.484829 4.353749 0.105791 0.041871 0.070423 |
| 459.4 | A | 0.2903 | 4.249458 4.491470 4.369123 0.108878 0.046146 0.069097 | 4.246213 4.491177 4.369335 0.111246 0.045910 0.071027 |
| 464.0 | A | 0.3398 | 4.241665 4.485972 4.361427 0.111574 0.043161 0.068078 | 4.254489 4.497362 4.376831 0.108557 0.048722 0.072217 |
| 466.7 | A | 0.3601 | 4.264415 4.502047 4.381891 0.109405 0.046090 0.069314 | 4.231953 4.481432 4.356500 0.110739 0.045661 0.070845 |
| 480.5 | A | 0.2226 | 4.250508 4.492499 4.372843 0.109491 0.046815 0.070055 | 4.244724 4.489936 4.364379 0.110625 0.045100 0.070179 |
| 489.8 | A | 0.2953 | 4.252842 4.492474 4.374259 0.107249 0.048544 0.070532 | 4.242908 4.490736 4.364150 0.112871 0.043379 0.069623 |
| 495.9 | A | 0.4488 | 4.258669 4.494747 4.378594 0.103962 0.056288 0.071575 | 4.239992 4.491303 4.362766 0.114699 0.036493 0.069161 |
| 502.1 | A | 0.4253 | 4.247169 4.493792 4.371152 0.112968 0.042038 0.069027 | 4.250593 4.491683 4.369452 0.106010 0.050741 0.071673 |
| 510.8 | A | 0.2437 | 4.246943 4.492088 4.370578 0.110716 0.045319 0.070360 | 4.247958 4.490076 4.366166 0.109350 0.046430 0.069971 |
| 511.9 | A | 0.3525 | 4.246021 4.494766 4.374800 0.113926 0.042352 0.069071 | 4.250746 4.490156 4.366330 0.106453 0.049338 0.070844 |
| 534.6 | A | 0.2385 | 4.249667 4.495845 4.378676 0.112028 0.047491 0.068858 | 4.245823 4.486538 4.358040 0.107834 0.044387 0.071568 |
| 645.8 | A | 0.2414 | 4.246728 4.489076 4.366668 0.111284 0.045497 0.069327 | 4.244588 4.488639 4.364147 0.110639 0.045387 0.069781 |
| 659.2 | A | 0.2419 | 4.244127 4.490611 4.365298 0.108373 0.046897 0.071207 | 4.247184 4.485835 4.364139 0.108810 0.048445 0.070392 |
| 670.5 | A | 0.2867 | 4.249946 4.496983 4.366599 0.106598 0.045393 0.069640 | 4.242719 4.475664 4.366834 0.112895 0.046999 0.068144 |
| 672.3 | A | 0.2612 | 4.238405 4.484001 4.362724 0.108430 0.045767 0.072515 | 4.253546 4.494695 4.367708 0.110167 0.047746 0.068225 |
| 687.8 | A | 0.3513 | 4.248503 4.486930 4.365540 0.110014 0.047106 0.065327 | 4.239633 4.480739 4.364187 0.110378 0.048015 0.070841 |
| 701.1 | A | 0.2948 | 4.266771 4.488308 4.369794 0.109617 0.044743 0.061441 | 4.231334 4.491742 4.360590 0.108469 0.049295 0.077550 |
| 727.6 | A | 0.2789 | 4.244832 4.508181 4.366895 0.112172 0.047396 0.075118 | 4.247872 4.467883 4.366255 0.106585 0.045940 0.065303 |
| 733.5 | A | 0.2552 | 4.244456 4.469231 4.367923 0.107811 0.047968 0.064345 | 4.248564 4.506383 4.365829 0.110559 0.045386 0.076543 |
| 741.7 | A | 0.2238 | 4.247515 4.508169 4.356779 0.110135 0.043415 0.077473 | 4.246972 4.472561 4.380145 0.109756 0.048418 0.062435 |
| 756.6 | A | 0.2767 | 4.241786 4.489650 4.384476 0.108416 0.054296 0.072297 | 4.253463 4.490190 4.350221 0.111771 0.039080 0.066300 |
| 765.6 | A | 0.2395 | 4.254913 4.497710 4.371000 0.109706 0.046378 0.071360 | 4.239930 4.483298 4.365347 0.110135 0.045265 0.069054 |
| 768.2 | A | 0.3349 | 4.246111 4.485752 4.367499 0.110568 0.046683 0.067933 | 4.246742 4.491265 4.366889 0.109685 0.046870 0.071554 |
| 771.9 | A | 0.3831 | 4.281119 4.470476 4.377633 0.106427 0.054549 0.046860 | 4.216313 4.505876 4.360805 0.112094 0.040726 0.093720 |
| 785.8 | A | 0.2487 | 4.231970 4.493331 4.364221 0.107793 0.044986 0.078052 | 4.264534 4.489732 4.371466 0.111518 0.044977 0.061551 |
| 789.7 | A | 0.3124 | 4.255382 4.492561 4.368278 0.112327 0.041036 0.066326 | 4.239036 4.484940 4.367977 0.106471 0.051112 0.074167 |
| 806.8 | A | 0.3025 | 4.234727 4.492018 4.366204 0.117420 0.034859 0.070006 | 4.260584 4.487836 4.371200 0.102038 0.057553 0.070502 |
| 816.7 | A | 0.3037 | 4.263412 4.489357 4.375815 0.105673 0.052473 0.065464 | 4.232984 4.490884 4.360873 0.114392 0.041123 0.072290 |
| 820.1 | A | 0.3106 | 4.231831 4.488338 4.372443 0.110303 0.048003 0.071944 | 4.262958 4.493218 4.364940 0.110398 0.045075 0.064918 |
| 823.4 | A | 0.3510 | 4.248408 4.491429 4.379981 0.106450 0.055747 0.070296 | 4.247115 4.489085 4.355348 0.114079 0.037215 0.067959 |
| 835.1 | A | 0.3251 | 4.229705 4.499167 4.368695 0.105882 0.052016 0.081719 | 4.265715 4.484332 4.365639 0.113021 0.038090 0.057112 |
| 842.6 | A | 0.2886 | 4.260757 4.484908 4.377825 0.110486 0.046442 0.059262 | 4.236404 4.498737 4.358907 0.108851 0.045209 0.081525 |
| 853.5 | A | 0.2683 | 4.248813 4.497361 4.372942 0.115336 0.038594 0.069517 | 4.245338 4.484253 4.365367 0.105149 0.053830 0.070995 |
| 855.0 | A | 0.3573 | 4.265281 4.477701 4.376700 0.106778 0.051764 0.056568 | 4.231478 4.504890 4.363610 0.113220 0.041143 0.083012 |
| 881.6 | A | 0.4283 | 4.246628 4.490710 4.366867 0.112081 0.040179 0.069459 | 4.249560 4.491839 4.376537 0.108825 0.051070 0.070619 |
| 889.5 | A | 0.2954 | 4.252299 4.493510 4.366843 0.111123 0.048038 0.068999 | 4.247295 4.490725 4.372644 0.110027 0.046545 0.071422 |
| 930.0 | A | 0.2892 | 4.248384 4.483988 4.368310 0.110135 0.045782 0.063246 | 4.250607 4.502056 4.375827 0.109155 0.048715 0.077481 |
| 933.4 | A | 0.3363 | 4.254131 4.494396 4.387645 0.106796 0.051848 0.076922 | 4.248247 4.494092 4.357588 0.112785 0.043016 0.064301 |
| 935.8 | A | 0.3027 | 4.241551 4.506157 4.369052 0.116783 0.030541 0.080234 | 4.257626 4.480386 4.372725 0.103046 0.062133 0.061204 |
| 948.4 | A | 0.2631 | 4.233413 4.479525 4.393314 0.113117 0.039997 0.071459 | 4.268898 4.508314 4.351334 0.107646 0.053721 0.067171 |
| 955.4 | A | 0.2703 | 4.266874 4.508930 4.350386 0.103835 0.061199 0.072740 | 4.235597 4.480608 4.398126 0.119662 0.028572 0.065105 |
| 972.1 | A | 0.2102 | 4.257648 4.495160 4.368965 0.109554 0.046788 0.068658 | 4.247390 4.493685 4.369950 0.110762 0.047251 0.069779 |
| 973.6 | A | 0.2371 | 4.228248 4.480362 4.363074 0.108961 0.049604 0.071756 | 4.270871 4.505545 4.380689 0.112370 0.041237 0.067727 |
| 974.9 | A | 0.2921 | 4.253307 4.490803 4.369659 0.107527 0.049684 0.069668 | 4.247131 4.496685 4.374022 0.111734 0.044542 0.071668 |
| 979.2 | A | 0.3588 | 4.248485 4.500615 4.369968 0.109685 0.043738 0.072574 | 4.253851 4.490113 4.380016 0.110747 0.049767 0.067889 |
| 979.6 | A | 0.2488 | 4.271646 4.512074 4.390265 0.110127 0.050312 0.071722 | 4.228719 4.475236 4.350679 0.110142 0.041904 0.069895 |
| 983.9 | A | 0.4129 | 4.202992 4.445532 4.316202 0.107512 0.033939 0.073729 | 4.303716 4.550044 4.439388 0.113589 0.063101 0.066456 |
| 988.3 | A | 0.2187 | 4.255871 4.488604 4.364591 0.108263 0.045995 0.068713 | 4.241025 4.495500 4.376345 0.112353 0.045832 0.071160 |
| 999.0 | A | 0.3489 | 4.243358 4.493769 4.363244 0.110504 0.045849 0.072190 | 4.262317 4.494387 4.380584 0.109957 0.047906 0.066639 |
| 1004.2 | A | 0.2961 | 4.240640 4.474182 4.359529 0.105825 0.042784 0.071049 | 4.261629 4.515566 4.388290 0.116846 0.050850 0.069504 |
| 1008.6 | A | 0.4484 | 4.259582 4.537549 4.416151 0.128897 0.045113 0.071371 | 4.257731 4.469518 4.350464 0.099812 0.047599 0.068361 |
| 1015.1 | A | 0.3546 | 4.363151 4.507186 4.412917 0.091145 0.072197 0.050910 | 4.184842 4.487824 4.354419 0.126729 0.026489 0.078445 |
| 1018.0 | A | 0.3392 | 4.213674 4.452868 4.309392 0.097520 0.045278 0.071590 | 4.302511 4.555173 4.456234 0.133171 0.045269 0.065341 |

The mean of a mode's two senses misses the relaxed cell's ε∞ by up to 0.027. That differs from mode to mode, so much of it is probably the change of ε∞ in second order. What the two senses share cancels in their difference.

So the Raman tensors, in Å²/√amu, are as follows, with one for each partner of a degenerate mode.

| cm⁻¹ | Symmetry | xx | yy | zz | yz | xz | xy |
| --- | --- | --- | --- | --- | --- | --- | --- |
| 53.8 | A | -0.401 | -0.104 | 0.131 | 0.008 | 0.011 | 0.127 |
| 60.5 | A | 0.104 | 0.060 | -0.005 | -0.006 | -0.010 | 0.000 |
| 63.2 | A | 0.078 | 0.026 | 0.006 | 0.011 | 0.011 | -0.022 |
| 66.9 | A | -0.143 | 0.083 | 0.014 | -0.034 | 0.237 | 0.235 |
| 68.7 | A | 0.963 | 0.241 | -0.260 | 0.123 | -0.070 | -0.240 |
| 73.9 | A | 0.069 | 0.158 | 0.068 | 0.165 | -0.126 | -0.012 |
| 77.8 | A | -0.314 | -0.085 | 0.097 | -0.029 | -0.035 | 0.219 |
| 80.4 | A | -0.542 | -0.311 | 0.072 | -0.058 | 0.087 | 0.213 |
| 81.5 | A | -0.188 | 0.266 | -0.157 | -0.077 | -0.001 | 0.375 |
| 83.5 | A | -0.052 | -0.049 | 0.078 | 0.143 | -0.185 | -0.019 |
| 86.2 | A | -0.233 | 0.026 | 0.075 | -0.015 | 0.004 | 0.124 |
| 91.2 | A | 0.331 | 0.114 | 0.127 | 0.041 | 0.091 | -0.155 |
| 96.2 | A | 0.134 | 0.234 | -0.103 | -0.084 | 0.185 | 0.007 |
| 96.3 | A | 0.068 | -0.183 | -0.400 | 0.106 | -0.201 | -0.069 |
| 98.0 | A | -0.177 | -0.145 | 0.190 | -0.028 | 0.059 | 0.160 |
| 101.8 | A | 0.133 | 0.038 | -0.111 | -0.065 | 0.042 | -0.027 |
| 105.3 | A | -0.100 | 0.020 | -0.001 | 0.003 | 0.026 | -0.061 |
| 111.6 | A | 0.635 | 0.135 | 0.001 | 0.085 | -0.113 | -0.078 |
| 112.5 | A | -0.239 | 0.070 | 0.145 | 0.116 | -0.034 | 0.235 |
| 117.8 | A | -0.003 | -0.270 | 0.021 | -0.015 | 0.063 | 0.164 |
| 122.0 | A | -1.003 | 0.145 | 0.655 | 0.224 | -0.209 | 0.466 |
| 125.1 | A | 0.059 | -0.100 | 0.040 | 0.034 | 0.041 | -0.055 |
| 127.7 | A | 0.186 | 0.438 | -0.163 | -0.029 | -0.084 | -0.392 |
| 131.4 | A | -0.516 | 0.117 | 0.521 | 0.146 | -0.019 | 0.019 |
| 132.6 | A | -0.036 | 0.448 | 0.337 | 0.022 | 0.042 | -0.051 |
| 136.3 | A | 0.035 | -0.032 | -0.156 | -0.061 | 0.000 | 0.136 |
| 139.2 | A | 0.459 | 0.245 | -0.145 | -0.073 | 0.116 | -0.063 |
| 140.8 | A | 0.302 | -0.245 | 0.051 | -0.077 | -0.037 | -0.103 |
| 142.8 | A | 0.030 | 0.368 | -0.042 | 0.094 | -0.061 | 0.016 |
| 146.3 | A | 0.062 | 0.145 | -0.203 | 0.031 | -0.008 | 0.093 |
| 153.9 | A | 0.636 | 0.136 | 0.364 | 0.110 | -0.011 | -0.276 |
| 157.3 | A | 0.339 | 0.116 | -0.613 | -0.108 | -0.067 | -0.036 |
| 159.3 | A | -1.117 | -0.127 | 0.478 | 0.150 | -0.262 | 0.230 |
| 161.5 | A | -0.808 | -0.133 | 0.163 | 0.128 | -0.158 | 0.143 |
| 163.5 | A | 0.612 | 0.296 | -0.063 | 0.031 | 0.088 | -0.071 |
| 166.0 | A | -0.257 | 0.025 | -0.009 | 0.012 | 0.054 | 0.077 |
| 167.9 | A | 0.523 | 0.105 | 0.077 | -0.001 | -0.004 | -0.128 |
| 173.4 | A | 1.552 | -0.118 | -0.328 | -0.387 | 0.377 | -0.317 |
| 174.3 | A | -0.804 | 0.085 | 0.013 | 0.413 | -0.360 | 0.170 |
| 176.8 | A | 0.700 | -0.041 | -0.163 | 0.060 | 0.083 | -0.224 |
| 181.4 | A | 0.150 | -0.160 | 0.267 | -0.224 | 0.321 | -0.098 |
| 185.2 | A | -0.460 | 0.096 | 0.041 | 0.196 | -0.294 | 0.020 |
| 189.6 | A | 0.272 | -0.174 | 0.283 | 0.033 | 0.022 | -0.179 |
| 192.7 | A | 0.187 | -0.006 | -0.096 | 0.075 | 0.038 | -0.062 |
| 194.2 | A | 1.581 | -0.295 | -1.143 | -0.279 | -0.236 | -0.502 |
| 197.7 | A | -0.432 | 0.098 | 0.460 | 0.096 | 0.229 | 0.334 |
| 199.1 | A | 0.818 | -0.568 | -0.155 | -0.110 | 0.266 | -0.299 |
| 203.7 | A | 0.844 | -0.468 | 0.802 | -0.160 | 0.033 | -0.255 |
| 206.4 | A | 0.058 | -0.205 | 0.790 | 0.106 | -0.115 | 0.011 |
| 209.8 | A | -0.121 | -0.148 | -0.388 | 0.009 | -0.185 | 0.266 |
| 213.4 | A | -0.603 | -0.173 | -0.303 | 0.030 | 0.011 | 0.437 |
| 215.3 | A | -0.305 | 0.028 | 0.152 | -0.245 | 0.264 | -0.334 |
| 216.7 | A | 0.585 | -0.673 | 0.550 | -0.233 | 0.345 | -0.639 |
| 221.5 | A | 0.004 | 0.334 | -0.088 | 0.616 | -0.398 | 0.582 |
| 223.9 | A | -0.622 | -0.744 | 0.820 | 0.087 | 0.044 | 0.198 |
| 226.4 | A | -0.254 | 0.072 | -0.426 | -0.779 | 0.383 | -0.332 |
| 229.5 | A | 0.271 | -0.261 | -0.137 | 0.058 | -0.114 | -0.067 |
| 234.4 | A | 0.209 | 0.129 | -0.068 | 0.069 | -0.092 | 0.057 |
| 236.0 | A | -0.184 | 0.009 | 0.952 | 0.142 | 0.130 | 0.029 |
| 237.8 | A | -1.080 | -0.302 | 1.531 | 0.301 | 0.198 | 0.353 |
| 239.1 | A | 1.467 | 0.595 | -0.136 | -0.517 | 0.324 | -0.856 |
| 240.9 | A | -0.335 | 0.128 | 0.687 | 0.453 | 0.141 | 0.310 |
| 242.9 | A | 1.150 | -0.053 | -1.089 | -0.073 | 0.157 | -0.303 |
| 246.9 | A | -0.085 | -0.197 | -0.791 | 0.247 | -0.155 | 0.277 |
| 249.6 | A | 0.354 | -0.093 | -0.850 | -0.446 | 0.431 | -0.017 |
| 252.8 | A | 0.202 | -0.210 | 0.523 | 0.448 | -0.280 | 0.028 |
| 255.2 | A | -1.020 | 0.888 | -0.215 | -0.467 | -0.274 | 0.252 |
| 257.7 | A | -0.318 | 0.290 | -0.446 | -0.187 | 0.078 | 0.153 |
| 263.4 | A | -0.236 | -0.014 | -0.413 | 0.067 | -0.249 | -0.061 |
| 269.0 | A | 0.121 | -0.326 | -0.207 | 0.065 | 0.285 | -0.045 |
| 270.4 | A | 0.098 | 1.205 | 0.189 | -0.271 | -0.180 | 0.064 |
| 273.8 | A | 1.217 | 0.634 | -1.297 | -0.485 | 0.527 | 0.072 |
| 276.2 | A | -0.602 | -0.472 | -0.427 | 0.374 | -0.561 | 0.153 |
| 277.1 | A | 0.023 | -0.809 | 0.210 | 0.647 | 0.202 | 0.097 |
| 282.2 | A | 1.515 | 0.944 | 0.055 | -0.085 | 0.426 | -0.146 |
| 284.4 | A | 0.096 | 0.155 | -0.167 | -0.435 | -0.241 | 0.002 |
| 288.6 | A | 0.751 | -0.545 | -0.507 | -0.040 | 0.699 | -0.232 |
| 289.2 | A | 1.163 | -0.256 | 0.981 | -0.326 | 0.502 | -0.502 |
| 293.6 | A | -1.278 | 0.360 | 0.581 | 0.002 | -0.243 | 0.238 |
| 296.5 | A | 1.716 | -0.276 | -0.261 | -0.126 | 0.843 | -0.238 |
| 298.6 | A | 1.016 | -0.156 | 0.545 | 0.010 | 0.301 | -0.388 |
| 304.7 | A | 0.765 | -0.279 | -0.820 | -0.140 | -0.187 | 0.129 |
| 305.5 | A | -1.492 | 1.113 | -0.722 | 0.480 | -0.180 | 1.040 |
| 308.7 | A | 1.296 | 0.258 | 0.042 | -0.557 | 0.093 | 0.444 |
| 309.4 | A | 0.461 | 2.069 | -0.480 | -0.104 | 0.084 | 0.368 |
| 311.1 | A | 2.097 | -1.460 | 2.630 | -0.373 | 0.647 | -1.552 |
| 313.2 | A | 0.690 | -0.952 | 0.290 | -0.127 | 0.438 | 0.070 |
| 317.2 | A | 1.030 | -0.781 | -0.571 | -0.180 | -0.305 | -0.325 |
| 317.8 | A | -0.002 | 0.518 | -0.012 | -0.143 | -0.013 | 0.029 |
| 320.2 | A | 1.083 | -1.566 | 0.677 | -0.234 | 0.280 | -0.917 |
| 323.0 | A | 1.203 | 0.115 | 1.236 | 0.175 | 1.263 | -0.398 |
| 327.7 | A | -0.289 | -0.245 | -0.076 | 0.313 | 0.250 | 0.051 |
| 329.4 | A | -0.042 | -0.004 | -0.453 | 0.109 | -0.078 | 0.013 |
| 335.1 | A | -0.488 | 1.203 | -1.193 | -0.400 | -0.153 | 0.317 |
| 338.7 | A | -0.194 | -0.391 | 0.823 | 0.540 | 0.115 | 0.002 |
| 342.8 | A | -0.883 | 0.014 | -1.293 | -0.465 | -0.433 | 0.451 |
| 346.6 | A | 0.239 | -0.890 | -0.562 | -0.692 | -1.136 | -0.519 |
| 349.4 | A | -0.342 | 0.107 | 0.165 | -0.273 | 0.174 | 0.325 |
| 351.9 | A | -0.043 | -0.948 | 0.331 | 0.171 | -0.577 | -0.225 |
| 353.5 | A | 0.253 | -1.201 | -0.880 | -0.344 | -0.268 | -0.534 |
| 361.3 | A | -0.755 | 1.720 | 0.136 | -0.269 | -0.280 | 0.071 |
| 363.8 | A | 0.244 | -0.948 | -0.461 | -0.055 | 0.031 | -1.035 |
| 369.2 | A | -0.582 | -1.325 | 0.163 | 0.307 | 0.872 | 0.597 |
| 370.7 | A | 0.555 | 1.131 | 0.377 | 0.071 | -0.646 | -0.112 |
| 373.8 | A | -0.770 | 0.386 | -1.468 | -0.673 | 0.095 | 0.261 |
| 380.4 | A | 0.886 | 1.606 | -0.482 | -0.130 | -1.060 | 0.229 |
| 385.5 | A | 1.662 | 1.425 | -1.143 | 0.004 | -0.236 | -1.063 |
| 386.4 | A | 0.602 | -0.446 | -0.847 | 0.088 | 1.361 | -0.606 |
| 388.2 | A | -1.603 | -0.249 | -0.149 | 0.540 | -0.686 | 0.436 |
| 391.3 | A | 0.809 | -0.914 | 1.272 | -0.355 | 1.057 | -0.786 |
| 393.2 | A | -0.029 | -0.667 | -0.362 | -0.649 | 1.192 | -0.055 |
| 397.5 | A | -1.366 | -1.561 | -0.230 | 0.373 | -2.233 | 0.043 |
| 401.2 | A | -0.871 | -0.912 | -0.090 | 0.179 | -0.094 | -0.292 |
| 404.2 | A | -1.376 | 0.732 | -0.739 | -0.521 | 0.702 | 0.833 |
| 405.1 | A | 1.225 | -0.050 | 0.710 | 0.662 | -0.523 | -0.527 |
| 411.7 | A | 0.656 | 0.133 | 0.735 | 0.166 | 0.953 | 0.357 |
| 420.0 | A | 0.112 | 1.090 | 0.045 | 0.195 | 0.679 | -0.012 |
| 420.7 | A | 2.514 | 0.272 | 1.426 | 0.241 | 0.378 | -1.117 |
| 428.0 | A | 2.414 | 1.388 | 1.274 | 0.373 | 0.205 | 0.055 |
| 432.2 | A | -1.512 | -0.905 | -1.167 | -0.116 | -0.119 | -0.090 |
| 434.1 | A | 0.058 | -0.441 | 0.414 | 0.234 | -0.054 | -0.209 |
| 435.8 | A | -1.356 | -1.371 | -0.609 | 0.042 | 0.598 | 0.250 |
| 442.8 | A | 0.641 | 1.234 | 0.516 | -0.144 | -0.237 | -0.018 |
| 447.7 | A | 0.013 | 0.653 | 0.427 | -0.289 | 0.111 | 0.026 |
| 451.9 | A | 1.461 | 1.341 | 3.274 | 0.911 | 0.901 | -0.066 |
| 459.4 | A | 0.366 | 0.033 | -0.024 | -0.266 | 0.027 | -0.218 |
| 464.0 | A | -1.234 | -1.096 | -1.482 | 0.290 | -0.535 | -0.398 |
| 466.7 | A | 2.948 | 1.872 | 2.306 | -0.121 | 0.039 | -0.139 |
| 480.5 | A | 0.850 | 0.376 | 1.243 | -0.167 | 0.252 | -0.019 |
| 489.8 | A | 1.100 | 0.192 | 1.119 | -0.622 | 0.572 | 0.100 |
| 495.9 | A | 1.361 | 0.251 | 1.153 | -0.783 | 1.442 | 0.176 |
| 502.1 | A | -0.263 | 0.162 | 0.131 | 0.534 | -0.670 | -0.204 |
| 510.8 | A | -0.136 | 0.270 | 0.592 | 0.182 | -0.150 | 0.052 |
| 511.9 | A | -0.438 | 0.428 | 0.786 | 0.694 | -0.648 | -0.164 |
| 534.6 | A | 0.527 | 1.276 | 2.829 | 0.575 | 0.426 | -0.372 |
| 645.8 | A | 0.290 | 0.059 | 0.342 | 0.088 | 0.015 | -0.061 |
| 659.2 | A | -0.413 | 0.646 | 0.157 | -0.059 | -0.210 | 0.110 |
| 670.5 | A | 0.824 | 2.432 | -0.027 | -0.718 | -0.183 | 0.171 |
| 672.3 | A | -1.896 | -1.339 | -0.624 | -0.219 | -0.247 | 0.536 |
| 687.8 | A | 0.825 | 0.576 | 0.126 | -0.034 | -0.085 | -0.513 |
| 701.1 | A | 3.931 | -0.381 | 1.021 | 0.128 | -0.505 | -1.787 |
| 727.6 | A | -0.356 | 4.724 | 0.075 | 0.655 | 0.170 | 1.150 |
| 733.5 | A | -0.526 | -4.761 | 0.268 | -0.352 | 0.331 | -1.563 |
| 741.7 | A | 0.079 | 5.201 | -3.413 | 0.056 | -0.731 | 2.197 |
| 756.6 | A | -1.380 | -0.064 | 4.047 | -0.396 | 1.796 | 0.710 |
| 765.6 | A | 2.045 | 1.967 | 0.772 | -0.058 | 0.152 | 0.315 |
| 768.2 | A | -0.062 | -0.538 | 0.060 | 0.087 | -0.018 | -0.354 |
| 771.9 | A | 5.531 | -3.021 | 1.436 | -0.484 | 1.180 | -4.000 |
| 785.8 | A | -4.282 | 0.473 | -0.953 | -0.490 | 0.001 | 2.170 |
| 789.7 | A | 1.711 | 0.798 | 0.032 | 0.613 | -1.055 | -0.820 |
| 806.8 | A | -2.795 | 0.452 | -0.540 | 1.662 | -2.452 | -0.054 |
| 816.7 | A | 3.276 | -0.164 | 1.609 | -0.939 | 1.222 | -0.735 |
| 820.1 | A | -3.277 | -0.514 | 0.790 | -0.010 | 0.309 | 0.740 |
| 823.4 | A | 0.120 | 0.218 | 2.294 | -0.710 | 1.727 | 0.216 |
| 835.1 | A | -3.622 | 1.492 | 0.307 | -0.718 | 1.403 | 2.476 |
| 842.6 | A | 2.759 | -1.567 | 2.144 | 0.184 | 0.140 | -2.523 |
| 853.5 | A | 0.424 | 1.597 | 0.923 | 1.241 | -1.857 | -0.180 |
| 855.0 | A | 3.093 | -2.488 | 1.198 | -0.589 | 0.972 | -2.420 |
| 881.6 | A | -0.224 | -0.086 | -0.738 | 0.249 | -0.831 | -0.090 |
| 889.5 | A | 0.554 | 0.308 | -0.642 | 0.121 | 0.166 | -0.268 |
| 930.0 | A | -0.251 | -2.043 | -0.850 | 0.111 | -0.332 | -1.610 |
| 933.4 | A | 0.572 | 0.030 | 2.923 | -0.582 | 0.859 | 1.227 |
| 935.8 | A | -1.736 | 2.783 | -0.397 | 1.484 | -3.412 | 2.055 |
| 948.4 | A | -4.410 | -3.578 | 5.217 | 0.680 | -1.706 | 0.534 |
| 955.4 | A | 3.783 | 3.426 | -5.774 | -1.916 | 3.945 | 0.923 |
| 972.1 | A | 1.595 | 0.229 | -0.153 | -0.188 | -0.072 | -0.173 |
| 973.6 | A | -5.878 | -3.473 | -2.429 | -0.470 | 1.154 | 0.555 |
| 974.9 | A | 0.691 | -0.658 | -0.488 | -0.471 | 0.576 | -0.224 |
| 979.2 | A | -0.489 | 0.957 | -0.916 | -0.098 | -0.549 | 0.428 |
| 979.6 | A | 5.641 | 4.841 | 5.202 | -0.002 | 1.105 | 0.242 |
| 983.9 | A | -7.977 | -8.277 | -9.756 | -0.481 | -2.309 | 0.576 |
| 988.3 | A | 2.220 | -1.031 | -1.757 | -0.612 | 0.025 | -0.365 |
| 999.0 | A | -1.777 | -0.058 | -1.625 | 0.051 | -0.192 | 0.520 |
| 1004.2 | A | -2.318 | -4.571 | -3.176 | -1.217 | -0.891 | 0.171 |
| 1008.6 | A | 0.135 | 4.961 | 4.790 | 2.121 | -0.181 | 0.220 |
| 1015.1 | A | 16.444 | 1.786 | 5.395 | -3.282 | 4.216 | -2.538 |
| 1018.0 | A | -8.564 | -9.862 | -14.155 | -3.437 | 0.000 | 0.603 |

### The lines of a powder

A powder sees only a tensor's mean a and its anisotropy γ, summed in squares over any partners. The activity, here for each primitive cell, is 45a² + 7γ², and the depolarisation ratio is 3γ²/(45a² + 4γ²), which is 0.75 unless the mode keeps the whole symmetry. For the strongest line, at 1018 cm⁻¹ (A), a² = 117.9465 and γ² = 62.2160 Å⁴/amu, so 45a² + 7γ² = 5743.10. A line's area is the activity times (ν₀ − ν)⁴ (n + 1)/ν, where ν₀ is the laser's 18,797 cm⁻¹ and n is the mode's occupation, here 0.008 at 300 K. These modes include polar ones. Light that is sent straight back makes a wave along its own path, whose field mixes those modes and moves some of their scattering to other frequencies. So the waves were found for 300 directions, and each one's scattering was shared among the modes that it is made of, with a weight of 1/(1 + (Δ/15 cm⁻¹)⁴) for its distance Δ from each. That usually lowers a polar line's activity, and mixing can raise it. The depolarisation ratios are those of the plain tensors. For this line the activity that is seen becomes 5399.13. As the share of the light that is sent straight back, this line's is 379 × 10⁻⁹ per cm and steradian.

| cm⁻¹ | Symmetry | a² | γ² | Activity (Å⁴/amu) | Activity seen | Depolarisation | Area (strongest = 100) | Kinetic energy and motion |
| --- | --- | --- | --- | --- | --- | --- | --- | --- |
| 53.8 | A | 0.0155 | 0.262 | 2.54 | 2.50 | 0.45 | 4.7 | O 42%, V 26%, Sn 20% |
| 60.5 | A | 0.0028 | 0.0094 | 0.192 | 0.210 | 0.17 | 0.3 | O 44%, V 29%, Nb 15% |
| 63.2 | A | 0.0013 | 0.0065 | 0.105 | 0.0831 | 0.23 | 0.1 | O 45%, V 22%, Nb 19% |
| 66.9 | A | 0.0002 | 0.379 | 2.66 | 2.50 | 0.75 | 3.1 | O 44%, Nb 22%, Sn 17% |
| 68.7 | A | 0.0989 | 1.37 | 14.0 | 14.2 | 0.41 | 16.9 | O 48%, Nb 30%, V 20% |
| 73.9 | A | 0.0097 | 0.138 | 1.40 | 1.50 | 0.42 | 1.6 | O 41%, Sn 23%, V 21% |
| 77.8 | A | 0.0101 | 0.278 | 2.40 | 2.50 | 0.53 | 2.4 | O 53%, V 25%, Nb 20% |
| 80.4 | A | 0.0677 | 0.457 | 6.24 | 6.05 | 0.28 | 5.4 | O 43%, V 29%, Nb 19% |
| 81.5 | A | 0.0007 | 0.632 | 4.46 | 4.45 | 0.74 | 3.9 | O 69% |
| 83.5 | A | 0.0001 | 0.182 | 1.27 | 1.38 | 0.75 | 1.2 | O 44%, V 26%, Nb 23% |
| 86.2 | A | 0.0019 | 0.129 | 0.988 | 0.843 | 0.64 | 0.7 | O 49%, V 31%, Nb 18% |
| 91.2 | A | 0.0363 | 0.147 | 2.66 | 2.58 | 0.20 | 1.8 | O 47%, V 36% |
| 96.2 | A | 0.0078 | 0.213 | 1.84 | 2.37 | 0.53 | 1.5 | O 52%, V 22% |
| 96.3 | A | 0.0295 | 0.334 | 3.67 | 3.15 | 0.38 | 2.0 | O 54%, V 29% |
| 98.0 | A | 0.0019 | 0.214 | 1.58 | 1.57 | 0.68 | 1.0 | O 48%, V 26%, Nb 21% |
| 101.8 | A | 0.0004 | 0.0658 | 0.479 | 0.462 | 0.70 | 0.3 | O 46%, V 27%, Nb 24% |
| 105.3 | A | 0.0007 | 0.0255 | 0.211 | 0.203 | 0.57 | 0.1 | O 52%, V 32% |
| 111.6 | A | 0.0661 | 0.413 | 5.86 | 5.85 | 0.27 | 2.9 | O 57%, V 21% |
| 112.5 | A | 0.0001 | 0.334 | 2.34 | 2.39 | 0.75 | 1.2 | O 46%, V 23%, Sn 16% |
| 117.8 | A | 0.0071 | 0.172 | 1.52 | 1.50 | 0.51 | 0.7 | O 62%, V 26% |
| 122.0 | A | 0.0045 | 3.10 | 21.9 | 21.8 | 0.74 | 9.2 | O 62%, V 24% |
| 125.1 | A | 0 | 0.0402 | 0.281 | 0.371 | 0.75 | 0.1 | O 54%, V 29% |
| 127.7 | A | 0.0236 | 0.759 | 6.37 | 6.33 | 0.56 | 2.5 | O 64%, V 27% |
| 131.4 | A | 0.0017 | 0.886 | 6.27 | 6.64 | 0.73 | 2.5 | O 69%, V 19% |
| 132.6 | A | 0.0622 | 0.208 | 4.25 | 3.83 | 0.17 | 1.4 | O 69%, V 22% |
| 136.3 | A | 0.0026 | 0.0945 | 0.780 | 0.805 | 0.57 | 0.3 | O 68%, V 25% |
| 139.2 | A | 0.0347 | 0.350 | 4.01 | 3.23 | 0.35 | 1.1 | O 60%, V 24% |
| 140.8 | A | 0.0013 | 0.279 | 2.01 | 2.28 | 0.71 | 0.7 | O 62%, V 17% |
| 142.8 | A | 0.0140 | 0.182 | 1.90 | 2.36 | 0.40 | 0.8 | O 59%, V 30% |
| 146.3 | A | 0 | 0.128 | 0.894 | 0.905 | 0.75 | 0.3 | O 68%, V 21% |
| 153.9 | A | 0.143 | 0.453 | 9.63 | 9.20 | 0.16 | 2.6 | O 68%, Nb 16% |
| 157.3 | A | 0.0028 | 0.796 | 5.70 | 5.71 | 0.72 | 1.5 | O 81% |
| 159.3 | A | 0.0653 | 2.38 | 19.6 | 19.6 | 0.57 | 5.2 | O 81% |
| 161.5 | A | 0.0673 | 0.929 | 9.53 | 9.96 | 0.41 | 2.6 | O 72% |
| 163.5 | A | 0.0795 | 0.384 | 6.26 | 5.66 | 0.23 | 1.4 | O 79% |
| 166.0 | A | 0.0065 | 0.0977 | 0.974 | 2.94 | 0.43 | 0.7 | O 85% |
| 167.9 | A | 0.0553 | 0.236 | 4.14 | 2.44 | 0.21 | 0.6 | O 77% |
| 173.4 | A | 0.136 | 4.36 | 36.6 | 39.4 | 0.56 | 9.1 | O 81% |
| 174.3 | A | 0.0554 | 1.72 | 14.5 | 11.6 | 0.55 | 2.6 | O 84% |
| 176.8 | A | 0.0273 | 0.836 | 7.08 | 7.11 | 0.55 | 1.6 | O 70% |
| 181.4 | A | 0.0073 | 0.635 | 4.77 | 4.82 | 0.66 | 1.0 | O 72% |
| 185.2 | A | 0.0116 | 0.658 | 5.13 | 5.20 | 0.63 | 1.1 | O 74% |
| 189.6 | A | 0.0161 | 0.305 | 2.86 | 2.59 | 0.47 | 0.5 | O 71%, V 15% |
| 192.7 | A | 0.0008 | 0.0954 | 0.704 | 6.72 | 0.68 | 1.3 | O 64% |
| 194.2 | A | 0.0023 | 6.99 | 49.0 | 45.4 | 0.75 | 8.6 | O 78% |
| 197.7 | A | 0.0018 | 1.12 | 7.93 | 7.69 | 0.74 | 1.4 | O 72% |
| 199.1 | A | 0.0010 | 2.03 | 14.3 | 12.3 | 0.75 | 2.3 | O 68%, Nb 16% |
| 203.7 | A | 0.154 | 1.94 | 20.5 | 18.8 | 0.40 | 3.3 | O 74% |
| 206.4 | A | 0.0461 | 0.872 | 8.18 | 8.65 | 0.47 | 1.5 | O 79% |
| 209.8 | A | 0.0480 | 0.380 | 4.82 | 4.64 | 0.31 | 0.8 | O 76% |
| 213.4 | A | 0.129 | 0.722 | 10.9 | 12.0 | 0.25 | 2.0 | O 77% |
| 215.3 | A | 0.0017 | 0.891 | 6.31 | 10.6 | 0.73 | 1.7 | O 76% |
| 216.7 | A | 0.0238 | 3.28 | 24.0 | 19.5 | 0.69 | 3.1 | O 66% |
| 221.5 | A | 0.0070 | 2.78 | 19.7 | 20.3 | 0.73 | 3.1 | O 70% |
| 223.9 | A | 0.0331 | 2.42 | 18.4 | 17.9 | 0.65 | 2.7 | O 72% |
| 226.4 | A | 0.0411 | 2.78 | 21.3 | 18.5 | 0.64 | 2.8 | O 73% |
| 229.5 | A | 0.0018 | 0.295 | 2.15 | 4.25 | 0.70 | 0.6 | O 69%, V 17% |
| 234.4 | A | 0.0081 | 0.110 | 1.14 | 1.68 | 0.41 | 0.2 | O 72% |
| 236.0 | A | 0.0672 | 1.22 | 11.6 | 9.90 | 0.46 | 1.4 | O 79% |
| 237.8 | A | 0.0025 | 6.15 | 43.2 | 48.1 | 0.75 | 6.6 | O 76% |
| 239.1 | A | 0.412 | 5.25 | 55.3 | 48.1 | 0.40 | 6.5 | O 66%, V 19% |
| 240.9 | A | 0.0257 | 1.75 | 13.4 | 17.2 | 0.64 | 2.3 | O 65% |
| 242.9 | A | 0 | 4.13 | 28.9 | 25.4 | 0.75 | 3.4 | O 70% |
| 246.9 | A | 0.128 | 0.916 | 12.2 | 12.2 | 0.29 | 1.6 | O 70%, V 23% |
| 249.6 | A | 0.0385 | 2.27 | 17.6 | 18.7 | 0.63 | 2.4 | O 65%, V 18% |
| 252.8 | A | 0.0294 | 1.24 | 10.0 | 11.2 | 0.59 | 1.4 | O 71%, V 17% |
| 255.2 | A | 0.0135 | 3.82 | 27.4 | 23.1 | 0.72 | 2.8 | O 77% |
| 257.7 | A | 0.0250 | 0.657 | 5.73 | 7.52 | 0.52 | 0.9 | O 78% |
| 263.4 | A | 0.0489 | 0.331 | 4.52 | 4.98 | 0.28 | 0.6 | O 69%, V 21% |
| 269.0 | A | 0.0189 | 0.424 | 3.82 | 8.23 | 0.50 | 0.9 | O 70%, V 23% |
| 270.4 | A | 0.247 | 1.46 | 21.3 | 15.9 | 0.26 | 1.8 | O 73% |
| 273.8 | A | 0.0342 | 6.75 | 48.8 | 43.8 | 0.71 | 4.8 | O 77% |
| 276.2 | A | 0.250 | 1.46 | 21.5 | 23.0 | 0.26 | 2.5 | O 69%, V 18% |
| 277.1 | A | 0.0368 | 2.29 | 17.7 | 22.5 | 0.64 | 2.4 | O 77%, V 19% |
| 282.2 | A | 0.702 | 2.26 | 47.4 | 40.2 | 0.17 | 4.2 | O 77% |
| 284.4 | A | 0.0008 | 0.832 | 5.86 | 13.0 | 0.74 | 1.4 | O 79% |
| 288.6 | A | 0.0101 | 3.26 | 23.3 | 22.4 | 0.72 | 2.3 | O 78% |
| 289.2 | A | 0.396 | 3.62 | 43.2 | 36.8 | 0.34 | 3.7 | O 79% |
| 293.6 | A | 0.0126 | 3.44 | 24.7 | 21.5 | 0.72 | 2.1 | O 78% |
| 296.5 | A | 0.155 | 6.29 | 51.0 | 57.9 | 0.59 | 5.7 | O 80%, V 16% |
| 298.6 | A | 0.219 | 1.77 | 22.2 | 23.6 | 0.31 | 2.3 | O 79%, V 15% |
| 304.7 | A | 0.0124 | 2.16 | 15.7 | 32.6 | 0.70 | 3.1 | O 78%, V 15% |
| 305.5 | A | 0.135 | 9.41 | 71.9 | 59.2 | 0.65 | 5.5 | O 72%, V 23% |
| 308.7 | A | 0.283 | 2.90 | 33.0 | 34.0 | 0.36 | 3.1 | O 81%, V 17% |
| 309.4 | A | 0.467 | 5.44 | 59.1 | 51.7 | 0.38 | 4.7 | O 73%, V 17% |
| 311.1 | A | 1.19 | 23.7 | 220 | 177 | 0.48 | 16.0 | O 73%, V 20% |
| 313.2 | A | 0.0001 | 2.84 | 19.9 | 36.4 | 0.75 | 3.3 | O 77%, V 20% |
| 317.2 | A | 0.0115 | 3.64 | 26.0 | 26.6 | 0.72 | 2.3 | O 74%, V 19% |
| 317.8 | A | 0.0282 | 0.340 | 3.65 | 34.3 | 0.39 | 3.0 | O 88% |
| 320.2 | A | 0.0042 | 9.03 | 63.4 | 61.2 | 0.75 | 5.3 | O 84% |
| 323.0 | A | 0.725 | 6.57 | 78.6 | 47.0 | 0.33 | 4.0 | O 80% |
| 327.7 | A | 0.0413 | 0.528 | 5.55 | 15.3 | 0.40 | 1.3 | O 74%, V 23% |
| 329.4 | A | 0.0276 | 0.241 | 2.93 | 5.63 | 0.33 | 0.5 | O 76%, V 21% |
| 335.1 | A | 0.0254 | 5.40 | 38.9 | 32.7 | 0.71 | 2.7 | O 78%, V 15% |
| 338.7 | A | 0.0063 | 2.19 | 15.6 | 17.9 | 0.73 | 1.4 | O 76%, V 18% |
| 342.8 | A | 0.519 | 3.16 | 45.5 | 37.0 | 0.26 | 2.9 | O 72%, V 23% |
| 346.6 | A | 0.163 | 7.13 | 57.3 | 62.9 | 0.60 | 4.9 | O 79%, V 17% |
| 349.4 | A | 0.0005 | 0.863 | 6.06 | 5.49 | 0.74 | 0.4 | O 72%, V 19% |
| 351.9 | A | 0.0484 | 2.54 | 19.9 | 22.8 | 0.62 | 1.7 | O 65%, V 25% |
| 353.5 | A | 0.371 | 3.17 | 38.9 | 40.5 | 0.32 | 3.0 | O 73%, V 23% |
| 361.3 | A | 0.135 | 5.18 | 42.3 | 30.6 | 0.58 | 2.2 | O 76%, V 18% |
| 363.8 | A | 0.151 | 4.31 | 36.9 | 36.2 | 0.54 | 2.6 | O 71%, V 23% |
| 369.2 | A | 0.338 | 5.29 | 52.3 | 61.3 | 0.44 | 4.3 | O 60%, V 35% |
| 370.7 | A | 0.473 | 1.77 | 33.7 | 29.0 | 0.19 | 2.0 | O 59%, V 39% |
| 373.8 | A | 0.381 | 4.22 | 46.7 | 40.6 | 0.37 | 2.8 | O 60%, V 31% |
| 380.4 | A | 0.449 | 6.95 | 68.9 | 75.1 | 0.43 | 5.1 | O 63%, V 32% |
| 385.5 | A | 0.420 | 10.8 | 94.6 | 94.3 | 0.52 | 6.2 | O 77%, V 20% |
| 386.4 | A | 0.0531 | 8.36 | 60.9 | 56.8 | 0.70 | 3.8 | O 67%, V 25% |
| 388.2 | A | 0.445 | 4.83 | 53.8 | 52.1 | 0.37 | 3.4 | O 69%, V 25% |
| 391.3 | A | 0.151 | 9.57 | 73.8 | 76.4 | 0.64 | 5.0 | O 67%, V 28% |
| 393.2 | A | 0.124 | 5.84 | 46.5 | 45.2 | 0.61 | 2.9 | O 75%, V 22% |
| 397.5 | A | 1.11 | 16.9 | 168 | 146 | 0.43 | 9.3 | O 86% |
| 401.2 | A | 0.390 | 1.02 | 24.7 | 36.6 | 0.14 | 2.3 | O 76%, V 19% |
| 404.2 | A | 0.213 | 7.88 | 64.7 | 55.7 | 0.58 | 3.4 | O 73%, V 19% |
| 405.1 | A | 0.394 | 4.20 | 47.1 | 53.0 | 0.36 | 3.3 | O 77%, V 18% |
| 411.7 | A | 0.258 | 3.51 | 36.2 | 35.5 | 0.41 | 2.1 | O 74%, V 22% |
| 420.0 | A | 0.173 | 2.52 | 25.4 | 62.1 | 0.42 | 3.6 | O 80% |
| 420.7 | A | 1.97 | 8.11 | 145 | 100 | 0.20 | 5.9 | O 77%, V 16% |
| 428.0 | A | 2.86 | 1.73 | 141 | 127 | 0.04 | 7.3 | O 74%, V 22% |
| 432.2 | A | 1.43 | 0.385 | 66.9 | 48.7 | 0.02 | 2.7 | O 77%, V 20% |
| 434.1 | A | 0.0001 | 0.856 | 6.00 | 29.2 | 0.75 | 1.6 | O 74%, V 16% |
| 435.8 | A | 1.24 | 1.84 | 68.5 | 56.8 | 0.09 | 3.2 | O 56%, V 36% |
| 442.8 | A | 0.635 | 0.673 | 33.3 | 40.2 | 0.06 | 2.2 | O 72%, V 21% |
| 447.7 | A | 0.133 | 0.605 | 10.2 | 23.9 | 0.22 | 1.3 | O 64%, V 27% |
| 451.9 | A | 4.10 | 8.46 | 244 | 202 | 0.12 | 10.7 | O 63%, V 28% |
| 459.4 | A | 0.0156 | 0.490 | 4.13 | 10.2 | 0.55 | 0.5 | O 70%, V 18% |
| 464.0 | A | 1.62 | 1.70 | 84.6 | 81.5 | 0.06 | 4.2 | O 70%, V 18% |
| 466.7 | A | 5.64 | 0.985 | 261 | 257 | 0.01 | 13.0 | O 61%, V 29% |
| 480.5 | A | 0.677 | 0.841 | 36.4 | 38.4 | 0.07 | 1.9 | O 72% |
| 489.8 | A | 0.646 | 3.01 | 50.2 | 54.7 | 0.22 | 2.6 | O 60%, V 21% |
| 495.9 | A | 0.849 | 9.22 | 103 | 94.7 | 0.37 | 4.4 | V 68%, O 30% |
| 502.1 | A | 0.0001 | 2.50 | 17.5 | 17.1 | 0.75 | 0.8 | V 59%, O 37% |
| 510.8 | A | 0.0585 | 0.575 | 6.66 | 6.71 | 0.35 | 0.3 | O 68%, V 25% |
| 511.9 | A | 0.0667 | 3.97 | 30.8 | 29.9 | 0.63 | 1.3 | V 58%, O 38% |
| 534.6 | A | 2.38 | 6.08 | 150 | 150 | 0.14 | 6.3 | O 53%, V 40% |
| 645.8 | A | 0.0530 | 0.103 | 3.10 | 3.70 | 0.11 | 0.1 | O 73%, V 26%; stretches V–O |
| 659.2 | A | 0.0168 | 1.02 | 7.91 | 12.4 | 0.63 | 0.4 | O 73%, V 21%; stretches V–O |
| 670.5 | A | 1.16 | 6.41 | 97.0 | 95.1 | 0.25 | 3.0 | O 68%, V 30%; stretches V–O |
| 672.3 | A | 1.65 | 2.41 | 91.3 | 74.3 | 0.09 | 2.3 | O 67%, V 31%; stretches V–O |
| 687.8 | A | 0.259 | 1.19 | 20.0 | 25.0 | 0.22 | 0.8 | O 74%, V 22%; stretches V–O |
| 701.1 | A | 2.32 | 24.9 | 279 | 254 | 0.37 | 7.5 | O 74%, V 22%; stretches V–O |
| 727.6 | A | 2.19 | 29.2 | 303 | 308 | 0.41 | 8.7 | O 75%, V 20%; stretches V–O |
| 733.5 | A | 2.80 | 30.0 | 336 | 293 | 0.37 | 8.2 | O 73%, V 25%; stretches V–O |
| 741.7 | A | 0.388 | 72.4 | 524 | 536 | 0.71 | 14.8 | O 75% |
| 756.6 | A | 0.753 | 35.7 | 284 | 279 | 0.61 | 7.5 | O 70%, V 26%; stretches V–O |
| 765.6 | A | 2.54 | 1.91 | 128 | 133 | 0.05 | 3.5 | O 79% |
| 768.2 | A | 0.0324 | 0.698 | 6.35 | 151 | 0.49 | 4.0 | O 72%, V 26%; stretches V–O |
| 771.9 | A | 1.73 | 108 | 832 | 616 | 0.64 | 16.2 | O 73%, V 23%; stretches V–O |
| 785.8 | A | 2.52 | 32.7 | 342 | 254 | 0.40 | 6.5 | O 76%; stretches V–O |
| 789.7 | A | 0.717 | 8.60 | 92.5 | 111 | 0.39 | 2.8 | O 77%, V 17%; stretches V–O |
| 806.8 | A | 0.924 | 34.6 | 284 | 246 | 0.58 | 6.1 | O 73%, V 24%; stretches V–O |
| 816.7 | A | 2.48 | 17.6 | 235 | 227 | 0.29 | 5.6 | O 72%, V 27%; stretches V–O |
| 820.1 | A | 1.00 | 14.9 | 149 | 160 | 0.43 | 3.9 | O 70%, V 29%; stretches V–O |
| 823.4 | A | 0.770 | 15.1 | 141 | 172 | 0.48 | 4.2 | O 70%, V 30%; stretches V–O |
| 835.1 | A | 0.369 | 47.3 | 348 | 247 | 0.69 | 5.9 | O 71%, V 29%; stretches V–O |
| 842.6 | A | 1.24 | 35.7 | 305 | 211 | 0.54 | 5.0 | O 71%, V 28%; stretches V–O |
| 853.5 | A | 0.963 | 16.1 | 156 | 225 | 0.45 | 5.2 | O 72%, V 27%; stretches V–O |
| 855.0 | A | 0.361 | 45.6 | 336 | 341 | 0.69 | 7.9 | O 72%, V 27%; stretches V–O |
| 881.6 | A | 0.122 | 2.64 | 24.0 | 23.8 | 0.49 | 0.5 | O 70%, V 29%; stretches V–O |
| 889.5 | A | 0.0054 | 1.54 | 11.0 | 9.51 | 0.72 | 0.2 | O 69%, V 30%; stretches V–O |
| 930.0 | A | 1.10 | 10.6 | 124 | 116 | 0.35 | 2.4 | O 83%, V 16%; stretches V–O |
| 933.4 | A | 1.38 | 14.8 | 166 | 167 | 0.37 | 3.4 | O 85%; stretches V–O |
| 935.8 | A | 0.0470 | 70.4 | 495 | 499 | 0.74 | 10.3 | O 88%; stretches V–O |
| 948.4 | A | 0.853 | 96.3 | 713 | 606 | 0.68 | 12.3 | O 86%; stretches V–O |
| 955.4 | A | 0.229 | 148 | 1048 | 1082 | 0.74 | 21.7 | O 86%; stretches V–O |
| 972.1 | A | 0.310 | 2.75 | 33.2 | 104 | 0.33 | 2.0 | O 96%; stretches V–O |
| 973.6 | A | 15.4 | 15.0 | 799 | 527 | 0.06 | 10.3 | O 96%; stretches V–O |
| 974.9 | A | 0.0230 | 3.43 | 25.1 | 182 | 0.70 | 3.6 | O 97%; stretches V–O |
| 979.2 | A | 0.0223 | 4.37 | 31.6 | 325 | 0.71 | 6.3 | O 96%; stretches V–O |
| 979.6 | A | 27.3 | 4.32 | 1260 | 972 | 0.01 | 18.9 | O 95%; stretches V–O |
| 983.9 | A | 75.2 | 20.4 | 3525 | 3470 | 0.02 | 67.1 | O 93%; stretches V–O |
| 988.3 | A | 0.0359 | 15.0 | 106 | 109 | 0.73 | 2.1 | O 95%; stretches V–O |
| 999.0 | A | 1.33 | 3.65 | 85.4 | 111 | 0.15 | 2.1 | O 84%; stretches V–O |
| 1004.2 | A | 11.3 | 10.8 | 582 | 471 | 0.06 | 8.9 | O 84%; stretches V–O |
| 1008.6 | A | 10.9 | 36.2 | 742 | 682 | 0.17 | 12.8 | O 83%, V 17%; stretches V–O |
| 1015.1 | A | 62.0 | 280 | 4750 | 4725 | 0.21 | 87.8 | O 78%, V 21%; stretches V–O |
| 1018.0 | A | 118 | 62.2 | 5743 | 5399 | 0.03 | 100.0 | O 80%, V 19%; stretches V–O |

The Raman tensors are static ones, which hold for a laser well below the crystal's electronic transitions. On its k-mesh, r²SCAN+rVV10+U gives 2.70 eV for both the gap and the smallest direct gap. The HSE06 run for the field gives a gap of 2.29 eV on its own mesh. The laser's 2.33 eV lies within the range of these gaps, so the light may be absorbed, and the scattering may be resonant or nearly so.

These gaps are only a guide to where absorption starts, since semilocal functionals tend to make gaps too small, a k-mesh can miss the band edges, and excitons are left out. The modes' frequencies and symmetries don't depend on the laser, but the strengths are those of scattering far from resonance, and a spectrum measured with this laser may have different ones.

A band gap doesn't give the energies of any transitions within the d shell of V, which can lie below it. One near the laser's energy could change the lines' strengths.

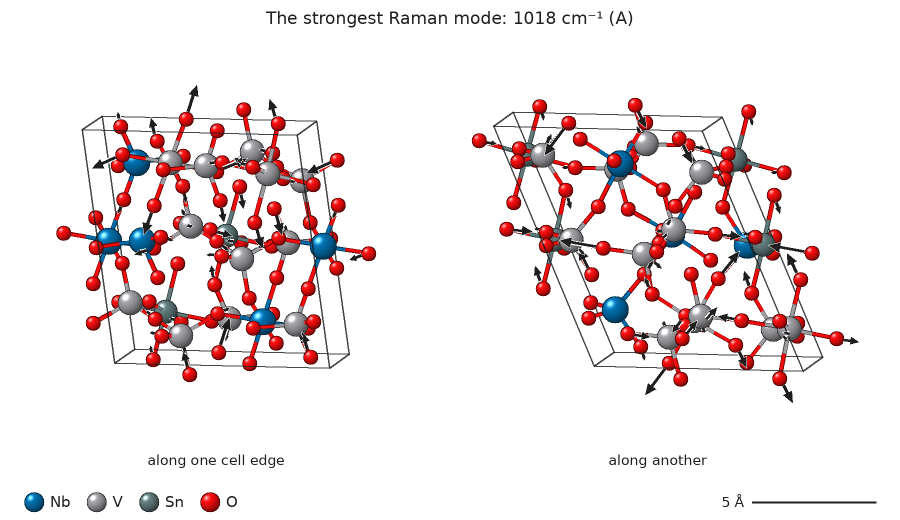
The strongest Raman mode of polymorph S2389 of Nb2V6SnO21, at 1018 cm⁻¹ (A). Its kinetic energy and motion: O 80%, V 19%; stretches V–O. The arrows give the atoms' displacements, much enlarged and seen along two edges of the cell. Those under 15% of the largest are left out.

With each line a Lorentzian of 6 cm⁻¹, an assumed width, the spectrum's peaks are as follows, in % of the tallest.

| cm⁻¹ | Height |
| --- | --- |
| 54 | 3.9 |
| 68 | 13.6 |
| 81 | 8.4 |
| 92 | 3.2 |
| 96 | 3.9 |
| 112 | 3.7 |
| 122 | 7.3 |
| 131 | 4.2 |
| 140 | 2.5 |
| 160 | 6.7 |
| 174 | 9.0 |
| 185 | 2.9 |
| 194 | 8.1 |
| 204 | 4.8 |
| 216 | 5.5 |
| 223 | 5.7 |
| 239 | 11.3 |
| 254 | 4.4 |
| 275 | 7.0 |
| 282 | 6.0 |
| 289 | 6.8 |
| 297 | 8.0 |
| 311 | 18.3 |
| 336 | 3.9 |
| 346 | 5.6 |
| 352 | 4.8 |
| 364 | 4.6 |
| 370 | 6.2 |
| 386 | 10.8 |
| 398 | 9.7 |
| 404 | 7.3 |
| 411 | 3.8 |
| 420 | 7.8 |
| 428 | 7.3 |
| 443 | 3.6 |
| 452 | 8.3 |
| 466 | 10.7 |
| 480 | 2.2 |
| 490 | 2.8 |
| 496 | 3.6 |
| 512 | 1.4 |
| 534 | 4.2 |
| 646 | 0.2 |
| 660 | 0.6 |
| 671 | 3.4 |
| 688 | 1.0 |
| 701 | 5.2 |
| 728 | 7.4 |
| 734 | 7.9 |
| 742 | 10.9 |
| 757 | 6.3 |
| 772 | 12.6 |
| 786 | 5.9 |
| 807 | 4.9 |
| 818 | 6.0 |
| 820 | 6.0 |
| 835 | 5.0 |
| 842 | 4.6 |
| 854 | 8.5 |
| 882 | 0.8 |
| 889 | 0.6 |
| 936 | 9.7 |
| 949 | 11.6 |
| 955 | 16.9 |
| 984 | 51.5 |
| 1017 | 100.0 |

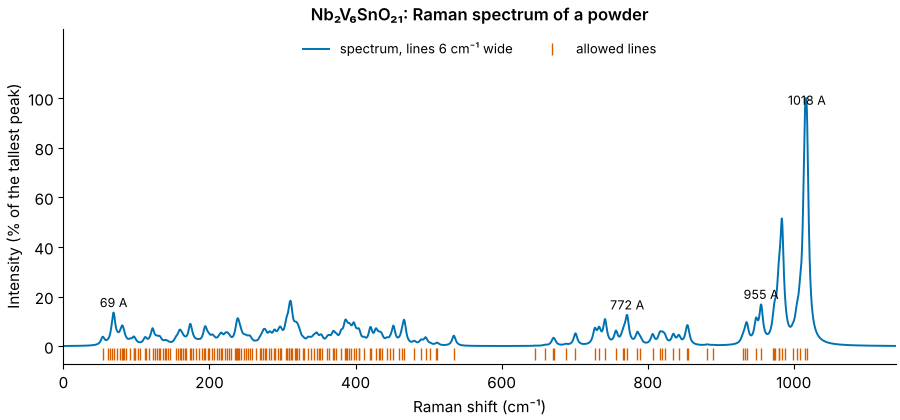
The Stokes Raman spectrum of a powder of polymorph S2389 of Nb2V6SnO21, for a laser at 532 nm and 300 K, with resonance left out, with an assumed width of 6 cm⁻¹. The ticks mark every real line that symmetry allows.

### Error bars

Strong modes were repeated from a mesh of 3×3×2, which returned:

| cm⁻¹ | Symmetry | Q | At +Q | At −Q |
| --- | --- | --- | --- | --- |
| 1018.0 | A | 0.3392 | 4.226425 4.464118 4.312598 0.097876 0.045536 0.073187 | 4.320292 4.570640 4.461322 0.134664 0.045084 0.066434 |
| 955.4 | A | 0.2703 | 4.282066 4.521930 4.354108 0.104339 0.061625 0.074380 | 4.249697 4.493081 4.402141 0.120591 0.028387 0.066294 |

For the mode at 1018 cm⁻¹ (A), the tensor above, which is averaged over the symmetry, has a summed square of 395.3 Å⁴/amu. Times (8πQ/V)², with V = 821.79 Å³, that is 0.04254 for the change in ε∞. The repeat gives 0.04508, which differs by 6%, rounded up. For the mode at 955 cm⁻¹ (A), the tensor above, which is averaged over the symmetry, has a summed square of 99.56 Å⁴/amu. Times (8πQ/V)², with V = 821.79 Å³, that is 0.006806 for the change in ε∞. The repeat gives 0.007055, which differs by 4%, rounded up. The areas are uncertain by about as much.

The error bars are numerical, and rounded up. They leave out the functional's own error, which is usually the larger, and all effects of temperature.

```
Our DFT code, HSE06 with spin, ε∞ of a frozen mode: 60 atoms (P1 at rest), 2×2×2 k-points, 500 eV, 8.6 min (median of 50 runs) on one NVIDIA GB200 GPU
Our DFT code, HSE06 with spin, ε∞ of a frozen mode, from a finer mesh: 60 atoms (P1 at rest), 3×3×2 k-points, 500 eV, 18.7 min (median of 4 runs) on one NVIDIA GB200 GPU
```

### Limits

The polarisability is the static one. Widths are assumed, and overtones and longitudinal lines are left out.
